# Simulated properties of In3Ag3N4O16, polymorph S10 (part 1 of 2)

The nominal charges in In3Ag3N4O16 are In +3, Ag +1, N +5 and O -2. A structure search gave the polymorphs and their orderings their names. “The learned potential” is the interatomic potential of that search. PET-MAD and PET-OMat are open learned potentials, and are named wherever they're used. Our DFT code, like VASP, is a plane-wave DFT code. These logs supplement a report on the compound, whose other calculations supply the inputs that aren't derived here.

S10, an ordered state, as relaxed in r²SCAN+rVV10 with no U, in fractional coordinates:
P1; a 3.384, b 9.406, c 10.392, α 93.2, β 99.3, γ 99.5
In 0.549 0.738 0.571
In 0.946 0.453 0.643
In 0.247 0.096 0.619
Ag 0.811 0.541 0.277
Ag 0.543 0.643 0.929
Ag 0.023 0.079 0.111
N 0.550 0.829 0.241
N 0.993 0.389 0.011
N 0.171 0.918 0.854
N 0.317 0.273 0.380
O 0.109 0.364 0.907
O 0.822 0.237 0.645
O 0.458 0.291 0.278
O 0.668 0.956 0.587
O 0.535 0.960 0.241
O 0.170 0.148 0.404
O 0.057 0.520 0.063
O 0.811 0.293 0.069
O 0.295 0.048 0.837
O 0.036 0.888 0.957
O 0.532 0.565 0.714
O 0.698 0.766 0.155
O 0.320 0.382 0.458
O 0.967 0.625 0.509
O 0.182 0.817 0.772
O 0.415 0.756 0.328
In has 4 or 6 O at 2.01–2.32 Å; Ag has 5 or 6 O at 2.29–2.68 Å (uncounted ones from 2.77); N has 3 O at 1.23–1.29 Å.
By those neighbours, the In polyhedra share corners and edges with one another and form sheets; the Ag polyhedra share corners and edges with one another and form sheets; no two N share an anion. All the bonds between cations and anions together form a three-dimensional network.

A calculation below may use another cell or other axes, or relax the structure again.

## Elastic constants of In3Ag3N4O16, polymorph S10

The elastic tensor says how hard the crystal is to deform in each way, and so whether it is mechanically stable, how stiff a polycrystal or a film of it would be, and how fast sound travels in it. It is found here by straining the cell a little, relaxing the atoms and reading the stress.

### The set-up

The calculations are in VASP, with the projector augmented-wave method, plane waves up to 600 eV and r²SCAN+rVV10. The cell has 26 atoms, and its k-mesh is 6×2×2, centred on Γ. There is no spin polarisation or spin–orbit coupling. Every distorted cell keeps that mesh and the same Fourier grids, of which the finer is 50×144×150, so that the errors of the grids cancel between cells. VASP calculates one fixed geometry at a time, which is called a point, and a quasi-Newton optimiser outside it moves the atoms between points, with a first guess at the curvatures that it corrects as it goes. The first point of a run starts from rough orbitals in PBE.

These settings move the minimum a little, so the cell was relaxed again, from where an earlier relaxation had ended, and then the atoms alone. The points' volumes were 320.87, 314.48, 320.79, 320.36, 320.45, 320.50, 320.75, 320.72, 320.47, 320.64, 320.27, 320.54, 320.54, 320.54, 320.54, 320.54, 320.54, 320.54, 320.54, 320.54, 320.54, 320.54, 320.54, 320.54, 320.54, 320.54, 320.54, 320.54, 320.54, 320.54, 320.54 and 320.54 Å³. The second is a deliberate change, which tests the stress against the energy. A soft crystal's stress depends strongly on where its atoms sit, so the limit on forces is 3 meV/Å, or 6 after eight points. A relaxation that never meets its limits ends by calculating its best geometry again. VASP's input for the last of these points was:

```
ENCUT = 600
PREC = Normal
LASPH = True
GGA_COMPAT = False
LMAXMIX = 6
LREAL = False
ISIF = 2
ALGO = Normal
EDIFF = 1.3e-06
NELM = 100
NELMIN = 14
NBANDS = 130
ISMEAR = 0
SIGMA = 0.03
NGXF = 50
NGYF = 144
NGZF = 150
NGX = 24
NGY = 60
NGZ = 72
AMIX = 0.4
AMIX_MAG = 0.6
BMIX_MAG = 0.3
AMIN = 0.1
METAGGA = R2SCAN
LUSE_VDW = True
IVDW_NL = 2
BPARAM = 11.95
CPARAM = 0.0093
```

At the first point the electrons settled in these cycles, whose columns are the step, the energy in eV, its change, the change of the band energy, the number of evaluations, and the residuals of the orbitals and of the density:

```
DAV:   1    -0.269822700575E+03   -0.26982E+03   -0.52869E+00  7888   0.240E+01    0.301E+00
DAV:   2    -0.269783154410E+03    0.39546E-01   -0.50316E-01  8088   0.893E+00    0.263E+00
DAV:   3    -0.269789911421E+03   -0.67570E-02   -0.11818E-01  8304   0.350E+00    0.201E+00
DAV:   4    -0.269796763171E+03   -0.68518E-02   -0.44485E-02  8032   0.344E+00    0.498E-01
DAV:   5    -0.269790588485E+03    0.61747E-02   -0.14858E-02  8176   0.176E+00    0.385E-01
DAV:   6    -0.269790905984E+03   -0.31750E-03   -0.71590E-03  8256   0.840E-01    0.695E-02
DAV:   7    -0.269790927271E+03   -0.21287E-04   -0.85375E-04  8224   0.368E-01    0.370E-02
DAV:   8    -0.269790928772E+03   -0.15018E-05   -0.14044E-04  8056   0.156E-01    0.125E-02
DAV:   9    -0.269790930467E+03   -0.16943E-05   -0.39415E-05  6488   0.687E-02    0.542E-03
DAV:  10    -0.269790930350E+03    0.11683E-06   -0.91928E-06  4504   0.460E-02
```

For each point the next listing has VASP's last cycle, its energy in eV and its stress, and then the largest force. The stress is in kbar, in the order xx, yy, zz, xy, yz, zx, and is positive in compression. Below, stresses are multiplied by −0.1, to be in GPa and positive in tension, and are put in the order xx, yy, zz, yz, xz, xy.

```
point 1
DAV:  10    -0.269790930350E+03    0.11683E-06   -0.91928E-06  4504   0.460E-02
   1 F= -.26979093E+03 E0= -.26979093E+03  d E =-.107348E-43
  in kB      -5.81118    -5.19044    -4.69057     0.07769     0.30311     0.05521
  largest force 38.6 meV/Å
point 2
DAV:  11    -0.269767360386E+03    0.27509E-06   -0.10060E-05  5272   0.419E-02
   1 F= -.26976736E+03 E0= -.26976736E+03  d E =-.421735-103
  in kB       5.42850     5.69260     6.31419    -0.59156     0.23814     0.58382
  largest force 92.6 meV/Å
point 3
DAV:  12    -0.269790534617E+03    0.23302E-06   -0.27304E-06  3616   0.345E-02
   1 F= -.26979053E+03 E0= -.26979053E+03  d E =-.185412E-46
  in kB      -5.26212    -6.30787    -6.09817    -0.42708    -0.36517     0.26220
  largest force 103.6 meV/Å
point 4
DAV:  11    -0.269792987079E+03    0.10623E-05   -0.67030E-06  4272   0.378E-02
   1 F= -.26979299E+03 E0= -.26979299E+03  d E =-.102778E-25
  in kB      -4.17573    -4.36129    -4.67409    -0.00411    -0.01660     0.16306
  largest force 30.8 meV/Å
point 5
DAV:  13    -0.269791907571E+03    0.24301E-06   -0.69544E-06  4608   0.266E-02
   1 F= -.26979191E+03 E0= -.26979191E+03  d E =-.176753E-15
  in kB      -4.68382    -5.98046    -5.62516    -0.27259    -0.07938     0.59985
  largest force 83.8 meV/Å
point 6
DAV:  12    -0.269793494442E+03   -0.72342E-06   -0.82029E-06  4832   0.305E-02
   1 F= -.26979349E+03 E0= -.26979349E+03  d E =-.138954E-11
  in kB      -4.58927    -4.85831    -5.03915    -0.09243    -0.04719     0.18745
  largest force 23.1 meV/Å
point 7
DAV:  12    -0.269793522179E+03   -0.54773E-07   -0.33617E-06  3760   0.249E-02
   1 F= -.26979352E+03 E0= -.26979352E+03  d E =-.291065E-12
  in kB      -5.43345    -5.30070    -5.08003    -0.08019     0.03272     0.17463
  largest force 34.2 meV/Å
point 8
DAV:  11    -0.269793559029E+03    0.40065E-07   -0.13628E-06  3384   0.241E-02
   1 F= -.26979356E+03 E0= -.26979356E+03  d E =-.655823E-11
  in kB      -5.07414    -5.17536    -5.04537    -0.06594     0.01613     0.01608
  largest force 26.1 meV/Å
point 9
DAV:  10    -0.269793582350E+03    0.53436E-06   -0.44604E-06  4160   0.341E-02
   1 F= -.26979358E+03 E0= -.26979358E+03  d E =-.213628E-24
  in kB      -4.33688    -4.65559    -4.68104     0.02990    -0.02213     0.00826
  largest force 21.9 meV/Å
point 10
DAV:  10    -0.269793746978E+03   -0.30304E-07   -0.29456E-06  3720   0.272E-02
   1 F= -.26979375E+03 E0= -.26979375E+03  d E =-.313976E-25
  in kB      -4.92864    -4.84115    -4.85089    -0.01968    -0.00967     0.06557
  largest force 25.3 meV/Å
point 11
DAV:  14    -0.269791915196E+03   -0.36805E-07   -0.49141E-06  4240   0.318E-02
   1 F= -.26979192E+03 E0= -.26979192E+03  d E =-.868428E-23
  in kB      -4.06628    -3.65499    -4.29424     0.18089    -0.08201    -0.02922
  largest force 77.8 meV/Å
point 12
DAV:  11    -0.269793703718E+03    0.69311E-06   -0.71114E-06  4552   0.349E-02
   1 F= -.26979370E+03 E0= -.26979370E+03  d E =-.102660E-23
  in kB      -4.63278    -4.70645    -4.77151     0.01775    -0.06539     0.00137
  largest force 16.1 meV/Å
point 13
DAV:   5    -0.269793702291E+03   -0.73946E-07   -0.72390E-07  2728   0.183E-02
   1 F= -.26979370E+03 E0= -.26979370E+03  d E =-.104905E-23
  in kB      -4.59404    -4.67502    -4.73332     0.01783    -0.05741    -0.00030
  largest force 21.6 meV/Å
point 14
DAV:  12    -0.269793239429E+03    0.87412E-06   -0.52288E-06  4432   0.412E-02
   1 F= -.26979324E+03 E0= -.26979324E+03  d E =-.279457-102
  in kB      -4.66994    -5.16961    -4.91960     0.02435     0.03954     0.12887
  largest force 32.8 meV/Å
point 15
DAV:  11    -0.269793756804E+03   -0.95001E-06   -0.12028E-05  5248   0.390E-02
   1 F= -.26979376E+03 E0= -.26979376E+03  d E =-.136311E-23
  in kB      -4.54057    -4.77834    -4.67304    -0.06306     0.05648     0.00345
  largest force 37.9 meV/Å
point 16
DAV:  11    -0.269793550302E+03   -0.82320E-07   -0.12169E-06  3176   0.202E-02
   1 F= -.26979355E+03 E0= -.26979355E+03  d E =-.616472E-24
  in kB      -4.51887    -4.93838    -4.71788    -0.14307     0.17751     0.02966
  largest force 24.2 meV/Å
point 17
DAV:  14    -0.269793748157E+03   -0.38628E-07   -0.33403E-07  2560   0.129E-02
   1 F= -.26979375E+03 E0= -.26979375E+03  d E =-.109598E-23
  in kB      -4.54395    -4.86978    -4.72581    -0.08775     0.07217     0.03230
  largest force 12.2 meV/Å
point 18
DAV:  14    -0.269793738723E+03   -0.20118E-07   -0.25725E-07  2560   0.111E-02
   1 F= -.26979374E+03 E0= -.26979374E+03  d E =-.259945E-23
  in kB      -4.53004    -4.78875    -4.69798    -0.05182     0.06656     0.06375
  largest force 10.0 meV/Å
point 19
DAV:  14    -0.269793760468E+03   -0.54537E-07   -0.50657E-07  2560   0.118E-02
   1 F= -.26979376E+03 E0= -.26979376E+03  d E =-.886350E-24
  in kB      -4.58797    -4.93658    -4.83963    -0.06187     0.09381     0.12785
  largest force 17.8 meV/Å
point 20
DAV:  14    -0.269793775871E+03   -0.29348E-07   -0.30239E-07  2584   0.111E-02
   1 F= -.26979378E+03 E0= -.26979378E+03  d E =-.122143E-23
  in kB      -4.56296    -4.81454    -4.80646    -0.05390     0.10999     0.10952
  largest force 10.1 meV/Å
point 21
DAV:  14    -0.269793742234E+03   -0.43245E-07   -0.42696E-07  2560   0.130E-02
   1 F= -.26979374E+03 E0= -.26979374E+03  d E =-.107315E-24
  in kB      -4.47327    -4.64778    -4.61362     0.02779    -0.00412    -0.04759
  largest force 19.3 meV/Å
point 22
DAV:  14    -0.269793757026E+03   -0.24214E-07   -0.23935E-07  2560   0.950E-03
   1 F= -.26979376E+03 E0= -.26979376E+03  d E =-.209745E-25
  in kB      -4.53219    -4.51517    -4.76092     0.01661     0.00889    -0.03131
  largest force 8.4 meV/Å
point 23
DAV:  14    -0.269793760596E+03   -0.51787E-07   -0.53037E-07  2584   0.156E-02
   1 F= -.26979376E+03 E0= -.26979376E+03  d E =-.566437E-24
  in kB      -4.63958    -4.94992    -4.94002    -0.03185     0.00382     0.14638
  largest force 16.1 meV/Å
point 24
DAV:  14    -0.269793645498E+03   -0.12395E-07   -0.42818E-07  2632   0.140E-02
   1 F= -.26979365E+03 E0= -.26979365E+03  d E =-.229921E-23
  in kB      -4.55543    -4.91471    -4.80272    -0.02587     0.03862     0.16944
  largest force 21.8 meV/Å
point 25
DAV:  14    -0.269793799444E+03   -0.40320E-07   -0.43732E-07  2560   0.137E-02
   1 F= -.26979380E+03 E0= -.26979380E+03  d E =-.238721E-24
  in kB      -4.55992    -4.75435    -4.79942    -0.01551     0.03312     0.06709
  largest force 7.2 meV/Å
point 26
DAV:  14    -0.269793806974E+03   -0.24338E-07   -0.27461E-07  2560   0.115E-02
   1 F= -.26979381E+03 E0= -.26979381E+03  d E =-.148139E-24
  in kB      -4.50099    -4.59059    -4.68593     0.00655     0.03798     0.03767
  largest force 12.7 meV/Å
point 27
DAV:  14    -0.269793802021E+03   -0.28722E-07   -0.36630E-07  2536   0.140E-02
   1 F= -.26979380E+03 E0= -.26979380E+03  d E =-.126873E-24
  in kB      -4.55025    -4.70543    -4.75799    -0.00228     0.02642     0.07313
  largest force 18.1 meV/Å
point 28
DAV:  14    -0.269793788340E+03   -0.17295E-07   -0.26476E-07  2560   0.118E-02
   1 F= -.26979379E+03 E0= -.26979379E+03  d E =-.925145E-24
  in kB      -4.60906    -4.87013    -4.89517    -0.00743     0.00664     0.11871
  largest force 12.5 meV/Å
point 29
DAV:  14    -0.269793758469E+03   -0.51619E-07   -0.45879E-07  2584   0.145E-02
   1 F= -.26979376E+03 E0= -.26979376E+03  d E =-.381283E-23
  in kB      -4.54579    -4.77780    -4.83803     0.02367     0.03393     0.12323
  largest force 9.4 meV/Å
point 30
DAV:  14    -0.269793774857E+03   -0.42350E-07   -0.36017E-07  2608   0.150E-02
   1 F= -.26979377E+03 E0= -.26979377E+03  d E =-.123178E-23
  in kB      -4.53292    -4.78701    -4.73615     0.04305     0.03988     0.09063
  largest force 11.1 meV/Å
point 31
DAV:  14    -0.269793799420E+03    0.15680E-08   -0.31937E-07  2560   0.134E-02
   1 F= -.26979380E+03 E0= -.26979380E+03  d E =-.235141E-24
  in kB      -4.56746    -4.75600    -4.79839    -0.01293     0.03078     0.06702
  largest force 12.6 meV/Å
point 32
DAV:  14    -0.269793799649E+03   -0.11489E-07   -0.84907E-08  2242   0.689E-03
   1 F= -.26979380E+03 E0= -.26979380E+03  d E =-.236773E-24
  in kB      -4.57232    -4.76494    -4.80724    -0.01402     0.03212     0.06675
  largest force 6.6 meV/Å
```

The last point's cell, and its atoms' positions in Å and forces in eV/Å, follow. The atoms are in the order 4 N, 16 O, 3 Ag and 3 In.

```
  volume of cell :      320.54
      direct lattice vectors                 reciprocal lattice vectors
     3.379532769  0.000159492  0.007730478     0.295777860  0.049277114  0.051894647
    -1.546309856  9.283917317 -0.002320787    -0.000026098  0.107711102  0.009186950
    -1.646582760 -0.871432808 10.212313759    -0.000223903 -0.000012824  0.097883807

 POSITION                                       TOTAL-FORCE (eV/Angst)
 -----------------------------------------------------------------------------------
      0.19297      7.47296      2.46556         0.000781     -0.000234      0.000033
      2.71653      3.59868      0.09626         0.000724      0.000426      0.000163
     -2.25137      7.78786      8.72429        -0.000964     -0.000437     -0.001081
      0.02018      2.20169      3.87056         0.001358     -0.000579      0.000015
     -1.68573      2.65794      9.23496         0.000695      0.000967     -0.001588
      1.34875      1.63772      6.58598        -0.000266     -0.000158     -0.000589
      0.62415      2.45355      2.81076         0.000790     -0.000930      0.000803
     -0.18505      8.36232      5.98600         0.000014     -0.000940      0.000316
     -0.05323      8.69614      2.47248         0.000521     -0.000181      0.001344
     -0.33756      1.03246      4.11476         0.000464      0.001223     -0.000761
     -0.75819      4.73604      0.68470        -0.000546      0.001287     -0.000261
      2.16302      2.61640      0.61855         0.001274     -0.000535     -0.000077
     -0.48093     -0.27919      8.54159        -0.000164      0.001339     -0.001431
     -2.81578      7.41275      9.77721        -0.002159      0.000785      0.000831
     -0.24842      4.62561      7.31769        -0.000307      0.000054     -0.000155
      0.92780      6.96898      1.58956         0.000734     -0.000999     -0.000478
     -0.23887      3.14983      4.66836        -0.000720     -0.000730     -0.000025
      1.47305      5.35092      5.21663        -0.000284     -0.001024      0.000140
     -1.91204      6.91594      7.88381         0.000416     -0.000016      0.000999
     -0.29766      6.72662      3.36040         0.000620     -0.000861      0.000186
      1.43836      4.77505      2.85730         0.005358      0.002708      0.002860
     -0.69876      5.17039      9.51741        -0.003761     -0.002369     -0.001418
     -0.18623      0.64118      1.16504        -0.001494      0.000703      0.000262
     -0.21945      6.35162      5.84913        -0.000737      0.000373     -0.000007
      1.44511      3.64895      6.59937        -0.000925      0.000072     -0.000066
     -0.33467      0.35674      6.31190        -0.001423      0.000056     -0.000015
 -----------------------------------------------------------------------------------
    total drift:                               -0.004687     -0.006261     -0.006327
```

This is the unstrained structure of polymorph S10. Reduced by its symmetry, with the conventional cell in Å and degrees and one atom of each site, it is:

```
P1; a 3.380, b 9.412, c 10.381, α 93.3, β 99.0, γ 99.5
In 0.552 0.738 0.573
In 0.950 0.454 0.646
In 0.246 0.096 0.618
Ag 0.809 0.541 0.279
Ag 0.542 0.644 0.932
Ag 0.037 0.080 0.114
N 0.553 0.828 0.241
N 0.986 0.388 0.009
N 0.171 0.919 0.854
N 0.315 0.273 0.379
O 0.112 0.371 0.904
O 0.821 0.237 0.644
O 0.451 0.290 0.275
O 0.668 0.956 0.586
O 0.541 0.959 0.242
O 0.165 0.149 0.403
O 0.045 0.516 0.067
O 0.801 0.287 0.060
O 0.287 0.048 0.836
O 0.040 0.888 0.958
O 0.534 0.565 0.716
O 0.700 0.765 0.155
O 0.327 0.382 0.457
O 0.970 0.624 0.510
O 0.184 0.817 0.772
O 0.418 0.755 0.329
In has 4 or 6 O at 2.01–2.32 Å; Ag has 5 to 7 O at 2.30–2.71 Å; N has 3 O at 1.24–1.29 Å.
```

Tensors and directions refer to the frame that has x along a and y in the plane of a and b. In it the conventional cell's vectors, in Å, are:

```
a = 3.3795 0.0002 0.0077
b = -1.5463 9.2839 -0.0023
c = -1.6466 -0.8714 10.2123
```

### The strained cells

Hooke's law in Voigt's notation is σ = C ε, where the indices 1 to 6 stand for xx, yy, zz, yz, xz and xy, and a shear is the engineering strain, twice the tensor's entry. The symmetry of this cell leaves 21 independent constants. Each strain gives six stresses, and 6 strains fix them all. Each is taken with both signs, and half the difference of the two stresses is used, which cancels the stress at rest and the term of second order. In each run the first point has the atoms carried along by the strain, and the later ones relax them at a fixed cell. The last geometry is calculated again, from its own orbitals, since the stress settles later than the energy. The forces' change between such repeats is their noise, and can take them a little over the limit.

Strain 1 is ε₁ = 1%.

```
point 1
DAV:  10    -0.269779382263E+03    0.15479E-06   -0.93644E-06  4480   0.460E-02
   1 F= -.26977938E+03 E0= -.26977938E+03  d E =-.519945E-24
  in kB     -19.32293   -13.03977   -13.44224    -0.37263     0.38507     2.85094
  largest force 220.0 meV/Å
point 2
DAV:  14    -0.269783593855E+03   -0.36765E-06   -0.24808E-06  3760   0.262E-02
   1 F= -.26978359E+03 E0= -.26978359E+03  d E =-.236614E-20
  in kB     -14.14053   -10.84556    -8.15402    -0.47581     0.58085     0.59432
  largest force 43.4 meV/Å
point 3
DAV:  12    -0.269782854708E+03    0.11551E-05   -0.19546E-06  3552   0.276E-02
   1 F= -.26978285E+03 E0= -.26978285E+03  d E =-.909668E-15
  in kB     -13.53131   -10.77195    -7.21529    -0.15519     0.68042    -0.16703
  largest force 55.2 meV/Å
point 4
DAV:  11    -0.269784245383E+03    0.45776E-06   -0.79455E-06  5320   0.382E-02
   1 F= -.26978425E+03 E0= -.26978425E+03  d E =-.305714E-25
  in kB     -14.41590   -10.60965    -8.04652    -0.35342     0.71461     0.40729
  largest force 40.7 meV/Å
point 5
DAV:  14    -0.269783825287E+03    0.48676E-08   -0.73560E-07  2832   0.185E-02
   1 F= -.26978383E+03 E0= -.26978383E+03  d E =-.762815E-25
  in kB     -14.77523   -10.58717    -8.13205    -0.18248     0.77242     0.24313
  largest force 49.1 meV/Å
point 6
DAV:  14    -0.269784276185E+03   -0.15020E-06   -0.10151E-06  2904   0.188E-02
   1 F= -.26978428E+03 E0= -.26978428E+03  d E =-.783260E-23
  in kB     -14.46289   -10.67877    -8.10774    -0.33629     0.68158     0.37642
  largest force 25.5 meV/Å
point 7
DAV:  14    -0.269784320467E+03   -0.23199E-07   -0.35704E-07  2560   0.129E-02
   1 F= -.26978432E+03 E0= -.26978432E+03  d E =-.894567E-22
  in kB     -14.45115   -10.91690    -8.20470    -0.35159     0.62904     0.48198
  largest force 5.9 meV/Å
point 8
DAV:  14    -0.269784279005E+03   -0.41440E-07   -0.43103E-07  2608   0.123E-02
   1 F= -.26978428E+03 E0= -.26978428E+03  d E =-.469378E-22
  in kB     -14.49651   -10.78936    -8.29506    -0.37012     0.72425     0.46563
  largest force 13.1 meV/Å
point 9
DAV:  14    -0.269784198341E+03   -0.12522E-07   -0.26159E-07  2608   0.124E-02
   1 F= -.26978420E+03 E0= -.26978420E+03  d E =-.326663E-21
  in kB     -14.47374   -10.71791    -8.21720    -0.43665     0.76998     0.50525
  largest force 6.6 meV/Å
point 10
DAV:  14    -0.269784300148E+03   -0.26521E-07   -0.34054E-07  2560   0.134E-02
   1 F= -.26978430E+03 E0= -.26978430E+03  d E =-.930808E-22
  in kB     -14.47973   -10.74542    -8.20100    -0.38192     0.72464     0.48274
  largest force 18.5 meV/Å
point 11
DAV:  14    -0.269784324423E+03   -0.20056E-07   -0.23538E-07  2560   0.110E-02
   1 F= -.26978432E+03 E0= -.26978432E+03  d E =-.269381E-21
  in kB     -14.47219   -10.76589    -8.15759    -0.37017     0.68015     0.47524
  largest force 9.8 meV/Å
point 12
DAV:  14    -0.269784317899E+03   -0.24240E-07   -0.27877E-07  2560   0.110E-02
   1 F= -.26978432E+03 E0= -.26978432E+03  d E =-.664509E-22
  in kB     -14.47446   -10.76277    -8.22483    -0.32602     0.67911     0.44733
  largest force 7.1 meV/Å
point 13
DAV:  14    -0.269784307604E+03   -0.57269E-07   -0.53065E-07  2560   0.153E-02
   1 F= -.26978431E+03 E0= -.26978431E+03  d E =-.121383E-21
  in kB     -14.49437   -10.88346    -8.24855    -0.38600     0.67260     0.43239
  largest force 9.2 meV/Å
point 14
DAV:  14    -0.269784321203E+03   -0.50921E-07   -0.45528E-07  2560   0.142E-02
   1 F= -.26978432E+03 E0= -.26978432E+03  d E =-.154973E-21
  in kB     -14.46572   -10.80341    -8.18522    -0.36454     0.64642     0.46730
  largest force 10.2 meV/Å
point 15
DAV:  14    -0.269784286119E+03   -0.23665E-07   -0.33297E-07  2560   0.138E-02
   1 F= -.26978429E+03 E0= -.26978429E+03  d E =-.678162E-21
  in kB     -14.43293   -10.75660    -8.15994    -0.34645     0.72699     0.50315
  largest force 9.5 meV/Å
point 16
DAV:  14    -0.269784324783E+03   -0.48603E-08   -0.31635E-07  2560   0.127E-02
   1 F= -.26978432E+03 E0= -.26978432E+03  d E =-.249256E-21
  in kB     -14.45721   -10.80566    -8.18736    -0.35570     0.67453     0.47747
  largest force 8.3 meV/Å
point 17
DAV:  14    -0.269784312351E+03   -0.67485E-07   -0.32681E-07  2560   0.121E-02
   1 F= -.26978431E+03 E0= -.26978431E+03  d E =-.378702E-21
  in kB     -14.46608   -10.80697    -8.23277    -0.38659     0.70015     0.50120
  largest force 7.1 meV/Å
point 18
DAV:  14    -0.269784320741E+03   -0.62497E-07   -0.46241E-07  2560   0.152E-02
   1 F= -.26978432E+03 E0= -.26978432E+03  d E =-.302147E-21
  in kB     -14.44492   -10.81672    -8.14261    -0.36283     0.68684     0.48869
  largest force 4.0 meV/Å
point 19
DAV:  14    -0.269784321053E+03   -0.11089E-07   -0.91275E-08  2272   0.535E-03
   1 F= -.26978432E+03 E0= -.26978432E+03  d E =-.302760E-21
  in kB     -14.45176   -10.82043    -8.14411    -0.36208     0.68666     0.48938
  largest force 3.6 meV/Å
```

The last point's cell, positions and forces are:

```
  volume of cell :      323.74
      direct lattice vectors                 reciprocal lattice vectors
     3.413328100  0.000159500  0.007730500     0.292849366  0.049277116  0.051894647
    -1.561773000  9.283917300 -0.002320800    -0.000025840  0.107711102  0.009186950
    -1.663048600 -0.871432800 10.212313800    -0.000221686 -0.000012824  0.097883807

 POSITION                                       TOTAL-FORCE (eV/Angst)
 -----------------------------------------------------------------------------------
      0.19618      7.46937      2.46153         0.000906      0.000077      0.000657
      2.74339      3.60445      0.10126         0.001530     -0.000079     -0.000215
     -2.27937      7.78257      8.72227        -0.000474     -0.000404     -0.000971
      0.02337      2.20435      3.87135        -0.000142     -0.000502      0.000612
     -1.69486      2.67096      9.24646        -0.000910      0.000461      0.000006
      1.36200      1.63679      6.57989        -0.000269     -0.000041     -0.000699
      0.63157      2.45558      2.81367         0.001435      0.002082     -0.000112
     -0.18861      8.36420      5.99555        -0.000481     -0.000460     -0.000704
     -0.04606      8.69379      2.45972        -0.000482     -0.000453     -0.001462
     -0.33441      1.03390      4.11481         0.000397     -0.000294     -0.002089
     -0.78780      4.74143      0.68489         0.002200     -0.000795      0.000994
      2.19861      2.61463      0.61836         0.001151     -0.001456     -0.000085
     -0.49262     -0.28405      8.53927         0.001497     -0.000021     -0.000624
     -2.85042      7.40941      9.77261        -0.000056     -0.000054      0.000517
     -0.25489      4.61689      7.30539        -0.000405      0.000340      0.001072
      0.93643      6.95848      1.59377         0.002347     -0.000588      0.000727
     -0.23975      3.15157      4.66855        -0.001140     -0.000494      0.001526
      1.48451      5.36240      5.22327        -0.000233      0.000097      0.001283
     -1.93498      6.91025      7.88458        -0.001911     -0.000542     -0.000407
     -0.30339      6.72930      3.35705         0.001413     -0.000107      0.001110
      1.46342      4.77776      2.86697        -0.003167      0.001592     -0.000641
     -0.70387      5.16662      9.51238        -0.002268      0.002300     -0.000038
     -0.17738      0.63838      1.16900        -0.000665     -0.000412     -0.002157
     -0.22499      6.35076      5.84544         0.000085      0.000142      0.000905
      1.45542      3.65180      6.59966        -0.000326      0.000130      0.001353
     -0.33908      0.35758      6.31256        -0.000034     -0.000519     -0.000557
 -----------------------------------------------------------------------------------
    total drift:                                0.000698     -0.004584     -0.006398
```

Strain 1 reversed is ε₁ = −1%.

```
point 1
DAV:  10    -0.269777058226E+03   -0.14381E-07   -0.84683E-06  4336   0.427E-02
   1 F= -.26977706E+03 E0= -.26977706E+03  d E =-.157259E-22
  in kB      11.11001     3.93423     4.16215     0.33887    -0.23305    -2.73934
  largest force 227.4 meV/Å
point 2
DAV:  10    -0.269781768887E+03    0.42379E-06   -0.12518E-05  5256   0.443E-02
   1 F= -.26978177E+03 E0= -.26978177E+03  d E =-.118057E-53
  in kB       5.70202     1.68100    -1.03175     0.47876    -0.59336    -0.34935
  largest force 27.4 meV/Å
point 3
DAV:  13    -0.269780543117E+03   -0.35496E-06   -0.41035E-06  4248   0.289E-02
   1 F= -.26978054E+03 E0= -.26978054E+03  d E =-.365429E-33
  in kB       5.31540     2.38636    -1.55807     0.15031    -0.32316     0.35397
  largest force 44.6 meV/Å
point 4
DAV:  11    -0.269782048306E+03    0.62908E-06   -0.12526E-05  5184   0.476E-02
   1 F= -.26978205E+03 E0= -.26978205E+03  d E =-.373354E-30
  in kB       5.99990     2.03224    -0.87266     0.37399    -0.53551    -0.16290
  largest force 33.0 meV/Å
point 5
DAV:  14    -0.269781818608E+03   -0.40545E-07   -0.56808E-07  2656   0.170E-02
   1 F= -.26978182E+03 E0= -.26978182E+03  d E =-.551000E-21
  in kB       6.16216     2.12142    -0.85662     0.25716    -0.46443     0.01345
  largest force 57.1 meV/Å
point 6
DAV:  14    -0.269782105483E+03    0.19201E-07   -0.33017E-07  2608   0.130E-02
   1 F= -.26978211E+03 E0= -.26978211E+03  d E =-.154392E-12
  in kB       5.99901     1.92472    -0.95767     0.33625    -0.51485    -0.14377
  largest force 8.1 meV/Å
point 7
DAV:  14    -0.269782106652E+03   -0.78671E-07   -0.56436E-07  2608   0.154E-02
   1 F= -.26978211E+03 E0= -.26978211E+03  d E =-.100976E-10
  in kB       6.06281     2.00638    -0.88839     0.28046    -0.46479    -0.15000
  largest force 8.7 meV/Å
point 8
DAV:  14    -0.269782118026E+03   -0.27740E-07   -0.30922E-07  2560   0.116E-02
   1 F= -.26978212E+03 E0= -.26978212E+03  d E =-.335833-102
  in kB       6.02098     1.90414    -0.93651     0.27411    -0.47260    -0.13233
  largest force 14.5 meV/Å
point 9
DAV:  14    -0.269782106322E+03    0.39465E-07   -0.38466E-07  2560   0.152E-02
   1 F= -.26978211E+03 E0= -.26978211E+03  d E =-.884024E-11
  in kB       5.96746     1.88429    -0.94695     0.29441    -0.54080    -0.18249
  largest force 20.0 meV/Å
point 10
DAV:  14    -0.269782121141E+03   -0.10536E-06   -0.56982E-07  2608   0.188E-02
   1 F= -.26978212E+03 E0= -.26978212E+03  d E =-.800879E-11
  in kB       5.93281     1.88040    -1.03854     0.31946    -0.49138    -0.21665
  largest force 22.1 meV/Å
point 11
DAV:  14    -0.269781672902E+03    0.43758E-07   -0.44436E-07  2728   0.182E-02
   1 F= -.26978167E+03 E0= -.26978167E+03  d E =-.133577-102
  in kB       5.92246     1.92614    -1.07567     0.37051    -0.45104    -0.07140
  largest force 22.9 meV/Å
point 12
DAV:  14    -0.269782135938E+03   -0.15400E-07   -0.42282E-07  2704   0.150E-02
   1 F= -.26978214E+03 E0= -.26978214E+03  d E =-.218105-102
  in kB       5.97736     1.84269    -0.97155     0.28344    -0.52037    -0.16068
  largest force 10.2 meV/Å
point 13
DAV:  14    -0.269782113237E+03   -0.61031E-07   -0.50324E-07  2584   0.143E-02
   1 F= -.26978211E+03 E0= -.26978211E+03  d E =-.480378E-11
  in kB       5.98619     1.98598    -1.05605     0.36965    -0.46292    -0.14265
  largest force 14.9 meV/Å
point 14
DAV:  14    -0.269782127726E+03   -0.56680E-07   -0.55740E-07  2608   0.151E-02
   1 F= -.26978213E+03 E0= -.26978213E+03  d E =-.368947-101
  in kB       5.94685     1.81055    -1.10377     0.40546    -0.55997    -0.13103
  largest force 16.2 meV/Å
point 15
DAV:  14    -0.269781446415E+03   -0.56767E-07   -0.87456E-07  2800   0.196E-02
   1 F= -.26978145E+03 E0= -.26978145E+03  d E =-.146464E-23
  in kB       5.82986     1.51582    -1.21321     0.56175    -0.86232    -0.19287
  largest force 54.1 meV/Å
point 16
DAV:  14    -0.269782153031E+03    0.29997E-06   -0.49358E-07  2800   0.173E-02
   1 F= -.26978215E+03 E0= -.26978215E+03  d E =-.119073-102
  in kB       5.90080     1.74914    -1.09079     0.40872    -0.65996    -0.26309
  largest force 11.6 meV/Å
point 17
DAV:  14    -0.269782168502E+03   -0.84998E-07   -0.63033E-07  2560   0.159E-02
   1 F= -.26978217E+03 E0= -.26978217E+03  d E =-.302625-102
  in kB       5.92390     1.71469    -1.05321     0.35453    -0.63529    -0.26141
  largest force 14.2 meV/Å
point 18
DAV:  14    -0.269782178861E+03   -0.36929E-07   -0.37916E-07  2560   0.138E-02
   1 F= -.26978218E+03 E0= -.26978218E+03  d E =-.969817-102
  in kB       5.93854     1.79004    -1.08663     0.38957    -0.62294    -0.18149
  largest force 7.7 meV/Å
point 19
DAV:  14    -0.269782179158E+03   -0.79963E-08   -0.73342E-08  2248   0.657E-03
   1 F= -.26978218E+03 E0= -.26978218E+03  d E =-.973572-102
  in kB       5.92662     1.77956    -1.09561     0.38932    -0.62296    -0.18007
  largest force 5.3 meV/Å
```

The last point's cell, positions and forces are:

```
  volume of cell :      317.33
      direct lattice vectors                 reciprocal lattice vectors
     3.345737500  0.000159500  0.007730500     0.298765509  0.049277115  0.051894648
    -1.530846800  9.283917300 -0.002320800    -0.000026362  0.107711102  0.009186950
    -1.630117000 -0.871432800 10.212313800    -0.000226165 -0.000012824  0.097883807

 POSITION                                       TOTAL-FORCE (eV/Angst)
 -----------------------------------------------------------------------------------
      0.19068      7.47229      2.47050         0.000409      0.001038      0.000891
      2.68934      3.59308      0.08943        -0.001554     -0.001759     -0.000056
     -2.22782      7.79584      8.72615         0.001415     -0.000087      0.001236
      0.01970      2.19872      3.86853        -0.000893      0.000746      0.000014
     -1.67282      2.65104      9.22335        -0.002958      0.000457     -0.001838
      1.33396      1.64064      6.59146         0.000103     -0.000453      0.000249
      0.62178      2.44888      2.80744        -0.002163      0.001124      0.000361
     -0.18363      8.36169      5.97507         0.000162     -0.000285     -0.000279
     -0.05820      8.69452      2.48846         0.000707      0.000223     -0.000917
     -0.34122      1.03170      4.11400         0.003342     -0.000397      0.000991
     -0.73785      4.72924      0.68321        -0.000940      0.000438      0.001446
      2.13188      2.61416      0.61314        -0.000242     -0.000717      0.000953
     -0.47722     -0.27115      8.54264         0.000822     -0.001025      0.000593
     -2.78411      7.41778      9.78192        -0.001930      0.000610     -0.002861
     -0.24259      4.63645      7.32935        -0.000085     -0.000921      0.000022
      0.91772      6.97541      1.58469         0.000345      0.001561      0.000665
     -0.23553      3.14891      4.66537        -0.001150     -0.000151      0.000307
      1.46134      5.34021      5.21079         0.000101      0.000127      0.000325
     -1.89120      6.92472      7.88323         0.002678     -0.000928      0.001174
     -0.29036      6.71962      3.36491         0.001465      0.000441     -0.000138
      1.43218      4.77068      2.85395        -0.004517      0.000216     -0.002728
     -0.70214      5.17465      9.52128         0.001509      0.000276      0.000623
     -0.19210      0.64119      1.16769        -0.000034      0.001128     -0.001405
     -0.21429      6.35390      5.85361         0.001278     -0.001652     -0.000218
      1.43411      3.64769      6.59937         0.001578      0.000286      0.000839
     -0.33213      0.35732      6.31073         0.000553     -0.000295     -0.000248
 -----------------------------------------------------------------------------------
    total drift:                               -0.000296     -0.007294     -0.006283
```

Strain 2 is ε₂ = 1%.

```
point 1
DAV:  10    -0.269755095393E+03    0.18442E-06   -0.85425E-06  4408   0.442E-02
   1 F= -.26975510E+03 E0= -.26975510E+03  d E =-.952758E-31
  in kB     -12.77994   -43.36676   -14.29629    -1.61670    -0.42883     3.10721
  largest force 658.6 meV/Å
point 2
DAV:  14    -0.269778543010E+03   -0.71146E-06   -0.88605E-06  4928   0.314E-02
   1 F= -.26977854E+03 E0= -.26977854E+03  d E =-.517719E-70
  in kB     -10.74631   -19.10226    -9.83160    -0.19492     0.11778     0.90030
  largest force 71.2 meV/Å
point 3
DAV:  12    -0.269777491785E+03    0.23882E-06   -0.85674E-06  4648   0.348E-02
   1 F= -.26977749E+03 E0= -.26977749E+03  d E =-.690327E-35
  in kB     -10.34562   -16.50526    -8.67094     0.20249    -0.49072     0.33087
  largest force 105.6 meV/Å
point 4
DAV:  11    -0.269779855681E+03   -0.41358E-06   -0.29303E-06  3912   0.292E-02
   1 F= -.26977986E+03 E0= -.26977986E+03  d E =-.114505E-14
  in kB     -10.32674   -18.58022    -8.84881     0.02912    -0.24126     0.38503
  largest force 27.8 meV/Å
point 5
DAV:  14    -0.269779461146E+03   -0.72145E-07   -0.12370E-06  3144   0.198E-02
   1 F= -.26977946E+03 E0= -.26977946E+03  d E =-.411110E-23
  in kB     -10.53328   -18.97368    -9.41205    -0.03222    -0.22339     0.52136
  largest force 17.3 meV/Å
point 6
DAV:  14    -0.269779892579E+03   -0.12611E-06   -0.10115E-06  3024   0.180E-02
   1 F= -.26977989E+03 E0= -.26977989E+03  d E =-.255780E-22
  in kB     -10.49729   -18.91335    -9.21589    -0.03133    -0.25557     0.50817
  largest force 27.8 meV/Å
point 7
DAV:  14    -0.269779849100E+03   -0.26983E-07   -0.28680E-07  2688   0.115E-02
   1 F= -.26977985E+03 E0= -.26977985E+03  d E =-.886083E-21
  in kB     -10.74712   -19.43160    -9.69346    -0.10186    -0.27455     0.69815
  largest force 32.0 meV/Å
point 8
DAV:  14    -0.269779904686E+03   -0.33611E-07   -0.38535E-07  2704   0.127E-02
   1 F= -.26977990E+03 E0= -.26977990E+03  d E =-.241480E-22
  in kB     -10.58447   -18.98409    -9.34688     0.02686    -0.22363     0.50340
  largest force 17.1 meV/Å
point 9
DAV:  14    -0.269779367075E+03    0.21827E-06   -0.58499E-07  2752   0.203E-02
   1 F= -.26977937E+03 E0= -.26977937E+03  d E =-.224188E-24
  in kB     -10.21945   -18.31734    -8.71390     0.30845    -0.25459     0.13852
  largest force 50.1 meV/Å
point 10
DAV:  14    -0.269779884506E+03    0.26081E-07   -0.56950E-07  2728   0.166E-02
   1 F= -.26977988E+03 E0= -.26977988E+03  d E =-.619536E-22
  in kB     -10.42654   -18.77644    -9.04425     0.06752    -0.31391     0.38483
  largest force 20.7 meV/Å
point 11
DAV:  14    -0.269779851333E+03   -0.35245E-07   -0.41026E-07  2584   0.128E-02
   1 F= -.26977985E+03 E0= -.26977985E+03  d E =-.483213E-23
  in kB     -10.57897   -19.05883    -9.32699     0.10750    -0.29308     0.44791
  largest force 14.5 meV/Å
point 12
DAV:  14    -0.269779619393E+03   -0.20671E-07   -0.26928E-07  2632   0.111E-02
   1 F= -.26977962E+03 E0= -.26977962E+03  d E =-.222278E-24
  in kB     -10.76690   -19.44804    -9.74055     0.18330    -0.35136     0.49207
  largest force 26.3 meV/Å
point 13
DAV:  14    -0.269779836083E+03   -0.42564E-07   -0.42082E-07  2584   0.130E-02
   1 F= -.26977984E+03 E0= -.26977984E+03  d E =-.613145E-23
  in kB     -10.62942   -19.14887    -9.46132     0.12349    -0.33773     0.44984
  largest force 19.0 meV/Å
point 14
DAV:  14    -0.269779866935E+03   -0.27812E-07   -0.28265E-07  2560   0.986E-03
   1 F= -.26977987E+03 E0= -.26977987E+03  d E =-.875801E-23
  in kB     -10.61656   -19.12965    -9.38859     0.09917    -0.32166     0.42810
  largest force 3.6 meV/Å
point 15
DAV:  14    -0.269779865281E+03   -0.60601E-07   -0.54599E-07  2584   0.148E-02
   1 F= -.26977987E+03 E0= -.26977987E+03  d E =-.222537E-22
  in kB     -10.54007   -18.99812    -9.25658     0.10301    -0.34955     0.48273
  largest force 16.1 meV/Å
point 16
DAV:  14    -0.269779869043E+03   -0.25193E-07   -0.48253E-07  2560   0.148E-02
   1 F= -.26977987E+03 E0= -.26977987E+03  d E =-.129084E-21
  in kB     -10.50842   -18.98060    -9.27040     0.05352    -0.29801     0.57262
  largest force 9.5 meV/Å
point 17
DAV:  14    -0.269779903874E+03   -0.43918E-07   -0.48471E-07  2560   0.142E-02
   1 F= -.26977990E+03 E0= -.26977990E+03  d E =-.566629E-22
  in kB     -10.53550   -19.02036    -9.30260     0.08191    -0.29820     0.49077
  largest force 5.6 meV/Å
point 18
DAV:  14    -0.269779909428E+03   -0.54981E-07   -0.51245E-07  2560   0.130E-02
   1 F= -.26977991E+03 E0= -.26977991E+03  d E =-.255690E-22
  in kB     -10.55460   -19.01195    -9.28125     0.04605    -0.30474     0.51737
  largest force 8.6 meV/Å
point 19
DAV:  14    -0.269779866806E+03   -0.23345E-07   -0.47495E-07  2560   0.142E-02
   1 F= -.26977987E+03 E0= -.26977987E+03  d E =-.878853E-23
  in kB     -10.59604   -19.11504    -9.37592     0.09971    -0.32103     0.42772
  largest force 4.6 meV/Å
point 20
DAV:  14    -0.269779867052E+03   -0.71923E-08   -0.98951E-08  2392   0.605E-03
   1 F= -.26977987E+03 E0= -.26977987E+03  d E =-.878916E-23
  in kB     -10.61324   -19.13109    -9.39016     0.09954    -0.32195     0.42523
  largest force 2.9 meV/Å
```

The last point's cell, positions and forces are:

```
  volume of cell :      323.74
      direct lattice vectors                 reciprocal lattice vectors
     3.379532800  0.000161100  0.007730500     0.295777857  0.048789223  0.051894648
    -1.546309900  9.376756500 -0.002320800    -0.000026098  0.106644655  0.009186949
    -1.646582800 -0.880147100 10.212313800    -0.000223903 -0.000012697  0.097883807

 POSITION                                       TOTAL-FORCE (eV/Angst)
 -----------------------------------------------------------------------------------
      0.19083      7.54574      2.45557         0.000669      0.000734      0.000494
      2.72543      3.63333      0.11066        -0.000881     -0.000254      0.000210
     -2.25878      7.85253      8.71742        -0.000909     -0.000131      0.000069
      0.02584      2.23701      3.86998         0.000039     -0.000160     -0.000053
     -1.66587      2.70147      9.25435        -0.000444      0.001090     -0.000847
      1.34849      1.65526      6.58177        -0.000592      0.000159     -0.000357
      0.63589      2.49273      2.81719         0.000511      0.000325      0.001056
     -0.18799      8.44684      5.99097        -0.000441      0.000206     -0.000138
     -0.04571      8.77268      2.45628         0.002330     -0.000541      0.000415
     -0.33736      1.06805      4.10869         0.000471      0.000964      0.000165
     -0.78044      4.76792      0.69933        -0.002013     -0.000442     -0.000045
      2.19024      2.63728      0.62545         0.000226     -0.002068     -0.000497
     -0.46797     -0.31161      8.53503        -0.001426     -0.000365      0.000074
     -2.83637      7.48558      9.76447         0.001691      0.000193     -0.000769
     -0.25452      4.65489      7.30826        -0.000405      0.000302      0.000359
      0.91737      7.03110      1.57854         0.000154     -0.001377     -0.000150
     -0.23555      3.18496      4.67282        -0.000642      0.000134     -0.000610
      1.46870      5.42185      5.22625        -0.000317      0.000218      0.000111
     -1.92524      6.97253      7.87871        -0.000742      0.000848      0.000058
     -0.29928      6.81047      3.35850         0.000230     -0.000248      0.000179
      1.43843      4.84355      2.87585        -0.000604      0.000005     -0.000131
     -0.69758      5.20450      9.51188         0.000265     -0.001233     -0.000031
     -0.18125      0.64582      1.16444         0.002489      0.001502     -0.000360
     -0.22382      6.42359      5.87190        -0.000154      0.000092      0.000296
      1.43893      3.67909      6.57898         0.000057      0.000370     -0.000211
     -0.33649      0.36269      6.30698         0.000440     -0.000322      0.000714
 -----------------------------------------------------------------------------------
    total drift:                               -0.002477     -0.016439     -0.001496
```

Strain 2 reversed is ε₂ = −1%.

```
point 1
DAV:  10    -0.269751892060E+03    0.16401E-06   -0.89404E-06  4360   0.451E-02
   1 F= -.26975189E+03 E0= -.26975189E+03  d E =-.151629E-55
  in kB       4.16652    36.77953     5.20238     1.73522     0.50777    -3.14768
  largest force 724.5 meV/Å
point 2
DAV:  14    -0.269773070624E+03   -0.30988E-06   -0.73509E-06  4728   0.483E-02
   1 F= -.26977307E+03 E0= -.26977307E+03  d E =-.116317E-18
  in kB       1.82927     9.07304     0.48182    -0.23693    -0.20047    -0.12846
  largest force 83.3 meV/Å
point 3
DAV:  13    -0.269760140966E+03    0.10649E-05   -0.88826E-06  4736   0.454E-02
   1 F= -.26976014E+03 E0= -.26976014E+03  d E =-.598644E-41
  in kB       1.27468     2.35633    -1.83727    -0.70172     0.51158     1.06057
  largest force 398.2 meV/Å
point 4
DAV:  12    -0.269776227684E+03   -0.70855E-06   -0.95130E-06  6024   0.377E-02
   1 F= -.26977623E+03 E0= -.26977623E+03  d E =-.610044E-24
  in kB       2.61429    10.77767     1.31215    -0.11543     0.38296    -0.78166
  largest force 76.1 meV/Å
point 5
DAV:  14    -0.269776083162E+03   -0.17034E-06   -0.96765E-07  3088   0.221E-02
   1 F= -.26977608E+03 E0= -.26977608E+03  d E =-.651954E-17
  in kB       2.02202    11.42316     0.30906     0.19546     0.47531    -0.30713
  largest force 89.2 meV/Å
point 6
DAV:  14    -0.269777696525E+03   -0.89127E-07   -0.71105E-07  2848   0.178E-02
   1 F= -.26977770E+03 E0= -.26977770E+03  d E =-.126520E-11
  in kB       2.24345    10.59422     0.66723    -0.04909     0.46533    -0.41170
  largest force 36.5 meV/Å
point 7
DAV:  14    -0.269777416687E+03   -0.12679E-06   -0.97322E-07  2800   0.209E-02
   1 F= -.26977742E+03 E0= -.26977742E+03  d E =-.100781E-10
  in kB       1.82982    10.30231     0.10737    -0.23471     0.59027    -0.13511
  largest force 29.1 meV/Å
point 8
DAV:  14    -0.269777875361E+03    0.22537E-07   -0.90255E-07  2776   0.225E-02
   1 F= -.26977788E+03 E0= -.26977788E+03  d E =-.326385-101
  in kB       2.19146    10.40430     0.56440    -0.17999     0.50171    -0.32595
  largest force 26.0 meV/Å
point 9
DAV:  14    -0.269777966878E+03   -0.22876E-07   -0.42021E-07  2560   0.156E-02
   1 F= -.26977797E+03 E0= -.26977797E+03  d E =-.471791-101
  in kB       2.10147    10.05671     0.35379    -0.16508     0.45539    -0.23584
  largest force 23.3 meV/Å
point 10
DAV:  14    -0.269777999072E+03   -0.43899E-07   -0.47370E-07  2560   0.139E-02
   1 F= -.26977800E+03 E0= -.26977800E+03  d E =-.226172E-25
  in kB       2.08575    10.22615     0.39768    -0.08273     0.44526    -0.31927
  largest force 24.9 meV/Å
point 11
DAV:  14    -0.269777925495E+03   -0.46246E-07   -0.46592E-07  2704   0.160E-02
   1 F= -.26977793E+03 E0= -.26977793E+03  d E =-.217998E-25
  in kB       2.13797    10.44518     0.41545    -0.06798     0.41918    -0.32422
  largest force 15.9 meV/Å
point 12
DAV:  14    -0.269777912498E+03   -0.72909E-07   -0.75847E-07  2656   0.170E-02
   1 F= -.26977791E+03 E0= -.26977791E+03  d E =-.429214E-11
  in kB       2.10305    10.34692     0.52132    -0.07130     0.45630    -0.47600
  largest force 16.2 meV/Å
point 13
DAV:  14    -0.269777985720E+03   -0.11547E-06   -0.56944E-07  2584   0.158E-02
   1 F= -.26977799E+03 E0= -.26977799E+03  d E =-.344388-101
  in kB       2.13203    10.31989     0.37720    -0.07910     0.40203    -0.33540
  largest force 9.8 meV/Å
point 14
DAV:  14    -0.269778031334E+03   -0.44729E-07   -0.37478E-07  2560   0.131E-02
   1 F= -.26977803E+03 E0= -.26977803E+03  d E =-.102094-101
  in kB       2.07783    10.09828     0.30622    -0.07368     0.39852    -0.34219
  largest force 14.6 meV/Å
point 15
DAV:  14    -0.269778025947E+03   -0.46981E-07   -0.44733E-07  2592   0.121E-02
   1 F= -.26977803E+03 E0= -.26977803E+03  d E =-.254969-101
  in kB       2.06658    10.10754     0.31117    -0.03654     0.38103    -0.29657
  largest force 18.9 meV/Å
point 16
DAV:  14    -0.269777909207E+03   -0.21595E-07   -0.28447E-07  2632   0.117E-02
   1 F= -.26977791E+03 E0= -.26977791E+03  d E =-.375259E-25
  in kB       2.09266    10.35762     0.46882     0.00819     0.36208    -0.28114
  largest force 29.8 meV/Å
point 17
DAV:  14    -0.269778017100E+03   -0.45238E-07   -0.45523E-07  2584   0.137E-02
   1 F= -.26977802E+03 E0= -.26977802E+03  d E =-.167583-101
  in kB       2.11117    10.47592     0.53651     0.00941     0.38158    -0.37529
  largest force 31.4 meV/Å
point 18
DAV:  14    -0.269778037708E+03   -0.19583E-07   -0.23873E-07  2536   0.109E-02
   1 F= -.26977804E+03 E0= -.26977804E+03  d E =-.517986E-25
  in kB       2.07138    10.28713     0.39251    -0.02259     0.37363    -0.31187
  largest force 7.9 meV/Å
point 19
DAV:  14    -0.269778037839E+03   -0.44638E-08   -0.56275E-08  2248   0.600E-03
   1 F= -.26977804E+03 E0= -.26977804E+03  d E =-.517546E-25
  in kB       2.06970    10.28406     0.38548    -0.02515     0.37235    -0.31496
  largest force 7.6 meV/Å
```

The last point's cell, positions and forces are:

```
  volume of cell :      317.33
      direct lattice vectors                 reciprocal lattice vectors
     3.379532800  0.000157900  0.007730500     0.295777857  0.049774864  0.051894648
    -1.546309900  9.191078100 -0.002320800    -0.000026098  0.108799093  0.009186950
    -1.646582800 -0.862718500 10.212313800    -0.000223903 -0.000012953  0.097883807

 POSITION                                       TOTAL-FORCE (eV/Angst)
 -----------------------------------------------------------------------------------
      0.19597      7.39856      2.47404        -0.000003      0.000872     -0.001958
      2.70790      3.56616      0.08327         0.000603     -0.000622     -0.001744
     -2.24724      7.72512      8.72949         0.000054     -0.000215      0.000736
      0.01531      2.16639      3.87071         0.000454      0.003221      0.000287
     -1.70729      2.61712      9.21595        -0.000175      0.000066      0.000235
      1.34931      1.61888      6.58912         0.000042     -0.001333     -0.000444
      0.61247      2.41628      2.80419         0.002690     -0.002595     -0.002140
     -0.18235      8.27729      5.97837         0.000586      0.001013      0.000653
     -0.06485      8.61699      2.48467         0.002598     -0.000881      0.001795
     -0.33825      0.99671      4.11781        -0.001443     -0.006674      0.003371
     -0.73287      4.70473      0.67253         0.000552      0.000878      0.001936
      2.13537      2.59838      0.61215         0.000954     -0.000740      0.001095
     -0.49648     -0.24561      8.54640        -0.001438      0.001009      0.000269
     -2.79969      7.34200      9.78738        -0.003013      0.000263     -0.001015
     -0.24145      4.59577      7.32951         0.000307     -0.000334     -0.001083
      0.94069      6.90632      1.60010        -0.002163      0.000968      0.001137
     -0.24019      3.11258      4.66617        -0.001261      0.005219     -0.000316
      1.47871      5.27818      5.20978         0.000027     -0.000412     -0.001133
     -1.90111      6.86103      7.88748         0.004482     -0.002363      0.000035
     -0.29210      6.64144      3.36232        -0.000707     -0.001754     -0.001285
      1.45143      4.70707      2.84358        -0.001789      0.001445      0.002379
     -0.70321      5.13560      9.52312         0.002121      0.000136     -0.000615
     -0.19980      0.63518      1.16613        -0.002728      0.003447     -0.005694
     -0.21375      6.27855      5.82708        -0.000091     -0.000561      0.000964
      1.45221      3.61764      6.62488        -0.000016      0.000686      0.001148
     -0.33276      0.35011      6.31404        -0.000640     -0.000739      0.001389
 -----------------------------------------------------------------------------------
    total drift:                                0.000274      0.004449     -0.005806
```

Strain 3 is ε₃ = 1%.

```
point 1
DAV:  10    -0.269772058134E+03    0.25776E-06   -0.93231E-06  4632   0.463E-02
   1 F= -.26977206E+03 E0= -.26977206E+03  d E =-.103667E-24
  in kB     -13.05679   -14.25887   -26.76722    -0.59938    -0.21703     7.74763
  largest force 538.7 meV/Å
point 2
DAV:  14    -0.269786249615E+03   -0.54099E-06   -0.59813E-06  4624   0.294E-02
   1 F= -.26978625E+03 E0= -.26978625E+03  d E =-.459269E-21
  in kB      -7.72063   -10.04120   -11.33919    -1.19516     0.10512     1.30555
  largest force 71.7 meV/Å
point 3
DAV:  14    -0.269785900709E+03   -0.16198E-06   -0.23107E-06  3624   0.234E-02
   1 F= -.26978590E+03 E0= -.26978590E+03  d E =-.943878E-21
  in kB      -7.51528    -8.35307    -9.97689    -0.78857     0.55995     0.11690
  largest force 99.3 meV/Å
point 4
DAV:  14    -0.269787397065E+03   -0.19580E-06   -0.28831E-06  3744   0.231E-02
   1 F= -.26978740E+03 E0= -.26978740E+03  d E =-.775870E-16
  in kB      -7.83548    -9.05645   -11.35470    -1.01816     0.27281     0.97683
  largest force 15.7 meV/Å
point 5
DAV:  14    -0.269787408724E+03   -0.14494E-07   -0.52946E-07  2632   0.161E-02
   1 F= -.26978741E+03 E0= -.26978741E+03  d E =-.127538E-14
  in kB      -7.89517    -9.22637   -11.41510    -1.02204     0.30692     1.02040
  largest force 22.8 meV/Å
point 6
DAV:  14    -0.269787509689E+03   -0.73160E-08   -0.26076E-07  2584   0.115E-02
   1 F= -.26978751E+03 E0= -.26978751E+03  d E =-.291543E-15
  in kB      -7.92517    -9.50055   -11.51477    -1.00449     0.26704     1.05018
  largest force 8.7 meV/Å
point 7
DAV:  14    -0.269787434410E+03    0.33762E-06   -0.70756E-07  2704   0.212E-02
   1 F= -.26978743E+03 E0= -.26978743E+03  d E =-.838016E-16
  in kB      -7.83275    -9.31135   -11.49687    -0.95634     0.25518     1.06124
  largest force 22.0 meV/Å
point 8
DAV:  14    -0.269787397590E+03   -0.17870E-07   -0.42196E-07  2704   0.144E-02
   1 F= -.26978740E+03 E0= -.26978740E+03  d E =-.160499E-15
  in kB      -7.87568    -9.30385   -11.39387    -0.93465     0.23950     0.97977
  largest force 11.9 meV/Å
point 9
DAV:  14    -0.269787499879E+03   -0.15971E-07   -0.39198E-07  2632   0.133E-02
   1 F= -.26978750E+03 E0= -.26978750E+03  d E =-.547960E-16
  in kB      -7.83052    -9.01955   -11.35040    -0.93030     0.26285     0.97184
  largest force 15.1 meV/Å
point 10
DAV:  14    -0.269787547632E+03   -0.54297E-07   -0.33260E-07  2560   0.105E-02
   1 F= -.26978755E+03 E0= -.26978755E+03  d E =-.841995E-16
  in kB      -7.87855    -8.90346   -11.29430    -0.87302     0.24299     0.91446
  largest force 23.9 meV/Å
point 11
DAV:  14    -0.269787525534E+03   -0.87930E-08   -0.17566E-07  2560   0.988E-03
   1 F= -.26978753E+03 E0= -.26978753E+03  d E =-.115346E-15
  in kB      -7.90252    -8.94633   -11.28772    -0.89477     0.25822     0.91308
  largest force 29.1 meV/Å
point 12
DAV:  14    -0.269787585915E+03   -0.48618E-07   -0.40616E-07  2584   0.128E-02
   1 F= -.26978759E+03 E0= -.26978759E+03  d E =-.111198E-15
  in kB      -7.92114    -9.44153   -11.51836    -0.95711     0.26721     1.04547
  largest force 15.8 meV/Å
point 13
DAV:  14    -0.269787427460E+03    0.80763E-09   -0.45886E-07  2632   0.147E-02
   1 F= -.26978743E+03 E0= -.26978743E+03  d E =-.137529E-15
  in kB      -7.90127    -9.71642   -11.66391    -0.98226     0.27770     1.02772
  largest force 41.2 meV/Å
point 14
DAV:  14    -0.269787588387E+03   -0.52558E-07   -0.50854E-07  2584   0.145E-02
   1 F= -.26978759E+03 E0= -.26978759E+03  d E =-.718471E-16
  in kB      -7.90198    -9.27748   -11.44687    -0.92706     0.27323     0.97124
  largest force 20.8 meV/Å
point 15
DAV:  14    -0.269787490933E+03   -0.89403E-07   -0.61404E-07  2584   0.164E-02
   1 F= -.26978749E+03 E0= -.26978749E+03  d E =-.352150E-15
  in kB      -7.81130    -8.77828   -11.21505    -0.91184     0.35207     0.86841
  largest force 23.5 meV/Å
point 16
DAV:  14    -0.269787592391E+03   -0.45773E-07   -0.37524E-07  2584   0.135E-02
   1 F= -.26978759E+03 E0= -.26978759E+03  d E =-.104156E-15
  in kB      -7.87907    -9.22082   -11.40597    -0.92675     0.28945     0.97860
  largest force 3.6 meV/Å
point 17
DAV:  14    -0.269787569515E+03   -0.63090E-07   -0.43036E-07  2560   0.151E-02
   1 F= -.26978757E+03 E0= -.26978757E+03  d E =-.601088E-15
  in kB      -7.85239    -9.09228   -11.37793    -0.94365     0.32275     0.99667
  largest force 7.5 meV/Å
point 18
DAV:  14    -0.269787590703E+03   -0.42564E-08   -0.25670E-07  2560   0.129E-02
   1 F= -.26978759E+03 E0= -.26978759E+03  d E =-.592964E-15
  in kB      -7.90707    -9.33783   -11.47732    -0.93772     0.27475     1.04002
  largest force 11.1 meV/Å
point 19
DAV:  14    -0.269787592416E+03   -0.25466E-07   -0.28451E-07  2560   0.129E-02
   1 F= -.26978759E+03 E0= -.26978759E+03  d E =-.104219E-15
  in kB      -7.90001    -9.23220   -11.41581    -0.92661     0.28854     0.97745
  largest force 10.5 meV/Å
point 20
DAV:  14    -0.269787592590E+03   -0.63883E-08   -0.63687E-08  2218   0.543E-03
   1 F= -.26978759E+03 E0= -.26978759E+03  d E =-.104243E-15
  in kB      -7.89754    -9.23223   -11.41530    -0.92692     0.28843     0.97779
  largest force 7.8 meV/Å
```

The last point's cell, positions and forces are:

```
  volume of cell :      323.74
      direct lattice vectors                 reciprocal lattice vectors
     3.379532800  0.000159500  0.007807800     0.295777857  0.049277115  0.051380839
    -1.546309900  9.283917300 -0.002344000    -0.000026098  0.107711102  0.009095990
    -1.646582800 -0.871432800 10.314436900    -0.000223903 -0.000012824  0.096914660

 POSITION                                       TOTAL-FORCE (eV/Angst)
 -----------------------------------------------------------------------------------
      0.19720      7.47687      2.47842        -0.000367      0.000022      0.000116
      2.71372      3.60231      0.11823        -0.000960      0.000434      0.000976
     -2.25844      7.78057      8.80228         0.000429      0.000567     -0.000483
      0.02643      2.19377      3.92570        -0.000787     -0.000209      0.000952
     -1.68758      2.65076      9.36113        -0.000118     -0.000797     -0.001836
      1.34977      1.64167      6.66588         0.000370     -0.000891     -0.000479
      0.62667      2.44607      2.86522         0.000780      0.000404     -0.000132
     -0.18728      8.36498      6.05610         0.000332     -0.000220     -0.000368
     -0.04175      8.70302      2.47321         0.001153      0.000522      0.000119
     -0.32346      1.02501      4.17997         0.000515     -0.000533     -0.000577
     -0.78204      4.74888      0.68474         0.000159      0.001268      0.000152
      2.17633      2.62114      0.66284         0.000303     -0.002704      0.000565
     -0.49150     -0.28562      8.61740        -0.000190      0.000403     -0.001025
     -2.82167      7.40576      9.85665        -0.000167     -0.000158      0.000012
     -0.25458      4.62637      7.36514         0.000264     -0.000271     -0.000299
      0.92190      6.95881      1.60278         0.000358     -0.002085     -0.000540
     -0.23718      3.14636      4.72178         0.000333      0.000190      0.000801
      1.46959      5.36103      5.25781         0.000461     -0.000141      0.000262
     -1.91630      6.90908      7.96273        -0.000002     -0.000599      0.000052
     -0.29131      6.74510      3.38666        -0.000463     -0.000835      0.000361
      1.44380      4.78167      2.88688         0.004766      0.001690     -0.000857
     -0.70136      5.15637      9.58744        -0.006574      0.004002      0.001362
     -0.16558      0.63833      1.16056        -0.001551      0.000420      0.002445
     -0.22323      6.35630      5.90049         0.000155      0.000177     -0.000367
      1.43918      3.65460      6.63576         0.000136      0.000019     -0.000499
     -0.33536      0.35996      6.38766         0.000666     -0.000675     -0.000715
 -----------------------------------------------------------------------------------
    total drift:                               -0.002178     -0.012886     -0.004147
```

Strain 3 reversed is ε₃ = −1%.

```
point 1
DAV:  10    -0.269769855587E+03    0.14746E-06   -0.80467E-06  4456   0.417E-02
   1 F= -.26976986E+03 E0= -.26976986E+03  d E =-.649086E-55
  in kB       4.52320     5.22185    18.55766     0.58865     0.29472    -8.18588
  largest force 580.8 meV/Å
point 2
DAV:  13    -0.269783305014E+03   -0.63179E-06   -0.10017E-05  4928   0.410E-02
   1 F= -.26978331E+03 E0= -.26978331E+03  d E =-.795113E-13
  in kB      -0.66444     0.53921     2.97091     1.10654    -0.06916    -1.20190
  largest force 63.3 meV/Å
point 3
DAV:  13    -0.269776175899E+03   -0.10243E-05   -0.11805E-05  5336   0.406E-02
   1 F= -.26977618E+03 E0= -.26977618E+03  d E =-.153629E-17
  in kB      -2.06535    -2.25703    -0.86933     0.97206    -0.48099     1.10734
  largest force 231.6 meV/Å
point 4
DAV:  13    -0.269785050678E+03   -0.62096E-06   -0.66850E-06  4552   0.319E-02
   1 F= -.26978505E+03 E0= -.26978505E+03  d E =-.148653E-19
  in kB      -0.66844     1.26436     3.06842     1.27553    -0.25553    -1.18751
  largest force 34.3 meV/Å
point 5
DAV:  14    -0.269784531712E+03   -0.18077E-06   -0.16526E-06  3392   0.227E-02
   1 F= -.26978453E+03 E0= -.26978453E+03  d E =-.165515E-14
  in kB      -0.51427     0.37495     2.98750     1.06806    -0.40008    -0.78066
  largest force 36.9 meV/Å
point 6
DAV:  14    -0.269785395530E+03   -0.11432E-06   -0.95070E-07  2880   0.166E-02
   1 F= -.26978540E+03 E0= -.26978540E+03  d E =-.172017E-16
  in kB      -0.64783     0.51158     2.98944     1.17317    -0.20185    -1.11464
  largest force 35.0 meV/Å
point 7
DAV:  14    -0.269785181409E+03   -0.74433E-08   -0.41349E-07  2680   0.145E-02
   1 F= -.26978518E+03 E0= -.26978518E+03  d E =-.102129E-14
  in kB      -0.63526    -0.01684     3.05018     0.99838    -0.01739    -1.01910
  largest force 31.5 meV/Å
point 8
DAV:  14    -0.269785423266E+03   -0.21446E-07   -0.39386E-07  2656   0.136E-02
   1 F= -.26978542E+03 E0= -.26978542E+03  d E =-.417830E-16
  in kB      -0.68125     0.46801     2.95960     1.16520    -0.19261    -1.07727
  largest force 10.3 meV/Å
point 9
DAV:  14    -0.269785459569E+03   -0.95337E-07   -0.70042E-07  2608   0.155E-02
   1 F= -.26978546E+03 E0= -.26978546E+03  d E =-.575813E-15
  in kB      -0.72562     0.48990     2.80894     1.09267    -0.18594    -0.98512
  largest force 24.6 meV/Å
point 10
DAV:  14    -0.269785299075E+03   -0.57895E-07   -0.38471E-07  2584   0.125E-02
   1 F= -.26978530E+03 E0= -.26978530E+03  d E =-.425779E-14
  in kB      -0.85355     0.35896     2.62036     1.05623    -0.22674    -0.92815
  largest force 12.4 meV/Å
point 11
DAV:  14    -0.269785462395E+03   -0.24211E-07   -0.32480E-07  2584   0.109E-02
   1 F= -.26978546E+03 E0= -.26978546E+03  d E =-.743913E-15
  in kB      -0.74336     0.48130     2.82299     1.09999    -0.20987    -1.03255
  largest force 9.0 meV/Å
point 12
DAV:  14    -0.269785469109E+03   -0.76943E-07   -0.51938E-07  2560   0.146E-02
   1 F= -.26978547E+03 E0= -.26978547E+03  d E =-.606686E-15
  in kB      -0.76889     0.39903     2.76482     1.06955    -0.22680    -0.98114
  largest force 6.9 meV/Å
point 13
DAV:  14    -0.269785467831E+03   -0.83881E-07   -0.47754E-07  2560   0.147E-02
   1 F= -.26978547E+03 E0= -.26978547E+03  d E =-.978191E-16
  in kB      -0.84327     0.27850     2.70636     1.12863    -0.26989    -1.01035
  largest force 11.2 meV/Å
point 14
DAV:  14    -0.269785466050E+03   -0.45420E-07   -0.42180E-07  2632   0.116E-02
   1 F= -.26978547E+03 E0= -.26978547E+03  d E =-.679106E-16
  in kB      -0.78143     0.50490     2.75640     1.16069    -0.25794    -1.12635
  largest force 8.3 meV/Å
point 15
DAV:  14    -0.269785402090E+03   -0.88748E-07   -0.66688E-07  2560   0.154E-02
   1 F= -.26978540E+03 E0= -.26978540E+03  d E =-.316188E-17
  in kB      -0.80290     0.39524     2.77627     1.18734    -0.35295    -1.15427
  largest force 15.3 meV/Å
point 16
DAV:  14    -0.269784573305E+03   -0.18498E-06   -0.15035E-06  3024   0.203E-02
   1 F= -.26978457E+03 E0= -.26978457E+03  d E =-.319899E-21
  in kB      -0.90708     0.17243     2.71741     1.25335    -0.57430    -1.30748
  largest force 17.6 meV/Å
point 17
DAV:  14    -0.269785304204E+03   -0.10031E-06   -0.81301E-07  2696   0.207E-02
   1 F= -.26978530E+03 E0= -.26978530E+03  d E =-.451623E-18
  in kB      -0.84971     0.39352     2.75922     1.18237    -0.41305    -1.22288
  largest force 28.2 meV/Å
point 18
DAV:  14    -0.269785411183E+03   -0.22766E-07   -0.23010E-07  2560   0.106E-02
   1 F= -.26978541E+03 E0= -.26978541E+03  d E =-.196774E-17
  in kB      -0.82444     0.36640     2.74631     1.16942    -0.35208    -1.17301
  largest force 4.7 meV/Å
point 19
DAV:  14    -0.269785411303E+03   -0.52969E-08   -0.45071E-08  2296   0.493E-03
   1 F= -.26978541E+03 E0= -.26978541E+03  d E =-.196827E-17
  in kB      -0.82431     0.36870     2.74733     1.16980    -0.35244    -1.17297
  largest force 8.9 meV/Å
```

The last point's cell, positions and forces are:

```
  volume of cell :      317.33
      direct lattice vectors                 reciprocal lattice vectors
     3.379532800  0.000159500  0.007653200     0.295777857  0.049277116  0.052418836
    -1.546309900  9.283917300 -0.002297600    -0.000026098  0.107711102  0.009279747
    -1.646582800 -0.871432800 10.110190700    -0.000223903 -0.000012824  0.098872532

 POSITION                                       TOTAL-FORCE (eV/Angst)
 -----------------------------------------------------------------------------------
      0.18366      7.47457      2.45087         0.000534      0.000586      0.000349
      2.72617      3.59569      0.08416        -0.001550     -0.000751     -0.000095
     -2.24276      7.78982      8.64434        -0.000649     -0.000273     -0.000088
      0.01574      2.20859      3.81642        -0.001311     -0.000210     -0.000019
     -1.67138      2.66226      9.12258        -0.001243      0.000669     -0.000613
      1.34890      1.63474      6.51029        -0.000632     -0.000641     -0.000313
      0.62692      2.45725      2.76003        -0.001077      0.002128     -0.001531
     -0.18057      8.36108      5.91848        -0.000632     -0.000665     -0.000762
     -0.07456      8.69390      2.47178        -0.000258     -0.002140      0.001158
     -0.35348      1.04092      4.05280        -0.001170     -0.001712     -0.001925
     -0.73492      4.72627      0.68795        -0.001175     -0.000607      0.000599
      2.15708      2.61450      0.58722         0.000773     -0.001127      0.000288
     -0.46591     -0.27776      8.46808        -0.000005     -0.000486     -0.001170
     -2.81281      7.41256      9.69240        -0.000084      0.000960      0.000191
     -0.24170      4.62341      7.26276        -0.000576     -0.000125      0.000425
      0.92975      6.98934      1.57357        -0.001895      0.001567      0.000732
     -0.23991      3.15500      4.61444         0.000033     -0.001032      0.002977
      1.47631      5.34518      5.17042        -0.000774     -0.000823      0.000017
     -1.90430      6.91929      7.80194        -0.001168     -0.001039      0.000232
     -0.30567      6.71102      3.33116        -0.000580     -0.001243     -0.001550
      1.42401      4.77345      2.82538         0.008308     -0.000921      0.003202
     -0.69963      5.17464      9.44154         0.003177      0.003010     -0.001197
     -0.21835      0.63582      1.16039         0.000971      0.002243      0.000121
     -0.21595      6.34886      5.79706         0.000091      0.001522     -0.000344
      1.45154      3.64408      6.55095         0.000306      0.001075     -0.001223
     -0.33224      0.35467      6.24003         0.000585      0.000037      0.000538
 -----------------------------------------------------------------------------------
    total drift:                                0.001125     -0.004512     -0.000684
```

Strain 4 is ε₄ = 1.5%.

```
point 1
DAV:  10    -0.269773048488E+03    0.33824E-06   -0.84204E-06  4464   0.451E-02
   1 F= -.26977305E+03 E0= -.26977305E+03  d E =-.188984E-45
  in kB      -3.95165    -5.19758    -4.90223     5.33560   -13.93084    -0.98125
  largest force 422.6 meV/Å
point 2
DAV:  13    -0.269788402395E+03   -0.27361E-07   -0.51549E-06  4512   0.238E-02
   1 F= -.26978840E+03 E0= -.26978840E+03  d E =-.446944E-15
  in kB      -3.55381    -3.98702    -4.59326     0.41506    -2.64887    -0.75676
  largest force 60.6 meV/Å
point 3
DAV:  14    -0.269785245810E+03   -0.10405E-06   -0.15522E-06  3488   0.282E-02
   1 F= -.26978525E+03 E0= -.26978525E+03  d E =-.696094E-43
  in kB      -3.54155    -6.74193    -3.42116    -0.85965    -0.90826    -0.45148
  largest force 105.2 meV/Å
point 4
DAV:  13    -0.269789892999E+03   -0.62883E-06   -0.44255E-06  4288   0.264E-02
   1 F= -.26978989E+03 E0= -.26978989E+03  d E =-.227180E-19
  in kB      -3.37150    -4.33076    -4.02638     0.27747    -2.48968    -0.72088
  largest force 20.3 meV/Å
point 5
DAV:  14    -0.269789845038E+03   -0.13632E-06   -0.10673E-06  2936   0.211E-02
   1 F= -.26978985E+03 E0= -.26978985E+03  d E =-.692370E-12
  in kB      -3.46330    -5.56449    -4.17291     0.14222    -2.51533    -0.46664
  largest force 32.4 meV/Å
point 6
DAV:  14    -0.269789171199E+03   -0.11870E-06   -0.18082E-06  3200   0.242E-02
   1 F= -.26978917E+03 E0= -.26978917E+03  d E =-.397527E-11
  in kB      -3.78384    -6.70902    -4.65336     0.08896    -2.54244    -0.22576
  largest force 35.6 meV/Å
point 7
DAV:  14    -0.269790121325E+03   -0.82073E-07   -0.16666E-06  3168   0.212E-02
   1 F= -.26979012E+03 E0= -.26979012E+03  d E =-.759318E-25
  in kB      -3.59281    -5.29815    -4.35299     0.15891    -2.49371    -0.53780
  largest force 30.6 meV/Å
point 8
DAV:  14    -0.269790198018E+03   -0.10549E-06   -0.62286E-07  2728   0.166E-02
   1 F= -.26979020E+03 E0= -.26979020E+03  d E =-.201639E-25
  in kB      -3.64558    -5.08653    -4.44339     0.12458    -2.36912    -0.45813
  largest force 27.1 meV/Å
point 9
DAV:  14    -0.269790031668E+03    0.44794E-07   -0.46168E-07  2632   0.144E-02
   1 F= -.26979003E+03 E0= -.26979003E+03  d E =-.514149E-25
  in kB      -3.62402    -5.07564    -4.36792    -0.00541    -2.24859    -0.34047
  largest force 42.4 meV/Å
point 10
DAV:  14    -0.269790272587E+03   -0.52678E-08   -0.25693E-07  2560   0.114E-02
   1 F= -.26979027E+03 E0= -.26979027E+03  d E =-.105216E-24
  in kB      -3.53160    -5.21393    -4.28897     0.11315    -2.40975    -0.40579
  largest force 9.3 meV/Å
point 11
DAV:  14    -0.269790297818E+03   -0.39869E-07   -0.45954E-07  2608   0.132E-02
   1 F= -.26979030E+03 E0= -.26979030E+03  d E =-.109963E-23
  in kB      -3.43188    -5.01255    -4.15110     0.07761    -2.35510    -0.35270
  largest force 10.7 meV/Å
point 12
DAV:  14    -0.269790257478E+03   -0.35820E-07   -0.48358E-07  2608   0.164E-02
   1 F= -.26979026E+03 E0= -.26979026E+03  d E =-.452134E-23
  in kB      -3.51416    -4.97037    -4.21980     0.04967    -2.27900    -0.33574
  largest force 7.0 meV/Å
point 13
DAV:  14    -0.269790293803E+03   -0.15541E-07   -0.29870E-07  2584   0.123E-02
   1 F= -.26979029E+03 E0= -.26979029E+03  d E =-.285759E-23
  in kB      -3.49360    -4.98191    -4.23811     0.08994    -2.35737    -0.34863
  largest force 7.8 meV/Å
point 14
DAV:  14    -0.269790313000E+03   -0.25808E-07   -0.23725E-07  2560   0.108E-02
   1 F= -.26979031E+03 E0= -.26979031E+03  d E =-.660664E-24
  in kB      -3.46770    -5.06427    -4.19968     0.07752    -2.38584    -0.34724
  largest force 12.5 meV/Å
point 15
DAV:  14    -0.269790307909E+03   -0.27198E-07   -0.32306E-07  2560   0.123E-02
   1 F= -.26979031E+03 E0= -.26979031E+03  d E =-.334462E-23
  in kB      -3.46847    -4.95336    -4.19624     0.06932    -2.34836    -0.31700
  largest force 14.9 meV/Å
point 16
DAV:  14    -0.269790310936E+03   -0.23640E-07   -0.56200E-07  2608   0.164E-02
   1 F= -.26979031E+03 E0= -.26979031E+03  d E =-.537326E-24
  in kB      -3.50623    -4.98481    -4.30719     0.12381    -2.34404    -0.35349
  largest force 23.0 meV/Å
point 17
DAV:  14    -0.269790292661E+03   -0.22064E-07   -0.39412E-07  2584   0.130E-02
   1 F= -.26979029E+03 E0= -.26979029E+03  d E =-.398725E-23
  in kB      -3.43443    -4.98924    -4.10735     0.06804    -2.36917    -0.35527
  largest force 7.7 meV/Å
point 18
DAV:  14    -0.269790267398E+03   -0.72665E-07   -0.55352E-07  2560   0.146E-02
   1 F= -.26979027E+03 E0= -.26979027E+03  d E =-.276773E-23
  in kB      -3.46461    -4.99829    -4.23814     0.11228    -2.33531    -0.24665
  largest force 7.9 meV/Å
point 19
DAV:  14    -0.269790257493E+03   -0.50746E-07   -0.48891E-07  2560   0.134E-02
   1 F= -.26979026E+03 E0= -.26979026E+03  d E =-.466122E-23
  in kB      -3.50046    -4.96026    -4.21284     0.04761    -2.27962    -0.33372
  largest force 11.7 meV/Å
point 20
DAV:  14    -0.269790257816E+03   -0.85238E-08   -0.76383E-08  2296   0.615E-03
   1 F= -.26979026E+03 E0= -.26979026E+03  d E =-.464807E-23
  in kB      -3.50933    -4.96865    -4.22115     0.04748    -2.28047    -0.33607
  largest force 6.3 meV/Å
```

The last point's cell, positions and forces are:

```
  volume of cell :      320.52
      direct lattice vectors                 reciprocal lattice vectors
     3.379532800  0.000217500  0.007731700     0.295777856  0.048890656  0.051527967
    -1.546309900  9.283899900  0.067308600    -0.000026099  0.107648255  0.008379587
    -1.646582800 -0.794840400 10.205778100    -0.000223903 -0.000746995  0.097889409

 POSITION                                       TOTAL-FORCE (eV/Angst)
 -----------------------------------------------------------------------------------
      0.19252      7.49314      2.52563        -0.001075      0.001166      0.002031
      2.70744      3.59748      0.10943         0.000680      0.001732     -0.000389
     -2.26100      7.84447      8.79182        -0.000739     -0.000788     -0.000285
      0.02416      2.24455      3.87877        -0.000600      0.000280      0.000993
     -1.69372      2.74260      9.23984         0.002284     -0.001381      0.001327
      1.34880      1.67803      6.59307         0.000041      0.000649      0.001047
      0.63136      2.49958      2.82088         0.001485     -0.003311      0.000472
     -0.18543      8.40261      6.05155         0.000029      0.000582      0.000446
     -0.01594      8.72368      2.51869        -0.000642     -0.004803      0.000632
     -0.32945      1.07159      4.11712         0.003506     -0.000347     -0.000919
     -0.76615      4.72804      0.70758        -0.002000      0.000140     -0.000341
      2.15694      2.60798      0.62027         0.000005     -0.000464     -0.001993
     -0.47857     -0.22476      8.53723        -0.001518      0.001004      0.001191
     -2.83834      7.47928      9.84105        -0.000449     -0.000499      0.000728
     -0.25002      4.66874      7.35975        -0.000330      0.000526     -0.000199
      0.91266      6.95630      1.65667         0.000384     -0.001082      0.003394
     -0.24162      3.18824      4.67724         0.000427     -0.000014     -0.000995
      1.47009      5.39077      5.26580         0.000026      0.000301     -0.000257
     -1.91978      6.96735      7.95784         0.000005     -0.000142     -0.003184
     -0.32367      6.77325      3.42709         0.001401      0.003526     -0.003508
      1.45602      4.80547      2.91088        -0.006213      0.000870     -0.000693
     -0.70803      5.24583      9.55759         0.002381     -0.002630      0.001333
     -0.12866      0.66840      1.16350        -0.000480      0.002231     -0.001404
     -0.22210      6.39292      5.89697         0.000140      0.000998      0.000877
      1.44321      3.68807      6.64876         0.000508      0.000639     -0.000184
     -0.33479      0.39796      6.30824         0.000742      0.000815     -0.000121
 -----------------------------------------------------------------------------------
    total drift:                               -0.008017     -0.005971     -0.004646
```

Strain 4 reversed is ε₄ = −1.5%.

```
point 1
DAV:  10    -0.269772663366E+03    0.24872E-06   -0.93174E-06  4512   0.464E-02
   1 F= -.26977266E+03 E0= -.26977266E+03  d E =-.208572E-27
  in kB      -4.90621    -3.80320    -4.14612    -5.34530    13.97706     0.87541
  largest force 451.3 meV/Å
point 2
DAV:  12    -0.269788589441E+03    0.63905E-07   -0.11191E-05  4968   0.321E-02
   1 F= -.26978859E+03 E0= -.26978859E+03  d E =-.751631E-17
  in kB      -5.34680    -5.15664    -4.99997    -0.60011     3.01310     1.15915
  largest force 87.6 meV/Å
point 3
DAV:  12    -0.269787217871E+03    0.19540E-06   -0.73373E-06  4480   0.307E-02
   1 F= -.26978722E+03 E0= -.26978722E+03  d E =-.175510E-48
  in kB      -5.27010    -2.91778    -4.81611     0.28039     1.82122     0.46514
  largest force 57.4 meV/Å
point 4
DAV:  11    -0.269789700439E+03    0.46628E-06   -0.35225E-06  3952   0.316E-02
   1 F= -.26978970E+03 E0= -.26978970E+03  d E =-.343362E-31
  in kB      -5.37004    -3.88408    -4.73960    -0.17486     2.64259     0.69162
  largest force 31.0 meV/Å
point 5
DAV:  14    -0.269789335720E+03   -0.83393E-07   -0.10263E-06  2816   0.190E-02
   1 F= -.26978934E+03 E0= -.26978934E+03  d E =-.157040E-15
  in kB      -5.35287    -3.77818    -5.09245    -0.24716     2.52119     0.81965
  largest force 30.5 meV/Å
point 6
DAV:  14    -0.269789757236E+03   -0.33993E-07   -0.28335E-07  2704   0.111E-02
   1 F= -.26978976E+03 E0= -.26978976E+03  d E =-.197480E-12
  in kB      -5.32859    -3.96297    -4.88423    -0.26229     2.68883     0.75205
  largest force 13.9 meV/Å
point 7
DAV:  14    -0.269789834686E+03   -0.40593E-07   -0.53954E-07  2680   0.158E-02
   1 F= -.26978983E+03 E0= -.26978983E+03  d E =-.368436-102
  in kB      -5.42427    -4.27242    -5.13505    -0.22726     2.57732     0.76956
  largest force 31.7 meV/Å
point 8
DAV:  14    -0.269789465727E+03    0.47632E-07   -0.62538E-07  2824   0.166E-02
   1 F= -.26978947E+03 E0= -.26978947E+03  d E =-.873493-101
  in kB      -5.56144    -4.96463    -5.55212    -0.12979     2.36147     0.73276
  largest force 59.6 meV/Å
point 9
DAV:  14    -0.269789873530E+03   -0.33906E-07   -0.58668E-07  2752   0.155E-02
   1 F= -.26978987E+03 E0= -.26978987E+03  d E =-.180205E-24
  in kB      -5.42629    -4.19697    -5.04321    -0.18237     2.54871     0.58518
  largest force 32.0 meV/Å
point 10
DAV:  14    -0.269789933580E+03   -0.47658E-07   -0.52150E-07  2608   0.147E-02
   1 F= -.26978993E+03 E0= -.26978993E+03  d E =-.542712E-24
  in kB      -5.45461    -4.24253    -5.01180    -0.19147     2.49222     0.57691
  largest force 18.0 meV/Å
point 11
DAV:  14    -0.269789597364E+03   -0.70566E-07   -0.40537E-07  2656   0.139E-02
   1 F= -.26978960E+03 E0= -.26978960E+03  d E =-.573126E-25
  in kB      -5.52176    -4.08397    -4.86661    -0.27335     2.46505     0.52988
  largest force 17.0 meV/Å
point 12
DAV:  14    -0.269789917943E+03   -0.99273E-07   -0.81758E-07  2584   0.177E-02
   1 F= -.26978992E+03 E0= -.26978992E+03  d E =-.430597E-24
  in kB      -5.44174    -4.06911    -4.91662    -0.23923     2.50875     0.54784
  largest force 35.6 meV/Å
point 13
DAV:  14    -0.269789905285E+03   -0.45991E-07   -0.48928E-07  2560   0.157E-02
   1 F= -.26978991E+03 E0= -.26978991E+03  d E =-.335083E-24
  in kB      -5.45247    -4.05019    -4.90370    -0.19931     2.50502     0.56563
  largest force 13.6 meV/Å
point 14
DAV:  14    -0.269789890153E+03   -0.45784E-07   -0.46379E-07  2632   0.131E-02
   1 F= -.26978989E+03 E0= -.26978989E+03  d E =-.159564E-22
  in kB      -5.37289    -4.25052    -4.92232    -0.20985     2.48320     0.61215
  largest force 9.9 meV/Å
point 15
DAV:  14    -0.269789849877E+03   -0.27929E-07   -0.33871E-07  2560   0.136E-02
   1 F= -.26978985E+03 E0= -.26978985E+03  d E =-.989560E-23
  in kB      -5.43675    -4.38487    -4.95761    -0.18712     2.48443     0.55803
  largest force 22.1 meV/Å
point 16
DAV:  14    -0.269789933777E+03   -0.30224E-07   -0.37988E-07  2560   0.130E-02
   1 F= -.26978993E+03 E0= -.26978993E+03  d E =-.826312E-23
  in kB      -5.42578    -4.15173    -4.90925    -0.16639     2.45891     0.56729
  largest force 14.7 meV/Å
point 17
DAV:  14    -0.269789898266E+03   -0.21781E-07   -0.18536E-07  2536   0.952E-03
   1 F= -.26978990E+03 E0= -.26978990E+03  d E =-.629830E-23
  in kB      -5.44805    -4.05029    -4.86327    -0.13302     2.42951     0.51155
  largest force 15.5 meV/Å
point 18
DAV:  14    -0.269789931874E+03   -0.19900E-07   -0.28069E-07  2560   0.127E-02
   1 F= -.26978993E+03 E0= -.26978993E+03  d E =-.183127E-23
  in kB      -5.45970    -4.25981    -4.97016    -0.14997     2.44578     0.54487
  largest force 13.7 meV/Å
point 19
DAV:  14    -0.269789890270E+03   -0.36256E-07   -0.38272E-07  2640   0.129E-02
   1 F= -.26978989E+03 E0= -.26978989E+03  d E =-.165010E-22
  in kB      -5.39542    -4.27446    -4.94453    -0.20919     2.48130     0.61087
  largest force 10.6 meV/Å
point 20
DAV:  14    -0.269789890459E+03   -0.12260E-07   -0.61425E-08  2392   0.579E-03
   1 F= -.26978989E+03 E0= -.26978989E+03  d E =-.164822E-22
  in kB      -5.40006    -4.27800    -4.94693    -0.21001     2.48225     0.61030
  largest force 9.5 meV/Å
```

The last point's cell, positions and forces are:

```
  volume of cell :      320.52
      direct lattice vectors                 reciprocal lattice vectors
     3.379532800  0.000101500  0.007729300     0.295777857  0.049669119  0.052267167
    -1.546309900  9.283934700 -0.071950200    -0.000026097  0.107786068  0.009995346
    -1.646582800 -0.948025200 10.218849500    -0.000223903  0.000721346  0.097889217

 POSITION                                       TOTAL-FORCE (eV/Angst)
 -----------------------------------------------------------------------------------
      0.19863      7.45268      2.40269        -0.002234     -0.001229      0.003783
      2.72041      3.59378      0.08321         0.000206     -0.003962     -0.001312
     -2.24476      7.73237      8.65546         0.000202      0.003973      0.002362
      0.01759      2.16222      3.86350        -0.000007     -0.004788     -0.000992
     -1.67804      2.56767      9.23280        -0.004740      0.003506      0.000155
      1.34721      1.59809      6.57830        -0.000059     -0.000328      0.000693
      0.61908      2.41439      2.80335         0.003318     -0.003637      0.001942
     -0.18647      8.32322      5.91935        -0.000231      0.000144      0.000996
     -0.07528      8.66968      2.42305        -0.002663     -0.003488      0.001245
     -0.34438      0.99602      4.11005         0.000984      0.003107      0.003409
     -0.76763      4.73924      0.65603         0.004781     -0.000693     -0.000305
      2.17139      2.61582      0.61936         0.001216      0.003830     -0.001065
     -0.48650     -0.33258      8.54437        -0.000704     -0.009223      0.002304
     -2.79684      7.34666      9.71080         0.002487      0.003255     -0.004183
     -0.24867      4.58293      7.27684        -0.000327      0.000836      0.000862
      0.94147      6.97582      1.51837         0.000799     -0.000586      0.001101
     -0.23599      3.11222      4.66352        -0.004282      0.002381     -0.004642
      1.47515      5.31272      5.16898         0.000010     -0.000160      0.000002
     -1.90557      6.86557      7.80858        -0.003844      0.003600     -0.000995
     -0.26945      6.68589      3.29277         0.002217     -0.002764     -0.000819
      1.44001      4.74702      2.81133        -0.003702      0.005566      0.001043
     -0.71299      5.09236      9.47580         0.003652     -0.002107     -0.001591
     -0.22335      0.61505      1.16848         0.001600      0.003106     -0.005778
     -0.21768      6.31146      5.80446         0.000820      0.000304      0.000161
      1.44496      3.60990      6.55168         0.000489     -0.000004      0.000962
     -0.33634      0.31656      6.31411         0.000011     -0.000638      0.000662
 -----------------------------------------------------------------------------------
    total drift:                                0.005656     -0.005095     -0.013369
```

Strain 5 is ε₅ = 1.5%.

```
point 1
DAV:  10    -0.269776430788E+03   -0.19509E-06   -0.10297E-05  4760   0.419E-02
   1 F= -.26977643E+03 E0= -.26977643E+03  d E =-.119787E-66
  in kB      -0.29536     0.03069     7.45591     0.25934    -0.92437   -11.42132
  largest force 518.5 meV/Å
point 2
DAV:  14    -0.269787486046E+03   -0.36935E-06   -0.34013E-06  3992   0.276E-02
   1 F= -.26978749E+03 E0= -.26978749E+03  d E =-.167668E-63
  in kB      -3.72475    -4.41406    -3.07886     0.94497    -1.38403    -1.77043
  largest force 57.1 meV/Å
point 3
DAV:  14    -0.269772634663E+03   -0.84953E-06   -0.64650E-06  4464   0.345E-02
   1 F= -.26977263E+03 E0= -.26977263E+03  d E =-.350915E-25
  in kB      -6.51297    -5.90139    -9.23791     1.57449    -0.10549     2.80752
  largest force 414.9 meV/Å
point 4
DAV:  14    -0.269789630376E+03   -0.29465E-06   -0.34444E-06  4072   0.320E-02
   1 F= -.26978963E+03 E0= -.26978963E+03  d E =-.514331E-24
  in kB      -3.89964    -4.17873    -2.43773     0.86690    -0.50421    -2.17791
  largest force 42.2 meV/Å
point 5
DAV:  14    -0.269788493758E+03   -0.15281E-06   -0.11102E-06  3136   0.255E-02
   1 F= -.26978849E+03 E0= -.26978849E+03  d E =-.792556E-24
  in kB      -4.17978    -3.81931    -3.33617     0.86930    -0.18797    -2.18394
  largest force 64.1 meV/Å
point 6
DAV:  14    -0.269790760829E+03   -0.82346E-07   -0.76695E-07  3088   0.210E-02
   1 F= -.26979076E+03 E0= -.26979076E+03  d E =-.154397E-17
  in kB      -3.95645    -4.00896    -2.98566     0.90378    -0.64296    -2.03157
  largest force 21.5 meV/Å
point 7
DAV:  14    -0.269790774220E+03   -0.40003E-07   -0.69292E-07  2776   0.160E-02
   1 F= -.26979077E+03 E0= -.26979077E+03  d E =-.180207E-17
  in kB      -4.10378    -4.23365    -3.30308     0.78633    -0.59604    -1.76842
  largest force 32.1 meV/Å
point 8
DAV:  14    -0.269789744030E+03    0.82466E-06   -0.67270E-07  2920   0.221E-02
   1 F= -.26978974E+03 E0= -.26978974E+03  d E =-.211527E-15
  in kB      -4.30989    -4.31497    -3.76284     0.45968    -0.30318    -1.34596
  largest force 50.1 meV/Å
point 9
DAV:  14    -0.269790844809E+03    0.15862E-08   -0.75926E-07  2800   0.187E-02
   1 F= -.26979084E+03 E0= -.26979084E+03  d E =-.398149E-16
  in kB      -4.07431    -4.12252    -3.16252     0.67060    -0.43583    -1.72352
  largest force 34.7 meV/Å
point 10
DAV:  14    -0.269790204543E+03    0.32778E-08   -0.10112E-06  2824   0.201E-02
   1 F= -.26979020E+03 E0= -.26979020E+03  d E =-.308101E-13
  in kB      -3.98525    -3.85707    -3.25818     0.54671    -0.24249    -1.62294
  largest force 31.7 meV/Å
point 11
DAV:  14    -0.269790942903E+03   -0.99775E-07   -0.99056E-07  2752   0.212E-02
   1 F= -.26979094E+03 E0= -.26979094E+03  d E =-.755829E-16
  in kB      -3.99556    -3.97349    -3.06660     0.70643    -0.43922    -1.78649
  largest force 21.1 meV/Å
point 12
DAV:  14    -0.269790895328E+03   -0.92550E-08   -0.41786E-07  2560   0.144E-02
   1 F= -.26979090E+03 E0= -.26979090E+03  d E =-.256216E-16
  in kB      -3.98554    -3.94380    -3.01970     0.79454    -0.54845    -1.92247
  largest force 31.5 meV/Å
point 13
DAV:  14    -0.269790950139E+03   -0.31556E-07   -0.38269E-07  2560   0.127E-02
   1 F= -.26979095E+03 E0= -.26979095E+03  d E =-.112732E-15
  in kB      -4.00706    -3.99771    -3.10565     0.72570    -0.47607    -1.74576
  largest force 20.7 meV/Å
point 14
DAV:  14    -0.269790917506E+03   -0.19420E-07   -0.62357E-07  2560   0.167E-02
   1 F= -.26979092E+03 E0= -.26979092E+03  d E =-.185164E-16
  in kB      -4.03239    -4.08500    -3.11672     0.72199    -0.46284    -1.78730
  largest force 12.2 meV/Å
point 15
DAV:  14    -0.269790818545E+03   -0.11161E-06   -0.64894E-07  2608   0.161E-02
   1 F= -.26979082E+03 E0= -.26979082E+03  d E =-.548852E-17
  in kB      -3.90195    -3.90715    -3.02640     0.70455    -0.43545    -1.85492
  largest force 17.4 meV/Å
point 16
DAV:  14    -0.269790944675E+03   -0.70053E-07   -0.53236E-07  2560   0.153E-02
   1 F= -.26979094E+03 E0= -.26979094E+03  d E =-.111570E-16
  in kB      -4.00384    -3.98185    -3.09479     0.72962    -0.47657    -1.81533
  largest force 22.4 meV/Å
point 17
DAV:  14    -0.269790981491E+03   -0.37788E-07   -0.39321E-07  2536   0.126E-02
   1 F= -.26979098E+03 E0= -.26979098E+03  d E =-.230126E-16
  in kB      -3.99149    -3.91215    -3.07684     0.79160    -0.52593    -1.85964
  largest force 24.1 meV/Å
point 18
DAV:  14    -0.269790956997E+03   -0.36540E-07   -0.38252E-07  2560   0.124E-02
   1 F= -.26979096E+03 E0= -.26979096E+03  d E =-.227675E-16
  in kB      -3.97429    -4.01713    -3.14632     0.75252    -0.43313    -1.79091
  largest force 18.1 meV/Å
point 19
DAV:  14    -0.269790917624E+03   -0.55665E-07   -0.39391E-07  2560   0.135E-02
   1 F= -.26979092E+03 E0= -.26979092E+03  d E =-.185150E-16
  in kB      -4.03920    -4.08847    -3.11927     0.71989    -0.46151    -1.78802
  largest force 7.7 meV/Å
point 20
DAV:  14    -0.269790917850E+03   -0.57844E-08   -0.61070E-08  2296   0.584E-03
   1 F= -.26979092E+03 E0= -.26979092E+03  d E =-.184803E-16
  in kB      -4.04485    -4.09534    -3.12852     0.71886    -0.46277    -1.78962
  largest force 8.1 meV/Å
```

The last point's cell, positions and forces are:

```
  volume of cell :      320.52
      direct lattice vectors                 reciprocal lattice vectors
     3.379590800  0.000159500  0.033077000     0.295405262  0.049277115  0.049679107
    -1.546327300  9.283917300 -0.013918100    -0.000095006  0.107711102  0.009187662
    -1.569990400 -0.871432800 10.199964400    -0.000958086 -0.000012824  0.097890993

 POSITION                                       TOTAL-FORCE (eV/Angst)
 -----------------------------------------------------------------------------------
      0.22138      7.46765      2.47530         0.001264      0.001662     -0.000906
      2.72428      3.59301      0.10066        -0.002446      0.000523     -0.003175
     -2.20393      7.78609      8.70469        -0.001366     -0.000661     -0.000696
      0.05385      2.20322      3.86699         0.002136      0.000558     -0.003997
     -1.59008      2.67989      9.20515         0.002667      0.001092     -0.001125
      1.37966      1.64292      6.59600        -0.000429     -0.000101     -0.002076
      0.65048      2.45412      2.80120        -0.000274      0.000987      0.005430
     -0.14458      8.36728      5.98491        -0.000493     -0.001186     -0.000309
     -0.01028      8.69322      2.46542         0.003289      0.000681     -0.001561
     -0.30373      1.03404      4.11267         0.000507      0.003667     -0.005443
     -0.76718      4.71835      0.68104        -0.005300      0.000272      0.002704
      2.17877      2.59378      0.59629         0.001046     -0.000320      0.000586
     -0.44033     -0.27934      8.53630        -0.002505     -0.000322     -0.002505
     -2.75306      7.40532      9.76418        -0.001691     -0.000268     -0.002910
     -0.21558      4.63398      7.31942         0.000115      0.000014      0.001092
      0.95425      6.94234      1.60977        -0.000656     -0.001285      0.000718
     -0.19635      3.15127      4.66545        -0.000085     -0.001979      0.002242
      1.51424      5.35060      5.23274        -0.000602     -0.000624      0.001849
     -1.87538      6.91821      7.85692         0.001970     -0.001094      0.002085
     -0.28371      6.73854      3.37603        -0.000249      0.001467      0.000006
      1.47349      4.77555      2.88691         0.006238     -0.003215      0.001492
     -0.63266      5.17511      9.52342         0.002420      0.002294      0.000395
     -0.12659      0.65357      1.17516        -0.006037     -0.002229      0.004984
     -0.18259      6.35586      5.84881         0.000812      0.000405      0.002097
      1.48322      3.65349      6.62278         0.000246     -0.000895      0.000979
     -0.29923      0.36111      6.30938        -0.000576      0.000560     -0.001957
 -----------------------------------------------------------------------------------
    total drift:                               -0.001018     -0.008319     -0.004167
```

Strain 5 reversed is ε₅ = −1.5%.

```
point 1
DAV:  10    -0.269777157891E+03   -0.10253E-06   -0.10359E-05  4696   0.436E-02
   1 F= -.26977716E+03 E0= -.26977716E+03  d E =-.124607E-19
  in kB      -8.66021    -9.32726   -16.40579    -0.28184     0.92489    11.37931
  largest force 485.2 meV/Å
point 2
DAV:  11    -0.269790567670E+03    0.10657E-05   -0.77738E-06  4648   0.397E-02
   1 F= -.26979057E+03 E0= -.26979057E+03  d E =-.323763E-47
  in kB      -5.04888    -5.40353    -6.51703    -0.94348     0.91552     2.59717
  largest force 31.7 meV/Å
point 3
DAV:  13    -0.269789760228E+03    0.96222E-06   -0.12254E-05  5240   0.315E-02
   1 F= -.26978976E+03 E0= -.26978976E+03  d E =-.262759E-29
  in kB      -4.77083    -4.87313    -5.65168    -0.96630     0.77053     1.90998
  largest force 47.5 meV/Å
point 4
DAV:  11    -0.269790792141E+03   -0.97216E-06   -0.10531E-05  5256   0.360E-02
   1 F= -.26979079E+03 E0= -.26979079E+03  d E =-.133179E-23
  in kB      -4.96029    -5.08447    -6.14078    -0.95324     0.84332     2.38431
  largest force 36.1 meV/Å
point 5
DAV:  14    -0.269790512240E+03   -0.18419E-07   -0.34849E-07  2584   0.134E-02
   1 F= -.26979051E+03 E0= -.26979051E+03  d E =-.987437E-19
  in kB      -4.87345    -4.76064    -5.67356    -0.95994     0.75387     2.08657
  largest force 39.0 meV/Å
point 6
DAV:  14    -0.269790787183E+03   -0.37257E-07   -0.32206E-07  2584   0.119E-02
   1 F= -.26979079E+03 E0= -.26979079E+03  d E =-.103907E-16
  in kB      -4.96301    -5.08258    -6.08137    -0.96377     0.81082     2.32829
  largest force 23.9 meV/Å
point 7
DAV:  14    -0.269790960978E+03   -0.32120E-07   -0.40169E-07  2608   0.127E-02
   1 F= -.26979096E+03 E0= -.26979096E+03  d E =-.368002E-15
  in kB      -5.02525    -5.18751    -6.18064    -0.93438     0.73078     2.33093
  largest force 22.6 meV/Å
point 8
DAV:  14    -0.269791063565E+03   -0.17080E-07   -0.23446E-07  2560   0.108E-02
   1 F= -.26979106E+03 E0= -.26979106E+03  d E =-.792276E-15
  in kB      -5.04297    -5.16978    -6.10765    -0.89369     0.62070     2.16960
  largest force 12.8 meV/Å
point 9
DAV:  14    -0.269791190791E+03   -0.26015E-07   -0.65596E-07  2632   0.162E-02
   1 F= -.26979119E+03 E0= -.26979119E+03  d E =-.614145E-15
  in kB      -5.02853    -5.13291    -6.08660    -0.77476     0.53869     2.07362
  largest force 22.0 meV/Å
point 10
DAV:  14    -0.269790882003E+03    0.10088E-07   -0.11106E-06  2824   0.182E-02
   1 F= -.26979088E+03 E0= -.26979088E+03  d E =-.102826E-15
  in kB      -5.10724    -5.26483    -6.28213    -0.52586     0.38803     1.99340
  largest force 17.6 meV/Å
point 11
DAV:  14    -0.269791197271E+03   -0.67725E-07   -0.75638E-07  2720   0.173E-02
   1 F= -.26979120E+03 E0= -.26979120E+03  d E =-.478133E-15
  in kB      -5.07388    -5.20563    -6.29047    -0.71222     0.51135     2.15377
  largest force 31.6 meV/Å
point 12
DAV:  14    -0.269791269331E+03   -0.10249E-06   -0.61389E-07  2656   0.159E-02
   1 F= -.26979127E+03 E0= -.26979127E+03  d E =-.157825E-15
  in kB      -5.17470    -5.49868    -6.37966    -0.72414     0.49082     2.07858
  largest force 18.1 meV/Å
point 13
DAV:  14    -0.269791148730E+03   -0.37773E-07   -0.58831E-07  2608   0.170E-02
   1 F= -.26979115E+03 E0= -.26979115E+03  d E =-.127140E-16
  in kB      -5.27044    -5.50126    -6.32908    -0.75446     0.45891     1.86987
  largest force 8.8 meV/Å
point 14
DAV:  14    -0.269791284885E+03    0.79381E-08   -0.43526E-07  2560   0.138E-02
   1 F= -.26979128E+03 E0= -.26979128E+03  d E =-.796382E-16
  in kB      -5.16565    -5.41306    -6.25773    -0.76463     0.51307     1.94468
  largest force 17.9 meV/Å
point 15
DAV:  14    -0.269791292976E+03   -0.34444E-07   -0.39604E-07  2560   0.127E-02
   1 F= -.26979129E+03 E0= -.26979129E+03  d E =-.137638E-15
  in kB      -5.09464    -5.26482    -6.06560    -0.77355     0.55157     1.81591
  largest force 18.8 meV/Å
point 16
DAV:  14    -0.269791301167E+03   -0.56229E-07   -0.41547E-07  2560   0.120E-02
   1 F= -.26979130E+03 E0= -.26979130E+03  d E =-.241939E-15
  in kB      -5.17341    -5.45620    -6.25538    -0.74611     0.49300     1.98650
  largest force 7.7 meV/Å
point 17
DAV:  14    -0.269791270502E+03   -0.80250E-07   -0.56560E-07  2560   0.154E-02
   1 F= -.26979127E+03 E0= -.26979127E+03  d E =-.137064E-15
  in kB      -5.16131    -5.45291    -6.36407    -0.71279     0.47358     2.08205
  largest force 12.6 meV/Å
point 18
DAV:  14    -0.269791258868E+03   -0.39181E-07   -0.38327E-07  2560   0.130E-02
   1 F= -.26979126E+03 E0= -.26979126E+03  d E =-.377982E-15
  in kB      -5.13112    -5.34844    -6.24055    -0.76760     0.52933     1.97887
  largest force 11.6 meV/Å
point 19
DAV:  14    -0.269791300806E+03   -0.15112E-06   -0.59276E-07  2560   0.159E-02
   1 F= -.26979130E+03 E0= -.26979130E+03  d E =-.242795E-15
  in kB      -5.14344    -5.43074    -6.23365    -0.74317     0.49429     1.98384
  largest force 13.8 meV/Å
point 20
DAV:  14    -0.269791301337E+03   -0.39945E-08   -0.69125E-08  2344   0.604E-03
   1 F= -.26979130E+03 E0= -.26979130E+03  d E =-.244682E-15
  in kB      -5.16504    -5.45099    -6.25209    -0.74266     0.49395     1.98369
  largest force 6.8 meV/Å
```

The last point's cell, positions and forces are:

```
  volume of cell :      320.52
      direct lattice vectors                 reciprocal lattice vectors
     3.379474800  0.000159500 -0.017616000     0.296183729  0.049277116  0.054116027
    -1.546292500  9.283917300  0.009276500     0.000042806  0.107711102  0.009187271
    -1.723175200 -0.871432800 10.224663200     0.000510254 -0.000012824  0.097887633

 POSITION                                       TOTAL-FORCE (eV/Angst)
 -----------------------------------------------------------------------------------
      0.16453      7.48074      2.45293         0.001986     -0.003931      0.000792
      2.70459      3.60046      0.09303         0.003794     -0.000726     -0.002764
     -2.29814      7.78860      8.74440        -0.003996     -0.004912      0.001179
     -0.01239      2.19936      3.87588         0.003680      0.000704     -0.004024
     -1.78742      2.63031      9.26583        -0.000332     -0.000862      0.004506
      1.32057      1.63385      6.57851        -0.000609      0.000746      0.000760
      0.59842      2.45200      2.82200        -0.000302     -0.000666      0.003065
     -0.22260      8.35882      5.98954        -0.001705      0.000577     -0.000094
     -0.09252      8.70174      2.47578        -0.001933      0.000861      0.000240
     -0.36921      1.03035      4.12044        -0.001263      0.001365     -0.000997
     -0.75254      4.75027      0.68723        -0.001398     -0.000109      0.000889
      2.14472      2.63620      0.64399         0.000194     -0.000818     -0.000219
     -0.52028     -0.27967      8.54940         0.004337      0.001284     -0.000474
     -2.87849      7.41789      9.78948         0.001478      0.000435     -0.004218
     -0.28073      4.61867      7.31404        -0.000797      0.000769      0.000558
      0.89870      6.99501      1.56633         0.000036      0.000903      0.002927
     -0.28066      3.14879      4.67224        -0.000153     -0.000732      0.000866
      1.43241      5.35348      5.19919        -0.001297     -0.000144     -0.000003
     -1.94733      6.91404      7.91023        -0.003445      0.001404      0.001045
     -0.31249      6.71964      3.34310         0.000744     -0.000281      0.000317
      1.40446      4.77818      2.83077        -0.000283     -0.000902     -0.004852
     -0.77856      5.16002      9.50975         0.002895      0.000637     -0.006112
     -0.23596      0.63159      1.14868        -0.001746      0.004617      0.003478
     -0.25577      6.34929      5.84896         0.000318      0.001092      0.001693
      1.40740      3.64584      6.57324        -0.001074     -0.000685      0.001046
     -0.36717      0.35369      6.31796         0.000870     -0.000628      0.000397
 -----------------------------------------------------------------------------------
    total drift:                               -0.000031      0.003441     -0.011245
```

Strain 6 is ε₆ = 1.5%.

```
point 1
DAV:  10    -0.269777742011E+03    0.25130E-06   -0.82272E-06  4456   0.443E-02
   1 F= -.26977774E+03 E0= -.26977774E+03  d E =-.772300E-23
  in kB      -4.87867    -6.99071    -5.52315   -10.56286     5.36345     0.32520
  largest force 370.4 meV/Å
point 2
DAV:  12    -0.269788189097E+03    0.57652E-06   -0.89583E-06  4768   0.312E-02
   1 F= -.26978819E+03 E0= -.26978819E+03  d E =-.215663E-63
  in kB      -5.05229    -4.75373    -6.31698    -3.19357     0.62754     1.02303
  largest force 47.2 meV/Å
point 3
DAV:  13    -0.269786552906E+03   -0.54666E-06   -0.24494E-06  3912   0.236E-02
   1 F= -.26978655E+03 E0= -.26978655E+03  d E =-.123795E-45
  in kB      -4.85426    -4.42461    -6.48957    -2.19624    -0.76902     1.40186
  largest force 58.1 meV/Å
point 4
DAV:  14    -0.269788875276E+03   -0.20439E-06   -0.25507E-06  3528   0.209E-02
   1 F= -.26978888E+03 E0= -.26978888E+03  d E =-.611501E-36
  in kB      -4.97977    -4.36150    -6.04820    -3.10274     0.29302     0.90910
  largest force 17.0 meV/Å
point 5
DAV:  14    -0.269788772029E+03    0.19841E-06   -0.53672E-07  2704   0.192E-02
   1 F= -.26978877E+03 E0= -.26978877E+03  d E =-.215638E-29
  in kB      -5.02628    -4.55974    -6.10102    -3.21505     0.25116     1.07994
  largest force 14.1 meV/Å
point 6
DAV:  14    -0.269788902985E+03   -0.12587E-07   -0.59291E-07  2680   0.183E-02
   1 F= -.26978890E+03 E0= -.26978890E+03  d E =-.165076E-22
  in kB      -5.00073    -4.55972    -6.14858    -3.20566     0.32903     0.97968
  largest force 25.4 meV/Å
point 7
DAV:  14    -0.269788912901E+03   -0.50568E-07   -0.51524E-07  2632   0.164E-02
   1 F= -.26978891E+03 E0= -.26978891E+03  d E =-.281014E-16
  in kB      -5.08446    -4.90186    -6.35969    -3.23703     0.25116     1.06337
  largest force 18.1 meV/Å
point 8
DAV:  14    -0.269788997299E+03   -0.14894E-07   -0.58022E-07  2560   0.163E-02
   1 F= -.26978900E+03 E0= -.26978900E+03  d E =-.305347E-12
  in kB      -5.14544    -4.76938    -6.34202    -3.10476     0.21935     0.90535
  largest force 8.8 meV/Å
point 9
DAV:  14    -0.269788924744E+03   -0.46934E-07   -0.67774E-07  2632   0.162E-02
   1 F= -.26978892E+03 E0= -.26978892E+03  d E =-.771542E-13
  in kB      -5.03011    -4.50194    -6.07022    -3.06215     0.18644     0.75821
  largest force 32.3 meV/Å
point 10
DAV:  14    -0.269788926161E+03   -0.84183E-08   -0.40906E-07  2632   0.159E-02
   1 F= -.26978893E+03 E0= -.26978893E+03  d E =-.109113E-11
  in kB      -4.96979    -4.37957    -5.93072    -3.13171     0.23066     0.78682
  largest force 12.7 meV/Å
point 11
DAV:  14    -0.269788700440E+03   -0.85573E-07   -0.78801E-07  2824   0.167E-02
   1 F= -.26978870E+03 E0= -.26978870E+03  d E =-.983120E-12
  in kB      -5.21832    -5.04750    -6.54793    -3.15095     0.20064     1.01020
  largest force 25.8 meV/Å
point 12
DAV:  14    -0.269789015745E+03   -0.32127E-07   -0.43887E-07  2752   0.132E-02
   1 F= -.26978902E+03 E0= -.26978902E+03  d E =-.126125E-11
  in kB      -5.00319    -4.59009    -6.13697    -3.11888     0.23091     0.86828
  largest force 14.0 meV/Å
point 13
DAV:  14    -0.269788964064E+03   -0.26368E-07   -0.42131E-07  2584   0.150E-02
   1 F= -.26978896E+03 E0= -.26978896E+03  d E =-.584266E-12
  in kB      -5.13579    -4.84695    -6.39835    -3.06566     0.16126     0.86253
  largest force 13.4 meV/Å
point 14
DAV:  14    -0.269789023712E+03   -0.17164E-07   -0.39329E-07  2560   0.146E-02
   1 F= -.26978902E+03 E0= -.26978902E+03  d E =-.748244E-12
  in kB      -5.06394    -4.62468    -6.15590    -3.08095     0.19417     0.82876
  largest force 6.8 meV/Å
point 15
DAV:  14    -0.269788977589E+03   -0.78115E-07   -0.57096E-07  2584   0.139E-02
   1 F= -.26978898E+03 E0= -.26978898E+03  d E =-.220841E-11
  in kB      -5.04772    -4.57031    -6.09574    -3.09735     0.24246     0.77418
  largest force 14.3 meV/Å
point 16
DAV:  14    -0.269787671892E+03    0.15323E-07   -0.71956E-07  2944   0.196E-02
   1 F= -.26978767E+03 E0= -.26978767E+03  d E =-.737544-101
  in kB      -4.95470    -4.20489    -6.00396    -3.14085     0.46364     0.80508
  largest force 33.3 meV/Å
point 17
DAV:  14    -0.269788900571E+03    0.21921E-06   -0.78074E-07  2872   0.215E-02
   1 F= -.26978890E+03 E0= -.26978890E+03  d E =-.521633E-11
  in kB      -5.05348    -4.65517    -6.17193    -3.11497     0.29531     0.83800
  largest force 27.0 meV/Å
point 18
DAV:  14    -0.269788999101E+03    0.65993E-08   -0.26658E-07  2584   0.113E-02
   1 F= -.26978900E+03 E0= -.26978900E+03  d E =-.260621E-11
  in kB      -5.06205    -4.64317    -6.18294    -3.10900     0.26133     0.81585
  largest force 7.1 meV/Å
point 19
DAV:  14    -0.269789023676E+03   -0.86144E-07   -0.54975E-07  2560   0.152E-02
   1 F= -.26978902E+03 E0= -.26978902E+03  d E =-.753597E-12
  in kB      -5.07658    -4.64310    -6.17154    -3.07842     0.19527     0.82687
  largest force 14.3 meV/Å
point 20
DAV:  14    -0.269789023988E+03   -0.66248E-08   -0.72332E-08  2464   0.625E-03
   1 F= -.26978902E+03 E0= -.26978902E+03  d E =-.755801E-12
  in kB      -5.07862    -4.64354    -6.17226    -3.07723     0.19547     0.82749
  largest force 4.1 meV/Å
```

The last point's cell, positions and forces are:

```
  volume of cell :      320.52
      direct lattice vectors                 reciprocal lattice vectors
     3.379534000  0.025506000  0.007730500     0.295424896  0.047061428  0.051894646
    -1.476680500  9.272320000 -0.002320800    -0.000833978  0.107717357  0.009186950
    -1.653118500 -0.883782200 10.212313800    -0.000223820 -0.000011145  0.097883807

 POSITION                                       TOTAL-FORCE (eV/Angst)
 -----------------------------------------------------------------------------------
      0.23811      7.47510      2.46551        -0.000027      0.000646     -0.000361
      2.76999      3.62437      0.10215        -0.000061      0.000306      0.000006
     -2.20160      7.76832      8.72016         0.000677      0.000026      0.000300
      0.03979      2.20324      3.87346         0.000331      0.000636     -0.000486
     -1.65006      2.62586      9.23765        -0.001006     -0.000480     -0.001671
      1.35258      1.64792      6.58759         0.000180     -0.000109     -0.000954
      0.65246      2.45161      2.81937         0.001613      0.000821      0.000598
     -0.11717      8.36082      5.98420         0.000119     -0.000128     -0.000066
     -0.00854      8.69899      2.48315         0.000603     -0.000830      0.000161
     -0.33507      1.03856      4.11400        -0.000389     -0.000237     -0.000581
     -0.68002      4.74262      0.68451         0.001389      0.002068      0.000151
      2.19901      2.65885      0.63824         0.000157     -0.000227      0.001055
     -0.48655     -0.28907      8.54373         0.000573      0.000683     -0.000804
     -2.77839      7.39347      9.76623         0.002828      0.001301      0.001020
     -0.21028      4.62029      7.31345         0.000227      0.000181      0.000503
      0.97492      6.98113      1.58593         0.000596      0.000349      0.000631
     -0.21474      3.15332      4.67233        -0.000253      0.000117      0.001156
      1.50998      5.36445      5.21215         0.000093     -0.000318      0.000343
     -1.86246      6.89615      7.87915        -0.000279      0.000379      0.000465
     -0.25334      6.72131      3.35278        -0.000145     -0.000750     -0.000391
      1.48231      4.77900      2.84963        -0.003909     -0.000512     -0.001223
     -0.65517      5.16022      9.51183        -0.002681     -0.002227      0.000299
     -0.22391      0.62751      1.17214        -0.000611     -0.001798     -0.000587
     -0.19054      6.35019      5.84783         0.000183     -0.000351     -0.000173
      1.49090      3.65829      6.59060        -0.000026      0.000490     -0.000055
     -0.33325      0.35402      6.31248        -0.000182     -0.000034      0.000665
 -----------------------------------------------------------------------------------
    total drift:                               -0.012117     -0.004468     -0.007184
```

Strain 6 reversed is ε₆ = −1.5%.

```
point 1
DAV:  10    -0.269777965929E+03    0.18565E-06   -0.85068E-06  4456   0.459E-02
   1 F= -.26977797E+03 E0= -.26977797E+03  d E =-.164886E-13
  in kB      -3.82401    -1.98981    -3.75319    10.51965    -5.31025    -0.21387
  largest force 385.8 meV/Å
point 2
DAV:  13    -0.269787760098E+03   -0.39873E-06   -0.24811E-06  3912   0.239E-02
   1 F= -.26978776E+03 E0= -.26978776E+03  d E =-.370448E-22
  in kB      -3.62874    -4.37433    -2.83067     3.05553    -0.49647    -0.87752
  largest force 44.0 meV/Å
point 3
DAV:  12    -0.269781893384E+03   -0.65414E-07   -0.12538E-05  4792   0.399E-02
   1 F= -.26978189E+03 E0= -.26978189E+03  d E =-.657158E-16
  in kB      -4.56326    -5.82399    -3.65526     1.44345     1.14320    -0.91948
  largest force 173.8 meV/Å
point 4
DAV:  11    -0.269788780634E+03    0.75759E-06   -0.73560E-06  5096   0.423E-02
   1 F= -.26978878E+03 E0= -.26978878E+03  d E =-.279015E-23
  in kB      -3.94642    -4.63820    -2.90511     3.16040    -0.20499    -0.96431
  largest force 23.6 meV/Å
point 5
DAV:  14    -0.269788474590E+03   -0.15750E-06   -0.99845E-07  2848   0.194E-02
   1 F= -.26978847E+03 E0= -.26978847E+03  d E =-.270210E-24
  in kB      -3.97924    -4.17224    -3.22901     3.36072    -0.18878    -0.86728
  largest force 31.8 meV/Å
point 6
DAV:  14    -0.269788975309E+03   -0.81382E-07   -0.57621E-07  2776   0.214E-02
   1 F= -.26978898E+03 E0= -.26978898E+03  d E =-.116689E-22
  in kB      -3.99821    -4.73786    -3.18691     3.23860    -0.26666    -0.83267
  largest force 19.7 meV/Å
point 7
DAV:  14    -0.269788771315E+03   -0.40967E-07   -0.48110E-07  2680   0.156E-02
   1 F= -.26978877E+03 E0= -.26978877E+03  d E =-.102928E-23
  in kB      -4.01943    -4.80075    -3.42409     3.17953    -0.23244    -0.73976
  largest force 18.6 meV/Å
point 8
DAV:  14    -0.269788975486E+03   -0.10077E-08   -0.38684E-07  2584   0.134E-02
   1 F= -.26978898E+03 E0= -.26978898E+03  d E =-.855028E-23
  in kB      -3.99545    -4.78276    -3.19121     3.16488    -0.24303    -0.84521
  largest force 11.6 meV/Å
point 9
DAV:  14    -0.269789000269E+03   -0.31872E-07   -0.33226E-07  2560   0.115E-02
   1 F= -.26978900E+03 E0= -.26978900E+03  d E =-.410750E-22
  in kB      -3.99041    -4.72154    -3.25739     3.14076    -0.19378    -0.80113
  largest force 13.2 meV/Å
point 10
DAV:  14    -0.269788957415E+03   -0.22847E-07   -0.53779E-07  2560   0.158E-02
   1 F= -.26978896E+03 E0= -.26978896E+03  d E =-.292960E-21
  in kB      -4.02554    -4.72407    -3.28566     3.08838    -0.11054    -0.76739
  largest force 34.1 meV/Å
point 11
DAV:  14    -0.269789024991E+03   -0.47203E-07   -0.39565E-07  2560   0.133E-02
   1 F= -.26978902E+03 E0= -.26978902E+03  d E =-.239920E-22
  in kB      -3.99412    -4.69158    -3.18176     3.17361    -0.13105    -0.81134
  largest force 14.4 meV/Å
point 12
DAV:  14    -0.269788885655E+03    0.24018E-07   -0.48742E-07  2656   0.172E-02
   1 F= -.26978889E+03 E0= -.26978889E+03  d E =-.884396E-22
  in kB      -3.93637    -4.55270    -3.19277     3.11864    -0.18935    -0.68895
  largest force 8.1 meV/Å
point 13
DAV:  14    -0.269789025458E+03   -0.27085E-07   -0.62468E-07  2632   0.167E-02
   1 F= -.26978903E+03 E0= -.26978903E+03  d E =-.250680E-22
  in kB      -3.96306    -4.65223    -3.18340     3.17741    -0.15998    -0.77100
  largest force 14.5 meV/Å
point 14
DAV:  14    -0.269789026704E+03   -0.35368E-07   -0.32666E-07  2560   0.110E-02
   1 F= -.26978903E+03 E0= -.26978903E+03  d E =-.462018E-22
  in kB      -3.98085    -4.68712    -3.22219     3.15046    -0.21414    -0.75913
  largest force 20.1 meV/Å
point 15
DAV:  14    -0.269789038239E+03   -0.19707E-07   -0.25584E-07  2560   0.117E-02
   1 F= -.26978904E+03 E0= -.26978904E+03  d E =-.526183E-22
  in kB      -3.96170    -4.60860    -3.21079     3.13395    -0.13552    -0.76643
  largest force 10.0 meV/Å
point 16
DAV:  14    -0.269789025596E+03   -0.96523E-07   -0.51596E-07  2560   0.143E-02
   1 F= -.26978903E+03 E0= -.26978903E+03  d E =-.341465E-22
  in kB      -3.93881    -4.66556    -3.10006     3.14939    -0.19668    -0.75578
  largest force 8.1 meV/Å
point 17
DAV:  14    -0.269789042616E+03   -0.96505E-07   -0.48565E-07  2560   0.142E-02
   1 F= -.26978904E+03 E0= -.26978904E+03  d E =-.551179E-22
  in kB      -3.97361    -4.59409    -3.19196     3.15878    -0.14665    -0.75808
  largest force 7.9 meV/Å
point 18
DAV:  14    -0.269789025413E+03   -0.50910E-07   -0.40307E-07  2584   0.126E-02
   1 F= -.26978903E+03 E0= -.26978903E+03  d E =-.322746E-21
  in kB      -3.90137    -4.65042    -3.13988     3.14305    -0.16114    -0.69654
  largest force 13.9 meV/Å
point 19
DAV:  14    -0.269789042776E+03   -0.34488E-07   -0.38036E-07  2584   0.121E-02
   1 F= -.26978904E+03 E0= -.26978904E+03  d E =-.552916E-22
  in kB      -3.97899    -4.60166    -3.19561     3.15773    -0.14743    -0.75831
  largest force 14.8 meV/Å
point 20
DAV:  14    -0.269789042950E+03   -0.60863E-08   -0.51095E-08  2272   0.525E-03
   1 F= -.26978904E+03 E0= -.26978904E+03  d E =-.551754E-22
  in kB      -3.98845    -4.60861    -3.20579     3.15581    -0.14831    -0.75938
  largest force 5.7 meV/Å
```

The last point's cell, positions and forces are:

```
  volume of cell :      320.52
      direct lattice vectors                 reciprocal lattice vectors
     3.379531600 -0.025187000  0.007730500     0.296164095  0.051498347  0.051894649
    -1.615939300  9.295514600 -0.002320800     0.000781779  0.107716966  0.009186950
    -1.640047100 -0.859083400 10.212313800    -0.000224012 -0.000014504  0.097883807

 POSITION                                       TOTAL-FORCE (eV/Angst)
 -----------------------------------------------------------------------------------
      0.14674      7.47009      2.46515        -0.000389     -0.001149      0.001341
      2.66752      3.57482      0.09249        -0.000153      0.000847     -0.000757
     -2.30523      7.80731      8.72770        -0.000115      0.000833      0.000725
      0.00292      2.19885      3.86739        -0.000024      0.000391      0.000688
     -1.72107      2.68718      9.23287         0.003754     -0.000283      0.001186
      1.34597      1.62829      6.58468         0.000622     -0.000194      0.001027
      0.59926      2.45368      2.80297         0.000122     -0.000737     -0.001429
     -0.25272      8.36369      5.98859         0.000563     -0.000274      0.000672
     -0.10255      8.69190      2.45943         0.001094      0.000789      0.000647
     -0.33794      1.02553      4.11585        -0.001776     -0.000434      0.000106
     -0.82718      4.73251      0.68438        -0.002540      0.001901     -0.001149
      2.13034      2.57936      0.60565         0.001879     -0.000409     -0.000941
     -0.47640     -0.26989      8.54018        -0.001959      0.000930     -0.001481
     -2.86237      7.43265      9.78490         0.001926      0.000608      0.001287
     -0.28623      4.63047      7.32052         0.000659      0.000424      0.000288
      0.88025      6.95653      1.59335         0.000423     -0.001195      0.000007
     -0.26217      3.14562      4.66340         0.001547      0.000000      0.001231
      1.43629      5.33835      5.22091         0.000326     -0.000210      0.000867
     -1.96338      6.93542      7.88895         0.001225     -0.000638      0.000882
     -0.34086      6.73182      3.36899        -0.000427      0.000165     -0.001731
      1.39999      4.77169      2.86627         0.000368      0.001677      0.000351
     -0.74246      5.18016      9.52049        -0.005319     -0.001930     -0.000251
     -0.16183      0.65244      1.15630        -0.001464      0.001497     -0.004793
     -0.24819      6.35361      5.85063        -0.000419     -0.002023     -0.000176
      1.39960      3.63982      6.60629         0.000251     -0.000581      0.001345
     -0.33538      0.35990      6.31193        -0.000174     -0.000004      0.000059
 -----------------------------------------------------------------------------------
    total drift:                               -0.010031     -0.006842     -0.007848
```

### From the stresses to their changes

With a finite basis, VASP's normal stresses carry an offset, which its energies don't, and which falls as one over the volume. It can be read from any strain that changes the volume, provided that both its cells settled and stayed in the same state. Between the two signs, Simpson's rule gives the work per volume as (σ₊ + 4σ₀ + σ₋)·ε/3, and the excess of that over the rise in energy per volume, divided by the change in relative volume, is the offset.

| strain | work (MPa) | rise in energy (MPa) | change in relative volume | offset (GPa) |
| --- | --- | --- | --- | --- |
| 1 | 8.94 | -1.07 | 0.020 | 0.500 |
| 2 | 9.30 | -0.91 | 0.020 | 0.511 |
| 3 | 9.30 | -1.09 | 0.020 | 0.519 |

Their median, 0.511 GPa, times the unstrained volume over the cell's own, is taken off every normal stress from here on. The values span 0.019 GPa. That leaves the unstrained cell with a stress of -0.054 -0.034 -0.030 -0.003 -0.007 0.001 GPa.

Strain 1. Less the offset, the relaxed stress is 0.939 0.576 0.309 -0.069 -0.049 0.036 GPa, and the opposite strain's -1.109 -0.694 -0.406 0.062 0.018 -0.039. Half their difference is 1.024 0.635 0.358 -0.065 -0.033 0.038 GPa. From the first points, with the atoms clamped, it is 1.527 0.854 0.885 -0.031 -0.280 0.036 GPa. The atoms relaxed away from where the strain put them. Taking half the difference between the two signs, the root mean square and the largest shift of each element are, in mÅ: N 6.3 and 8.2; O 11.1 and 18.5; Ag 8.5 and 9.3; In 4.0 and 5.4.

Strain 2. Less the offset, the relaxed stress is 0.556 1.407 0.433 0.032 -0.043 -0.010 GPa, and the opposite strain's -0.723 -1.544 -0.555 -0.037 0.031 0.003. Half their difference is 0.639 1.476 0.494 0.035 -0.037 -0.006 GPa. From the first points, with the atoms clamped, it is 0.852 4.012 0.980 0.047 -0.313 0.168 GPa. The atoms relaxed away from where the strain put them. Taking half the difference between the two signs, the root mean square and the largest shift of each element are, in mÅ: N 14.5 and 16.4; O 22.1 and 33.9; Ag 19.6 and 26.9; In 20.3 and 24.7.

Strain 3. Less the offset, the relaxed stress is 0.284 0.417 0.636 -0.029 -0.098 0.093 GPa, and the opposite strain's -0.434 -0.553 -0.791 0.035 0.117 -0.117. Half their difference is 0.359 0.485 0.713 -0.032 -0.108 0.105 GPa. From the first points, with the atoms clamped, it is 0.884 0.979 2.271 0.026 -0.797 0.059 GPa. The atoms relaxed away from where the strain put them. Taking half the difference between the two signs, the root mean square and the largest shift of each element are, in mÅ: N 15.5 and 18.4; O 21.3 and 33.2; Ag 22.6 and 28.8; In 16.5 and 24.9.

Strain 4. Less the offset, the relaxed stress is -0.160 -0.014 -0.089 0.228 0.034 -0.005 GPa, and the opposite strain's 0.029 -0.083 -0.016 -0.248 -0.061 0.021. Half their difference is -0.095 0.035 -0.036 0.238 0.047 -0.013 GPa. From the first points, with the atoms clamped, it is -0.048 0.070 0.038 1.395 0.093 -0.534 GPa. The atoms relaxed away from where the strain put them. Taking half the difference between the two signs, the root mean square and the largest shift of each element are, in mÅ: N 13.8 and 15.8; O 21.9 and 36.8; Ag 31.5 and 51.2; In 14.7 and 23.6.

Strain 5. Less the offset, the relaxed stress is -0.106 -0.101 -0.198 0.046 0.179 -0.072 GPa, and the opposite strain's 0.006 0.034 0.114 -0.049 -0.198 0.074. Half their difference is -0.056 -0.068 -0.156 0.048 0.189 -0.073 GPa. From the first points, with the atoms clamped, it is -0.418 -0.468 -1.193 0.092 1.140 -0.027 GPa. The atoms relaxed away from where the strain put them. Taking half the difference between the two signs, the root mean square and the largest shift of each element are, in mÅ: N 15.8 and 19.3; O 24.5 and 47.0; Ag 32.3 and 49.5; In 14.2 and 18.5.

Strain 6. Less the offset, the relaxed stress is -0.003 -0.047 0.106 -0.020 -0.083 0.308 GPa, and the opposite strain's -0.112 -0.050 -0.190 0.015 0.076 -0.316. Half their difference is 0.055 0.002 0.148 -0.017 -0.079 0.312 GPa. From the first points, with the atoms clamped, it is 0.053 0.250 0.088 -0.534 -0.027 1.054 GPa. The atoms relaxed away from where the strain put them. Taking half the difference between the two signs, the root mean square and the largest shift of each element are, in mÅ: N 14.3 and 25.1; O 17.2 and 39.6; Ag 23.7 and 38.3; In 15.9 and 20.0.

### Checks

The energies give a second estimate of each strain's stiffness, ε·Cε/|ε|², which owes nothing to the stresses. It can be much noisier, since the number of plane waves changes in steps with the cell, and so is only a check against gross errors. The sag is the work done on a cell, by the trapezoid rule, less its rise in energy, as a mean over the two signs. It is near zero if the response is linear, and large if the atoms or electrons fell into another state.

| strain | stiffness from the stresses (GPa) | from the energies (GPa) | mean sag (meV/atom) | largest shift of an atom (mÅ) | largest stress that the fit misses (GPa) |
| --- | --- | --- | --- | --- | --- |
| 1 | 102.4 | 105.5 | -0.012 | 22.7 | 0.003 |
| 2 | 147.6 | 148.4 | -0.003 | 34.8 | 0.008 |
| 3 | 71.3 | 73.0 | -0.006 | 40.6 | 0.005 |
| 4 | 15.9 | 16.6 | -0.006 | 60.8 | 0.005 |
| 5 | 12.6 | 12.0 | 0.005 | 53.6 | 0.004 |
| 6 | 20.8 | 21.2 | -0.003 | 44.8 | 0.003 |

To test the k-mesh, strain 1's relaxed cells were calculated again on a 8×3×3 mesh, without relaxing further. Less the offset, the stress came out, in GPa, as:

```
strain 1          0.9405 0.5784 0.3118 -0.0689 -0.0496 0.0364
strain 1 reversed -1.1095 -0.6935 -0.4054 0.0620 0.0174 -0.0388
```

Divided by the strain's smallest component, 1%, the change in half their difference moves a constant by at most 0.11 GPa.

To test the strain's size, strain 6 was repeated at half of it.

For ε₆ = 0.75%, the points were:

```
point 1
DAV:  10    -0.269789998326E+03    0.26657E-06   -0.93272E-06  4576   0.464E-02
   1 F= -.26979000E+03 E0= -.26979000E+03  d E =-.184520E-49
  in kB      -4.81920    -5.98993    -5.24178    -5.28846     2.70203     0.20484
  largest force 187.3 meV/Å
point 2
DAV:  11    -0.269792594523E+03   -0.72210E-06   -0.25068E-06  3592   0.309E-02
   1 F= -.26979259E+03 E0= -.26979259E+03  d E =-.102414E-43
  in kB      -4.78851    -4.62136    -5.51500    -1.58401     0.33985     0.55762
  largest force 30.3 meV/Å
point 3
DAV:  13    -0.269790436099E+03    0.10089E-05   -0.69660E-06  4568   0.331E-02
   1 F= -.26979044E+03 E0= -.26979044E+03  d E =-.576682E-14
  in kB      -4.86722    -4.16094    -5.73765    -0.21645    -0.88192     0.86321
  largest force 91.5 meV/Å
point 4
DAV:  11    -0.269792664022E+03   -0.81515E-06   -0.78798E-06  4992   0.375E-02
   1 F= -.26979266E+03 E0= -.26979266E+03  d E =-.726183E-12
  in kB      -4.82964    -4.58366    -5.42639    -1.65239     0.26787     0.57729
  largest force 28.4 meV/Å
point 5
DAV:  14    -0.269792310051E+03   -0.22919E-08   -0.25296E-07  2560   0.114E-02
   1 F= -.26979231E+03 E0= -.26979231E+03  d E =-.150304-102
  in kB      -4.86678    -4.51089    -5.35620    -1.75691     0.21934     0.60239
  largest force 29.0 meV/Å
point 6
DAV:  14    -0.269792625747E+03   -0.33782E-07   -0.37936E-07  2560   0.135E-02
   1 F= -.26979263E+03 E0= -.26979263E+03  d E =-.117804-102
  in kB      -4.85457    -4.64026    -5.45532    -1.74937     0.27175     0.58961
  largest force 13.7 meV/Å
point 7
DAV:  14    -0.269792687074E+03   -0.58386E-07   -0.51321E-07  2560   0.153E-02
   1 F= -.26979269E+03 E0= -.26979269E+03  d E =-.170555E-24
  in kB      -4.79748    -4.59360    -5.43185    -1.78932     0.26859     0.59747
  largest force 11.6 meV/Å
point 8
DAV:  14    -0.269792678477E+03   -0.10531E-06   -0.65956E-07  2560   0.149E-02
   1 F= -.26979268E+03 E0= -.26979268E+03  d E =-.354133E-24
  in kB      -4.75714    -4.58438    -5.35434    -1.76637     0.26495     0.58306
  largest force 25.9 meV/Å
point 9
DAV:  14    -0.269792332234E+03    0.33286E-06   -0.50145E-07  2728   0.167E-02
   1 F= -.26979233E+03 E0= -.26979233E+03  d E =-.228131E-23
  in kB      -4.75961    -4.55546    -5.25628    -1.58190     0.14814     0.60430
  largest force 14.0 meV/Å
point 10
DAV:  14    -0.269792708782E+03    0.83422E-07   -0.62846E-07  2656   0.173E-02
   1 F= -.26979271E+03 E0= -.26979271E+03  d E =-.370759E-24
  in kB      -4.75439    -4.52159    -5.34611    -1.64251     0.20968     0.57777
  largest force 24.6 meV/Å
point 11
DAV:  14    -0.269792741311E+03   -0.45166E-07   -0.40127E-07  2560   0.123E-02
   1 F= -.26979274E+03 E0= -.26979274E+03  d E =-.485414E-25
  in kB      -4.79414    -4.49142    -5.42526    -1.56980     0.15410     0.59325
  largest force 12.7 meV/Å
point 12
DAV:  14    -0.269792706077E+03   -0.38592E-07   -0.61589E-07  2584   0.160E-02
   1 F= -.26979271E+03 E0= -.26979271E+03  d E =-.467420E-25
  in kB      -4.78018    -4.51788    -5.47271    -1.71368     0.20546     0.50151
  largest force 12.6 meV/Å
point 13
DAV:  14    -0.269792711113E+03   -0.43485E-07   -0.57884E-07  2656   0.148E-02
   1 F= -.26979271E+03 E0= -.26979271E+03  d E =-.192804E-25
  in kB      -4.83627    -4.72532    -5.55862    -1.66396     0.13139     0.50361
  largest force 22.1 meV/Å
point 14
DAV:  14    -0.269792464194E+03    0.21971E-06   -0.71147E-07  2800   0.217E-02
   1 F= -.26979246E+03 E0= -.26979246E+03  d E =-.314514E-11
  in kB      -4.85637    -4.66937    -5.62380    -1.42021    -0.02263     0.35228
  largest force 14.3 meV/Å
point 15
DAV:  14    -0.269792766096E+03    0.14962E-06   -0.70185E-07  2680   0.204E-02
   1 F= -.26979277E+03 E0= -.26979277E+03  d E =-.197841-102
  in kB      -4.76158    -4.51332    -5.45617    -1.48354     0.06219     0.41609
  largest force 20.9 meV/Å
point 16
DAV:  14    -0.269792662448E+03   -0.16626E-08   -0.49267E-07  2704   0.153E-02
   1 F= -.26979266E+03 E0= -.26979266E+03  d E =-.129537E-10
  in kB      -4.67638    -4.33159    -5.42281    -1.35577     0.14553     0.45699
  largest force 17.1 meV/Å
point 17
DAV:  14    -0.269792815800E+03   -0.45860E-07   -0.52726E-07  2680   0.150E-02
   1 F= -.26979282E+03 E0= -.26979282E+03  d E =-.103779-101
  in kB      -4.77746    -4.61778    -5.49977    -1.52466     0.11495     0.45221
  largest force 10.6 meV/Å
point 18
DAV:  14    -0.269792805944E+03   -0.30246E-07   -0.28035E-07  2560   0.100E-02
   1 F= -.26979281E+03 E0= -.26979281E+03  d E =-.482821-102
  in kB      -4.80821    -4.69781    -5.57759    -1.54722     0.10943     0.48433
  largest force 16.9 meV/Å
point 19
DAV:  14    -0.269792815765E+03   -0.38770E-07   -0.38912E-07  2560   0.119E-02
   1 F= -.26979282E+03 E0= -.26979282E+03  d E =-.100929-101
  in kB      -4.80985    -4.64118    -5.52246    -1.52455     0.11229     0.45527
  largest force 22.6 meV/Å
point 20
DAV:  14    -0.269792816006E+03   -0.49731E-08   -0.66751E-08  2236   0.566E-03
   1 F= -.26979282E+03 E0= -.26979282E+03  d E =-.100686-101
  in kB      -4.80284    -4.63530    -5.51843    -1.52459     0.11204     0.45412
  largest force 9.7 meV/Å
```

For ε₆ = −0.75%, the points were:

```
point 1
DAV:  10    -0.269789928781E+03    0.10196E-06   -0.90910E-06  4496   0.451E-02
   1 F= -.26978993E+03 E0= -.26978993E+03  d E =-.285479E-22
  in kB      -4.28217    -3.49088    -4.35425     5.25247    -2.63557    -0.06503
  largest force 190.6 meV/Å
point 2
DAV:  11    -0.269792403024E+03   -0.11617E-05   -0.52411E-06  4200   0.313E-02
   1 F= -.26979240E+03 E0= -.26979240E+03  d E =-.176270E-32
  in kB      -4.09021    -4.42503    -3.75082     1.55480    -0.24821    -0.39254
  largest force 30.6 meV/Å
point 3
DAV:  12    -0.269789079002E+03    0.58295E-07   -0.12790E-05  5160   0.351E-02
   1 F= -.26978908E+03 E0= -.26978908E+03  d E =-.176421E-21
  in kB      -4.62609    -6.10160    -4.35360    -0.48916     1.38980    -0.67918
  largest force 127.1 meV/Å
point 4
DAV:  13    -0.269792610204E+03    0.90098E-06   -0.97235E-06  4792   0.285E-02
   1 F= -.26979261E+03 E0= -.26979261E+03  d E =-.703140E-11
  in kB      -4.26261    -4.59511    -3.96975     1.71853    -0.21154    -0.45329
  largest force 23.8 meV/Å
point 5
DAV:  14    -0.269792331930E+03   -0.61744E-07   -0.65200E-07  2776   0.171E-02
   1 F= -.26979233E+03 E0= -.26979233E+03  d E =-.275692-101
  in kB      -4.40979    -4.76772    -4.07932     1.74265    -0.10964    -0.35894
  largest force 20.5 meV/Å
point 6
DAV:  14    -0.269792653641E+03   -0.44573E-07   -0.75450E-07  2776   0.175E-02
   1 F= -.26979265E+03 E0= -.26979265E+03  d E =-.213068E-23
  in kB      -4.25717    -4.71652    -3.97995     1.69404    -0.15320    -0.38756
  largest force 25.4 meV/Å
point 7
DAV:  14    -0.269792653755E+03    0.15643E-09   -0.35709E-07  2560   0.141E-02
   1 F= -.26979265E+03 E0= -.26979265E+03  d E =-.298744E-23
  in kB      -4.27611    -4.74852    -4.01791     1.61144    -0.08035    -0.33419
  largest force 26.7 meV/Å
point 8
DAV:  14    -0.269792658992E+03   -0.18754E-07   -0.35962E-07  2560   0.124E-02
   1 F= -.26979266E+03 E0= -.26979266E+03  d E =-.101161E-23
  in kB      -4.26960    -4.70025    -3.94788     1.62329    -0.14478    -0.41100
  largest force 7.4 meV/Å
point 9
DAV:  14    -0.269792566303E+03   -0.29955E-07   -0.38045E-07  2632   0.134E-02
   1 F= -.26979257E+03 E0= -.26979257E+03  d E =-.581063E-22
  in kB      -4.30740    -4.69831    -4.14505     1.71670    -0.21804    -0.37400
  largest force 7.7 meV/Å
point 10
DAV:  14    -0.269792650396E+03   -0.38603E-07   -0.34232E-07  2560   0.122E-02
   1 F= -.26979265E+03 E0= -.26979265E+03  d E =-.507419E-23
  in kB      -4.26116    -4.71310    -4.01584     1.69915    -0.18272    -0.40030
  largest force 19.0 meV/Å
point 11
DAV:  14    -0.269792666726E+03   -0.18405E-07   -0.19996E-07  2536   0.103E-02
   1 F= -.26979267E+03 E0= -.26979267E+03  d E =-.100129E-22
  in kB      -4.28815    -4.74943    -4.07261     1.67990    -0.13530    -0.35950
  largest force 5.8 meV/Å
point 12
DAV:  14    -0.269792668755E+03   -0.43245E-07   -0.41546E-07  2560   0.137E-02
   1 F= -.26979267E+03 E0= -.26979267E+03  d E =-.785091E-23
  in kB      -4.25355    -4.71010    -3.99760     1.61745    -0.11432    -0.34593
  largest force 6.7 meV/Å
point 13
DAV:  14    -0.269792690154E+03   -0.64538E-07   -0.46908E-07  2560   0.144E-02
   1 F= -.26979269E+03 E0= -.26979269E+03  d E =-.287658E-23
  in kB      -4.30369    -4.69104    -4.01335     1.60225    -0.09095    -0.39076
  largest force 7.4 meV/Å
point 14
DAV:  14    -0.269792677247E+03   -0.47388E-07   -0.38648E-07  2560   0.119E-02
   1 F= -.26979268E+03 E0= -.26979268E+03  d E =-.888711E-23
  in kB      -4.24898    -4.68990    -3.99488     1.62433    -0.12704    -0.35477
  largest force 7.2 meV/Å
point 15
DAV:  14    -0.269792641364E+03   -0.66870E-07   -0.52672E-07  2584   0.183E-02
   1 F= -.26979264E+03 E0= -.26979264E+03  d E =-.575223E-23
  in kB      -4.24199    -4.65763    -4.02255     1.62052    -0.06484    -0.35583
  largest force 6.4 meV/Å
point 16
DAV:  14    -0.269792675585E+03   -0.34514E-07   -0.30017E-07  2560   0.106E-02
   1 F= -.26979268E+03 E0= -.26979268E+03  d E =-.433376E-23
  in kB      -4.28838    -4.76905    -4.00166     1.58535    -0.10209    -0.34862
  largest force 9.1 meV/Å
point 17
DAV:  14    -0.269792490782E+03    0.26016E-06   -0.38334E-07  2656   0.163E-02
   1 F= -.26979249E+03 E0= -.26979249E+03  d E =-.599388E-25
  in kB      -4.34266    -4.75790    -3.98034     1.49088    -0.10935    -0.40239
  largest force 19.0 meV/Å
point 18
DAV:  14    -0.269792673594E+03   -0.34110E-07   -0.52925E-07  2584   0.161E-02
   1 F= -.26979267E+03 E0= -.26979267E+03  d E =-.115673E-23
  in kB      -4.27828    -4.64493    -4.01455     1.56066    -0.06893    -0.35781
  largest force 23.0 meV/Å
point 19
DAV:  14    -0.269792666542E+03   -0.38559E-07   -0.35046E-07  2560   0.130E-02
   1 F= -.26979267E+03 E0= -.26979267E+03  d E =-.101469E-22
  in kB      -4.29274    -4.75250    -4.07734     1.67936    -0.13651    -0.35807
  largest force 14.0 meV/Å
point 20
DAV:  14    -0.269792666762E+03   -0.86511E-08   -0.88560E-08  2344   0.637E-03
   1 F= -.26979267E+03 E0= -.26979267E+03  d E =-.102278E-22
  in kB      -4.29052    -4.75238    -4.07679     1.67935    -0.13669    -0.35893
  largest force 8.4 meV/Å
```

Less the offset, the relaxed stress is -0.031 -0.047 0.041 -0.011 -0.045 0.152 GPa, and the opposite strain's -0.082 -0.036 -0.103 0.014 0.036 -0.168. Half their difference is 0.026 -0.006 0.072 -0.012 -0.041 0.160 GPa. Doubled, that is 0.051 -0.012 0.144 -0.025 -0.081 0.320 GPa, against the whole strain's 0.055 0.002 0.148 -0.017 -0.079 0.312. The difference has a part of 0.0070 GPa that is common to the three normal stresses, and at most 0.0087 GPa besides. The first is read as noise in the pressure, which any strain would have, and over a normal strain of 1% it is 0.70 GPa in a constant. The second holds noise as well as any curvature, and over the whole strain's smallest component, 1.5%, it is 0.58 GPa.

### The tensor

A least-squares fit of a tensor with the crystal's symmetry to all these stresses has 15 to spare. It leaves at most 0.81 GPa unexplained in a constant, and a standard deviation of 0.44 GPa. With the atoms relaxed it is, in GPa:

```
   102.4     63.7     35.8     -6.4     -3.6      3.7
    63.7    147.6     49.0      2.7     -4.3     -0.1
    35.8     49.0     71.3     -2.7    -10.5     10.1
    -6.4      2.7     -2.7     15.9      3.2     -1.0
    -3.6     -4.3    -10.5      3.2     12.6     -5.1
     3.7     -0.1     10.1     -1.0     -5.1     20.8
```

With the atoms clamped it is:

```
   152.7     85.3     88.5     -3.2    -27.9      3.5
    85.3    401.2     98.0      4.7    -31.2     16.7
    88.5     98.0    227.1      2.5    -79.6      5.9
    -3.2      4.7      2.5     93.0      6.2    -35.6
   -27.9    -31.2    -79.6      6.2     76.0     -1.8
     3.5     16.7      5.9    -35.6     -1.8     70.3
```

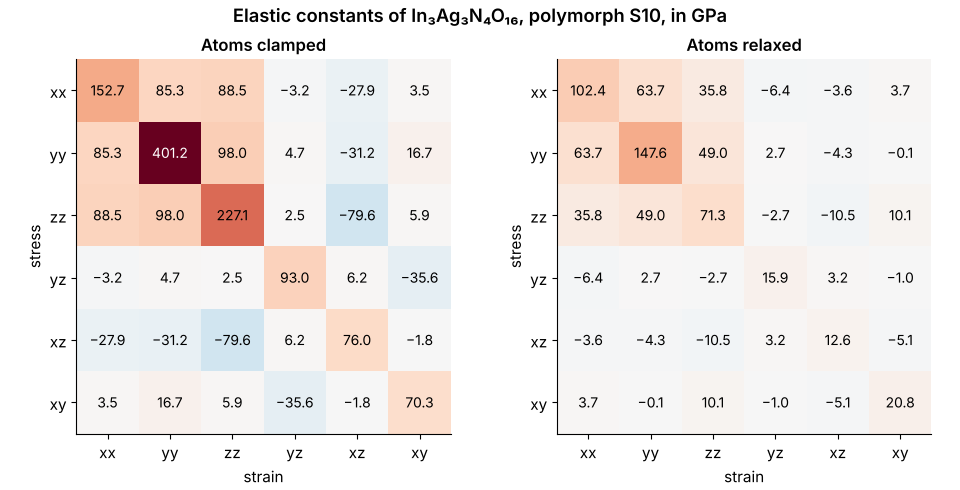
The elastic constants of polymorph S10 in GPa, with the atoms carried along by the strain (left) and after they relax (right). The atoms' own relaxation lowers the six diagonal constants by 33 to 83%.

The error bar of a constant is taken as the root of the summed squares of the fit's scatter, the change with the mesh and the change with the size of the strain, which is √(0.44² + 0.11² + 0.58²) = 0.74 GPa. A constant with an index of 1, 2 or 3 also has the noise in the pressure, which makes √(0.74² + 0.70²) = 1.01 GPa. It covers those alone, as far as the runs here test them. It leaves out the cutoff, the Fourier grids, the limit on forces, the stress left in the unstrained cell, the functional's error and the effect of temperature.

A crystal is mechanically stable if every strain costs energy, which needs all six eigenvalues to be positive in Kelvin's form, where each shear's row and column is multiplied by √2. They are 16.9, 29.5, 31.6, 56.5, 66.2 and 219.1 GPa. It is mechanically stable, since the tensor's least eigenvalue is 16.9 GPa, for a strain in the proportions ε₁ = −0.08, ε₃ = 0.16, ε₄ = −0.41, ε₅ = 1, ε₆ = 0.28. This tests uniform strains only. The atoms relax within each strained cell's own size and symmetry, so an unstable vibration need not show.

In 8 of the 15 cells, the unstrained one among them, the relaxation stopped above the limit on forces, at up to 10 meV/Å.

### A polycrystal's moduli

The compliance is the tensor's inverse. In 1/TPa it is:

```
   14.75    -5.33    -3.76     6.69    -2.88    -1.20
   -5.33    11.00    -5.51    -4.73     0.19     3.49
   -3.76    -5.51    22.63     0.15    13.05    -7.14
    6.69    -4.73     0.15    69.97   -18.15    -2.34
   -2.88     0.19    13.05   -18.15   101.56    18.14
   -1.20     3.49    -7.14    -2.34    18.14    56.14
```

Voigt's bound gives every grain the same strain. With A = C₁₁ + C₂₂ + C₃₃ = 321.3, B = C₁₂ + C₁₃ + C₂₃ = 148.5 and D = C₄₄ + C₅₅ + C₆₆ = 49.2 GPa, the bulk modulus is (A + 2B)/9 = 68.7 GPa and the shear modulus (A − B + 3D)/15 = 21.4 GPa. Reuss's bound gives every grain the same stress. The same sums of the compliance are A′ = 48.38, B′ = -14.60 and D′ = 227.68 per TPa, so the bulk modulus is 1/(A′ + 2B′) = 52.1 GPa and the shear modulus 15/(4A′ − 4B′ + 3D′) = 16.0 GPa.

Hill's means of the two bounds are K = 60.4 GPa and G = 18.7 GPa. Young's modulus is then 9KG/(3K + G) = 50.9 GPa, and Poisson's ratio (3K − 2G)/(6K + 2G) = 0.360. The universal index of anisotropy comes from the ratios of the bounds, as 5 × 21.368/16.044 + 68.698/52.134 − 6 = 1.98, where an isotropic solid has 0.

Pugh's ratio K/G is 3.23. The larger it is, the more easily the crystal shears for its resistance to compression.

### How it depends on direction

Written with four indices, C_ijkl is the entry of Voigt's matrix, and S_ijkl is that of the compliance above, halved for each of its two pairs of indices that is a shear. Along a unit vector n, Young's modulus is 1/(S_ijkl n_i n_j n_k n_l), and the linear compressibility, by which a pressure shortens that direction, is S_ijkk n_i n_j. The shear modulus and Poisson's ratio also depend on a second direction at right angles, so the table has their ranges. The squares of the three sound speeds are the eigenvalues of C_ijkl n_j n_l over the density. The directions are those of the conventional cell.

| direction | Young's modulus (GPa) | linear compressibility (1/TPa) | shear modulus (GPa) | Poisson's ratio | sound speeds (km/s) |
| --- | --- | --- | --- | --- | --- |
| [1 0 0] | 67.8 | 5.69 | 9.3 to 20.1 | 0.07 to 0.54 | 1.41, 2.12, 4.50 |
| [0 1 0] | 95.0 | 1.09 | 12.5 to 18.7 | 0.28 to 0.62 | 1.69, 2.01, 5.36 |
| [0 0 1] | 52.0 | 11.22 | 8.8 to 16.0 | -0.02 to 0.44 | 1.35, 1.81, 4.00 |
| [1 1 0] | 76.3 | -0.55 | 15.2 to 20.7 | 0.35 to 0.69 | 1.74, 2.20, 5.34 |
| [1 −1 0] | 76.0 | 3.37 | 10.3 to 23.7 | 0.02 to 0.73 | 1.48, 2.21, 5.10 |
| [1 0 1] | 34.9 | 14.64 | 11.7 to 15.4 | 0.19 to 0.30 | 1.69, 1.75, 3.63 |
| [1 0 −1] | 49.6 | 7.40 | 10.3 to 17.0 | 0.07 to 0.56 | 1.55, 1.93, 4.19 |
| [0 1 1] | 37.7 | 7.75 | 11.4 to 27.7 | 0.16 to 0.54 | 1.65, 2.37, 4.22 |
| [0 1 −1] | 39.5 | 5.66 | 14.0 to 28.9 | 0.17 to 0.61 | 1.69, 2.52, 4.45 |
| [1 1 1] | 45.1 | 9.13 | 9.8 to 22.9 | 0.04 to 0.54 | 1.47, 2.22, 4.27 |
| [1 1 −1] | 49.7 | 3.27 | 13.7 to 22.8 | 0.24 to 0.60 | 1.71, 2.42, 4.63 |
| [1 −1 1] | 33.4 | 8.07 | 15.1 to 31.5 | 0.15 to 0.58 | 1.78, 2.48, 4.26 |
| [1 −1 −1] | 30.1 | 6.42 | 16.3 to 31.3 | 0.31 to 0.50 | 2.02, 2.44, 4.10 |

Over all directions, given as Cartesian unit vectors, Young's modulus runs from 24.8 GPa along (0.56, -0.12, 0.82) to 98.6 GPa along (-0.10, 0.99, 0.10), and the linear compressibility runs from -1.40 per TPa along (0.46, 0.86, -0.22) to 15.97 per TPa along (0.45, -0.01, 0.89). The shear modulus runs from 8.5 to 32.7 GPa, and Poisson's ratio from -0.04 to 0.86. It lengthens along one direction under pressure.

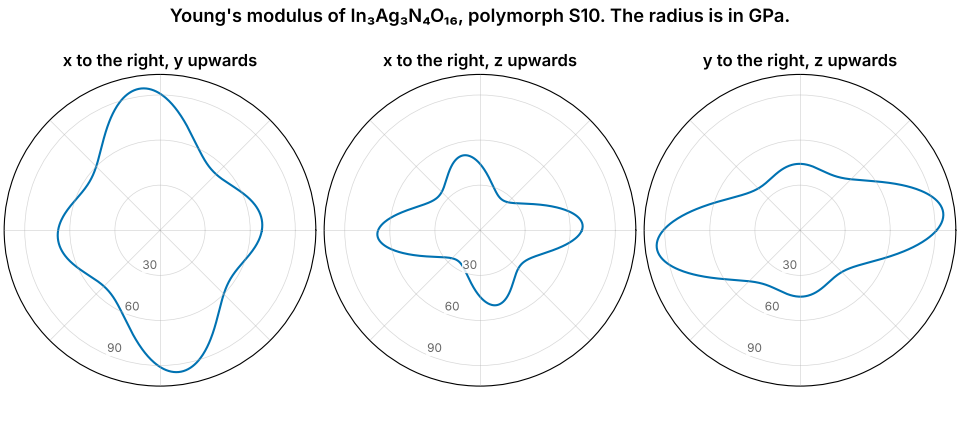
Young's modulus of polymorph S10 along each direction in the three Cartesian planes. An isotropic solid would give three equal circles. Over all directions, in these planes or not, it runs from 24.8 to 98.6 GPa.

### Sound and the Debye temperature

With the standard atomic masses, the cell's 980.07 u in 320.54 Å³ make a density ρ of 5.077 g/cm³. In a polycrystal the longitudinal speed is √((K + 4G/3)/ρ) = 4.100 km/s and the transverse √(G/ρ) = 1.919 km/s. With these as v_l and v_t, Debye's mean speed is v = [(2/v_t³ + 1/v_l³)/3]^(−1/3) = 2.161 km/s. Averaging the single crystal's own 1/v³ over directions gives 2.090 km/s instead. With 26 atoms in the cell, Debye's wave number is k_D = (6π² N/V)^(1/3) = 1.6873 per Å, and the Debye temperature is ħ k_D v/k_B = 278 K. It governs the lattice's heat capacity at low temperatures, and ignores the optical branches.

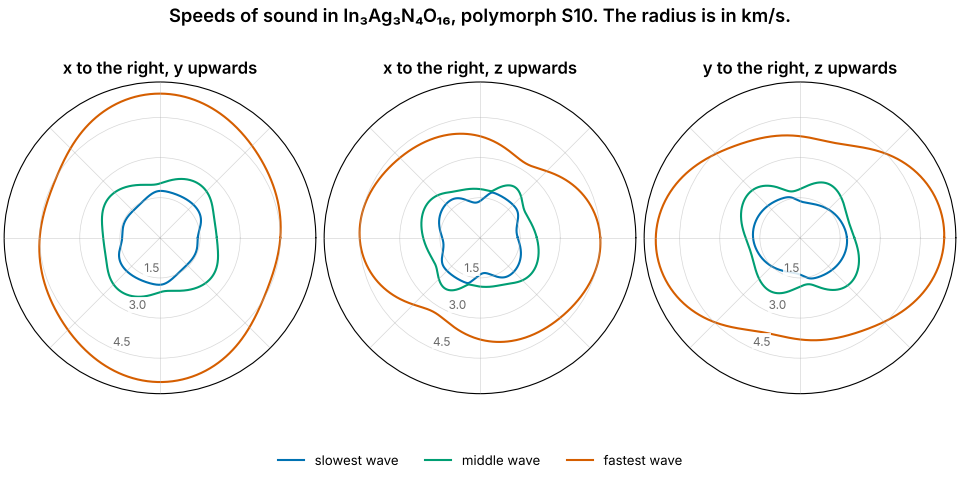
The phase speeds of the three sound waves of polymorph S10 along each direction in the three Cartesian planes. In these planes the slowest falls to 1.33 km/s, and the fastest reaches 5.40 km/s.

For error bars, the working above was repeated on 1,000 tensors. In each, every independent constant was shifted by a Gaussian draw with a standard deviation of 0.74 GPa. The noise in the pressure, 0.70 GPa, was drawn once for all the constants whose indices are both at most 3, and separately for each that has one such index. Half the range that holds the middle 68% of the results gives K = 60.4 ± 1.0 GPa, G = 18.7 ± 0.4 GPa, a Young's modulus of 50.9 ± 1.0 GPa, a Poisson's ratio of 0.360 ± 0.003, a longitudinal speed of 4.10 ± 0.03 km/s, a transverse speed of 1.92 ± 0.02 km/s and a Debye temperature of 278 ± 3 K. These leave out the uncertainty of Hill's mean itself, which the bounds put within ±8.3 GPa for K and ±2.7 GPa for G.

### Films

A film that is held to a substrate has an equal strain e in its plane and no stress on its faces. Its energy per volume is M e², where M is the plane's biaxial modulus, and its strain along the normal is proportional to e. The tensor gives these for the low-index planes:

| plane | biaxial modulus (GPa) | normal strain over e | energy at a misfit of 2% (meV/atom) |
| --- | --- | --- | --- |
| (1 0 0) | 98.2 | -1.02 | 3.0 |
| (0 1 0) | 75.5 | -0.74 | 2.3 |
| (0 0 1) | 137.4 | -1.25 | 4.2 |
| (1 1 0) | 68.6 | -1.09 | 2.1 |
| (1 0 1) | 92.9 | -1.37 | 2.9 |
| (1 0 −1) | 94.3 | -0.96 | 2.9 |
| (1 −1 0) | 114.4 | -0.91 | 3.5 |
| (0 1 1) | 93.9 | -1.07 | 2.9 |
| (0 1 −1) | 60.7 | -1.13 | 1.9 |
| (1 1 1) | 71.1 | -1.27 | 2.2 |
| (1 1 −1) | 69.3 | -0.99 | 2.1 |
| (1 −1 1) | 112.7 | -1.32 | 3.5 |
| (1 −1 −1) | 79.8 | -1.20 | 2.5 |

### How far to trust it

These are the constants of a perfect crystal at 0 K without vibrations. Warming usually softens a crystal, and pores soften a polycrystal much more. No error bar here covers the functional's own error. The cell has no centre of inversion, so a strain may polarise it. These constants are at zero electric field, and the sound speeds leave out the stiffening that such a polarisation would bring.

## Ideal strength of In3Ag3N4O16, polymorph S10

The ideal strength is the highest stress that a perfect crystal bears before it gives way. A real one fails at its flaws far sooner, but the ideal strength sets the limit, and shows which bonds go first and whether shear or tension is the easier way to fail.

The settings and the unstrained structure are those of the elastic constants: VASP with plane waves up to 600 eV and r²SCAN+rVV10, in a cell of 26 atoms with a 6×2×2 k-mesh. There is no spin polarisation or spin–orbit coupling. A load is applied in steps, each to the last one's relaxed cell. One strain is imposed, and the other five and the atoms relax until those stresses match the unstrained cell's, to forces under 10 meV/Å, or 20 after eight points. A relaxation starts from a guess in the open learned potential PET-OMat, where that stays near the start. That guess could break a bond too soon, so where the stress falls by over 3% straight after its highest, the step is done again without it. A load ends once its stress has fallen by about 2% from its highest, or after twelve steps, or at a step that doesn't settle. So only the first peak is found, which may be a slip or a change of structure rather than a fracture. The first pull is across the most widely spaced planes. The shear slides the most widely spaced planes along their shortest repeat, in one sense only. The cell keeps whatever symmetry the load leaves it, so a weaker way of failing that breaks that symmetry, or needs a larger cell, would be missed. The numbers of k-points and of points in the Fourier grids stay as they were, so along a stretch the k-mesh gets finer and the grids coarser.

For each point the listings have VASP's last cycle, its energy in eV and its stress, and then the largest force. The stress is in kbar, in the order xx, yy, zz, xy, yz, zx, and is positive in compression. In the tables it is multiplied by −0.1 and resolved on the load. It is the true stress, and the strain is the engineering one. Normal stresses first have the finite basis's offset taken off, which is 0.511 GPa, with tension positive, times the unstrained volume over the cell's own. The unstrained cell keeps a stress of -0.054 -0.034 -0.030 -0.003 -0.007 0.001 GPa, with tension positive and in the order xx, yy, zz, yz, xz, xy. Indices are the conventional cell's, and Cartesian directions refer to the frame that has x along a and y in the plane of a and b. The unstrained cell's last point was:

```
DAV:  14    -0.269793799649E+03   -0.11489E-07   -0.84907E-08  2242   0.689E-03
   1 F= -.26979380E+03 E0= -.26979380E+03  d E =-.236773E-24
  in kB      -4.57232    -4.76494    -4.80724    -0.01402     0.03212     0.06675
```

Gaps are followed on the k-mesh alone, whose points are in the calculated cell's reciprocal vectors, so the true one may be smaller.

The levels, in eV, are:

```
on the mesh  k = 0.5000 0.0000 0.0000  highest filled 2.9811  lowest empty 5.4235
on the mesh  k = 0.0000 0.0000 0.0000  highest filled 2.8861  lowest empty 4.8336
```

The gap is 4.8336 − 2.9811 = 1.8525 eV.

### The pull across (0 0 1)

In Cartesian axes the pull is along (0.00, 0.00, 1.00). Each step adds a strain of 3% to the last cell.

Step 1:

```
point 1
DAV:  10    -0.269603075179E+03    0.49858E-07   -0.11271E-05  4768   0.509E-02
   1 F= -.26960308E+03 E0= -.26960308E+03  d E =-.177888E-76
  in kB     -28.07857   -31.49114   -66.55265    -1.70376    -0.67823    21.54953
  largest force 1517.2 meV/Å
point 2
DAV:  14    -0.269747441168E+03   -0.97028E-06   -0.10685E-05  4992   0.450E-02
   1 F= -.26974744E+03 E0= -.26974744E+03  d E =-.548772E-17
  in kB      -3.32570   -11.86571   -15.31478    -0.32432     0.72449     0.67051
  largest force 341.5 meV/Å
point 3
DAV:  13    -0.269746232420E+03    0.27611E-06   -0.83067E-06  4848   0.373E-02
   1 F= -.26974623E+03 E0= -.26974623E+03  d E =-.863292E-11
  in kB      -2.00939     4.50724   -11.72423     0.50357    -0.02354    -3.12455
  largest force 391.9 meV/Å
point 4
DAV:  13    -0.269756000507E+03   -0.46385E-06   -0.36691E-06  4120   0.236E-02
   1 F= -.26975600E+03 E0= -.26975600E+03  d E =-.548049E-14
  in kB      -4.57764    -3.00825   -17.67564     0.15187    -0.03998     0.10416
  largest force 84.8 meV/Å
point 5
DAV:  13    -0.269756506742E+03   -0.38291E-06   -0.44873E-06  4264   0.223E-02
   1 F= -.26975651E+03 E0= -.26975651E+03  d E =-.204810E-73
  in kB      -4.70252    -6.30079   -17.06662    -0.06489    -0.16742     0.42025
  largest force 134.6 meV/Å
point 6
DAV:  10    -0.269756979953E+03   -0.59809E-06   -0.67797E-06  4656   0.330E-02
   1 F= -.26975698E+03 E0= -.26975698E+03  d E =-.298483E-70
  in kB      -4.57786    -5.48858   -16.72164    -0.05275     0.06320     0.23910
  largest force 37.2 meV/Å
point 7
DAV:  10    -0.269756636078E+03   -0.10094E-05   -0.12600E-05  4992   0.369E-02
   1 F= -.26975664E+03 E0= -.26975664E+03  d E =-.506726E-67
  in kB      -4.37893    -3.67119   -16.38109    -0.05724     0.06226    -0.20361
  largest force 72.0 meV/Å
point 8
DAV:  12    -0.269757056599E+03    0.14246E-06   -0.20790E-06  3464   0.204E-02
   1 F= -.26975706E+03 E0= -.26975706E+03  d E =-.725079E-67
  in kB      -4.49554    -4.71303   -16.56376     0.02268    -0.01011     0.06722
  largest force 23.7 meV/Å
point 9
DAV:  10    -0.269756998765E+03   -0.46737E-07   -0.15271E-06  3216   0.254E-02
   1 F= -.26975700E+03 E0= -.26975700E+03  d E =-.838080E-66
  in kB      -4.44744    -4.04657   -16.48525    -0.00387    -0.03326    -0.11413
  largest force 34.3 meV/Å
point 10
DAV:  10    -0.269757092760E+03   -0.12295E-06   -0.16791E-06  3128   0.260E-02
   1 F= -.26975709E+03 E0= -.26975709E+03  d E =-.352995E-63
  in kB      -4.52278    -4.67878   -16.58958    -0.01903     0.04419     0.05245
  largest force 3.5 meV/Å
```

The last point's cell, positions and forces are:

```
  volume of cell :      326.40
      direct lattice vectors                 reciprocal lattice vectors
     3.365298949 -0.017711154  0.028870922     0.297003697  0.051160996  0.048487936
    -1.588902509  9.225776083 -0.001855610     0.000495434  0.108479061  0.008797969
    -1.569914251 -0.845047097 10.507846389    -0.000815948 -0.000121411  0.095035310

 POSITION                                       TOTAL-FORCE (eV/Angst)
 -----------------------------------------------------------------------------------
      0.19311      7.43587      2.53394        -0.000886     -0.000251     -0.000503
      2.66328      3.56390      0.15663         0.002337     -0.000332      0.001609
     -2.25379      7.74297      8.96289        -0.000349     -0.000075      0.000119
      0.05197      2.15628      4.03590        -0.000385      0.000448     -0.000181
     -1.63683      2.65372      9.57799         0.002242     -0.000647      0.001430
      1.37169      1.63622      6.84251         0.000368     -0.000586      0.001210
      0.62817      2.41130      2.96242        -0.000269     -0.000647      0.000159
     -0.20139      8.31566      6.19852         0.000365      0.000681     -0.000440
     -0.02341      8.66635      2.49917        -0.002984      0.001354     -0.000957
     -0.26545      0.98539      4.31464        -0.001517      0.000534     -0.000260
     -0.87020      4.73471      0.67099         0.001929     -0.000833      0.001715
      2.16597      2.57321      0.72673        -0.000031      0.002251      0.000832
     -0.48055     -0.25904      8.76892         0.001346     -0.000693      0.000771
     -2.78918      7.36147     10.03232         0.000391     -0.000120     -0.001931
     -0.25723      4.62475      7.46988        -0.000393     -0.000656      0.000249
      0.89511      6.87949      1.66503        -0.001279      0.001093     -0.000165
     -0.21672      3.11403      4.82772         0.000772     -0.000117      0.000118
      1.47055      5.31899      5.34302        -0.000217      0.000136      0.001318
     -1.90616      6.87938      8.12252        -0.000607     -0.000814     -0.000902
     -0.30175      6.73878      3.46779        -0.000283     -0.000846     -0.000329
      1.45003      4.74723      2.95719        -0.002118     -0.000704     -0.001272
     -0.67930      5.13025      9.73452         0.002691     -0.001797      0.000389
     -0.06269      0.64915      1.15706        -0.002741      0.002167      0.000026
     -0.21360      6.32259      5.98295         0.002440     -0.000543     -0.000044
      1.42867      3.64135      6.74471        -0.000809      0.000970     -0.002898
     -0.30356      0.36894      6.54063        -0.000011      0.000026     -0.000066
 -----------------------------------------------------------------------------------
    total drift:                                0.001032     -0.012088     -0.001742
```

The levels, in eV, are:

```
on the mesh  k = 0.5000 0.0000 0.0000  highest filled 2.8068  lowest empty 5.2731
on the mesh  k = 0.0000 0.0000 0.0000  highest filled 2.7061  lowest empty 4.6220
```

The gap is 4.6220 − 2.8068 = 1.8152 eV.

Step 2:

```
point 1
DAV:  11    -0.269496514386E+03   -0.62700E-06   -0.77883E-06  4824   0.326E-02
   1 F= -.26949651E+03 E0= -.26949651E+03  d E =-.385367E-11
  in kB     -26.65549   -30.84206   -76.27620    -1.47868     0.45734    21.06480
  largest force 1498.9 meV/Å
point 2
DAV:  16    -0.269653114955E+03   -0.63514E-06   -0.57843E-06  4528   0.397E-02
   1 F= -.26965311E+03 E0= -.26965311E+03  d E =-.178508E-16
  in kB      -3.34424   -12.29439   -22.74143     0.74584     0.23001     0.10414
  largest force 441.3 meV/Å
point 3
DAV:  14    -0.269651248036E+03   -0.34624E-06   -0.22739E-06  3552   0.263E-02
   1 F= -.26965125E+03 E0= -.26965125E+03  d E =-.153807E-16
  in kB      -1.49774     4.76525   -18.38177    -0.16278     0.19180    -3.64660
  largest force 497.8 meV/Å
point 4
DAV:  13    -0.269665833829E+03    0.58641E-06   -0.82893E-06  4952   0.271E-02
   1 F= -.26966583E+03 E0= -.26966583E+03  d E =-.155495E-57
  in kB      -4.37489    -2.98906   -24.00228    -0.07399    -0.07718    -0.09920
  largest force 116.0 meV/Å
point 5
DAV:  15    -0.269664668687E+03   -0.54383E-06   -0.29558E-06  3952   0.297E-02
   1 F= -.26966467E+03 E0= -.26966467E+03  d E =-.297650E-41
  in kB      -5.97082   -13.36504   -23.51631     1.11258    -0.03215     2.45349
  largest force 602.7 meV/Å
point 6
DAV:  14    -0.269669448489E+03   -0.44008E-06   -0.16947E-06  3616   0.233E-02
   1 F= -.26966945E+03 E0= -.26966945E+03  d E =-.151116E-37
  in kB      -4.54389    -5.32169   -22.83312    -0.20827     0.01257     0.06222
  largest force 33.4 meV/Å
point 7
DAV:  14    -0.269672001696E+03   -0.45362E-06   -0.40588E-06  4192   0.265E-02
   1 F= -.26967200E+03 E0= -.26967200E+03  d E =-.110626E-36
  in kB      -4.67502    -7.11627   -21.21834    -0.06558     0.19936     0.41511
  largest force 152.9 meV/Å
point 8
DAV:  13    -0.269671829965E+03   -0.32502E-07   -0.49596E-06  4320   0.314E-02
   1 F= -.26967183E+03 E0= -.26967183E+03  d E =-.116391E-35
  in kB      -4.71780    -9.74170   -18.14520     0.33326    -0.36075     0.85434
  largest force 212.7 meV/Å
point 9
DAV:  11    -0.269674278207E+03   -0.19381E-06   -0.22302E-06  3664   0.231E-02
   1 F= -.26967428E+03 E0= -.26967428E+03  d E =-.112972E-34
  in kB      -4.90063    -6.65167   -19.08933     0.00599     0.20715     0.83223
  largest force 102.4 meV/Å
point 10
DAV:  11    -0.269674579126E+03    0.66422E-06   -0.38408E-06  4176   0.390E-02
   1 F= -.26967458E+03 E0= -.26967458E+03  d E =-.145116E-36
  in kB      -4.43632    -4.26151   -18.71378    -0.17223    -0.16356    -0.05066
  largest force 33.3 meV/Å
point 11
DAV:  11    -0.269675034359E+03    0.79210E-06   -0.77095E-06  4696   0.496E-02
   1 F= -.26967503E+03 E0= -.26967503E+03  d E =-.196555E-35
  in kB      -4.42050    -4.58616   -17.78595    -0.08422    -0.02624     0.01331
  largest force 15.0 meV/Å
```

The last point's cell, positions and forces are:

```
  volume of cell :      332.13
      direct lattice vectors                 reciprocal lattice vectors
     3.361216556 -0.036386662  0.009897425     0.297942100  0.052920745  0.048264120
    -1.639558707  9.136166411  0.103613930     0.001164447  0.109580083  0.007405464
    -1.626416198 -0.714151728 10.823180751    -0.000283605 -0.001097441  0.092279250

 POSITION                                       TOTAL-FORCE (eV/Angst)
 -----------------------------------------------------------------------------------
      0.10140      7.50000      2.67503         0.001292      0.002086     -0.000536
      2.59383      3.55410      0.33716        -0.000271     -0.006036     -0.000293
     -2.32444      7.69169      9.34255         0.000923     -0.003271     -0.001784
      0.02503      2.11607      4.24671         0.000779      0.003497     -0.001673
     -1.72361      2.75777     10.11528         0.006569     -0.001870     -0.010759
      1.36017      1.67106      7.14364        -0.000140      0.005094     -0.002884
      0.58820      2.38064      3.18254         0.000055     -0.001810     -0.003791
     -0.26912      8.27150      6.54648        -0.000320     -0.004590     -0.002300
     -0.07547      8.73501      2.57994        -0.000986      0.001888      0.000004
     -0.25883      0.94954      4.56485         0.002793     -0.008591      0.000320
      2.28629      4.71811      0.76795        -0.008589     -0.005025      0.001608
      2.19465      2.56731      0.99305         0.001642      0.011705      0.004822
     -0.49531     -0.21323      9.04818        -0.000675      0.005050     -0.002114
     -2.89693      7.31955     10.39794         0.000202     -0.001479     -0.001565
     -0.31428      4.65397      7.54287         0.001293     -0.000227     -0.002189
      0.76531      6.87661      1.82865         0.003867     -0.002954     -0.002054
     -0.26990      3.08698      5.04201        -0.002664      0.006751      0.002410
      1.40079      5.33028      5.39630         0.000412     -0.001189     -0.001238
     -1.94731      6.83744      8.51641        -0.000957      0.000385      0.000459
     -0.41776      6.86969      3.64687        -0.003409     -0.003966      0.005166
      1.35749      4.77286      3.04943        -0.000996     -0.005548     -0.001450
     -0.65338      5.05725      9.83363        -0.002751      0.012302      0.008112
     -0.02787      0.64375      0.98915         0.001365     -0.003162      0.010917
     -0.27170      6.33717      6.05195         0.001146      0.006226      0.000243
      1.35919      3.65495      6.79493         0.000360     -0.005191      0.004520
     -0.31559      0.41578      6.83293        -0.000940     -0.000076     -0.003954
 -----------------------------------------------------------------------------------
    total drift:                               -0.005068      0.005945      0.016414
```

The levels, in eV, are:

```
on the mesh  k = 0.5000 0.0000 0.0000  highest filled 2.6849  lowest empty 5.1562
on the mesh  k = 0.0000 0.0000 0.0000  highest filled 2.5624  lowest empty 4.3906
```

The gap is 4.3906 − 2.6849 = 1.7057 eV.

Step 3:

```
point 1
DAV:  11    -0.269406916637E+03   -0.18436E-06   -0.61321E-06  4352   0.413E-02
   1 F= -.26940692E+03 E0= -.26940692E+03  d E =-.132384E-23
  in kB     -26.57484   -30.81398   -75.94723    -1.22758     1.81934    20.86037
  largest force 1517.2 meV/Å
point 2
DAV:  15    -0.269579740989E+03   -0.43778E-06   -0.33525E-06  4176   0.271E-02
   1 F= -.26957974E+03 E0= -.26957974E+03  d E =-.363622E-21
  in kB      -3.77309    -9.01531   -23.64471     0.59398     0.80359     0.04831
  largest force 214.9 meV/Å
point 3
DAV:  15    -0.269586678823E+03   -0.32677E-06   -0.29416E-06  4096   0.236E-02
   1 F= -.26958668E+03 E0= -.26958668E+03  d E =-.778808E-82
  in kB      -3.12584    -3.73987   -18.65621    -0.37163    -0.49068    -1.10068
  largest force 149.5 meV/Å
point 4
DAV:  14    -0.269591207079E+03   -0.70715E-06   -0.27165E-06  3896   0.285E-02
   1 F= -.26959121E+03 E0= -.26959121E+03  d E =-.105702E-51
  in kB      -4.80515    -7.09381   -20.95075    -0.11060     0.43930     0.92428
  largest force 323.3 meV/Å
point 5
DAV:  13    -0.269591824405E+03    0.11005E-05   -0.80458E-06  4672   0.348E-02
   1 F= -.26959182E+03 E0= -.26959182E+03  d E =-.164333E-40
  in kB      -4.83014    -3.43777   -21.64781    -0.40338    -0.32292     0.31799
  largest force 87.5 meV/Å
point 6
DAV:  13    -0.269594618154E+03    0.71507E-06   -0.25294E-06  4016   0.249E-02
   1 F= -.26959462E+03 E0= -.26959462E+03  d E =-.245207E-44
  in kB      -4.57980    -6.41759   -20.58897     0.08262     0.05608     0.27026
  largest force 187.1 meV/Å
point 7
DAV:  13    -0.269596686721E+03   -0.79162E-07   -0.28221E-06  3976   0.300E-02
   1 F= -.26959669E+03 E0= -.26959669E+03  d E =-.412671E-45
  in kB      -4.12017    -5.62582   -19.51684    -0.36869     0.24471     0.03353
  largest force 134.0 meV/Å
point 8
DAV:  13    -0.269599338096E+03   -0.11816E-05   -0.11258E-05  5080   0.329E-02
   1 F= -.26959934E+03 E0= -.26959934E+03  d E =-.711988E-40
  in kB      -4.34174    -7.15667   -19.21835    -0.19761     0.79783     0.61050
  largest force 316.7 meV/Å
point 9
DAV:  14    -0.269604657560E+03    0.34642E-06   -0.10586E-06  3344   0.239E-02
   1 F= -.26960466E+03 E0= -.26960466E+03  d E =-.507950E-35
  in kB      -4.43517    -5.63517   -19.46957    -0.04737     0.58186     0.64678
  largest force 244.9 meV/Å
point 10
DAV:  14    -0.269613582028E+03    0.27994E-07   -0.30759E-06  4120   0.259E-02
   1 F= -.26961358E+03 E0= -.26961358E+03  d E =-.949618E-25
  in kB      -4.83422    -5.50579   -19.74495     0.32716     0.13430     0.76438
  largest force 131.2 meV/Å
point 11
DAV:  15    -0.269618658584E+03   -0.19502E-06   -0.20218E-06  4000   0.236E-02
   1 F= -.26961866E+03 E0= -.26961866E+03  d E =-.246414E-16
  in kB      -5.15070    -4.84483   -20.03592     0.55700     0.10862     0.50154
  largest force 179.7 meV/Å
point 12
DAV:  14    -0.269616164513E+03   -0.87344E-06   -0.68928E-06  4728   0.348E-02
   1 F= -.26961616E+03 E0= -.26961616E+03  d E =-.144763E-16
  in kB      -4.90825     0.63117   -15.40503    -0.23140    -2.75303    -1.16130
  largest force 640.4 meV/Å
point 13
DAV:  14    -0.269623461221E+03   -0.11913E-06   -0.25483E-06  3952   0.244E-02
   1 F= -.26962346E+03 E0= -.26962346E+03  d E =-.540198E-17
  in kB      -4.73071    -4.54456   -17.92457     0.29893    -0.07830    -0.09020
  largest force 91.2 meV/Å
point 14
DAV:  11    -0.269624320821E+03    0.23587E-06   -0.38453E-06  3752   0.348E-02
   1 F= -.26962432E+03 E0= -.26962432E+03  d E =-.205819E-17
  in kB      -4.07954    -3.66530   -16.77855     0.08721     0.29631    -0.41838
  largest force 72.3 meV/Å
point 15
DAV:  14    -0.269624547991E+03   -0.87941E-07   -0.66380E-06  4592   0.322E-02
   1 F= -.26962455E+03 E0= -.26962455E+03  d E =-.113303E-22
  in kB      -4.22285    -3.66004   -17.69120    -0.46601    -0.42179     0.23950
  largest force 96.7 meV/Å
point 16
DAV:  13    -0.269625478532E+03   -0.34973E-06   -0.54526E-06  4416   0.229E-02
   1 F= -.26962548E+03 E0= -.26962548E+03  d E =-.438281E-17
  in kB      -4.72343    -4.69316   -18.13889    -0.14683     0.07307     0.46435
  largest force 91.9 meV/Å
point 17
DAV:  11    -0.269625707039E+03    0.12295E-05   -0.12335E-05  5440   0.377E-02
   1 F= -.26962571E+03 E0= -.26962571E+03  d E =-.621203E-17
  in kB      -4.37858    -4.40944   -17.92731    -0.00777     0.28931     0.26362
  largest force 47.1 meV/Å
point 18
DAV:  13    -0.269626031236E+03   -0.39680E-06   -0.37987E-06  4200   0.272E-02
   1 F= -.26962603E+03 E0= -.26962603E+03  d E =-.932872E-18
  in kB      -4.36882    -4.74728   -17.57687    -0.04603     0.19888     0.21631
  largest force 53.8 meV/Å
```

The last point's cell, positions and forces are:

```
  volume of cell :      335.75
      direct lattice vectors                 reciprocal lattice vectors
     3.347824397 -0.046516556 -0.054366735     0.300325962  0.054976445  0.052996861
    -1.663884220  9.011515584  0.080882934     0.001673819  0.111207077  0.007921776
    -1.832582246 -0.769012885 11.182730647     0.001447979 -0.000537066  0.089623953

 POSITION                                       TOTAL-FORCE (eV/Angst)
 -----------------------------------------------------------------------------------
      0.02011      7.43004      2.72189         0.001224      0.002632      0.006361
      2.12349      3.40923      0.29404         0.033989     -0.027745     -0.031191
     -2.36090      7.60315      9.68706         0.009856     -0.001795     -0.015002
     -0.04694      1.95364      4.44167        -0.001276     -0.007806      0.001851
      0.78116      2.44185     10.36938        -0.011844     -0.000141      0.022789
      1.34119      1.65272      7.36877        -0.000455      0.005570     -0.004333
      0.48840      2.20071      3.36606         0.003874      0.000975     -0.007067
     -0.33347      8.10727      6.78019        -0.001168     -0.000781     -0.002294
     -0.07517      8.66853      2.60426         0.002207     -0.012923     -0.005062
     -0.29219      0.80132      4.82341        -0.001493      0.005246      0.000854
      1.58933      4.53444      0.58974        -0.018539      0.028890      0.005163
      2.11662      2.53639      1.20300         0.000288     -0.000441     -0.000452
     -0.52363     -0.17603      9.37829        -0.002646     -0.003409      0.004065
     -2.93346      7.25281     10.74885        -0.006875      0.000010      0.011800
     -0.34337      4.64272      7.56004         0.001217     -0.002090     -0.008091
      0.61869      6.74158      1.88119        -0.003539      0.010769     -0.000530
     -0.35173      2.95650      5.21181        -0.003489      0.002229      0.003383
      1.32282      5.22314      5.34717        -0.003720     -0.001745      0.001921
     -1.97195      6.74047      8.88035         0.000719      0.001881     -0.004266
     -0.53616      6.85474      3.71510         0.000491     -0.003471      0.002049
      1.18604      4.62640      3.03214        -0.001525      0.001368     -0.004322
     -0.41502      4.88073      9.80839        -0.005696     -0.005804      0.012091
     -0.02644      0.66713      0.98753         0.004337      0.010410      0.006154
     -0.32572      6.26846      6.00361         0.003858      0.008346     -0.006275
      1.30693      3.59426      6.81010        -0.000001     -0.010301      0.006210
     -0.33648      0.38230      7.15524         0.000203      0.000125      0.004192
 -----------------------------------------------------------------------------------
    total drift:                                0.000471      0.004413     -0.002084
```

The levels, in eV, are:

```
on the mesh  k = 0.5000 0.0000 0.0000  highest filled 2.6427  lowest empty 5.0575
on the mesh  k = 0.0000 0.0000 0.0000  highest filled 2.4544  lowest empty 4.2099
```

The gap is 4.2099 − 2.6427 = 1.5672 eV.

The table follows the longest of each kind of bond that the unstrained crystal has, which are the contacts within 1.2 times an atom's nearest distance and under 1 Å longer than the sum of the covalent radii, or else under 1.1 times that sum, counting only a cation's distances to anions. Together, the steps are:

| strain (%) | stress (GPa) | energy (meV/atom) | volume (Å³/atom) | space group | gap on the mesh (eV) | longest Ag–O (Å) | longest In–O (Å) | longest N–O (Å) |
| --- | --- | --- | --- | --- | --- | --- | --- | --- |
| 0.00 | -0.030 | 0.00 | 12.328 | P1 | 1.853 | 2.714 | 2.323 | 1.288 |
| 3.00 | 1.157 | 1.41 | 12.554 | P1 | 1.815 | 2.701 | 2.322 | 1.286 |
| 6.09 | 1.286 | 4.57 | 12.774 | P1 | 1.706 | 3.034 | 2.331 | 1.289 |
| 9.26 | 1.270 | 6.45 | 12.914 | P1 | 1.567 | 3.912 | 2.370 | 1.301 |

At step 3 the atoms were still moving when the relaxation stopped, with a force of 54 meV/Å, so that row is no relaxed state. In the relaxed steps the other five stresses stay within 0.008 GPa of the unstrained cell's. The first step's rise in stress over its strain is 39.6 GPa, where the elastic tensor, calculated separately, gives 44.3 for a very small one. The work of a step is the mean of stress times volume at its two ends, times its logarithmic strain, summed over the components. Up to step 2 that comes to 4.2 meV per atom, against a rise in energy of 4.6.

The stress was at its highest in the last relaxed step, and the next step did not settle, so that stress, 1.29 GPa at a strain of 6.1%, is only a lower bound on this path's strength.

### The pull along [0 1 0]

In Cartesian axes the pull is along (-0.16, 0.99, 0.00). Each step adds a strain of 3% to the last cell.

Step 1:

```
point 1
DAV:  10    -0.269477554692E+03    0.38108E-07   -0.90202E-06  4624   0.454E-02
   1 F= -.26947755E+03 E0= -.26947755E+03  d E =-.265987E-22
  in kB     -27.52724  -108.41488   -30.89032     1.76442    -4.23504     8.46813
  largest force 1846.8 meV/Å
point 2
DAV:  13    -0.269704171010E+03   -0.87968E-06   -0.50770E-06  4056   0.382E-02
   1 F= -.26970417E+03 E0= -.26970417E+03  d E =-.116396E-12
  in kB      -5.33978   -28.85372    -5.29762     4.10148     0.97032     0.88675
  largest force 253.5 meV/Å
point 3
DAV:  13    -0.269707103179E+03   -0.76688E-06   -0.48187E-06  4352   0.312E-02
   1 F= -.26970710E+03 E0= -.26970710E+03  d E =-.240748E-38
  in kB      -5.68253   -32.66277    -3.89737     5.26195    -0.43500    -0.52967
  largest force 92.1 meV/Å
point 4
DAV:  11    -0.269709431302E+03    0.24603E-06   -0.37513E-06  3856   0.287E-02
   1 F= -.26970943E+03 E0= -.26970943E+03  d E =-.504525E-25
  in kB      -5.26654   -33.42956    -4.69492     4.70842    -0.04384    -0.17884
  largest force 26.6 meV/Å
point 5
DAV:  12    -0.269709263480E+03    0.15416E-06   -0.43055E-06  4048   0.215E-02
   1 F= -.26970926E+03 E0= -.26970926E+03  d E =-.146321E-18
  in kB      -5.48595   -33.01564    -5.16616     4.53612     0.23206     0.36344
  largest force 46.2 meV/Å
point 6
DAV:  10    -0.269709517120E+03   -0.33288E-06   -0.22492E-06  3512   0.309E-02
   1 F= -.26970952E+03 E0= -.26970952E+03  d E =-.381957E-16
  in kB      -5.32731   -32.47274    -4.73547     4.68231     0.10350     0.13727
  largest force 21.6 meV/Å
point 7
DAV:  12    -0.269709561643E+03    0.85045E-07   -0.15870E-06  3176   0.196E-02
   1 F= -.26970956E+03 E0= -.26970956E+03  d E =-.725155E-17
  in kB      -5.23274   -32.11432    -4.37284     4.84402    -0.04908    -0.22099
  largest force 46.2 meV/Å
point 8
DAV:  10    -0.269709486322E+03   -0.73524E-07   -0.42554E-06  4424   0.318E-02
   1 F= -.26970949E+03 E0= -.26970949E+03  d E =-.196127E-15
  in kB      -5.27597   -32.59067    -4.55486     4.70853     0.00865    -0.12332
  largest force 23.0 meV/Å
point 9
DAV:  10    -0.269709674368E+03   -0.19400E-06   -0.26558E-06  3800   0.257E-02
   1 F= -.26970967E+03 E0= -.26970967E+03  d E =-.212445E-15
  in kB      -5.42438   -32.87553    -4.89302     4.70469    -0.04388     0.06720
  largest force 13.9 meV/Å
```

The last point's cell, positions and forces are:

```
  volume of cell :      322.09
      direct lattice vectors                 reciprocal lattice vectors
     3.340189277 -0.031473881 -0.005149593     0.299947078  0.050921729  0.053850950
    -1.615804701  9.558577322 -0.038687931     0.001002815  0.104827113  0.009762972
    -1.658068275 -0.925797459 10.110795555     0.000156605  0.000427046  0.098968970

 POSITION                                       TOTAL-FORCE (eV/Angst)
 -----------------------------------------------------------------------------------
      0.11655      7.66211      2.38746        -0.001630     -0.005726     -0.001763
      2.64158      3.64959      0.08345        -0.003169      0.005160      0.004571
     -2.31846      7.97772      8.59992         0.001883     -0.002169     -0.001316
     -0.01844      2.27792      3.80183         0.000609      0.000034      0.000849
     -1.71190      2.74995      9.14208        -0.004252      0.001366      0.003433
      1.30595      1.64954      6.48456        -0.000158      0.001703      0.000601
      0.59459      2.54238      2.75491        -0.000897     -0.002569      0.000728
     -0.29447      8.57389      5.87920        -0.000320     -0.001579      0.000826
     -0.12214      8.88783      2.40396        -0.001005     -0.002174     -0.000292
     -0.37896      1.10719      4.03022         0.001609      0.003079     -0.000494
     -0.86386      4.79981      0.70638         0.002194     -0.011672     -0.000440
      2.13842      2.62379      0.56747         0.003407      0.012725     -0.004544
     -0.44013     -0.37434      8.45113        -0.000878     -0.003492      0.001470
     -2.89872      7.61808      9.64424         0.000494      0.000051     -0.000391
     -0.31846      4.69951      7.22972         0.000498      0.000055     -0.001032
      0.83086      7.15626      1.49462        -0.003468      0.003451      0.001643
     -0.28449      3.22367      4.61015         0.001256     -0.003781     -0.001950
      1.37994      5.48790      5.15563        -0.000106     -0.000684     -0.000367
     -1.99839      7.08632      7.76011        -0.001467      0.003126     -0.000136
     -0.35530      6.91651      3.29114         0.001572      0.001502     -0.000539
      1.31909      4.92966      2.83157         0.006116     -0.000232      0.000336
     -0.77611      5.24768      9.40645        -0.003991     -0.000294     -0.001233
     -0.17517      0.66267      1.15679         0.001678      0.000393      0.000096
     -0.28091      6.53105      5.81774        -0.000538      0.000992      0.001005
      1.34340      3.69156      6.47951         0.000498      0.000041     -0.001627
     -0.35698      0.34940      6.22396         0.000066      0.000695      0.000566
 -----------------------------------------------------------------------------------
    total drift:                               -0.002158     -0.013743      0.002050
```

The levels, in eV, are:

```
on the mesh  k = 0.5000 0.0000 0.0000  highest filled 2.9414  lowest empty 5.2849
on the mesh  k = 0.0000 0.0000 0.0000  highest filled 2.8747  lowest empty 4.6976
```

The gap is 4.6976 − 2.9414 = 1.7562 eV.

Step 2:

```
point 1
DAV:  10    -0.269229902560E+03    0.18014E-06   -0.95485E-06  4672   0.452E-02
   1 F= -.26922990E+03 E0= -.26922990E+03  d E =-.115581E-13
  in kB     -27.34363  -132.64336   -30.57724     5.39410    -4.35883     8.35270
  largest force 1841.2 meV/Å
point 2
DAV:  13    -0.269454470391E+03   -0.10074E-05   -0.66312E-06  4288   0.418E-02
   1 F= -.26945447E+03 E0= -.26945447E+03  d E =-.169351E-62
  in kB      -6.13376   -54.65688    -4.72696     8.87945     1.24402     0.54839
  largest force 199.6 meV/Å
point 3
DAV:  12    -0.269456725819E+03   -0.41744E-06   -0.80549E-06  4840   0.300E-02
   1 F= -.26945673E+03 E0= -.26945673E+03  d E =-.263356E-49
  in kB      -6.02190   -58.38321    -4.44405     9.21360    -0.26528    -0.49455
  largest force 72.8 meV/Å
point 4
DAV:  12    -0.269457322020E+03   -0.79635E-08   -0.25309E-06  3856   0.226E-02
   1 F= -.26945732E+03 E0= -.26945732E+03  d E =-.220470E-32
  in kB      -6.05351   -59.60252    -4.91767     9.00046    -0.06910    -0.14660
  largest force 41.9 meV/Å
point 5
DAV:  12    -0.269456862540E+03   -0.47094E-06   -0.11931E-05  5136   0.297E-02
   1 F= -.26945686E+03 E0= -.26945686E+03  d E =-.141542E-30
  in kB      -6.14435   -58.90832    -5.04406     8.83937     0.29767     0.23613
  largest force 38.9 meV/Å
point 6
DAV:   9    -0.269457182915E+03   -0.78617E-07   -0.65929E-06  4920   0.347E-02
   1 F= -.26945718E+03 E0= -.26945718E+03  d E =-.977998E-30
  in kB      -5.99007   -58.04088    -4.75566     9.01568     0.20614     0.11155
  largest force 14.4 meV/Å
point 7
DAV:  11    -0.269456987553E+03   -0.14437E-06   -0.92857E-06  4872   0.479E-02
   1 F= -.26945699E+03 E0= -.26945699E+03  d E =-.150844E-27
  in kB      -5.96265   -56.91099    -4.22964     9.32574    -0.08635    -0.24689
  largest force 71.5 meV/Å
point 8
DAV:  10    -0.269457282650E+03    0.47070E-06   -0.10524E-05  5088   0.369E-02
   1 F= -.26945728E+03 E0= -.26945728E+03  d E =-.154746E-26
  in kB      -6.06972   -58.23926    -4.74620     9.03563     0.07428     0.02376
  largest force 32.9 meV/Å
point 9
DAV:  10    -0.269457304514E+03    0.65440E-07   -0.27216E-06  3768   0.279E-02
   1 F= -.26945730E+03 E0= -.26945730E+03  d E =-.910786E-25
  in kB      -6.07452   -58.55636    -4.61373     9.11802    -0.09207    -0.12272
  largest force 56.8 meV/Å
point 10
DAV:  10    -0.269457200130E+03   -0.71096E-06   -0.74831E-06  4760   0.313E-02
   1 F= -.26945720E+03 E0= -.26945720E+03  d E =-.739459E-24
  in kB      -6.18026   -58.46791    -4.94840     8.94575    -0.07976    -0.04192
  largest force 16.7 meV/Å
```

The last point's cell, positions and forces are:

```
  volume of cell :      323.68
      direct lattice vectors                 reciprocal lattice vectors
     3.308480228 -0.065360714 -0.027462064     0.303766798  0.052721129  0.056825851
    -1.695509051  9.840307436 -0.066039775     0.002101726  0.102054178  0.010311896
    -1.701168809 -0.975250593  9.998528994     0.000848211  0.000818867  0.100238900

 POSITION                                       TOTAL-FORCE (eV/Angst)
 -----------------------------------------------------------------------------------
      0.03335      7.85412      2.31225        -0.002263      0.006483      0.000463
      2.55292      3.70891      0.06178         0.005469     -0.002860      0.001495
     -2.40917      8.19052      8.47857        -0.002226     -0.003673      0.000830
     -0.07790      2.35552      3.72423         0.000070      0.004648      0.002139
     -1.81081      2.85089      9.03021         0.003096      0.002326      0.000174
      1.25240      1.65479      6.36740        -0.001652     -0.002789      0.001669
      0.53955      2.63214      2.68643         0.007822      0.001884      0.001816
     -0.42183      8.79456      5.75709        -0.000544      0.003141      0.004479
     -0.21174      9.07698      2.37141         0.003663     -0.010014     -0.003164
     -0.44453      1.18344      3.93343        -0.004754     -0.012672     -0.000025
     -0.95297      4.86986      0.73843         0.004105      0.006970      0.000703
      2.08860      2.65030      0.50649         0.001734     -0.010473      0.003656
     -0.41171     -0.45612      8.35059         0.001202      0.009028      0.001019
     -3.00553      7.85162      9.51619        -0.003430     -0.001262      0.003034
     -0.39910      4.76632      7.14409        -0.003464      0.000375     -0.001814
      0.72969      7.38076      1.38921        -0.011520     -0.010256      0.006349
     -0.34370      3.29458      4.54642         0.000178      0.004987      0.002062
      1.27260      5.62619      5.09023        -0.000882     -0.000854     -0.003114
     -2.10817      7.27854      7.64239        -0.003804     -0.001959      0.002872
     -0.40959      7.07743      3.20688         0.002231      0.009313     -0.012073
      1.19596      5.06669      2.79475        -0.002345     -0.000081     -0.006695
     -0.88639      5.33359      9.28661         0.004845      0.002996      0.000306
     -0.18628      0.68202      1.15797         0.001777      0.005553     -0.010794
     -0.35918      6.72238      5.74148        -0.001609     -0.001537     -0.000439
      1.23269      3.72900      6.38190         0.001374      0.000932      0.004699
     -0.39244      0.34124      6.12382         0.000926     -0.000204      0.000355
 -----------------------------------------------------------------------------------
    total drift:                                0.003008     -0.010899     -0.008337
```

The levels, in eV, are:

```
on the mesh  k = 0.5000 0.0000 0.0000  highest filled 2.8839  lowest empty 5.1804
on the mesh  k = 0.0000 0.0000 0.0000  highest filled 2.8362  lowest empty 4.5551
```

The gap is 4.5551 − 2.8839 = 1.6712 eV.

Step 3:

```
point 1
DAV:  10    -0.268832453745E+03   -0.51557E-07   -0.87472E-06  4512   0.435E-02
   1 F= -.26883245E+03 E0= -.26883245E+03  d E =-.799833E-11
  in kB     -27.10232  -153.20133   -30.16155     8.15193    -5.32956     7.97535
  largest force 1853.7 meV/Å
point 2
DAV:  13    -0.269070784609E+03   -0.41323E-06   -0.35928E-06  4104   0.299E-02
   1 F= -.26907078E+03 E0= -.26907078E+03  d E =-.196358E-57
  in kB      -6.89235   -72.55562    -5.21467    11.62145     0.48936    -0.33862
  largest force 232.2 meV/Å
point 3
DAV:  13    -0.269077420312E+03   -0.31359E-08   -0.16646E-06  3472   0.230E-02
   1 F= -.26907742E+03 E0= -.26907742E+03  d E =-.424405E-44
  in kB      -6.15591   -72.95175    -4.51093    11.37673     0.30008    -0.05407
  largest force 53.7 meV/Å
point 4
DAV:  13    -0.269079071154E+03   -0.61401E-06   -0.46154E-06  4456   0.328E-02
   1 F= -.26907907E+03 E0= -.26907907E+03  d E =-.134698E-33
  in kB      -6.01996   -71.34457    -4.92469    10.75414     0.14522     0.35411
  largest force 129.1 meV/Å
point 5
DAV:  12    -0.269079762919E+03   -0.39938E-06   -0.11205E-05  5144   0.291E-02
   1 F= -.26907976E+03 E0= -.26907976E+03  d E =-.170398E-34
  in kB      -6.36936   -68.70901    -4.49146    10.78583     0.06615     0.05244
  largest force 32.5 meV/Å
point 6
DAV:  12    -0.269078938075E+03   -0.67139E-06   -0.12154E-05  5328   0.388E-02
   1 F= -.26907894E+03 E0= -.26907894E+03  d E =-.555793E-29
  in kB      -6.78174   -67.33599    -5.02378    10.63808     0.18623     0.20642
  largest force 57.3 meV/Å
point 7
DAV:  13    -0.269080038261E+03   -0.15613E-06   -0.60117E-06  4536   0.328E-02
   1 F= -.26908004E+03 E0= -.26908004E+03  d E =-.680689E-26
  in kB      -6.47126   -68.84382    -5.00316    10.85849     0.14617     0.15966
  largest force 32.2 meV/Å
point 8
DAV:  12    -0.269079858176E+03    0.24671E-06   -0.29343E-06  3672   0.198E-02
   1 F= -.26907986E+03 E0= -.26907986E+03  d E =-.248140E-22
  in kB      -6.44865   -68.92238    -5.19616    10.73346     0.28289     0.28876
  largest force 52.2 meV/Å
point 9
DAV:  11    -0.269079961937E+03    0.21661E-06   -0.11211E-06  3008   0.243E-02
   1 F= -.26907996E+03 E0= -.26907996E+03  d E =-.554136E-22
  in kB      -6.28778   -68.65145    -4.82150    10.74205     0.19179     0.01973
  largest force 20.9 meV/Å
point 10
DAV:  10    -0.269079995558E+03   -0.79890E-06   -0.71974E-06  4968   0.313E-02
   1 F= -.26908000E+03 E0= -.26908000E+03  d E =-.200355E-21
  in kB      -6.27787   -68.73890    -4.76440    10.76106     0.15216    -0.00211
  largest force 15.5 meV/Å
```

The last point's cell, positions and forces are:

```
  volume of cell :      325.59
      direct lattice vectors                 reciprocal lattice vectors
     3.288120607 -0.099679903 -0.068404896     0.307070428  0.054653492  0.061936315
    -1.782030061 10.130030824 -0.103862003     0.003244516  0.099401067  0.011111371
    -1.806782222 -1.045475147  9.880282064     0.002160070  0.001423295  0.101757297

 POSITION                                       TOTAL-FORCE (eV/Angst)
 -----------------------------------------------------------------------------------
     -0.09545      8.06081      2.19548        -0.000855      0.000199      0.003709
      2.51017      3.77239      0.05102        -0.000208     -0.000843     -0.002999
     -2.60462      8.41106      8.32238         0.005586      0.001831      0.001685
     -0.15088      2.40610      3.64593        -0.003478     -0.000795     -0.002663
     -1.93848      2.94521      8.94720        -0.002170      0.000282     -0.000680
      1.16146      1.62728      6.25138        -0.000267      0.000428     -0.000910
      0.48965      2.68641      2.62564        -0.002618      0.001858     -0.003292
     -0.61575      9.03863      5.57712        -0.000005     -0.000897     -0.000995
     -0.35543      9.26885      2.34404        -0.000784      0.005298      0.000584
     -0.54281      1.23727      3.82974        -0.001265      0.003806     -0.002260
     -0.98196      4.93284      0.82484         0.000128     -0.002171     -0.002023
      2.05943      2.68533      0.43384        -0.000106      0.002864     -0.000826
     -0.48125     -0.53387      8.24031         0.003027     -0.001941     -0.001730
     -3.21963      8.08896      9.35357         0.005528     -0.000508      0.003128
     -0.49841      4.75349      7.05903         0.001325      0.001559      0.000258
      0.56486      7.66183      1.21913         0.005083      0.002016     -0.002738
     -0.41728      3.33861      4.47922        -0.001544     -0.001018     -0.002254
      1.13415      5.78303      5.00159        -0.001921     -0.000140     -0.000927
     -2.32114      7.49362      7.48585         0.002381      0.002672     -0.000348
     -0.49234      7.21402      3.05902        -0.000859     -0.003624      0.002498
      1.02351      5.16034      2.73879        -0.009922     -0.003963     -0.000732
     -0.84628      5.40248      9.15505         0.014852      0.000753      0.003692
     -0.21334      0.69795      1.14252        -0.010367     -0.006473      0.009526
     -0.47354      6.96331      5.53087         0.000374      0.000550      0.001569
      1.10589      3.72329      6.30488        -0.001525     -0.001314      0.001351
     -0.48346      0.32797      6.02283        -0.000387     -0.000429     -0.002623
 -----------------------------------------------------------------------------------
    total drift:                                0.002992     -0.001719      0.010670
```

The levels, in eV, are:

```
on the mesh  k = 0.5000 0.0000 0.0000  highest filled 2.8061  lowest empty 5.1272
on the mesh  k = 0.0000 0.0000 0.0000  highest filled 2.7463  lowest empty 4.4465
```

The gap is 4.4465 − 2.8061 = 1.6404 eV.

Step 4:

```
point 1
DAV:  10    -0.268401682550E+03   -0.11607E-06   -0.87038E-06  4440   0.434E-02
   1 F= -.26840168E+03 E0= -.26840168E+03  d E =-.758197E-12
  in kB     -26.77788  -158.75066   -29.51245     8.67460    -7.39195     7.58974
  largest force 1870.2 meV/Å
point 2
DAV:  13    -0.268698277009E+03   -0.10062E-05   -0.53803E-06  4376   0.413E-02
   1 F= -.26869828E+03 E0= -.26869828E+03  d E =-.235769E-41
  in kB      -6.28430   -65.52756    -6.17644    11.08666    -0.74866    -1.01782
  largest force 223.8 meV/Å
point 3
DAV:  15    -0.268730018994E+03   -0.26854E-06   -0.28801E-06  3936   0.290E-02
   1 F= -.26873002E+03 E0= -.26873002E+03  d E =-.541499E-24
  in kB      -3.18542   -48.07361    -4.26550     6.09055     1.64305     0.86929
  largest force 333.0 meV/Å
point 4
DAV:  14    -0.268740675191E+03    0.31941E-06   -0.49265E-06  4696   0.318E-02
   1 F= -.26874068E+03 E0= -.26874068E+03  d E =-.546780E-15
  in kB      -3.52794   -41.59831    -0.62727     6.23357     0.03767    -0.36686
  largest force 327.8 meV/Å
point 5
DAV:  13    -0.268755262548E+03   -0.16821E-06   -0.11184E-06  3400   0.210E-02
   1 F= -.26875526E+03 E0= -.26875526E+03  d E =-.122970E-11
  in kB      -5.62254   -45.36374    -5.07442     7.18845    -0.93358     0.01385
  largest force 104.5 meV/Å
point 6
DAV:  16    -0.268765122568E+03    0.11229E-05   -0.25596E-06  3864   0.289E-02
   1 F= -.26876512E+03 E0= -.26876512E+03  d E =-.297940E-63
  in kB      -6.64852   -42.36746    -5.75112     5.65919    -1.05745     0.29953
  largest force 136.7 meV/Å
point 7
DAV:  14    -0.268779652119E+03   -0.28652E-06   -0.63888E-06  4384   0.285E-02
   1 F= -.26877965E+03 E0= -.26877965E+03  d E =-.141491E-71
  in kB      -6.56456   -38.84329    -7.29317     5.18963    -0.18885     0.55885
  largest force 170.7 meV/Å
point 8
DAV:  15    -0.268795568876E+03   -0.37386E-06   -0.75523E-06  4768   0.239E-02
   1 F= -.26879557E+03 E0= -.26879557E+03  d E =-.805824E-77
  in kB      -5.16821   -35.89583    -7.16747     5.62084     0.77312     0.55301
  largest force 316.1 meV/Å
point 9
DAV:  15    -0.268789543102E+03   -0.22430E-06   -0.35941E-06  4224   0.293E-02
   1 F= -.26878954E+03 E0= -.26878954E+03  d E =-.588619E-66
  in kB      -4.49669   -39.05522    -3.73253     5.24439     5.12216    -0.32721
  largest force 599.5 meV/Å
point 10
DAV:  14    -0.268807276022E+03   -0.13908E-06   -0.57296E-06  4384   0.299E-02
   1 F= -.26880728E+03 E0= -.26880728E+03  d E =-.448101E-74
  in kB      -5.23475   -35.11669    -4.35909     5.20613     1.58760    -0.06740
  largest force 155.0 meV/Å
point 11
DAV:  13    -0.268815330369E+03   -0.37056E-06   -0.44520E-06  4440   0.247E-02
   1 F= -.26881533E+03 E0= -.26881533E+03  d E =-.309895E-63
  in kB      -5.29283   -37.61870    -5.98463     5.23069     0.23809     0.71405
  largest force 261.3 meV/Å
point 12
DAV:  14    -0.268820086892E+03   -0.63377E-06   -0.39983E-06  4096   0.299E-02
   1 F= -.26882009E+03 E0= -.26882009E+03  d E =-.715243E-69
  in kB      -5.15733   -38.92110    -5.59297     4.87053     0.00859     0.12855
  largest force 547.4 meV/Å
point 13
DAV:  14    -0.268808853973E+03   -0.30801E-06   -0.96753E-06  4776   0.339E-02
   1 F= -.26880885E+03 E0= -.26880885E+03  d E =-.131047E-53
  in kB      -8.10716   -36.54206    -7.23944     2.69762     2.09200     3.23196
  largest force 922.5 meV/Å
point 14
DAV:  16    -0.268825590344E+03   -0.65189E-06   -0.31783E-06  3640   0.236E-02
   1 F= -.26882559E+03 E0= -.26882559E+03  d E =-.785871E-60
  in kB      -5.11699   -29.05180    -3.55927     5.86530     0.34676    -0.44569
  largest force 275.4 meV/Å
point 15
DAV:  13    -0.268831334639E+03   -0.28247E-06   -0.35152E-06  4248   0.360E-02
   1 F= -.26883133E+03 E0= -.26883133E+03  d E =-.415648E-53
  in kB      -5.71076   -34.31000    -6.03480     4.56810    -0.27520     0.91399
  largest force 244.2 meV/Å
point 16
DAV:  13    -0.268831757279E+03   -0.44705E-06   -0.11168E-05  5184   0.369E-02
   1 F= -.26883176E+03 E0= -.26883176E+03  d E =-.408234E-57
  in kB      -5.99365   -35.50416    -6.37093     2.70005     0.68316     2.09887
  largest force 563.0 meV/Å
point 17
DAV:  14    -0.268835590288E+03   -0.19153E-06   -0.13012E-06  3376   0.251E-02
   1 F= -.26883559E+03 E0= -.26883559E+03  d E =-.781193E-57
  in kB      -5.17428   -32.68230    -5.31180     4.69614    -0.07715     0.32248
  largest force 88.0 meV/Å
point 18
DAV:  11    -0.268839120133E+03    0.11497E-05   -0.33295E-06  4096   0.302E-02
   1 F= -.26883912E+03 E0= -.26883912E+03  d E =-.920746E-59
  in kB      -5.27548   -31.73586    -5.24768     4.70160    -0.03825     0.29598
  largest force 89.0 meV/Å
```

The last point's cell, positions and forces are:

```
  volume of cell :      330.24
      direct lattice vectors                 reciprocal lattice vectors
     3.294262664 -0.125213252 -0.151206499     0.308929322  0.055510332  0.071053170
    -1.852728397 10.431209780 -0.093983014     0.004215286  0.096720649  0.011742571
    -2.054238328 -1.099070732  9.790192870     0.004811783  0.001785830  0.103353153

 POSITION                                       TOTAL-FORCE (eV/Angst)
 -----------------------------------------------------------------------------------
     -0.28404      8.22094      1.93673        -0.004601     -0.000905     -0.002818
      2.45616      3.86355      0.06362         0.008553      0.000879      0.001868
     -3.00704      8.72679      8.24817        -0.005309     -0.001730      0.003188
     -0.21166      2.41167      3.63528         0.003258     -0.012885     -0.012777
     -2.19534      3.24893      9.01697         0.011669      0.029051     -0.005573
      1.02776      1.52806      6.26598         0.000207     -0.004917      0.002155
      0.40984      2.69105      2.59105        -0.001271     -0.004138      0.005648
     -0.91863      9.37652      5.38117         0.000683     -0.001402      0.001940
     -0.15922      9.43626      2.15872         0.022946     -0.085331     -0.010653
     -0.62277      1.23991      3.79797         0.003382      0.010571      0.004756
     -1.10621      4.88334      1.07707        -0.005015     -0.020982      0.012118
      2.06482      2.70205      0.18551         0.001527     -0.003102     -0.015319
     -0.77431     -0.52860      8.15121         0.000897     -0.002304      0.002229
     -3.63403      8.44014      9.28735         0.003362      0.000642     -0.000218
     -0.68278      4.69715      6.99524         0.009235      0.011239      0.008881
      0.08846      7.70448      0.85986        -0.030196      0.034045      0.058362
     -0.43539      3.31684      4.48482        -0.003302      0.001385      0.005082
      0.90001      6.16284      4.83659        -0.009274      0.012071      0.001953
     -2.75086      7.80557      7.42290        -0.004308     -0.000932     -0.000748
     -0.81531      7.46202      2.81510         0.018126      0.047867     -0.043363
      0.75435      5.21488      2.79425         0.000031      0.004887      0.004060
     -0.35267      5.63933      8.98693        -0.018727     -0.007322     -0.018048
      0.02568      0.80218      1.15787         0.007486     -0.001135      0.000079
     -0.69150      7.35190      5.19489         0.000493     -0.005164     -0.005945
      0.90564      3.55086      6.53025        -0.007330     -0.001504      0.001170
     -0.66626      0.30127      5.95621        -0.002521      0.001114      0.001972
 -----------------------------------------------------------------------------------
    total drift:                                0.002449     -0.001545     -0.000340
```

The levels, in eV, are:

```
on the mesh  k = 0.5000 0.5000 0.0000  highest filled 2.6809  lowest empty 5.0860
on the mesh  k = 0.0000 0.0000 0.0000  highest filled 2.3520  lowest empty 4.4108
```

The gap is 4.4108 − 2.6809 = 1.7299 eV.

The table follows the longest of each kind of bond that the unstrained crystal has, which are the contacts within 1.2 times an atom's nearest distance and under 1 Å longer than the sum of the covalent radii, or else under 1.1 times that sum, counting only a cation's distances to anions. Together, the steps are:

| strain (%) | stress (GPa) | energy (meV/atom) | volume (Å³/atom) | space group | gap on the mesh (eV) | longest Ag–O (Å) | longest In–O (Å) | longest N–O (Å) |
| --- | --- | --- | --- | --- | --- | --- | --- | --- |
| 0.00 | -0.035 | 0.00 | 12.328 | P1 | 1.853 | 2.714 | 2.323 | 1.288 |
| 3.00 | 2.858 | 3.24 | 12.388 | P1 | 1.756 | 2.754 | 2.343 | 1.289 |
| 6.09 | 5.490 | 12.95 | 12.449 | P1 | 1.671 | 2.825 | 2.407 | 1.289 |
| 9.28 | 6.551 | 27.45 | 12.523 | P1 | 1.640 | 3.055 | 2.687 | 1.290 |
| 12.56 | 2.759 | 36.72 | 12.701 | P1 | 1.730 | 3.855 | 3.208 | 1.277 |

At step 4 the atoms were still moving when the relaxation stopped, with a force of 89 meV/Å, so that row is no relaxed state. In the relaxed steps the other five stresses stay within 0.019 GPa of the unstrained cell's. The first step's rise in stress over its strain is 96.4 GPa, where the elastic tensor, calculated separately, gives 95.0 for a very small one. The work of a step is the mean of stress times volume at its two ends, times its logarithmic strain, summed over the components. Up to step 3 that comes to 26.8 meV per atom, against a rise in energy of 27.5.

The stress was at its highest in the last relaxed step, and the next step did not settle, so that stress, 6.55 GPa at a strain of 9.3%, is only a lower bound on this path's strength. By the last relaxed step a new bond has formed, Ag–O, from 3.09 Å at rest to 2.78, so the structure is rearranging and not only stretching. A contact that was no bond at rest counts as a new one once it comes from beyond 1.25 to within 1.15 times its atom's nearest distance at rest, or from beyond 1.5 to within 1.2, if it is then under 1 Å longer than the sum of the covalent radii.

### The pull along [1 0 0]

In Cartesian axes the pull is along (1.00, 0.00, 0.00). Each step adds a strain of 3% to the last cell.

Step 1:

```
point 1
DAV:  10    -0.269666868438E+03   -0.52394E-07   -0.97219E-06  4592   0.444E-02
   1 F= -.26966687E+03 E0= -.26966687E+03  d E =-.623104E-72
  in kB     -45.89578   -27.96554   -29.38972    -1.05953     1.29248     8.19424
  largest force 636.8 meV/Å
point 2
DAV:  11    -0.269732017642E+03   -0.88703E-06   -0.10992E-05  5128   0.392E-02
   1 F= -.26973202E+03 E0= -.26973202E+03  d E =-.158053E-42
  in kB     -22.37868    -5.44238    -4.76691     0.71915    -0.67033     0.76700
  largest force 113.0 meV/Å
point 3
DAV:  13    -0.269729391205E+03   -0.86107E-06   -0.30166E-06  3936   0.245E-02
   1 F= -.26972939E+03 E0= -.26972939E+03  d E =-.446546E-32
  in kB     -21.36142    -2.56559    -2.27644    -0.64557    -0.09010    -1.32924
  largest force 130.3 meV/Å
point 4
DAV:  12    -0.269736677137E+03   -0.53254E-06   -0.72969E-06  4328   0.287E-02
   1 F= -.26973668E+03 E0= -.26973668E+03  d E =-.785149E-18
  in kB     -23.47180    -3.65654    -4.21227     0.12489     0.60156    -0.19757
  largest force 103.7 meV/Å
point 5
DAV:  12    -0.269737084253E+03   -0.45973E-07   -0.53747E-06  4392   0.257E-02
   1 F= -.26973708E+03 E0= -.26973708E+03  d E =-.374115E-16
  in kB     -23.46059    -4.92578    -4.84298    -0.03274     0.10604     0.08908
  largest force 24.2 meV/Å
point 6
DAV:  13    -0.269735901112E+03    0.38717E-06   -0.68559E-06  4472   0.276E-02
   1 F= -.26973590E+03 E0= -.26973590E+03  d E =-.930976E-16
  in kB     -23.29462    -5.73648    -5.28005    -0.13843    -0.42514     0.22250
  largest force 91.8 meV/Å
point 7
DAV:  13    -0.269737116109E+03   -0.24824E-06   -0.32061E-06  3880   0.223E-02
   1 F= -.26973712E+03 E0= -.26973712E+03  d E =-.231430E-15
  in kB     -23.32253    -4.72927    -4.80859     0.01453     0.03905     0.07867
  largest force 22.2 meV/Å
point 8
DAV:  10    -0.269737004608E+03    0.69442E-07   -0.62280E-06  4608   0.375E-02
   1 F= -.26973700E+03 E0= -.26973700E+03  d E =-.286193E-14
  in kB     -23.24402    -4.66739    -4.78892    -0.02403    -0.11797     0.03214
  largest force 24.0 meV/Å
point 9
DAV:  10    -0.269737204125E+03   -0.64207E-06   -0.54984E-06  4528   0.323E-02
   1 F= -.26973720E+03 E0= -.26973720E+03  d E =-.356359E-15
  in kB     -23.31267    -4.69046    -4.75825     0.00988     0.04970     0.07067
  largest force 12.4 meV/Å
point 10
DAV:   9    -0.269737262977E+03   -0.19212E-06   -0.18785E-06  3592   0.276E-02
   1 F= -.26973726E+03 E0= -.26973726E+03  d E =-.758126E-15
  in kB     -23.34074    -4.66607    -4.76210    -0.00575     0.09807     0.08841
  largest force 7.1 meV/Å
```

The last point's cell, positions and forces are:

```
  volume of cell :      324.10
      direct lattice vectors                 reciprocal lattice vectors
     3.480941731 -0.003130132 -0.001994146     0.287353520  0.049735348  0.052745122
    -1.601627120  9.184008986  0.065661151     0.000102746  0.108842017  0.008505757
    -1.723504045 -0.790390686 10.134876736     0.000055874 -0.000695372  0.098624454

 POSITION                                       TOTAL-FORCE (eV/Angst)
 -----------------------------------------------------------------------------------
      0.17700      7.40635      2.50129         0.001268     -0.001101      0.000113
      2.78626      3.57913      0.10121        -0.002192     -0.002902      0.000737
     -2.34763      7.75843      8.73593        -0.000451      0.000948      0.000274
      0.00313      2.21164      3.83808         0.001878      0.001461     -0.000656
     -1.77405      2.71560      9.17969         0.000933     -0.003026     -0.001487
      1.37715      1.64565      6.51740        -0.000524     -0.001224     -0.000998
      0.61941      2.46026      2.78124         0.001835      0.002574      0.002068
     -0.21090      8.30648      6.01670        -0.000125      0.001278     -0.000680
     -0.06704      8.62846      2.48882         0.004887     -0.002076      0.001547
     -0.35100      1.03495      4.07412        -0.001486      0.000331     -0.000202
     -0.78054      4.71682      0.69948        -0.004864      0.004438      0.002741
      2.21270      2.60090      0.60671         0.003488     -0.004768     -0.000440
     -0.51889     -0.20716      8.48415        -0.002216      0.000279     -0.000179
     -2.93759      7.39275      9.77984         0.001298     -0.002422     -0.001539
     -0.27356      4.59891      7.29521         0.001040     -0.001634      0.000688
      0.94390      6.89442      1.65650        -0.002898      0.000901      0.000746
     -0.26924      3.15041      4.63158        -0.000244      0.000763      0.000001
      1.49287      5.33520      5.23605         0.001118     -0.000138      0.001798
     -1.98806      6.88659      7.90904         0.000225     -0.000534     -0.001101
     -0.34908      6.66492      3.38172        -0.000106      0.000138      0.000118
      1.48340      4.73355      2.87636         0.000011     -0.001853     -0.001242
     -0.73207      5.19349      9.49172         0.003229      0.003126      0.000500
     -0.19076      0.64534      1.15631        -0.003000      0.002476      0.000014
     -0.24764      6.30078      5.82123        -0.002288     -0.000755     -0.004143
      1.46722      3.65100      6.63206        -0.001824      0.003662     -0.003548
     -0.35623      0.38581      6.25913         0.001010      0.000059      0.004870
 -----------------------------------------------------------------------------------
    total drift:                                0.000641      0.009788     -0.010194
```

The levels, in eV, are:

```
on the mesh  k = 0.5000 0.0000 0.0000  highest filled 2.8685  lowest empty 5.3794
on the mesh  k = 0.0000 0.0000 0.0000  highest filled 2.7830  lowest empty 4.6997
```

The gap is 4.6997 − 2.8685 = 1.8312 eV.

Step 2:

```
point 1
DAV:  10    -0.269500798863E+03    0.20449E-06   -0.71434E-06  4192   0.432E-02
   1 F= -.26950080E+03 E0= -.26950080E+03  d E =-.146823E-22
  in kB     -62.82015   -27.43472   -29.63962    -1.12087     1.91557     8.91056
  largest force 692.9 meV/Å
point 2
DAV:  12    -0.269567399993E+03   -0.30439E-06   -0.25219E-06  3592   0.264E-02
   1 F= -.26956740E+03 E0= -.26956740E+03  d E =-.120959E-55
  in kB     -39.36164    -5.96627    -4.71502     0.75467    -0.55238     0.92199
  largest force 113.7 meV/Å
point 3
DAV:  12    -0.269563939811E+03   -0.12615E-06   -0.11312E-05  5376   0.396E-02
   1 F= -.26956394E+03 E0= -.26956394E+03  d E =-.277286E-37
  in kB     -37.75057    -1.76671    -1.80083    -0.51065    -0.39286    -1.65913
  largest force 117.3 meV/Å
point 4
DAV:  12    -0.269572481859E+03   -0.10328E-05   -0.89661E-06  4840   0.320E-02
   1 F= -.26957248E+03 E0= -.26957248E+03  d E =-.369939E-27
  in kB     -40.14140    -3.55833    -4.04063     0.06225     0.66365    -0.24854
  largest force 108.7 meV/Å
point 5
DAV:  10    -0.269572583935E+03   -0.11468E-06   -0.10842E-05  5272   0.443E-02
   1 F= -.26957258E+03 E0= -.26957258E+03  d E =-.187361E-23
  in kB     -40.11593    -4.92832    -4.71184     0.02452     0.03445     0.02646
  largest force 27.9 meV/Å
point 6
DAV:  11    -0.269572727912E+03    0.10179E-05   -0.17395E-06  3520   0.331E-02
   1 F= -.26957273E+03 E0= -.26957273E+03  d E =-.118401E-22
  in kB     -40.24802    -5.02469    -4.89546     0.04042     0.03980     0.10884
  largest force 19.1 meV/Å
point 7
DAV:  11    -0.269572895100E+03    0.34667E-06   -0.10799E-06  3176   0.236E-02
   1 F= -.26957290E+03 E0= -.26957290E+03  d E =-.479287E-22
  in kB     -40.11958    -5.24154    -5.01356     0.05041    -0.17186     0.15480
  largest force 48.1 meV/Å
point 8
DAV:   9    -0.269572909961E+03   -0.14528E-06   -0.11734E-05  5088   0.383E-02
   1 F= -.26957291E+03 E0= -.26957291E+03  d E =-.144865E-21
  in kB     -40.06086    -4.64980    -4.72409    -0.01610     0.01833     0.03383
  largest force 10.6 meV/Å
point 9
DAV:   9    -0.269572919065E+03   -0.13634E-06   -0.46832E-06  4408   0.311E-02
   1 F= -.26957292E+03 E0= -.26957292E+03  d E =-.168250E-21
  in kB     -40.06150    -4.51441    -4.63126     0.00003     0.07590    -0.00390
  largest force 13.4 meV/Å
```

The last point's cell, positions and forces are:

```
  volume of cell :      327.77
      direct lattice vectors                 reciprocal lattice vectors
     3.585419149 -0.008429338 -0.010569448     0.279183200  0.050344582  0.053401144
    -1.663484468  9.081038452  0.135499528     0.000281625  0.110055321  0.007762925
    -1.798244545 -0.705444746 10.066357127     0.000289345 -0.001428553  0.099292379

 POSITION                                       TOTAL-FORCE (eV/Angst)
 -----------------------------------------------------------------------------------
      0.16170      7.33820      2.53656         0.000524      0.000326     -0.001446
      2.85448      3.55528      0.11581        -0.001027     -0.002819     -0.000317
     -2.44943      7.73151      8.75623         0.000345      0.001750      0.000760
     -0.01095      2.22014      3.80725        -0.002542      0.001573     -0.001775
     -1.85470      2.77894      9.14753         0.000690     -0.002942     -0.005659
      1.40065      1.65765      6.45818        -0.000720     -0.000768     -0.000454
      0.62215      2.46239      2.75622        -0.003586      0.005130     -0.001719
     -0.24062      8.24486      6.05193        -0.000636      0.000424     -0.000321
     -0.07891      8.55953      2.51208         0.002144      0.002093      0.001527
     -0.36231      1.03706      4.03900         0.001440     -0.004786     -0.001405
     -0.82656      4.69619      0.71673        -0.001287      0.011516      0.006728
      2.27085      2.57544      0.60299        -0.001534     -0.007245     -0.000066
     -0.56204     -0.12856      8.43214         0.005106     -0.000292     -0.000190
     -3.05918      7.37246      9.79199        -0.002927     -0.000261      0.002433
     -0.30243      4.56926      7.27916        -0.001495     -0.000153     -0.000707
      0.95672      6.82310      1.71907        -0.001388      0.000392     -0.000664
     -0.30136      3.15287      4.59162        -0.004070      0.003417      0.003542
      1.51328      5.31890      5.26276        -0.001515     -0.000102      0.000484
     -2.06925      6.86131      7.94146        -0.003102     -0.002102     -0.003155
     -0.39668      6.59800      3.39977        -0.000726     -0.001770      0.001048
      1.53133      4.69158      2.90511        -0.002985      0.001218     -0.000107
     -0.77293      5.21827      9.47273         0.007538     -0.004738     -0.000159
     -0.18531      0.64655      1.15181         0.009520     -0.000451     -0.000678
     -0.27690      6.24502      5.80051         0.001011      0.001002     -0.000440
      1.48693      3.65308      6.67274         0.001115      0.000014      0.003503
     -0.38083      0.41611      6.21274         0.000108     -0.000426     -0.000763
 -----------------------------------------------------------------------------------
    total drift:                                0.015754     -0.003813      0.000744
```

The levels, in eV, are:

```
on the mesh  k = 0.5000 0.0000 0.0000  highest filled 2.7540  lowest empty 5.3078
on the mesh  k = 0.0000 0.0000 0.0000  highest filled 2.6789  lowest empty 4.5525
```

The gap is 4.5525 − 2.7540 = 1.7985 eV.

Step 3:

```
point 1
DAV:  10    -0.269236058532E+03    0.35048E-06   -0.73850E-06  4072   0.450E-02
   1 F= -.26923606E+03 E0= -.26923606E+03  d E =-.102786E-18
  in kB     -77.77679   -26.70637   -29.84793    -1.17829     2.29295     9.53355
  largest force 737.9 meV/Å
point 2
DAV:  12    -0.269307178560E+03   -0.18879E-06   -0.23023E-06  3664   0.260E-02
   1 F= -.26930718E+03 E0= -.26930718E+03  d E =-.118522E-73
  in kB     -54.32887    -5.60679    -4.55206     0.61749    -0.47737     0.61977
  largest force 81.1 meV/Å
point 3
DAV:  13    -0.269300646300E+03   -0.27776E-06   -0.24761E-06  3648   0.322E-02
   1 F= -.26930065E+03 E0= -.26930065E+03  d E =-.192797E-37
  in kB     -53.83152    -2.99132    -2.92245    -0.94983    -0.68343    -1.40511
  largest force 143.6 meV/Å
point 4
DAV:  13    -0.269310257737E+03   -0.37944E-06   -0.20117E-06  3600   0.259E-02
   1 F= -.26931026E+03 E0= -.26931026E+03  d E =-.186768E-23
  in kB     -55.04242    -3.20789    -4.16590    -0.08195     0.62683    -0.48685
  largest force 91.6 meV/Å
point 5
DAV:  10    -0.269310738673E+03    0.10340E-06   -0.21664E-06  3520   0.258E-02
   1 F= -.26931074E+03 E0= -.26931074E+03  d E =-.703200E-20
  in kB     -55.14209    -4.64653    -4.66159    -0.04127     0.09944    -0.05892
  largest force 26.1 meV/Å
point 6
DAV:  10    -0.269310972666E+03    0.12170E-06   -0.26271E-06  3584   0.320E-02
   1 F= -.26931097E+03 E0= -.26931097E+03  d E =-.616873E-20
  in kB     -55.14219    -5.06231    -4.96608     0.01652    -0.10530     0.18473
  largest force 32.3 meV/Å
point 7
DAV:  10    -0.269310900359E+03   -0.41632E-06   -0.15748E-06  3352   0.293E-02
   1 F= -.26931090E+03 E0= -.26931090E+03  d E =-.154286E-18
  in kB     -55.00580    -4.61660    -4.66133     0.02565     0.00799     0.03958
  largest force 26.6 meV/Å
point 8
DAV:  10    -0.269310884460E+03    0.99695E-07   -0.50020E-06  3960   0.261E-02
   1 F= -.26931088E+03 E0= -.26931088E+03  d E =-.817783E-19
  in kB     -55.02563    -4.87007    -4.94854     0.16313    -0.20061     0.23480
  largest force 46.0 meV/Å
point 9
DAV:   9    -0.269310927213E+03    0.39674E-06   -0.25698E-06  3528   0.233E-02
   1 F= -.26931093E+03 E0= -.26931093E+03  d E =-.433666E-18
  in kB     -55.04494    -4.67809    -4.79085     0.07218    -0.03994     0.09754
  largest force 25.1 meV/Å
point 10
DAV:   8    -0.269310968208E+03    0.53458E-06   -0.69569E-06  4808   0.376E-02
   1 F= -.26931097E+03 E0= -.26931097E+03  d E =-.519352E-18
  in kB     -55.04917    -4.72313    -4.81272     0.07011    -0.02782     0.09360
  largest force 11.4 meV/Å
```

The last point's cell, positions and forces are:

```
  volume of cell :      331.27
      direct lattice vectors                 reciprocal lattice vectors
     3.693094678 -0.020231957 -0.021978925     0.271380443  0.051434638  0.054281353
    -1.742919874  8.982655258  0.202182674     0.000651669  0.111293377  0.007051865
    -1.881085651 -0.622241696  9.994125192     0.000583632 -0.002138368  0.100035497

 POSITION                                       TOTAL-FORCE (eV/Angst)
 -----------------------------------------------------------------------------------
      0.13135      7.27806      2.56101        -0.000349     -0.000321     -0.000704
      2.91543      3.52483      0.14211         0.001061      0.005304     -0.000763
     -2.55978      7.70152      8.76852         0.000272     -0.000547     -0.001480
     -0.04361      2.22611      3.76916        -0.000226      0.004092     -0.001049
     -1.94534      2.84731      9.13184        -0.002244      0.005188      0.006103
      1.40987      1.66834      6.40101        -0.001029     -0.002034     -0.000370
      0.60030      2.46504      2.72273        -0.002128      0.000224      0.002597
     -0.27290      8.18112      6.07754        -0.000438      0.001249     -0.000642
     -0.11953      8.49588      2.53310        -0.001931     -0.002212      0.000272
     -0.38541      1.03577      4.00072        -0.001137     -0.000151      0.000298
     -0.89230      4.67392      0.75092         0.003428     -0.010473     -0.002963
      2.32313      2.53906      0.60241        -0.000557      0.001508     -0.001381
     -0.59185     -0.05779      8.37748         0.000353     -0.001024     -0.000397
     -3.19181      7.34862      9.79294         0.000439      0.002812      0.000933
     -0.34446      4.53258      7.25220        -0.000142      0.000877      0.000105
      0.95718      6.77467      1.76564        -0.000884      0.000596      0.001414
     -0.35241      3.15303      4.54649         0.000611     -0.001456     -0.002568
      1.52301      5.30395      5.28063        -0.000438      0.000471     -0.000024
     -2.16009      6.83333      7.96450         0.000616     -0.000759      0.000503
     -0.44593      6.52644      3.40384         0.000031      0.000862      0.000020
      1.55128      4.65580      2.93049         0.001098      0.000959      0.001815
     -0.82260      5.22637      9.44528        -0.002547      0.003962     -0.001792
     -0.18835      0.64010      1.13349        -0.000166     -0.002578     -0.001892
     -0.31731      6.18844      5.77866         0.001763     -0.000904      0.002021
      1.49372      3.65221      6.69508         0.001986     -0.001556     -0.001660
     -0.40617      0.44572      6.16477         0.002559     -0.004086      0.001603
 -----------------------------------------------------------------------------------
    total drift:                               -0.002051     -0.019184     -0.001928
```

The levels, in eV, are:

```
on the mesh  k = 0.5000 0.0000 0.0000  highest filled 2.6417  lowest empty 5.1703
on the mesh  k = 0.0000 0.0000 0.0000  highest filled 2.5857  lowest empty 4.3975
```

The gap is 4.3975 − 2.6417 = 1.7558 eV.

Step 4:

```
point 1
DAV:  10    -0.268883073992E+03   -0.10945E-06   -0.88131E-06  4312   0.447E-02
   1 F= -.26888307E+03 E0= -.26888307E+03  d E =-.163142E-22
  in kB     -91.02253   -26.26933   -30.15770    -1.43453     2.46163    10.23015
  largest force 789.2 meV/Å
point 2
DAV:  12    -0.268959283779E+03   -0.52505E-06   -0.57463E-06  4000   0.322E-02
   1 F= -.26895928E+03 E0= -.26895928E+03  d E =-.803212E-31
  in kB     -64.80840    -7.21508    -4.30278     0.69268    -0.99666     0.90499
  largest force 160.2 meV/Å
point 3
DAV:  13    -0.268946891357E+03   -0.39656E-06   -0.36206E-06  3848   0.303E-02
   1 F= -.26894689E+03 E0= -.26894689E+03  d E =-.315974E-27
  in kB     -62.11117     0.95053     0.14148    -0.84273    -0.62791    -3.10755
  largest force 212.2 meV/Å
point 4
DAV:  13    -0.268966664710E+03   -0.35649E-06   -0.25519E-06  3624   0.324E-02
   1 F= -.26896666E+03 E0= -.26896666E+03  d E =-.423033E-12
  in kB     -64.21401    -3.24046    -3.30104    -0.20306     0.76137    -0.70579
  largest force 105.2 meV/Å
point 5
DAV:  12    -0.268967907079E+03   -0.39899E-06   -0.41872E-06  4408   0.271E-02
   1 F= -.26896791E+03 E0= -.26896791E+03  d E =-.100735E-10
  in kB     -63.11850    -4.67573    -4.00570     0.13585     0.12791    -0.23195
  largest force 35.0 meV/Å
point 6
DAV:  13    -0.268966512865E+03   -0.40708E-06   -0.15845E-06  3480   0.265E-02
   1 F= -.26896651E+03 E0= -.26896651E+03  d E =-.136314E-22
  in kB     -62.23093    -7.09468    -5.75995     0.76971    -0.44556     1.07333
  largest force 110.1 meV/Å
point 7
DAV:  12    -0.268968356977E+03   -0.23103E-06   -0.44298E-06  4032   0.292E-02
   1 F= -.26896836E+03 E0= -.26896836E+03  d E =-.613841E-23
  in kB     -63.65431    -4.87340    -4.93485     0.31335    -0.12442     0.16535
  largest force 23.1 meV/Å
point 8
DAV:  12    -0.268968293329E+03   -0.27008E-06   -0.64291E-06  4776   0.266E-02
   1 F= -.26896829E+03 E0= -.26896829E+03  d E =-.870911E-21
  in kB     -63.99223    -5.34482    -5.61243     0.71208    -0.35060     0.59501
  largest force 56.6 meV/Å
point 9
DAV:  10    -0.268968650774E+03   -0.20304E-06   -0.69262E-06  4752   0.367E-02
   1 F= -.26896865E+03 E0= -.26896865E+03  d E =-.292596E-20
  in kB     -63.33250    -5.29022    -4.92124     0.49295    -0.05935     0.32432
  largest force 55.1 meV/Å
point 10
DAV:  11    -0.268968123121E+03   -0.26355E-06   -0.60869E-06  4720   0.376E-02
   1 F= -.26896812E+03 E0= -.26896812E+03  d E =-.112713E-20
  in kB     -62.50127    -4.16783    -3.43131    -0.04146     0.49023    -0.43289
  largest force 69.3 meV/Å
point 11
DAV:  10    -0.268968837864E+03    0.61911E-06   -0.10507E-05  5288   0.372E-02
   1 F= -.26896884E+03 E0= -.26896884E+03  d E =-.395055E-20
  in kB     -63.31119    -4.64256    -4.61567     0.41667     0.03945     0.02155
  largest force 36.8 meV/Å
point 12
DAV:   9    -0.268968845693E+03    0.79504E-07   -0.93495E-06  4920   0.273E-02
   1 F= -.26896885E+03 E0= -.26896885E+03  d E =-.146965E-19
  in kB     -63.23903    -3.95819    -4.35440     0.36734     0.13812    -0.20860
  largest force 47.0 meV/Å
point 13
DAV:  10    -0.268968996003E+03   -0.11743E-06   -0.14294E-06  3256   0.242E-02
   1 F= -.26896900E+03 E0= -.26896900E+03  d E =-.161486E-19
  in kB     -63.46110    -4.37834    -4.62574     0.26842     0.04264    -0.02463
  largest force 18.0 meV/Å
```

The last point's cell, positions and forces are:

```
  volume of cell :      335.56
      direct lattice vectors                 reciprocal lattice vectors
     3.804262190 -0.069339501 -0.032444574     0.264338599  0.055230094  0.054977136
    -1.912056152  8.900473710  0.252036538     0.002108283  0.112622061  0.006512784
    -1.956957262 -0.538797515  9.950630749     0.000808490 -0.002672490  0.100510438

 POSITION                                       TOTAL-FORCE (eV/Angst)
 -----------------------------------------------------------------------------------
      0.04394      7.21157      2.57645         0.002142     -0.000204      0.000025
      2.91284      3.45796      0.17375        -0.001726     -0.001367     -0.001219
     -2.71590      7.68497      8.79542        -0.001580     -0.005640      0.004564
     -0.11929      2.21903      3.72724        -0.000693     -0.001772     -0.002175
     -2.07342      2.97619      9.16091        -0.007293     -0.000054      0.005366
      1.33987      1.65966      6.37405        -0.002553     -0.001149     -0.003327
      0.52640      2.45870      2.68021        -0.000158      0.000474     -0.005405
     -0.31198      8.10179      6.09338         0.002260      0.001890      0.000918
     -0.24439      8.41751      2.54746        -0.002877      0.006238     -0.002352
     -0.43300      1.02047      3.96904         0.002132     -0.004638      0.003039
     -1.07824      4.62879      0.81184         0.003751     -0.009357     -0.003921
      2.34906      2.42938      0.56531         0.001553      0.009881     -0.002613
     -0.61839      0.01429      8.34611        -0.001084      0.017786     -0.002645
     -3.35514      7.32494      9.81335        -0.001333     -0.002636      0.002551
     -0.43770      4.48880      7.23002        -0.001050      0.000725      0.000174
      0.90333      6.73592      1.79784         0.002859     -0.001130     -0.002259
     -0.45236      3.14011      4.49584        -0.002626      0.005520      0.003121
      1.49796      5.26104      5.30583         0.000115      0.001039      0.000225
     -2.27343      6.82740      8.00549         0.004605     -0.009968     -0.004856
     -0.52651      6.43344      3.40477        -0.002476     -0.004406      0.003018
      1.51150      4.61358      2.96916         0.000996      0.000477      0.008534
     -0.92061      5.23155      9.43446        -0.003089      0.004901     -0.000973
     -0.16622      0.63212      1.09766         0.011653     -0.005292      0.004577
     -0.38713      6.11968      5.75610        -0.002763      0.001143     -0.002025
      1.44317      3.63105      6.72956         0.000581      0.001928     -0.002003
     -0.43855      0.47268      6.13383        -0.001348     -0.004391     -0.000339
 -----------------------------------------------------------------------------------
    total drift:                                0.002384      0.002817     -0.006020
```

The levels, in eV, are:

```
on the mesh  k = 0.5000 0.0000 0.0000  highest filled 2.5429  lowest empty 5.0111
on the mesh  k = 0.0000 0.0000 0.0000  highest filled 2.5083  lowest empty 4.2385
```

The gap is 4.2385 − 2.5429 = 1.6956 eV.

Step 5:

```
point 1
DAV:  10    -0.268486677151E+03   -0.11315E-06   -0.98470E-06  4288   0.477E-02
   1 F= -.26848668E+03 E0= -.26848668E+03  d E =-.204569E-21
  in kB     -97.91306   -25.78846   -30.02242    -2.73967     2.24195    10.18012
  largest force 835.7 meV/Å
point 2
DAV:  13    -0.268589667343E+03   -0.64410E-06   -0.34729E-06  3688   0.424E-02
   1 F= -.26858967E+03 E0= -.26858967E+03  d E =-.274027E-75
  in kB     -63.41117    -7.61669    -3.94583     0.42685    -0.56746     0.90752
  largest force 235.6 meV/Å
point 3
DAV:  14    -0.268583655677E+03    0.34070E-06   -0.23962E-06  3664   0.248E-02
   1 F= -.26858366E+03 E0= -.26858366E+03  d E =-.777669E-50
  in kB     -64.92062    -0.67424    -0.76148    -1.97502     0.12935    -3.08979
  largest force 234.5 meV/Å
point 4
DAV:  12    -0.268598668194E+03   -0.22798E-06   -0.27475E-06  3472   0.275E-02
   1 F= -.26859867E+03 E0= -.26859867E+03  d E =-.108811E-31
  in kB     -65.00165    -4.68627    -4.42898    -0.01076     0.54070    -0.29523
  largest force 41.4 meV/Å
point 5
DAV:  12    -0.268601350386E+03    0.42987E-06   -0.57109E-06  4648   0.305E-02
   1 F= -.26860135E+03 E0= -.26860135E+03  d E =-.403467E-16
  in kB     -62.60065    -4.79521    -4.46295     0.35960     0.51763    -0.22750
  largest force 77.6 meV/Å
point 6
DAV:  13    -0.268600853691E+03   -0.10473E-05   -0.12433E-05  5120   0.378E-02
   1 F= -.26860085E+03 E0= -.26860085E+03  d E =-.975599E-18
  in kB     -61.41162    -7.71321    -5.16697     0.46551     0.11636     0.93879
  largest force 210.2 meV/Å
point 7
DAV:  13    -0.268602458367E+03   -0.44294E-06   -0.90713E-06  4944   0.333E-02
   1 F= -.26860246E+03 E0= -.26860246E+03  d E =-.997273E-12
  in kB     -62.59398    -4.57249    -4.36349     0.38014    -0.01333    -0.06207
  largest force 19.2 meV/Å
point 8
DAV:  12    -0.268603284328E+03    0.80257E-07   -0.60593E-06  4600   0.263E-02
   1 F= -.26860328E+03 E0= -.26860328E+03  d E =-.536395E-75
  in kB     -62.89826    -5.58606    -4.96214     0.56767    -0.27152     0.29920
  largest force 71.5 meV/Å
point 9
DAV:  12    -0.268603918137E+03    0.78035E-08   -0.56225E-06  4592   0.302E-02
   1 F= -.26860392E+03 E0= -.26860392E+03  d E =-.170130E-67
  in kB     -62.54918    -6.32592    -5.50496     0.62500    -0.14481     0.62678
  largest force 133.9 meV/Å
point 10
DAV:  12    -0.268605041018E+03    0.64417E-06   -0.11129E-05  4848   0.342E-02
   1 F= -.26860504E+03 E0= -.26860504E+03  d E =-.491110E-61
  in kB     -61.78531    -6.95206    -5.86502     0.59494     0.18774     0.95273
  largest force 208.2 meV/Å
point 11
DAV:  13    -0.268607433284E+03   -0.27057E-06   -0.55983E-06  4560   0.308E-02
   1 F= -.26860743E+03 E0= -.26860743E+03  d E =-.453127E-55
  in kB     -59.88747    -5.92700    -5.22760     0.24515     0.83051     0.63709
  largest force 150.0 meV/Å
point 12
DAV:  13    -0.268607496084E+03   -0.77211E-06   -0.42935E-06  3704   0.301E-02
   1 F= -.26860750E+03 E0= -.26860750E+03  d E =-.367889E-48
  in kB     -58.96475    -8.93143    -6.71647     0.85953     1.59840     2.20372
  largest force 598.1 meV/Å
point 13
DAV:  13    -0.268609940735E+03   -0.91833E-06   -0.30012E-06  3688   0.283E-02
   1 F= -.26860994E+03 E0= -.26860994E+03  d E =-.210821E-56
  in kB     -58.49691    -1.21154    -3.08912    -0.01572    -0.35000    -1.00611
  largest force 283.7 meV/Å
point 14
DAV:  11    -0.268614632663E+03   -0.34401E-06   -0.96542E-06  5368   0.418E-02
   1 F= -.26861463E+03 E0= -.26861463E+03  d E =-.226356E-48
  in kB     -58.78844    -5.51772    -4.53575     0.44326     0.07784    -0.24681
  largest force 194.4 meV/Å
point 15
DAV:  13    -0.268620551613E+03   -0.61090E-06   -0.28575E-06  3832   0.292E-02
   1 F= -.26862055E+03 E0= -.26862055E+03  d E =-.537552E-40
  in kB     -59.11865    -9.41794    -6.43307     1.24222     0.36905     1.72036
  largest force 372.6 meV/Å
point 16
DAV:  12    -0.268623609308E+03    0.18995E-06   -0.52723E-06  3952   0.314E-02
   1 F= -.26862361E+03 E0= -.26862361E+03  d E =-.429646E-43
  in kB     -57.80576    -9.06226    -6.81570     1.78941     0.95049     1.98558
  largest force 534.1 meV/Å
point 17
DAV:  11    -0.268626389588E+03   -0.14717E-06   -0.38877E-06  3912   0.338E-02
   1 F= -.26862639E+03 E0= -.26862639E+03  d E =-.601938E-50
  in kB     -55.11753    -0.96492    -3.67503    -0.59306     0.12875    -0.58868
  largest force 285.5 meV/Å
point 18
DAV:  14    -0.268630429100E+03   -0.14504E-06   -0.14191E-06  3448   0.263E-02
   1 F= -.26863043E+03 E0= -.26863043E+03  d E =-.175403E-32
  in kB     -56.06539   -10.57441    -7.74484     0.19370     1.03531     2.49602
  largest force 396.3 meV/Å
point 19
DAV:  14    -0.268626389368E+03   -0.96907E-06   -0.20414E-06  3656   0.310E-02
   1 F= -.26862639E+03 E0= -.26862639E+03  d E =-.136491E-49
  in kB     -55.08638    -0.93591    -3.62184    -0.59380     0.12235    -0.58068
  largest force 286.7 meV/Å
```

The last point's cell, positions and forces are:

```
  volume of cell :      338.79
      direct lattice vectors                 reciprocal lattice vectors
     3.919871579 -0.151039567 -0.032400391     0.257957520  0.062034217  0.055268805
    -2.158163931  8.778122080  0.220208920     0.004482563  0.114847827  0.006929135
    -2.004823398 -0.521621733  9.942637104     0.000741335 -0.002341490  0.100603579

 POSITION                                       TOTAL-FORCE (eV/Angst)
 -----------------------------------------------------------------------------------
     -0.09949      7.05557      2.60993         0.031254     -0.053572     -0.021685
      2.84191      3.30983      0.14353         0.009569      0.026238      0.000849
     -2.87873      7.67129      8.78569         0.044383     -0.078598     -0.022226
     -0.25749      2.19997      3.65666         0.032895     -0.033238     -0.025881
     -2.24784      2.96919      9.16174         0.050043     -0.012242     -0.040652
      1.23079      1.53327      6.32726         0.041394      0.047700      0.022692
      0.34451      2.48081      2.58543        -0.036717     -0.031090      0.080842
     -0.33600      7.84306      5.93256        -0.018729     -0.011546      0.013621
     -0.64864      8.12946      2.78657        -0.108323      0.128849      0.026986
     -0.52092      0.98905      3.88514         0.024061      0.096784     -0.038333
      2.56651      4.39703      0.72317        -0.043139      0.122077      0.053858
      2.33656      2.24688      0.51061        -0.016351     -0.109263      0.013012
     -0.85016      0.11638      8.33015        -0.065724      0.271221     -0.065848
     -3.37121      7.20321      9.83875        -0.042602     -0.119021      0.128276
     -0.52286      4.33625      7.25204         0.002088      0.003688     -0.019986
      0.80333      6.89144      1.75146         0.036263      0.001847     -0.058704
     -0.58715      3.08997      4.45807         0.001148     -0.029336     -0.023566
      1.49879      5.03421      5.34404        -0.013980      0.002030      0.002303
     -2.27788      6.92590      7.98633         0.052158     -0.105170     -0.034321
     -0.42453      6.02791      3.32046         0.029548     -0.087240      0.009603
      1.51733      4.51106      2.94656         0.005045     -0.008488     -0.008316
     -1.10066      5.21521      9.43930        -0.005549     -0.011809     -0.013957
     -0.08845      0.61744      1.07478         0.008991      0.016993      0.022148
     -0.43317      5.86677      5.68258        -0.007261     -0.005652      0.017121
      1.39769      3.48159      6.81905         0.000235     -0.005676     -0.015469
     -0.52487      0.45509      6.07894        -0.010699     -0.015486     -0.002368
 -----------------------------------------------------------------------------------
    total drift:                                0.001708     -0.002364     -0.000276
```

The levels, in eV, are:

```
on the mesh  k = 0.5000 0.0000 0.0000  highest filled 2.5160  lowest empty 4.8723
on the mesh  k = 0.0000 0.0000 0.0000  highest filled 2.4569  lowest empty 4.2355
```

The gap is 4.2355 − 2.5160 = 1.7195 eV.

The table follows the longest of each kind of bond that the unstrained crystal has, which are the contacts within 1.2 times an atom's nearest distance and under 1 Å longer than the sum of the covalent radii, or else under 1.1 times that sum, counting only a cation's distances to anions. Together, the steps are:

| strain (%) | stress (GPa) | energy (meV/atom) | volume (Å³/atom) | space group | gap on the mesh (eV) | longest Ag–O (Å) | longest In–O (Å) | longest N–O (Å) |
| --- | --- | --- | --- | --- | --- | --- | --- | --- |
| 0.00 | -0.054 | 0.00 | 12.328 | P1 | 1.853 | 2.714 | 2.323 | 1.288 |
| 3.00 | 1.829 | 2.17 | 12.465 | P1 | 1.831 | 2.710 | 2.308 | 1.285 |
| 6.09 | 3.507 | 8.50 | 12.607 | P1 | 1.798 | 2.756 | 2.292 | 1.281 |
| 9.28 | 5.011 | 18.57 | 12.741 | P1 | 1.756 | 2.777 | 2.277 | 1.277 |
| 12.56 | 5.858 | 31.72 | 12.906 | P1 | 1.696 | 2.767 | 2.420 | 1.272 |
| 15.99 | 5.026 | 44.90 | 13.030 | P1 | 1.720 | 2.993 | 2.752 | 1.291 |

At step 5 the atoms were still moving when the relaxation stopped, with a force of 287 meV/Å, so that row is no relaxed state. In the relaxed steps the other five stresses stay within 0.029 GPa of the unstrained cell's. The first step's rise in stress over its strain is 62.7 GPa, where the elastic tensor, calculated separately, gives 67.8 for a very small one. The work of a step is the mean of stress times volume at its two ends, times its logarithmic strain, summed over the components. Up to step 4 that comes to 31.2 meV per atom, against a rise in energy of 31.7.

The stress was at its highest in the last relaxed step, and the next step did not settle, so that stress, 5.86 GPa at a strain of 12.6%, is only a lower bound on this path's strength.

### The shear on (0 0 −1) along [1 0 0]

In Cartesian axes the plane's normal is (0.00, 0.00, -1.00), and the side that it faces slides along (1.00, 0.00, 0.00). Each step adds a strain of 4% to the last cell.

Step 1:

```
point 1
DAV:  10    -0.269672782592E+03    0.14242E-06   -0.94657E-06  4608   0.485E-02
   1 F= -.26967278E+03 E0= -.26967278E+03  d E =-.714537E-12
  in kB     -16.32416   -16.51023   -33.86746    -0.75257     2.22835    30.47648
  largest force 1254.2 meV/Å
point 2
DAV:  13    -0.269773329619E+03   -0.41973E-06   -0.96843E-06  4928   0.467E-02
   1 F= -.26977333E+03 E0= -.26977333E+03  d E =-.989977E-73
  in kB      -4.67555    -6.26973    -4.83423    -0.04681    -0.33374     4.59685
  largest force 94.0 meV/Å
point 3
DAV:  15    -0.269771389413E+03   -0.30120E-06   -0.36887E-06  4088   0.255E-02
   1 F= -.26977139E+03 E0= -.26977139E+03  d E =-.114993E-14
  in kB      -3.82323    -3.28666    -3.14786    -0.04064    -0.05048     3.69601
  largest force 135.8 meV/Å
point 4
DAV:  14    -0.269776068581E+03    0.45831E-06   -0.25913E-06  3904   0.253E-02
   1 F= -.26977607E+03 E0= -.26977607E+03  d E =-.952519E-61
  in kB      -4.80065    -4.39445    -4.74286     0.01585    -0.15160     4.61548
  largest force 25.8 meV/Å
point 5
DAV:  10    -0.269776611817E+03   -0.12279E-05   -0.11662E-05  5088   0.390E-02
   1 F= -.26977661E+03 E0= -.26977661E+03  d E =-.476436E-57
  in kB      -4.68353    -5.02865    -4.94924    -0.03798    -0.03611     4.81443
  largest force 27.4 meV/Å
point 6
DAV:   9    -0.269776597241E+03   -0.17099E-06   -0.73245E-06  4592   0.325E-02
   1 F= -.26977660E+03 E0= -.26977660E+03  d E =-.397423E-51
  in kB      -4.52392    -4.71291    -4.69072     0.01230     0.05204     4.68133
  largest force 13.0 meV/Å
point 7
DAV:  10    -0.269776604556E+03    0.17687E-06   -0.18715E-06  3696   0.230E-02
   1 F= -.26977660E+03 E0= -.26977660E+03  d E =-.967336E-47
  in kB      -4.51672    -4.65660    -4.68204     0.05226     0.07908     4.59187
  largest force 32.5 meV/Å
point 8
DAV:  11    -0.269776706429E+03    0.11904E-05   -0.38421E-06  4208   0.275E-02
   1 F= -.26977671E+03 E0= -.26977671E+03  d E =-.136788E-43
  in kB      -4.53581    -4.79281    -4.78248     0.04397     0.07605     4.62474
  largest force 20.8 meV/Å
point 9
DAV:  10    -0.269776768775E+03   -0.21603E-06   -0.40738E-06  3920   0.297E-02
   1 F= -.26977677E+03 E0= -.26977677E+03  d E =-.200461E-41
  in kB      -4.62727    -4.74308    -4.84160    -0.01759    -0.00102     4.62097
  largest force 22.9 meV/Å
point 10
DAV:  10    -0.269776825638E+03   -0.81370E-06   -0.10195E-05  5048   0.338E-02
   1 F= -.26977683E+03 E0= -.26977683E+03  d E =-.538606E-38
  in kB      -4.61412    -4.79713    -4.85637     0.00376    -0.01124     4.66083
  largest force 26.2 meV/Å
point 11
DAV:  10    -0.269776832368E+03   -0.46356E-06   -0.58560E-06  4104   0.234E-02
   1 F= -.26977683E+03 E0= -.26977683E+03  d E =-.128809E-36
  in kB      -4.70262    -4.78546    -5.00360    -0.09077    -0.07244     4.71457
  largest force 39.4 meV/Å
point 12
DAV:   9    -0.269776851985E+03    0.17851E-06   -0.13461E-06  3096   0.301E-02
   1 F= -.26977685E+03 E0= -.26977685E+03  d E =-.544273E-35
  in kB      -4.68015    -4.83413    -4.87298    -0.01360     0.00071     4.63178
  largest force 12.2 meV/Å
```

The last point's cell, positions and forces are:

```
  volume of cell :      319.22
      direct lattice vectors                 reciprocal lattice vectors
     3.381490227 -0.012330731  0.007733341     0.295764468  0.050167032  0.063871180
    -1.581584625  9.290109093  0.026918745     0.000372325  0.107678990  0.008889778
    -2.053074521 -0.831717806 10.160314954    -0.000226102 -0.000323469  0.098349979

 POSITION                                       TOTAL-FORCE (eV/Angst)
 -----------------------------------------------------------------------------------
      0.04412      7.49860      2.45650         0.001337     -0.004631     -0.002180
      2.66774      3.58513      0.13445         0.001214      0.001792      0.000523
     -2.59080      7.82631      8.72016        -0.001523     -0.000448      0.001176
     -0.15021      2.22026      3.86080        -0.000118     -0.002574      0.000169
     -2.14589      2.63897      9.22744        -0.002257     -0.000381      0.003229
      1.13539      1.64155      6.56073        -0.000677     -0.001327      0.000070
      0.49563      2.47582      2.83041        -0.002697     -0.001978      0.000643
     -0.44619      8.37507      5.98485        -0.000844     -0.001807     -0.000077
     -0.22311      8.71665      2.49236        -0.004555      0.007332      0.000747
     -0.50779      1.04840      4.09192        -0.000901      0.001485     -0.000576
     -0.78032      4.75715      0.68651         0.001442     -0.002094     -0.001685
      2.08694      2.63867      0.69575         0.000361      0.001791      0.000475
     -0.75234     -0.25178      8.51396         0.000417      0.000650      0.001677
     -3.21752      7.46641      9.74017         0.000474      0.000719     -0.001723
     -0.50096      4.62927      7.30093        -0.000753     -0.000221      0.000095
      0.79535      7.03205      1.57354        -0.000174      0.000075     -0.000796
     -0.45356      3.16662      4.64927        -0.000902     -0.001161      0.000596
      1.24135      5.36814      5.20544        -0.000295      0.000204      0.000691
     -2.21356      6.94666      7.90135        -0.001713     -0.000173      0.001844
     -0.43789      6.72122      3.32971        -0.003192     -0.004202      0.003352
      1.28097      4.79272      2.82910        -0.001358      0.004136     -0.006323
     -1.11684      5.18558      9.46885         0.005180     -0.004201     -0.001915
     -0.31041      0.63041      1.11673         0.009991      0.006730     -0.002097
     -0.44921      6.36561      5.84353         0.000986      0.002041     -0.003485
      1.19013      3.65366      6.56653        -0.003035     -0.001434      0.002526
     -0.55507      0.37014      6.28310         0.003594     -0.000322      0.003047
 -----------------------------------------------------------------------------------
    total drift:                                0.007555     -0.004036     -0.005907
```

The levels, in eV, are:

```
on the mesh  k = 0.5000 0.0000 0.0000  highest filled 2.9872  lowest empty 5.5031
on the mesh  k = 0.0000 0.0000 0.0000  highest filled 2.8754  lowest empty 4.8460
```

The gap is 4.8460 − 2.9872 = 1.8588 eV.

Step 2:

```
point 1
DAV:  10    -0.269613054204E+03    0.10979E-06   -0.77690E-06  4216   0.421E-02
   1 F= -.26961305E+03 E0= -.26961305E+03  d E =-.611422E-29
  in kB     -18.10796   -16.61469   -33.64972    -0.86495     1.86340    36.73073
  largest force 1272.8 meV/Å
point 2
DAV:  13    -0.269718309470E+03   -0.73963E-06   -0.85676E-06  4712   0.352E-02
   1 F= -.26971831E+03 E0= -.26971831E+03  d E =-.301601E-66
  in kB      -4.61732    -6.60574    -5.42116    -0.08553    -0.20544    10.05664
  largest force 90.3 meV/Å
point 3
DAV:  12    -0.269718285981E+03   -0.56731E-07   -0.11288E-05  4680   0.337E-02
   1 F= -.26971829E+03 E0= -.26971829E+03  d E =-.262542E-67
  in kB      -4.02990    -2.90365    -3.10360     0.14254     0.07783     8.98375
  largest force 142.4 meV/Å
point 4
DAV:  11    -0.269719540949E+03    0.45176E-06   -0.22041E-06  3592   0.257E-02
   1 F= -.26971954E+03 E0= -.26971954E+03  d E =-.612499E-64
  in kB      -4.67540    -4.58432    -4.81634     0.02921    -0.00634    10.04461
  largest force 13.5 meV/Å
point 5
DAV:  11    -0.269719661026E+03   -0.91820E-06   -0.12095E-05  5056   0.477E-02
   1 F= -.26971966E+03 E0= -.26971966E+03  d E =-.848906E-59
  in kB      -4.85510    -5.59430    -5.41520    -0.06164    -0.01634    10.38304
  largest force 51.5 meV/Å
point 6
DAV:  12    -0.269719760448E+03    0.33622E-06   -0.29394E-06  3592   0.217E-02
   1 F= -.26971976E+03 E0= -.26971976E+03  d E =-.153682E-61
  in kB      -4.67507    -4.89215    -4.85152    -0.03493     0.00367     9.99159
  largest force 9.5 meV/Å
point 7
DAV:  10    -0.269719797049E+03    0.20742E-06   -0.12933E-06  3184   0.247E-02
   1 F= -.26971980E+03 E0= -.26971980E+03  d E =-.348921E-59
  in kB      -4.63911    -5.04262    -4.80588     0.00853    -0.01095     9.89364
  largest force 15.4 meV/Å
point 8
DAV:  10    -0.269719810233E+03    0.44267E-07   -0.11274E-06  3016   0.235E-02
   1 F= -.26971981E+03 E0= -.26971981E+03  d E =-.143085E-60
  in kB      -4.63559    -4.79446    -4.75715    -0.01015    -0.00097     9.92947
  largest force 9.6 meV/Å
point 9
DAV:   9    -0.269719866985E+03   -0.75815E-08   -0.19021E-06  3376   0.268E-02
   1 F= -.26971987E+03 E0= -.26971987E+03  d E =-.234993E-59
  in kB      -4.64241    -4.68725    -4.68218     0.02453     0.00370     9.86275
  largest force 12.9 meV/Å
```

The last point's cell, positions and forces are:

```
  volume of cell :      317.91
      direct lattice vectors                 reciprocal lattice vectors
     3.380363319 -0.027332783  0.007697779     0.296068059  0.051282232  0.075876254
    -1.623465319  9.299153310  0.049750537     0.000850589  0.107638765  0.008673763
    -2.455047634 -0.795887449 10.117474646    -0.000229443 -0.000568308  0.098738513

 POSITION                                       TOTAL-FORCE (eV/Angst)
 -----------------------------------------------------------------------------------
     -0.10258      7.52207      2.44350        -0.001373     -0.000665     -0.002409
      2.60372      3.55688      0.15648        -0.000448     -0.004788      0.005364
     -2.94335      7.86697      8.71806        -0.000529      0.005231     -0.003976
     -0.31998      2.23736      3.85617        -0.002481      0.005538      0.001960
     -2.61462      2.61060      9.21414         0.004468     -0.001478     -0.003382
      0.91732      1.64776      6.54676         0.002154     -0.000853     -0.001048
      0.36141      2.49716      2.85256         0.003162     -0.001208     -0.005423
     -0.72093      8.39160      5.98443         0.002199     -0.001502      0.001004
     -0.38076      8.73641      2.50253         0.001052      0.001684     -0.000826
     -0.67437      1.06339      4.07731         0.000773     -0.005826      0.001976
     -0.81497      4.76188      0.67561         0.001579      0.004152      0.009314
      1.99991      2.64314      0.75062         0.001400     -0.000378     -0.004071
     -1.03043     -0.22549      8.49704         0.004313      0.005357     -0.002024
     -3.62101      7.52154      9.70627        -0.007291     -0.006413      0.008449
     -0.75359      4.63786      7.29182         0.003894     -0.001039     -0.000739
      0.65933      7.08188      1.55542         0.000103     -0.000367      0.003065
     -0.66356      3.18240      4.63342        -0.001007      0.003092      0.003912
      1.00736      5.38506      5.19853         0.000084      0.002928      0.002891
     -2.53762      6.98095      7.91650         0.002590     -0.001626     -0.004127
     -0.58076      6.72245      3.29943         0.001249      0.003597      0.000759
      1.12177      4.81087      2.80457        -0.005874     -0.002029      0.001014
     -1.54266      5.19465      9.42535         0.005808     -0.000816     -0.005789
      2.99061      0.60501      1.08604        -0.005729     -0.000122     -0.004048
     -0.67854      6.38281      5.84456        -0.002164     -0.002667     -0.004741
      0.93391      3.66033      6.54044        -0.007820      0.000788      0.004543
     -0.77996      0.38578      6.26566        -0.000113     -0.000590     -0.001650
 -----------------------------------------------------------------------------------
    total drift:                               -0.006596     -0.007726     -0.003782
```

The levels, in eV, are:

```
on the mesh  k = 0.5000 0.0000 0.0000  highest filled 2.9951  lowest empty 5.5676
on the mesh  k = 0.0000 0.0000 0.0000  highest filled 2.8600  lowest empty 4.8579
```

The gap is 4.8579 − 2.9951 = 1.8628 eV.

Step 3:

```
point 1
DAV:  10    -0.269509903759E+03    0.13571E-06   -0.92953E-06  4648   0.454E-02
   1 F= -.26950990E+03 E0= -.26950990E+03  d E =-.225162E-11
  in kB     -19.53573   -16.26285   -32.64873    -0.83410     1.44288    43.25043
  largest force 1272.3 meV/Å
point 2
DAV:  14    -0.269617997245E+03   -0.45935E-06   -0.37642E-06  4168   0.287E-02
   1 F= -.26961800E+03 E0= -.26961800E+03  d E =-.393911E-30
  in kB      -4.44661    -5.94471    -5.31798    -0.02996    -0.33954    15.47623
  largest force 149.3 meV/Å
point 3
DAV:  13    -0.269617709978E+03   -0.61888E-06   -0.24038E-06  3528   0.236E-02
   1 F= -.26961771E+03 E0= -.26961771E+03  d E =-.175109E-17
  in kB      -4.00392    -3.36899    -2.50887     0.08292     0.19786    14.34774
  largest force 205.2 meV/Å
point 4
DAV:  11    -0.269619778253E+03    0.68969E-06   -0.40027E-06  4424   0.271E-02
   1 F= -.26961978E+03 E0= -.26961978E+03  d E =-.663655E-12
  in kB      -4.68592    -4.41203    -4.41262     0.00248     0.12732    15.41626
  largest force 63.5 meV/Å
point 5
DAV:  10    -0.269619899476E+03    0.39847E-07   -0.19552E-06  3448   0.294E-02
   1 F= -.26961990E+03 E0= -.26961990E+03  d E =-.355509E-79
  in kB      -4.68172    -4.86889    -4.90932     0.01088    -0.03574    15.75566
  largest force 24.6 meV/Å
point 6
DAV:  10    -0.269619918610E+03   -0.52192E-06   -0.28413E-06  3584   0.331E-02
   1 F= -.26961992E+03 E0= -.26961992E+03  d E =-.227470E-75
  in kB      -4.66760    -4.96826    -4.85577    -0.02847    -0.04473    15.69764
  largest force 31.0 meV/Å
point 7
DAV:   8    -0.269619909264E+03   -0.68817E-06   -0.66764E-06  4384   0.373E-02
   1 F= -.26961991E+03 E0= -.26961991E+03  d E =-.423708E-73
  in kB      -4.74339    -5.23540    -5.02806    -0.05771    -0.10479    15.77187
  largest force 55.0 meV/Å
point 8
DAV:   9    -0.269620013753E+03   -0.21049E-06   -0.48959E-06  4416   0.306E-02
   1 F= -.26962001E+03 E0= -.26962001E+03  d E =-.186359E-71
  in kB      -4.69690    -4.88142    -4.80498     0.00188    -0.05783    15.54669
  largest force 9.6 meV/Å
```

The last point's cell, positions and forces are:

```
  volume of cell :      317.01
      direct lattice vectors                 reciprocal lattice vectors
     3.373128765 -0.043832309  0.007671668     0.296945169  0.052659782  0.087843985
    -1.667341220  9.315122314  0.052099258     0.001377796  0.107550313  0.008693723
    -2.849881540 -0.780015492 10.101249403    -0.000232629 -0.000594707  0.098886100

 POSITION                                       TOTAL-FORCE (eV/Angst)
 -----------------------------------------------------------------------------------
     -0.23084      7.53238      2.41878         0.001637     -0.000485     -0.001951
      2.50491      3.52156      0.16435         0.001371     -0.000121      0.001352
     -3.29428      7.90686      8.71526         0.001033      0.000484     -0.001397
     -0.48819      2.24575      3.85742         0.000555     -0.000700      0.001128
     -3.08573      2.58924      9.21877        -0.004337     -0.000484      0.005800
      0.70049      1.65320      6.55225         0.001283     -0.000483      0.002644
      0.21577      2.50836      2.87106         0.000872     -0.001924      0.000483
     -0.99708      8.40983      5.97870         0.000832     -0.001237      0.000438
     -0.50138      8.74861      2.48342        -0.001725     -0.000591     -0.000431
     -0.83058      1.06959      4.07916        -0.000709      0.000564     -0.000076
     -0.91713      4.75336      0.66170        -0.000474     -0.008515     -0.004479
      1.89866      2.61578      0.76977         0.003800      0.007360     -0.001336
     -1.32405     -0.20385      8.49621         0.002580     -0.001798      0.000789
     -4.00516      7.56565      9.67688        -0.000341      0.000575      0.001019
     -1.00005      4.64919      7.29247         0.001945     -0.000428     -0.000145
      0.53440      7.09295      1.53245         0.001128      0.001509     -0.000603
     -0.86565      3.19197      4.62109         0.000756     -0.000924      0.000349
      0.77460      5.39846      5.19614         0.001382     -0.001410     -0.001037
     -2.85638      7.01894      7.92717        -0.000824      0.000797     -0.000612
     -0.71592      6.73273      3.26988        -0.000055     -0.002152      0.001867
      0.96353      4.81821      2.79010        -0.001593      0.002831      0.001810
     -2.01654      5.18473      9.38581         0.000767     -0.000046     -0.003069
     -0.42651      0.63523      1.06119         0.000804      0.004080     -0.005098
     -0.90285      6.40081      5.85266        -0.003232     -0.000181     -0.000583
      0.67950      3.66578      6.52284        -0.004961      0.003374      0.002692
     -1.00095      0.39772      6.26779        -0.002492     -0.000093      0.000445
 -----------------------------------------------------------------------------------
    total drift:                                0.004333     -0.008559     -0.010210
```

The levels, in eV, are:

```
on the mesh  k = 0.5000 0.0000 0.0000  highest filled 3.0174  lowest empty 5.6029
on the mesh  k = 0.0000 0.0000 0.0000  highest filled 2.8639  lowest empty 4.8543
```

The gap is 4.8543 − 3.0174 = 1.8369 eV.

Step 4:

```
point 1
DAV:  10    -0.269362953307E+03    0.14249E-06   -0.73476E-06  4288   0.416E-02
   1 F= -.26936295E+03 E0= -.26936295E+03  d E =-.936547E-29
  in kB     -20.67255   -16.17761   -31.60179    -0.62176     1.01147    49.66027
  largest force 1306.5 meV/Å
point 2
DAV:  15    -0.269480332040E+03   -0.37634E-06   -0.19795E-06  3888   0.232E-02
   1 F= -.26948033E+03 E0= -.26948033E+03  d E =-.838607E-20
  in kB      -4.58862    -5.57255    -4.62189     0.37274    -0.32315    20.17214
  largest force 130.0 meV/Å
point 3
DAV:  14    -0.269486786394E+03   -0.95417E-06   -0.87117E-06  5032   0.309E-02
   1 F= -.26948679E+03 E0= -.26948679E+03  d E =-.206632E-76
  in kB      -3.72412    -4.30466    -2.06816     0.15721    -0.23152    17.94072
  largest force 172.4 meV/Å
point 4
DAV:  15    -0.269496120932E+03    0.47814E-07   -0.40402E-06  3712   0.226E-02
   1 F= -.26949612E+03 E0= -.26949612E+03  d E =-.168669E-56
  in kB      -4.05868    -6.29484    -3.31359     0.05083    -0.55663    17.67037
  largest force 199.3 meV/Å
point 5
DAV:  15    -0.269508851718E+03    0.19991E-06   -0.34099E-06  3640   0.260E-02
   1 F= -.26950885E+03 E0= -.26950885E+03  d E =-.766126E-51
  in kB      -4.78541    -4.96494    -5.27582    -0.15723    -0.14826    17.14978
  largest force 114.4 meV/Å
point 6
DAV:  14    -0.269525666085E+03   -0.68642E-06   -0.10232E-05  4696   0.373E-02
   1 F= -.26952567E+03 E0= -.26952567E+03  d E =-.196863E-40
  in kB      -5.04129    -6.22814    -6.11362    -0.13317     0.07510    15.40203
  largest force 153.5 meV/Å
point 7
DAV:  14    -0.269541573396E+03   -0.95719E-06   -0.96620E-06  4464   0.345E-02
   1 F= -.26954157E+03 E0= -.26954157E+03  d E =-.108350E-34
  in kB      -5.49761    -5.20392    -5.74787    -0.03911     0.40599    12.13698
  largest force 257.8 meV/Å
point 8
DAV:  14    -0.269554488163E+03   -0.62156E-06   -0.81225E-06  4472   0.321E-02
   1 F= -.26955449E+03 E0= -.26955449E+03  d E =-.758178E-29
  in kB      -4.39078    -6.84472    -4.50108     0.57066    -0.23921    10.27508
  largest force 263.2 meV/Å
point 9
DAV:  15    -0.269572711853E+03   -0.61706E-06   -0.39584E-06  4104   0.316E-02
   1 F= -.26957271E+03 E0= -.26957271E+03  d E =-.101292E-26
  in kB      -4.01662    -6.47545    -5.07680     0.05457    -0.37096     8.32635
  largest force 199.3 meV/Å
point 10
DAV:  15    -0.269584562256E+03   -0.26928E-06   -0.26808E-06  4040   0.273E-02
   1 F= -.26958456E+03 E0= -.26958456E+03  d E =-.695332E-24
  in kB      -4.26829    -5.20388    -5.18665     0.60465    -1.06921     5.98616
  largest force 122.1 meV/Å
point 11
DAV:  15    -0.269595410101E+03   -0.42917E-07   -0.39467E-06  4392   0.259E-02
   1 F= -.26959541E+03 E0= -.26959541E+03  d E =-.597952E-22
  in kB      -5.26990    -5.11171    -6.30502    -0.52795     0.66848     4.88213
  largest force 149.1 meV/Å
point 12
DAV:  15    -0.269602718412E+03    0.83623E-06   -0.44741E-06  4472   0.261E-02
   1 F= -.26960272E+03 E0= -.26960272E+03  d E =-.101236E-19
  in kB      -6.16892    -4.27309    -5.71549    -0.64264     0.40085     4.58474
  largest force 283.9 meV/Å
point 13
DAV:  15    -0.269610055226E+03   -0.75823E-07   -0.27384E-06  3992   0.225E-02
   1 F= -.26961006E+03 E0= -.26961006E+03  d E =-.267709E-20
  in kB      -5.52619    -3.15093    -3.52148    -0.23394    -0.22925     3.35430
  largest force 334.8 meV/Å
point 14
DAV:  15    -0.269609473592E+03    0.13047E-06   -0.24875E-06  3992   0.263E-02
   1 F= -.26960947E+03 E0= -.26960947E+03  d E =-.562189E-20
  in kB      -5.30280   -11.36683    -7.73282     0.42918     0.36790     5.24966
  largest force 385.7 meV/Å
point 15
DAV:  16    -0.269615368397E+03   -0.34922E-06   -0.13001E-06  3496   0.205E-02
   1 F= -.26961537E+03 E0= -.26961537E+03  d E =-.312008E-15
  in kB      -3.09250    -2.92828    -1.76061    -0.04233     0.14482     1.97633
  largest force 322.4 meV/Å
point 16
DAV:  14    -0.269620713766E+03    0.12482E-05   -0.50315E-06  4464   0.244E-02
   1 F= -.26962071E+03 E0= -.26962071E+03  d E =-.513502E-14
  in kB      -3.75417    -6.31081    -5.10649    -0.27887     0.34103     3.02528
  largest force 159.4 meV/Å
point 17
DAV:  15    -0.269623095740E+03    0.28665E-06   -0.40147E-06  4176   0.232E-02
   1 F= -.26962310E+03 E0= -.26962310E+03  d E =-.584768E-21
  in kB      -4.43586    -4.44828    -6.40378     0.17000    -0.43780     3.52226
  largest force 221.0 meV/Å
point 18
DAV:  14    -0.269627174169E+03   -0.69471E-06   -0.84815E-06  4984   0.317E-02
   1 F= -.26962717E+03 E0= -.26962717E+03  d E =-.725670E-82
  in kB      -4.82888    -7.21135    -7.18093     0.91970    -0.36337     3.98186
  largest force 209.1 meV/Å
```

The last point's cell, positions and forces are:

```
  volume of cell :      322.99
      direct lattice vectors                 reciprocal lattice vectors
     3.347559918 -0.012016483  0.008526341     0.298659716  0.051680831  0.098486247
    -1.568388692  9.328571500 -0.139042851     0.000358295  0.107417507  0.010715765
    -3.238052713 -1.022278382 10.355842870    -0.000241087  0.001399692  0.096626632

 POSITION                                       TOTAL-FORCE (eV/Angst)
 -----------------------------------------------------------------------------------
     -0.34917      7.43807      2.34014        -0.004833     -0.010697      0.066529
      1.88959      3.37822      0.07788         0.084232      0.071098     -0.098974
     -2.96469      7.77132      8.65534        -0.121705     -0.022924      0.154429
     -0.55258      2.13773      3.94600         0.020830     -0.023283     -0.024847
     -0.68985      2.37865      9.39242        -0.058534      0.020396      0.079660
      0.75684      1.65788      6.75657         0.014319      0.016500     -0.005447
      0.04269      2.39060      2.88873        -0.023675     -0.082232      0.034591
     -0.81831      8.40752      5.98398         0.005311      0.001866     -0.008862
     -0.44800      8.68885      2.30718         0.069267     -0.195318     -0.027511
     -0.86390      0.97147      4.24154         0.027899      0.058048     -0.079640
      1.53287      4.49014      0.62121         0.034617      0.028743     -0.043235
      1.54642      2.32213      0.64353        -0.021807     -0.091588      0.078550
     -1.05276     -0.36560      8.64273         0.010101     -0.012440     -0.042640
     -3.64605      7.45737      9.66078         0.100882     -0.003757     -0.114607
     -0.88268      4.64764      7.27268         0.009657      0.019847     -0.013255
      0.28885      6.81375      1.45765        -0.091556      0.122566      0.095906
     -0.84525      3.11004      4.72232        -0.028040      0.047717      0.061748
     -2.51428      5.40038      5.14605        -0.009606     -0.021386      0.019316
     -2.61475      6.87445      7.84665        -0.023342      0.026670      0.059404
     -0.89450      6.79315      3.28097         0.084034      0.112019     -0.141672
      0.83886      4.75771      2.87591        -0.000806     -0.019099      0.006870
     -0.76860      5.07891      9.56887        -0.003781     -0.050954     -0.022249
     -0.36064      0.57026      1.12839        -0.073966      0.008440     -0.055779
     -0.84227      6.39798      5.84085         0.004671     -0.013641      0.007331
     -2.55395      3.67782      6.51610        -0.000023     -0.001895      0.009394
     -0.91832      0.37346      6.47089        -0.004147      0.015304      0.004988
 -----------------------------------------------------------------------------------
    total drift:                                0.006566      0.009809      0.006007
```

The levels, in eV, are:

```
on the mesh  k = 0.5000 0.0000 0.5000  highest filled 3.0615  lowest empty 5.2896
on the mesh  k = 0.0000 0.0000 0.0000  highest filled 2.9145  lowest empty 4.7245
```

The gap is 4.7245 − 3.0615 = 1.6630 eV.

The table follows the longest of each kind of bond that the unstrained crystal has, which are the contacts within 1.2 times an atom's nearest distance and under 1 Å longer than the sum of the covalent radii, or else under 1.1 times that sum, counting only a cation's distances to anions. Together, the steps are:

| strain (%) | stress (GPa) | energy (meV/atom) | volume (Å³/atom) | space group | gap on the mesh (eV) | longest Ag–O (Å) | longest In–O (Å) | longest N–O (Å) |
| --- | --- | --- | --- | --- | --- | --- | --- | --- |
| 0.00 | 0.007 | 0.00 | 12.328 | P1 | 1.853 | 2.714 | 2.323 | 1.288 |
| 4.00 | 0.463 | 0.65 | 12.278 | P1 | 1.859 | 2.757 | 2.324 | 1.289 |
| 7.98 | 0.986 | 2.84 | 12.227 | P1 | 1.863 | 2.806 | 2.327 | 1.291 |
| 11.92 | 1.555 | 6.68 | 12.193 | P1 | 1.837 | 2.812 | 2.331 | 1.292 |
| 15.76 | 0.398 | 6.41 | 12.423 | P1 | 1.663 | 4.487 | 2.309 | 1.288 |

At step 4 the atoms were still moving when the relaxation stopped, with a force of 209 meV/Å, so that row is no relaxed state. In the relaxed steps the other five stresses stay within 0.012 GPa of the unstrained cell's. The first step's rise in stress over its strain is 11.4 GPa, where the elastic tensor, calculated separately, gives 9.8 for a very small one. The work of a step is the mean of stress times volume at its two ends, times its logarithmic strain, summed over the components. Up to step 3 that comes to 6.8 meV per atom, against a rise in energy of 6.7.

The stress was at its highest in the last relaxed step, and the next step did not settle, so that stress, 1.55 GPa at a strain of 11.9%, is only a lower bound on this path's strength.

### All the loads

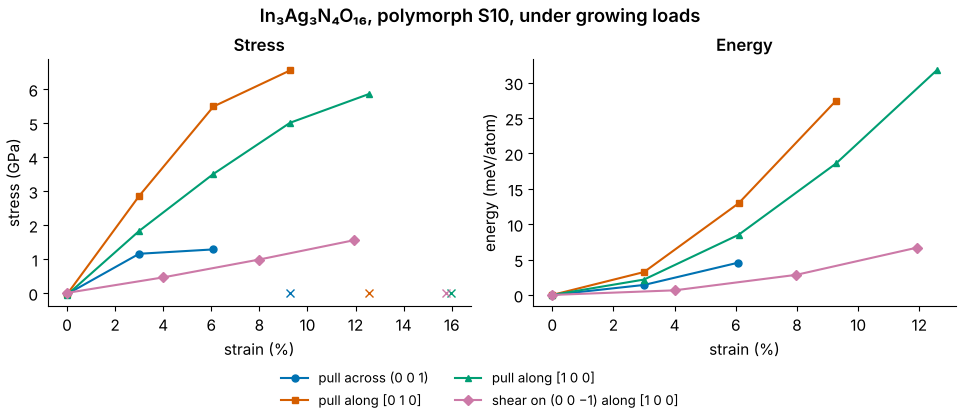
The stress (left) and the energy (right) of polymorph S10 along each load, with the other strains and the atoms relaxed at every step. A curve that ends without a peak gives only a lower bound on its strength. A cross at zero stress marks the strain of a further step, which isn't drawn since its atoms didn't settle.

In the pull across (0 0 1), the atoms were still moving when the last step stopped, with a force of 54 meV/Å. In the pull along [0 1 0], the atoms were still moving when the last step stopped, with a force of 89 meV/Å. By then one Ag–O contact had come from 4.17 Å at rest to a bond's 2.41, so the structure may have been changing into another. In the pull along [1 0 0], the atoms were still moving when the last step stopped, with a force of 287 meV/Å. By then one Ag–O contact had come from 3.07 Å at rest to a bond's 2.56, so the structure may have been changing into another. In the shear on (0 0 −1) along [1 0 0], the atoms were still moving when the last step stopped, with a force of 209 meV/Å. By then one Ag–O contact had come from 3.71 Å at rest to a bond's 2.34, so the structure may have been changing into another. These strengths are for a perfect crystal at 0 K, with its symmetry kept, and along these loads alone. The weakest direction may be another, and vibrations and flaws would lower them all. Their ranges come from the steps' size alone, and leave out the k-mesh and the functional's error.

## Vibrations at the zone centre, in DFT: polymorph S10 of In3Ag3N4O16

### The relaxed cell

Frequencies are curvatures of the energy at its minimum, and a low one moves a lot with a small error in the structure. So the cell and the atoms were relaxed again with the settings that give the forces: r²SCAN+rVV10 in our DFT code, with projector-augmented waves up to 500 eV and a mesh of 9×3×3 k-points through Γ. All the runs here are without spin polarisation or spin–orbit coupling. Our DFT code's steps follow, between which the energy can also shift slightly as the basis follows the cell. The aim was forces under 0.004 eV/Å and stresses under 0.01 GPa.

| Step | Energy above the lowest (meV/atom) | Largest force component (eV/Å) | Pressure (GPa) |
| --- | --- | --- | --- |
| 1 | 0.143 | 0.0378 | -0.116 |
| 2 | 0.092 | 0.0768 | 0.016 |
| 3 | 0.046 | 0.0693 | -0.008 |
| 4 | 0.030 | 0.0444 | 0.006 |
| 5 | 0.007 | 0.0160 | 0.014 |
| 6 | 0.001 | 0.0069 | -0.004 |
| 7 | 0.000 | 0.0024 | 0.001 |

The volume went from 12.341 to 12.322 Å³ per atom. The total energy at rest is -1932.4361 eV per atom, which compares only with runs of the same build and settings. The space group is P1 and the point group 1. The gap on this mesh is 1.86 eV. The primitive cell that it returned, averaged over that symmetry, has these vectors, as rows in Å. They fix the Cartesian axes x, y and z of every tensor below:

```
 3.3791   0.0000   0.0077
-1.5466   9.2853   0.0008
-1.6463  -0.8680  10.2068
```

| Atom | Fractional coordinates in the primitive cell |
| --- | --- |
| N1 | 0.55351 0.82739 0.24136 |
| N2 | 0.98503 0.38826 0.00842 |
| N3 | 0.16981 0.91891 0.85422 |
| N4 | 0.31574 0.27298 0.37861 |
| O1 | 0.11190 0.37216 0.90384 |
| O2 | 0.82122 0.23692 0.64396 |
| O3 | 0.45172 0.29048 0.27465 |
| O4 | 0.66796 0.95591 0.58601 |
| O5 | 0.54242 0.95925 0.24144 |
| O6 | 0.16521 0.14922 0.40255 |
| O7 | 0.04276 0.51567 0.06750 |
| O8 | 0.80003 0.28646 0.05873 |
| O9 | 0.28665 0.04824 0.83607 |
| O10 | 0.03878 0.88808 0.95740 |
| O11 | 0.53407 0.56550 0.71654 |
| O12 | 0.69983 0.76436 0.15564 |
| O13 | 0.32702 0.38228 0.45680 |
| O14 | 0.97026 0.62446 0.51075 |
| O15 | 0.18361 0.81733 0.77181 |
| O16 | 0.41788 0.75596 0.32946 |
| Ag1 | 0.81112 0.54084 0.28026 |
| Ag2 | 0.54095 0.64427 0.93207 |
| Ag3 | 0.03968 0.07984 0.11412 |
| In1 | 0.55188 0.73810 0.57315 |
| In2 | 0.94961 0.45369 0.64601 |
| In3 | 0.24601 0.09656 0.61770 |

### Displaced cells and force constants

Each atom that symmetry doesn't relate to an earlier one was moved by 0.015 Å, in as many directions as its site's symmetry needs, and in both senses unless symmetry turns one into the other. That takes 156 cells, where there would be 156 without symmetry. Our DFT code returned these energies in eV (at zero smearing) and forces along x, y and z in eV/Å, with the shifts in Å:

```
at rest; energy -50243.338597
N1 -0.00067 0.00065 0.00084
N2 -0.00236 -0.00136 -0.00017
N3 -0.00151 0.00193 0.00189
N4 0.00039 0.00139 0.00010
O1 0.00115 0.00101 0.00019
O2 -0.00002 0.00110 0.00030
O3 -0.00018 -0.00004 -0.00086
O4 0.00023 0.00086 -0.00019
O5 0.00152 0.00022 -0.00106
O6 -0.00109 -0.00119 0.00068
O7 -0.00015 0.00192 0.00025
O8 0.00060 -0.00073 0.00079
O9 0.00032 -0.00108 0.00024
O10 -0.00061 0.00006 0.00068
O11 0.00121 -0.00073 0.00231
O12 0.00119 0.00031 -0.00165
O13 -0.00056 -0.00086 -0.00003
O14 -0.00086 0.00011 0.00025
O15 0.00141 -0.00162 -0.00052
O16 -0.00031 0.00009 -0.00100
Ag1 0.00084 -0.00060 0.00046
Ag2 -0.00025 0.00013 -0.00050
Ag3 -0.00078 -0.00018 0.00163
In1 -0.00041 -0.00085 -0.00178
In2 0.00068 0.00060 -0.00240
In3 0.00023 -0.00112 -0.00043

N1 moved by 0.01500 0.00000 0.00003; energy -50243.334186
N1 -0.58976 0.11869 0.29320
N2 -0.00314 -0.01391 -0.00463
N3 0.00423 0.00659 -0.00835
N4 -0.00211 -0.00336 0.00459
O1 0.00170 0.00315 0.00310
O2 0.00005 0.00290 0.00262
O3 0.00064 0.00049 -0.00419
O4 -0.00002 0.00496 0.00765
O5 0.15316 -0.07289 -0.02561
O6 0.00218 0.00238 -0.00015
O7 0.00022 0.01338 0.00334
O8 0.00173 0.00716 -0.00189
O9 -0.00208 -0.00679 0.00500
O10 -0.00414 -0.00479 0.00713
O11 0.00159 -0.00122 0.00916
O12 0.25865 -0.08617 -0.17347
O13 -0.00035 -0.00008 -0.00018
O14 0.00275 -0.00576 0.00801
O15 0.00089 -0.00016 0.00520
O16 0.16735 0.04552 -0.09211
Ag1 0.00465 -0.00725 0.01455
Ag2 0.00051 -0.00607 -0.01489
Ag3 -0.00137 0.00183 0.00764
In1 0.00148 0.00363 -0.02769
In2 0.00080 0.00228 -0.01000
In3 0.00038 -0.00449 -0.00801

N1 moved by -0.01500 0.00000 -0.00003; energy -50243.334259
N1 0.57775 -0.10229 -0.28054
N2 -0.00155 0.01127 0.00428
N3 -0.00723 -0.00274 0.01207
N4 0.00287 0.00604 -0.00432
O1 0.00059 -0.00112 -0.00271
O2 -0.00009 -0.00066 -0.00203
O3 -0.00098 -0.00054 0.00240
O4 0.00047 -0.00315 -0.00798
O5 -0.14884 0.07489 0.02407
O6 -0.00433 -0.00473 0.00147
O7 -0.00055 -0.00966 -0.00279
O8 -0.00057 -0.00868 0.00351
O9 0.00273 0.00467 -0.00452
O10 0.00294 0.00495 -0.00572
O11 0.00081 -0.00024 -0.00447
O12 -0.24549 0.07539 0.14994
O13 -0.00078 -0.00161 0.00011
O14 -0.00449 0.00584 -0.00753
O15 0.00191 -0.00307 -0.00622
O16 -0.16941 -0.05075 0.09854
Ag1 -0.00296 0.00611 -0.01352
Ag2 -0.00104 0.00644 0.01405
Ag3 -0.00010 -0.00219 -0.00424
In1 -0.00229 -0.00528 0.02382
In2 0.00055 -0.00109 0.00520
In3 0.00008 0.00222 0.00715

N1 moved by -0.00246 0.01480 0.00000; energy -50243.330072
N1 0.21002 -1.12879 0.01587
N2 0.00510 0.03031 -0.00031
N3 0.00547 -0.00012 -0.01182
N4 0.00098 0.03399 0.00536
O1 -0.00045 -0.00548 0.00094
O2 -0.00012 0.00026 -0.00227
O3 -0.00107 -0.00911 -0.00377
O4 0.00095 0.01272 0.00173
O5 -0.11133 0.57424 0.00602
O6 -0.00731 -0.01933 -0.00274
O7 -0.00114 -0.01695 -0.00857
O8 -0.00477 -0.01765 0.00800
O9 0.00138 0.00256 0.00232
O10 -0.00296 0.00436 0.01257
O11 0.00109 -0.00389 0.00618
O12 -0.13018 0.24713 0.10965
O13 0.00289 -0.01927 -0.01086
O14 -0.00073 -0.01028 0.01289
O15 -0.00313 0.00504 0.00794
O16 0.03611 0.24574 -0.09834
Ag1 -0.00678 0.03917 -0.00424
Ag2 -0.00048 0.00440 0.01037
Ag3 0.00623 0.02610 -0.03003
In1 -0.00107 -0.00219 -0.03403
In2 0.00086 0.01219 -0.00112
In3 0.00047 -0.00513 0.00826

N1 moved by 0.00246 -0.01480 0.00000; energy -50243.330352
N1 -0.20029 1.07065 -0.01396
N2 -0.00973 -0.03294 -0.00011
N3 -0.00849 0.00398 0.01545
N4 -0.00016 -0.03079 -0.00507
O1 0.00274 0.00750 -0.00053
O2 0.00008 0.00196 0.00282
O3 0.00076 0.00897 0.00195
O4 -0.00050 -0.01079 -0.00213
O5 0.09876 -0.49806 -0.00835
O6 0.00509 0.01654 0.00397
O7 0.00084 0.02080 0.00921
O8 0.00587 0.01598 -0.00630
O9 -0.00069 -0.00460 -0.00186
O10 0.00176 -0.00421 -0.01110
O11 0.00133 0.00239 -0.00154
O12 0.14359 -0.25248 -0.12626
O13 -0.00404 0.01742 0.01067
O14 -0.00105 0.01025 -0.01239
O15 0.00596 -0.00830 -0.00900
O16 -0.04373 -0.25566 0.11001
Ag1 0.00881 -0.04095 0.00541
Ag2 0.00004 -0.00400 -0.01132
Ag3 -0.00764 -0.02607 0.03277
In1 0.00023 0.00050 0.03021
In2 0.00049 -0.01087 -0.00362
In3 -0.00001 0.00279 -0.00892

N1 moved by -0.00238 -0.00125 0.01476; energy -50243.331786
N1 0.36400 0.16019 -0.85315
N2 -0.00356 0.00668 0.00538
N3 -0.01383 -0.00394 0.02354
N4 0.00277 -0.00575 -0.00569
O1 0.00117 -0.00015 -0.00439
O2 -0.00006 -0.00115 -0.00227
O3 -0.00126 0.00106 0.00219
O4 0.00051 -0.00723 -0.01319
O5 -0.03680 -0.04432 0.15605
O6 -0.00109 0.00226 0.00351
O7 0.00064 -0.00662 -0.00166
O8 0.00041 -0.00669 0.00243
O9 0.00418 0.00673 -0.00775
O10 0.00463 0.00542 -0.01210
O11 0.00122 0.00061 -0.00930
O12 -0.16941 0.06476 0.33189
O13 -0.00219 0.00486 0.00303
O14 -0.00320 0.01035 -0.01734
O15 0.00421 -0.00672 -0.01243
O16 -0.14597 -0.15733 0.35333
Ag1 -0.00018 -0.00690 -0.02284
Ag2 -0.00156 0.00881 0.02005
Ag3 -0.00277 -0.01620 0.00174
In1 -0.00249 -0.00990 0.04159
In2 0.00052 -0.00507 0.00782
In3 0.00008 0.00628 0.00955

N1 moved by 0.00238 0.00125 -0.01476; energy -50243.331797
N1 -0.37216 -0.11282 0.85003
N2 -0.00123 -0.00945 -0.00570
N3 0.01083 0.00791 -0.01989
N4 -0.00190 0.00844 0.00576
O1 0.00121 0.00216 0.00463
O2 0.00001 0.00328 0.00290
O3 0.00088 -0.00110 -0.00381
O4 -0.00006 0.00884 0.01266
O5 0.04023 0.04350 -0.15783
O6 -0.00108 -0.00464 -0.00205
O7 -0.00086 0.01052 0.00200
O8 0.00083 0.00527 -0.00086
O9 -0.00356 -0.00895 0.00823
O10 -0.00586 -0.00542 0.01360
O11 0.00119 -0.00200 0.01394
O12 0.19883 -0.08146 -0.36114
O13 0.00103 -0.00646 -0.00296
O14 0.00138 -0.01000 0.01802
O15 -0.00136 0.00342 0.01136
O16 0.12463 0.13010 -0.32538
Ag1 0.00186 0.00597 0.02352
Ag2 0.00113 -0.00873 -0.02097
Ag3 0.00125 0.01593 0.00180
In1 0.00159 0.00782 -0.04472
In2 0.00082 0.00619 -0.01266
In3 0.00038 -0.00829 -0.01048

N2 moved by 0.01500 0.00000 0.00003; energy -50243.334185
N1 -0.00150 0.00798 0.00019
N2 -0.58694 -0.12656 0.32399
N3 -0.00547 0.00399 0.00999
N4 0.00990 0.00144 -0.01580
O1 0.24061 -0.01082 -0.20154
O2 -0.00021 0.00712 0.01030
O3 -0.00192 0.00035 0.01211
O4 0.00017 0.00255 0.00096
O5 0.00134 -0.00603 -0.00076
O6 -0.00289 -0.00479 0.00611
O7 0.13400 -0.00677 -0.04092
O8 0.20747 0.12625 -0.07824
O9 0.00005 -0.00109 -0.00301
O10 0.00225 -0.00137 -0.00447
O11 0.00126 -0.00691 0.01139
O12 0.00392 -0.00086 -0.00237
O13 -0.00372 0.00469 0.00872
O14 -0.00076 -0.00094 0.00673
O15 0.00354 -0.00516 -0.00478
O16 -0.00089 -0.00350 0.00228
Ag1 0.00102 -0.00492 -0.00261
Ag2 0.00490 0.01072 0.00442
Ag3 -0.00726 0.01218 -0.00205
In1 -0.00031 0.00375 -0.00711
In2 0.00119 0.00570 -0.02751
In3 0.00028 -0.00696 -0.00605

N2 moved by -0.01500 0.00000 -0.00003; energy -50243.334271
N1 0.00011 -0.00678 0.00154
N2 0.57922 0.13589 -0.31333
N3 0.00245 -0.00012 -0.00622
N4 -0.00912 0.00135 0.01602
O1 -0.23309 0.01281 0.18302
O2 0.00014 -0.00504 -0.00979
O3 0.00159 -0.00045 -0.01383
O4 0.00029 -0.00085 -0.00133
O5 0.00167 0.00648 -0.00139
O6 0.00071 0.00239 -0.00478
O7 -0.13395 0.01077 0.04188
O8 -0.20888 -0.14015 0.08718
O9 0.00060 -0.00106 0.00349
O10 -0.00347 0.00149 0.00586
O11 0.00115 0.00555 -0.00675
O12 -0.00152 0.00152 -0.00096
O13 0.00259 -0.00637 -0.00877
O14 -0.00096 0.00116 -0.00624
O15 -0.00071 0.00192 0.00376
O16 0.00030 0.00371 -0.00429
Ag1 0.00073 0.00377 0.00344
Ag2 -0.00525 -0.01042 -0.00539
Ag3 0.00557 -0.01224 0.00529
In1 -0.00051 -0.00546 0.00352
In2 0.00017 -0.00462 0.02292
In3 0.00018 0.00478 0.00513

N2 moved by -0.00246 0.01480 0.00000; energy -50243.331478
N1 -0.01301 0.02889 0.00958
N2 -0.02473 -0.96807 -0.05785
N3 0.00056 0.02309 0.00042
N4 0.00589 -0.00146 -0.00990
O1 -0.04341 0.18919 0.04853
O2 0.00085 0.00085 -0.00165
O3 0.00029 0.00504 0.00848
O4 0.00021 -0.00289 -0.00210
O5 0.00642 -0.01929 -0.00096
O6 -0.00137 -0.00182 0.00215
O7 -0.02884 0.35467 0.11101
O8 0.10128 0.38539 -0.09478
O9 -0.00313 -0.01424 0.00073
O10 -0.00151 -0.00841 0.00226
O11 0.00178 0.00657 0.00579
O12 0.00925 -0.01541 -0.01359
O13 -0.00492 0.00648 0.00601
O14 -0.00033 0.00054 -0.00340
O15 0.00374 -0.01046 -0.00427
O16 -0.00162 -0.00937 -0.00250
Ag1 -0.00730 -0.00724 0.02406
Ag2 0.00141 0.02762 -0.02727
Ag3 -0.00305 0.03456 -0.01181
In1 -0.00028 0.00265 0.00365
In2 0.00131 -0.01011 0.00426
In3 0.00051 0.00329 0.00316

N2 moved by 0.00246 -0.01480 0.00000; energy -50243.331577
N1 0.01162 -0.02779 -0.00782
N2 0.04287 0.95487 0.01785
N3 -0.00351 -0.01929 0.00318
N4 -0.00516 0.00425 0.01035
O1 0.04494 -0.18656 -0.04772
O2 -0.00090 0.00121 0.00215
O3 -0.00064 -0.00513 -0.01044
O4 0.00025 0.00457 0.00175
O5 -0.00340 0.01994 -0.00124
O6 -0.00084 -0.00064 -0.00083
O7 0.02692 -0.31044 -0.08742
O8 -0.12074 -0.41724 0.11253
O9 0.00379 0.01217 -0.00016
O10 0.00020 0.00850 -0.00075
O11 0.00066 -0.00782 -0.00120
O12 -0.00679 0.01604 0.01020
O13 0.00380 -0.00819 -0.00612
O14 -0.00140 -0.00028 0.00386
O15 -0.00093 0.00728 0.00335
O16 0.00102 0.00963 0.00046
Ag1 0.00898 0.00596 -0.02322
Ag2 -0.00184 -0.02715 0.02598
Ag3 0.00163 -0.03525 0.01536
In1 -0.00055 -0.00443 -0.00723
In2 0.00005 0.01115 -0.00878
In3 -0.00004 -0.00537 -0.00408

N2 moved by -0.00238 -0.00125 0.01476; energy -50243.331108
N1 -0.00381 -0.00386 0.00489
N2 0.40508 0.12436 -0.93161
N3 0.00574 0.00673 -0.01164
N4 -0.01410 0.00003 0.02463
O1 -0.20805 0.02344 0.45957
O2 0.00104 -0.00596 -0.01440
O3 0.00481 0.00149 -0.01698
O4 0.00030 -0.00240 -0.00267
O5 0.00233 0.00317 -0.00211
O6 0.00273 0.00539 -0.00818
O7 -0.05655 0.06730 0.22059
O8 -0.13789 -0.18532 0.23974
O9 -0.00039 -0.00578 0.00642
O10 -0.00550 -0.00172 0.01034
O11 0.00135 0.01233 -0.01103
O12 0.00206 -0.00134 -0.00571
O13 0.00303 -0.00777 -0.01280
O14 -0.00093 0.00160 -0.01063
O15 -0.00121 0.00033 0.00483
O16 0.00130 0.00320 -0.00634
Ag1 -0.00033 0.00781 0.01570
Ag2 -0.00394 -0.01914 -0.01724
Ag3 0.00388 -0.01710 0.00529
In1 -0.00051 -0.00689 0.00802
In2 -0.00068 -0.00979 0.03915
In3 0.00025 0.00991 0.01214

N2 moved by 0.00238 0.00125 -0.01476; energy -50243.330859
N1 0.00262 0.00516 -0.00339
N2 -0.43480 -0.11399 0.97708
N3 -0.00887 -0.00299 0.01557
N4 0.01492 0.00272 -0.02436
O1 0.24952 -0.02550 -0.51635
O2 -0.00109 0.00824 0.01527
O3 -0.00515 -0.00155 0.01519
O4 0.00015 0.00424 0.00230
O5 0.00066 -0.00268 0.00003
O6 -0.00490 -0.00777 0.00956
O7 0.05412 -0.05457 -0.21583
O8 0.12702 0.16570 -0.23117
O9 0.00108 0.00376 -0.00605
O10 0.00433 0.00187 -0.00908
O11 0.00111 -0.01389 0.01552
O12 0.00025 0.00202 0.00258
O13 -0.00418 0.00608 0.01280
O14 -0.00079 -0.00144 0.01115
O15 0.00406 -0.00359 -0.00597
O16 -0.00200 -0.00310 0.00447
Ag1 0.00189 -0.00874 -0.01470
Ag2 0.00359 0.01908 0.01651
Ag3 -0.00547 0.01677 -0.00218
In1 -0.00032 0.00523 -0.01163
In2 0.00205 0.01135 -0.04431
In3 0.00021 -0.01240 -0.01305

N3 moved by 0.01500 0.00000 0.00003; energy -50243.334843
N1 0.00503 0.00868 -0.01003
N2 -0.00632 -0.00001 0.00667
N3 -0.49861 -0.05840 0.26227
N4 0.00396 0.00197 -0.00546
O1 0.00335 0.00043 -0.00460
O2 0.00123 -0.00306 0.00117
O3 -0.00219 -0.00045 0.00305
O4 0.00344 -0.00166 0.00840
O5 0.00272 -0.00419 0.00326
O6 -0.00156 -0.00342 0.00385
O7 0.00156 0.00003 -0.00118
O8 0.00097 0.00061 -0.00108
O9 0.13687 0.06638 -0.03593
O10 0.19319 0.04468 -0.13626
O11 0.00492 0.00165 -0.00057
O12 -0.00109 0.00021 0.00411
O13 -0.00154 0.00093 0.00337
O14 -0.00138 0.00343 0.00531
O15 0.15332 -0.05050 -0.08147
O16 -0.00366 -0.00535 0.00712
Ag1 0.00056 0.00087 -0.00260
Ag2 0.00556 0.00570 0.00753
Ag3 0.00302 -0.01140 -0.00850
In1 -0.00481 -0.00929 -0.01461
In2 0.00057 0.00018 -0.00239
In3 0.00089 0.01201 -0.01144

N3 moved by -0.01500 0.00000 -0.00003; energy -50243.334863
N1 -0.00643 -0.00732 0.01171
N2 0.00161 -0.00280 -0.00707
N3 0.50066 0.06861 -0.26735
N4 -0.00322 0.00082 0.00575
O1 -0.00106 0.00163 0.00504
O2 -0.00129 0.00538 -0.00064
O3 0.00186 0.00036 -0.00484
O4 -0.00302 0.00337 -0.00878
O5 0.00036 0.00460 -0.00535
O6 -0.00061 0.00104 -0.00253
O7 -0.00189 0.00387 0.00170
O8 0.00025 -0.00204 0.00268
O9 -0.13762 -0.06733 0.03545
O10 -0.19702 -0.04903 0.15095
O11 -0.00253 -0.00314 0.00531
O12 0.00345 0.00035 -0.00745
O13 0.00043 -0.00266 -0.00347
O14 -0.00034 -0.00333 -0.00494
O15 -0.15137 0.04421 0.07662
O16 0.00304 0.00552 -0.00913
Ag1 0.00112 -0.00205 0.00356
Ag2 -0.00614 -0.00521 -0.00865
Ag3 -0.00450 0.01089 0.01162
In1 0.00405 0.00758 0.01119
In2 0.00078 0.00101 -0.00245
In3 -0.00056 -0.01429 0.01105

N3 moved by -0.00246 0.01480 0.00000; energy -50243.330606
N1 0.00302 -0.00190 -0.00272
N2 0.00026 0.01998 0.00581
N3 0.00700 -1.08707 -0.02838
N4 0.00156 0.00591 -0.00014
O1 0.00135 -0.00551 -0.00182
O2 -0.00026 -0.01593 0.01004
O3 -0.00120 -0.00161 -0.00130
O4 0.00074 0.03558 0.00746
O5 0.00136 0.00243 0.00122
O6 -0.00177 -0.00426 0.00316
O7 0.00036 -0.01041 -0.00333
O8 -0.00389 -0.01108 0.00108
O9 0.05269 0.53129 -0.03455
O10 0.01684 0.21028 -0.05583
O11 0.00039 -0.01856 -0.00488
O12 0.00043 0.00020 0.00048
O13 -0.00038 -0.00433 -0.00009
O14 -0.00105 -0.00351 -0.00707
O15 -0.07514 0.31000 0.14580
O16 -0.00117 0.00064 -0.00019
Ag1 0.00088 0.00209 0.00234
Ag2 -0.00522 0.02318 -0.01363
Ag3 -0.00205 -0.00945 0.01036
In1 0.00069 -0.00035 0.03834
In2 0.00093 0.02641 0.00267
In3 0.00362 0.00602 -0.07483

N3 moved by 0.00246 -0.01480 0.00000; energy -50243.330706
N1 -0.00432 0.00330 0.00430
N2 -0.00507 -0.02261 -0.00599
N3 -0.03175 1.05406 0.06673
N4 -0.00075 -0.00308 0.00031
O1 0.00102 0.00746 0.00209
O2 0.00024 0.01816 -0.00935
O3 0.00082 0.00152 -0.00040
O4 -0.00032 -0.03365 -0.00772
O5 0.00171 -0.00205 -0.00328
O6 -0.00042 0.00182 -0.00173
O7 -0.00063 0.01422 0.00377
O8 0.00508 0.00963 0.00044
O9 -0.03777 -0.47049 0.02618
O10 -0.01975 -0.21017 0.05873
O11 0.00204 0.01708 0.00968
O12 0.00192 0.00034 -0.00370
O13 -0.00075 0.00261 0.00006
O14 -0.00067 0.00357 0.00748
O15 0.08691 -0.33920 -0.17395
O16 0.00049 -0.00053 -0.00172
Ag1 0.00078 -0.00325 -0.00140
Ag2 0.00485 -0.02314 0.01288
Ag3 0.00046 0.00888 -0.00713
In1 -0.00149 -0.00138 -0.04183
In2 0.00043 -0.02511 -0.00758
In3 -0.00307 -0.00799 0.07312

N3 moved by -0.00238 -0.00125 0.01476; energy -50243.330856
N1 -0.01205 -0.01596 0.02189
N2 0.00615 -0.00348 -0.01427
N3 0.35652 0.11819 -0.99045
N4 -0.00651 0.00126 0.01112
O1 -0.00303 0.00162 0.01034
O2 -0.00030 0.00544 0.00022
O3 0.00371 0.00060 -0.00862
O4 -0.00082 0.01069 -0.01829
O5 0.00019 0.00956 -0.00918
O6 -0.00015 0.00262 -0.00534
O7 -0.00360 0.00502 0.00308
O8 -0.00008 -0.00433 0.00623
O9 -0.05953 -0.11022 0.19873
O10 -0.19427 -0.11268 0.46693
O11 0.00032 -0.01240 0.00375
O12 0.00497 0.00181 -0.01402
O13 0.00143 -0.00507 -0.00711
O14 -0.00068 -0.00437 -0.00946
O15 -0.08563 0.11045 0.29706
O16 0.00633 0.01105 -0.01731
Ag1 0.00142 -0.00329 0.00641
Ag2 -0.00812 -0.01781 -0.01955
Ag3 -0.00752 0.02376 0.02584
In1 0.00291 0.02027 0.04055
In2 0.00057 0.00586 0.00079
In3 -0.00221 -0.03854 0.02067

N3 moved by 0.00238 0.00125 -0.01476; energy -50243.330990
N1 0.01073 0.01694 -0.02006
N2 -0.01077 0.00071 0.01374
N3 -0.33958 -0.07857 0.96131
N4 0.00725 0.00161 -0.01081
O1 0.00528 0.00045 -0.00984
O2 0.00028 -0.00324 0.00026
O3 -0.00403 -0.00070 0.00683
O4 0.00122 -0.00906 0.01783
O5 0.00277 -0.00889 0.00694
O6 -0.00203 -0.00505 0.00667
O7 0.00326 -0.00113 -0.00249
O8 0.00127 0.00283 -0.00458
O9 0.06170 0.11207 -0.19766
O10 0.16169 0.09377 -0.41455
O11 0.00219 0.01073 0.00071
O12 -0.00256 -0.00113 0.01076
O13 -0.00255 0.00331 0.00697
O14 -0.00105 0.00462 0.00977
O15 0.09867 -0.13507 -0.31660
O16 -0.00695 -0.01079 0.01524
Ag1 0.00027 0.00207 -0.00546
Ag2 0.00749 0.01837 0.01823
Ag3 0.00576 -0.02382 -0.02230
In1 -0.00385 -0.02228 -0.04395
In2 0.00078 -0.00464 -0.00545
In3 0.00274 0.03690 -0.02152

N4 moved by 0.01500 0.00000 0.00003; energy -50243.334650
N1 -0.00316 0.00080 0.00284
N2 0.00714 0.00580 -0.01272
N3 0.00210 0.00370 -0.00439
N4 -0.52808 -0.12361 0.27860
O1 -0.00294 -0.00011 0.00851
O2 0.00315 0.00122 0.00974
O3 0.21869 0.04208 -0.17312
O4 0.00163 -0.00529 0.00156
O5 0.00235 0.00035 -0.00314
O6 0.15316 0.10106 -0.03968
O7 -0.00157 -0.00039 0.00427
O8 -0.00062 -0.00859 0.00811
O9 -0.00018 -0.00391 0.00385
O10 -0.00264 -0.00121 0.00470
O11 0.00015 0.00281 0.00717
O12 0.00255 -0.00077 -0.00269
O13 0.14463 -0.02680 -0.05836
O14 0.00347 0.00127 -0.00339
O15 0.00032 -0.00006 0.00338
O16 0.00110 0.00110 -0.00451
Ag1 0.00721 0.01308 0.00628
Ag2 0.00020 0.00205 -0.00423
Ag3 -0.00497 -0.00890 -0.00098
In1 -0.00057 0.00125 -0.00037
In2 -0.00434 -0.00895 -0.01163
In3 0.00122 0.01203 -0.01982

N4 moved by -0.01500 0.00000 -0.00003; energy -50243.334668
N1 0.00181 0.00045 -0.00111
N2 -0.01186 -0.00852 0.01238
N3 -0.00508 0.00016 0.00809
N4 0.52289 0.12578 -0.26639
O1 0.00523 0.00213 -0.00813
O2 -0.00317 0.00099 -0.00916
O3 -0.21513 -0.03824 0.15536
O4 -0.00116 0.00692 -0.00187
O5 0.00070 0.00014 0.00101
O6 -0.15416 -0.10851 0.04314
O7 0.00127 0.00424 -0.00374
O8 0.00183 0.00712 -0.00652
O9 0.00082 0.00175 -0.00335
O10 0.00139 0.00134 -0.00327
O11 0.00226 -0.00417 -0.00240
O12 -0.00016 0.00138 -0.00063
O13 -0.14500 0.02663 0.06035
O14 -0.00517 -0.00102 0.00379
O15 0.00249 -0.00317 -0.00437
O16 -0.00172 -0.00091 0.00247
Ag1 -0.00555 -0.01434 -0.00536
Ag2 -0.00070 -0.00179 0.00317
Ag3 0.00345 0.00871 0.00440
In1 -0.00026 -0.00297 -0.00318
In2 0.00563 0.01020 0.00673
In3 -0.00065 -0.01428 0.01856

N4 moved by -0.00246 0.01480 0.00000; energy -50243.331012
N1 -0.00486 0.03211 -0.00468
N2 -0.00395 -0.00552 0.00036
N3 -0.00154 0.00621 0.00324
N4 -0.02314 -1.02739 -0.06654
O1 0.00120 0.00209 0.00008
O2 -0.00105 0.03773 0.00807
O3 0.01241 0.19644 -0.03358
O4 0.00017 -0.01452 0.00869
O5 0.00293 -0.02080 -0.00235
O6 0.07423 0.45459 -0.04037
O7 0.00006 0.00375 0.00163
O8 0.00235 0.00005 0.00003
O9 -0.00001 -0.00389 0.00177
O10 -0.00078 -0.00092 -0.00030
O11 0.00123 -0.00565 -0.00732
O12 0.00569 -0.00850 -0.00442
O13 -0.06445 0.33957 0.15333
O14 -0.00219 -0.02060 -0.00466
O15 0.00199 -0.00531 -0.00143
O16 -0.00211 -0.01162 0.00685
Ag1 0.00125 0.01771 -0.01474
Ag2 -0.00070 0.00264 0.00247
Ag3 -0.00223 -0.00386 0.01648
In1 -0.00023 0.02549 0.00134
In2 0.00175 0.00296 0.04548
In3 0.00197 0.00726 -0.06946

N4 moved by 0.00246 -0.01480 0.00000; energy -50243.330870
N1 0.00357 -0.03107 0.00631
N2 -0.00091 0.00255 -0.00061
N3 -0.00150 -0.00239 0.00056
N4 0.05054 1.05543 0.02744
O1 0.00115 -0.00002 0.00022
O2 0.00104 -0.03570 -0.00763
O3 -0.01263 -0.19733 0.03270
O4 0.00025 0.01622 -0.00916
O5 0.00006 0.02148 0.00036
O6 -0.09647 -0.51189 0.05244
O7 -0.00034 0.00020 -0.00111
O8 -0.00109 -0.00133 0.00137
O9 0.00066 0.00179 -0.00137
O10 -0.00043 0.00105 0.00165
O11 0.00119 0.00437 0.01207
O12 -0.00333 0.00918 0.00115
O13 0.05669 -0.31102 -0.12586
O14 0.00049 0.02084 0.00497
O15 0.00083 0.00207 0.00036
O16 0.00144 0.01179 -0.00879
Ag1 0.00057 -0.01878 0.01542
Ag2 0.00020 -0.00242 -0.00350
Ag3 0.00067 0.00372 -0.01329
In1 -0.00061 -0.02729 -0.00478
In2 -0.00047 -0.00166 -0.05030
In3 -0.00157 -0.00975 0.06936

N4 moved by -0.00238 -0.00125 0.01476; energy -50243.330942
N1 0.00445 0.00387 -0.00352
N2 -0.01951 -0.01482 0.02273
N3 -0.00764 0.00008 0.01277
N4 0.35256 0.09701 -0.96486
O1 0.00894 0.00348 -0.01523
O2 -0.00102 0.01037 -0.01770
O3 -0.18855 -0.06815 0.43941
O4 -0.00073 0.00615 -0.00081
O5 0.00172 -0.00120 0.00371
O6 -0.07449 -0.13692 0.20369
O7 0.00240 0.00674 -0.00750
O8 0.00446 0.01286 -0.01313
O9 0.00123 0.00306 -0.00561
O10 0.00268 0.00218 -0.00613
O11 0.00210 -0.00562 -0.00683
O12 -0.00141 0.00106 0.00050
O13 -0.08257 0.11899 0.28544
O14 -0.00159 -0.01138 0.00294
O15 0.00336 -0.00526 -0.00753
O16 -0.00326 -0.00392 0.00651
Ag1 -0.00716 -0.02862 -0.01455
Ag2 -0.00114 -0.00292 0.00639
Ag3 0.00472 0.02199 0.01777
In1 -0.00042 0.00359 -0.00084
In2 0.00419 0.02443 0.03808
In3 -0.00333 -0.03702 0.02426

N4 moved by 0.00238 0.00125 -0.01476; energy -50243.330718
N1 -0.00591 -0.00258 0.00526
N2 0.01494 0.01242 -0.02329
N3 0.00468 0.00372 -0.00911
N4 -0.37719 -0.11954 1.00494
O1 -0.00668 -0.00151 0.01569
O2 0.00103 -0.00811 0.01841
O3 0.22362 0.08162 -0.49535
O4 0.00117 -0.00441 0.00056
O5 0.00133 0.00167 -0.00590
O6 0.06917 0.12792 -0.20239
O7 -0.00273 -0.00296 0.00799
O8 -0.00327 -0.01458 0.01489
O9 -0.00058 -0.00518 0.00612
O10 -0.00394 -0.00206 0.00756
O11 0.00032 0.00414 0.01164
O12 0.00386 -0.00049 -0.00388
O13 0.07445 -0.10194 -0.27139
O14 -0.00021 0.01182 -0.00235
O15 -0.00056 0.00206 0.00656
O16 0.00266 0.00415 -0.00857
Ag1 0.00900 0.02738 0.01579
Ag2 0.00065 0.00321 -0.00745
Ag3 -0.00640 -0.02270 -0.01468
In1 -0.00041 -0.00533 -0.00285
In2 -0.00273 -0.02294 -0.04308
In3 0.00373 0.03425 -0.02512

O1 moved by 0.01500 0.00000 0.00003; energy -50243.336733
N1 -0.00012 -0.00086 0.00078
N2 0.23196 -0.00640 -0.18491
N3 0.00070 0.00246 -0.00192
N4 -0.00370 0.00073 0.00730
O1 -0.24981 0.00528 0.31531
O2 -0.00165 -0.00133 -0.00310
O3 0.00149 0.00093 -0.00659
O4 0.00029 0.00038 -0.00113
O5 0.00153 0.00171 -0.00118
O6 -0.00008 0.00081 -0.00194
O7 -0.01659 -0.03481 -0.04715
O8 0.03147 0.04251 -0.08052
O9 0.00015 -0.00244 0.00165
O10 -0.00179 -0.00052 0.00298
O11 0.00405 0.00320 -0.00587
O12 0.00112 0.00015 -0.00105
O13 0.00054 -0.00313 -0.00419
O14 -0.00058 0.00053 -0.00374
O15 0.00059 -0.00104 0.00071
O16 -0.00067 0.00033 -0.00227
Ag1 -0.00021 0.00106 0.00302
Ag2 -0.00015 -0.00332 -0.00245
Ag3 0.00027 -0.00264 0.00102
In1 -0.00034 -0.00311 0.00193
In2 0.00142 -0.00125 0.00976
In3 0.00009 0.00079 0.00355

O1 moved by -0.01500 0.00000 -0.00003; energy -50243.336684
N1 -0.00125 0.00218 0.00092
N2 -0.24180 0.00407 0.20106
N3 -0.00371 0.00141 0.00568
N4 0.00447 0.00205 -0.00707
O1 0.25511 -0.00256 -0.33374
O2 0.00158 0.00349 0.00367
O3 -0.00182 -0.00100 0.00485
O4 0.00017 0.00133 0.00075
O5 0.00151 -0.00130 -0.00096
O6 -0.00209 -0.00318 0.00327
O7 0.01759 0.03855 0.04778
O8 -0.02953 -0.04495 0.08428
O9 0.00049 0.00026 -0.00116
O10 0.00056 0.00063 -0.00160
O11 -0.00160 -0.00456 0.01041
O12 0.00129 0.00044 -0.00228
O13 -0.00167 0.00143 0.00412
O14 -0.00115 -0.00030 0.00421
O15 0.00223 -0.00220 -0.00174
O16 0.00004 -0.00017 0.00025
Ag1 0.00187 -0.00226 -0.00207
Ag2 -0.00034 0.00356 0.00141
Ag3 -0.00186 0.00236 0.00224
In1 -0.00049 0.00139 -0.00547
In2 0.00001 0.00237 -0.01442
In3 0.00037 -0.00298 -0.00440

O1 moved by -0.00246 0.01480 0.00000; energy -50243.337157
N1 0.00133 -0.00527 -0.00046
N2 -0.05228 0.18487 0.06901
N3 -0.00244 -0.00472 0.00240
N4 -0.00008 0.00237 0.00138
O1 0.04646 -0.18762 -0.10128
O2 0.00002 0.00065 0.00345
O3 -0.00009 -0.00116 -0.00213
O4 0.00023 0.00184 0.00054
O5 0.00055 0.00444 -0.00130
O6 -0.00119 -0.00151 0.00063
O7 -0.04531 0.01404 0.10929
O8 0.04799 -0.01720 -0.07159
O9 0.00070 0.00394 -0.00021
O10 -0.00055 0.00158 0.00006
O11 0.00169 -0.00280 -0.00222
O12 -0.00041 0.00315 -0.00016
O13 0.00019 -0.00236 -0.00111
O14 -0.00094 0.00047 0.00051
O15 0.00090 0.00147 0.00096
O16 0.00039 0.00228 -0.00099
Ag1 0.00322 0.00097 -0.00373
Ag2 0.00095 0.00616 0.00534
Ag3 -0.00015 -0.00597 0.00465
In1 -0.00046 -0.00284 -0.00314
In2 -0.00082 0.00538 -0.00707
In3 0.00009 -0.00214 -0.00285

O1 moved by 0.00246 -0.01480 0.00000; energy -50243.337129
N1 -0.00270 0.00651 0.00219
N2 0.04919 -0.18872 -0.07140
N3 -0.00052 0.00863 0.00128
N4 0.00079 0.00041 -0.00104
O1 -0.04474 0.19022 0.10066
O2 -0.00008 0.00141 -0.00297
O3 -0.00024 0.00107 0.00030
O4 0.00023 -0.00015 -0.00093
O5 0.00249 -0.00396 -0.00084
O6 -0.00097 -0.00085 0.00067
O7 0.04413 -0.01027 -0.10587
O8 -0.04723 0.01639 0.07331
O9 -0.00004 -0.00620 0.00071
O10 -0.00070 -0.00149 0.00136
O11 0.00073 0.00145 0.00675
O12 0.00280 -0.00254 -0.00319
O13 -0.00129 0.00061 0.00097
O14 -0.00078 -0.00024 -0.00006
O15 0.00190 -0.00471 -0.00197
O16 -0.00100 -0.00208 -0.00105
Ag1 -0.00152 -0.00216 0.00463
Ag2 -0.00126 -0.00550 -0.00630
Ag3 -0.00139 0.00556 -0.00138
In1 -0.00037 0.00110 -0.00039
In2 0.00220 -0.00446 0.00252
In3 0.00038 0.00000 0.00201

O1 moved by -0.00238 -0.00125 0.01476; energy -50243.333107
N1 0.00193 0.00263 -0.00299
N2 -0.24855 0.00198 0.51507
N3 -0.00659 -0.00038 0.01162
N4 0.00939 0.00274 -0.01531
O1 0.38398 -0.03356 -0.69682
O2 0.00066 0.01091 0.01850
O3 -0.00457 -0.00214 0.01040
O4 0.00013 0.00405 0.00166
O5 0.00050 -0.00076 -0.00006
O6 -0.00343 -0.00561 0.00719
O7 -0.04795 0.08830 0.07992
O8 -0.08810 -0.06605 0.09289
O9 0.00112 0.00188 -0.00376
O10 0.00264 0.00132 -0.00576
O11 -0.00011 -0.01405 0.01431
O12 -0.00104 0.00239 0.00089
O13 -0.00294 0.00376 0.00940
O14 -0.00112 -0.00154 0.00964
O15 0.00328 -0.00389 -0.00494
O16 -0.00072 -0.00118 0.00367
Ag1 0.00286 -0.00260 -0.00914
Ag2 -0.00093 0.00572 0.01041
Ag3 -0.00243 0.00545 0.00095
In1 -0.00041 0.00454 -0.01028
In2 0.00230 0.00615 -0.02976
In3 0.00010 -0.01003 -0.00769

O1 moved by 0.00238 0.00125 -0.01476; energy -50243.333450
N1 -0.00327 -0.00132 0.00464
N2 0.20648 -0.00101 -0.45733
N3 0.00354 0.00416 -0.00779
N4 -0.00854 0.00008 0.01542
O1 -0.33842 0.03055 0.63451
O2 -0.00070 -0.00890 -0.01808
O3 0.00420 0.00204 -0.01206
O4 0.00033 -0.00229 -0.00201
O5 0.00253 0.00120 -0.00206
O6 0.00124 0.00318 -0.00579
O7 0.04558 -0.08144 -0.07724
O8 0.08541 0.06257 -0.08838
O9 -0.00047 -0.00397 0.00421
O10 -0.00384 -0.00117 0.00709
O11 0.00260 0.01281 -0.00979
O12 0.00340 -0.00176 -0.00416
O13 0.00179 -0.00544 -0.00938
O14 -0.00060 0.00175 -0.00915
O15 -0.00045 0.00066 0.00390
O16 0.00009 0.00135 -0.00565
Ag1 -0.00117 0.00142 0.00997
Ag2 0.00053 -0.00552 -0.01138
Ag3 0.00083 -0.00568 0.00231
In1 -0.00042 -0.00627 0.00668
In2 -0.00103 -0.00468 0.02477
In3 0.00036 0.00771 0.00673

O2 moved by 0.01500 0.00000 0.00003; energy -50243.337681
N1 -0.00059 0.00058 0.00079
N2 -0.00257 -0.00052 0.00096
N3 -0.00024 0.00204 0.00185
N4 0.00351 0.00073 -0.00052
O1 -0.00047 0.00080 0.00057
O2 -0.12208 -0.00585 -0.00170
O3 -0.00196 0.00002 -0.00157
O4 -0.01830 0.00135 -0.00007
O5 0.00152 0.00027 -0.00106
O6 0.00559 -0.00275 -0.00017
O7 -0.00022 0.00183 0.00062
O8 0.00043 -0.00076 0.00092
O9 0.00174 -0.00167 0.00109
O10 -0.00093 0.00029 0.00062
O11 0.01088 -0.00036 0.00245
O12 0.00116 0.00035 -0.00163
O13 0.00956 0.00032 0.00193
O14 -0.00153 0.00037 0.00027
O15 0.00141 -0.00179 -0.00064
O16 -0.00029 0.00011 -0.00098
Ag1 0.00080 -0.00050 0.00050
Ag2 -0.00019 0.00000 -0.00066
Ag3 -0.00077 -0.00025 0.00161
In1 -0.00100 -0.00138 -0.00155
In2 0.00072 0.00923 -0.00282
In3 0.11379 -0.00245 -0.00081

O2 moved by -0.01500 0.00000 -0.00003; energy -50243.337680
N1 -0.00074 0.00077 0.00086
N2 -0.00226 -0.00223 -0.00124
N3 -0.00277 0.00208 0.00204
N4 -0.00286 0.00175 0.00071
O1 0.00278 0.00123 -0.00033
O2 0.12239 0.01713 0.00437
O3 0.00171 -0.00004 -0.00021
O4 0.01876 0.00086 -0.00021
O5 0.00152 0.00014 -0.00107
O6 -0.00779 0.00055 0.00101
O7 -0.00006 0.00201 -0.00013
O8 0.00080 -0.00065 0.00063
O9 -0.00112 -0.00080 -0.00045
O10 -0.00033 -0.00025 0.00076
O11 -0.00839 -0.00120 0.00211
O12 0.00122 0.00025 -0.00166
O13 -0.01070 -0.00172 -0.00216
O14 -0.00019 -0.00017 0.00026
O15 0.00143 -0.00155 -0.00048
O16 -0.00035 0.00004 -0.00099
Ag1 0.00086 -0.00072 0.00040
Ag2 -0.00031 0.00027 -0.00031
Ag3 -0.00079 -0.00011 0.00165
In1 0.00018 -0.00031 -0.00204
In2 0.00042 -0.00974 -0.00196
In3 -0.11341 -0.00757 -0.00156

O2 moved by -0.00246 0.01480 0.00000; energy -50243.335895
N1 0.00107 0.00006 -0.00113
N2 0.00368 -0.00067 -0.00642
N3 -0.00588 -0.01590 0.00404
N4 0.00000 0.03847 0.01256
O1 -0.00098 0.00024 0.00961
O2 0.00687 -0.36733 -0.02434
O3 0.00003 -0.00700 -0.00359
O4 0.00244 0.06207 0.01220
O5 0.00109 0.00121 -0.00075
O6 -0.00430 -0.01922 0.01261
O7 -0.00123 0.00282 0.00192
O8 -0.00152 -0.00340 0.00290
O9 0.00153 0.01660 -0.00832
O10 0.00329 0.00522 -0.00398
O11 -0.00249 0.02574 0.00461
O12 0.00008 0.00100 -0.00112
O13 -0.00121 -0.01183 -0.02390
O14 -0.00095 0.01490 -0.00292
O15 0.00115 0.00471 -0.00104
O16 -0.00048 0.00096 0.00148
Ag1 0.00104 -0.00247 0.00108
Ag2 0.00029 -0.00369 -0.00473
Ag3 -0.00102 0.00195 0.00278
In1 -0.00062 -0.03233 0.00239
In2 0.01309 0.20166 0.00528
In3 -0.01498 0.08623 0.00878

O2 moved by 0.00246 -0.01480 0.00000; energy -50243.335924
N1 -0.00243 0.00115 0.00283
N2 -0.00840 -0.00203 0.00611
N3 0.00287 0.01955 -0.00033
N4 0.00087 -0.03515 -0.01243
O1 0.00328 0.00174 -0.00921
O2 -0.01072 0.35634 0.02590
O3 -0.00039 0.00682 0.00186
O4 -0.00216 -0.06149 -0.01293
O5 0.00195 -0.00073 -0.00138
O6 0.00207 0.01661 -0.01102
O7 0.00095 0.00099 -0.00142
O8 0.00270 0.00192 -0.00131
O9 -0.00084 -0.01864 0.00884
O10 -0.00450 -0.00506 0.00537
O11 0.00476 -0.02667 0.00024
O12 0.00231 -0.00038 -0.00220
O13 0.00001 0.00988 0.02355
O14 -0.00077 -0.01466 0.00334
O15 0.00166 -0.00787 0.00008
O16 -0.00014 -0.00075 -0.00354
Ag1 0.00063 0.00131 -0.00014
Ag2 -0.00078 0.00396 0.00362
Ag3 -0.00055 -0.00233 0.00045
In1 -0.00022 0.03045 -0.00591
In2 -0.01013 -0.18350 -0.00981
In3 0.01798 -0.09144 -0.01057

O2 moved by -0.00238 -0.00125 0.01476; energy -50243.338173
N1 0.00147 -0.00143 -0.00140
N2 0.00709 -0.00182 -0.01309
N3 -0.00048 0.01327 0.00271
N4 0.00918 0.00771 -0.01659
O1 -0.00173 0.00381 0.01743
O2 0.01727 0.00853 -0.05421
O3 -0.00310 -0.00238 0.00691
O4 0.00322 0.00685 -0.00626
O5 0.00099 0.00184 -0.00030
O6 -0.00648 -0.00574 0.01333
O7 -0.00310 0.00631 0.00556
O8 -0.00128 -0.00385 0.00508
O9 -0.00030 -0.01116 0.00199
O10 -0.00164 -0.00291 0.00282
O11 -0.00009 0.00260 -0.00229
O12 0.00004 0.00152 0.00050
O13 -0.00351 -0.00497 0.01198
O14 -0.00080 -0.00299 -0.00273
O15 0.00165 -0.00526 -0.00359
O16 -0.00100 -0.00024 -0.00013
Ag1 0.00163 0.00197 -0.00212
Ag2 -0.00049 -0.00053 -0.00083
Ag3 -0.00110 -0.00043 -0.00277
In1 -0.00029 -0.00105 0.00268
In2 -0.00059 -0.01545 0.00937
In3 -0.01658 0.00583 0.02595

O2 moved by 0.00238 0.00125 -0.01476; energy -50243.338169
N1 -0.00280 0.00276 0.00305
N2 -0.01178 -0.00092 0.01274
N3 -0.00256 -0.00938 0.00113
N4 -0.00847 -0.00500 0.01682
O1 0.00410 -0.00167 -0.01678
O2 -0.01769 -0.00574 0.05437
O3 0.00275 0.00232 -0.00868
O4 -0.00277 -0.00491 0.00595
O5 0.00205 -0.00143 -0.00183
O6 0.00440 0.00334 -0.01223
O7 0.00278 -0.00241 -0.00503
O8 0.00248 0.00238 -0.00349
O9 0.00095 0.00895 -0.00150
O10 0.00043 0.00302 -0.00147
O11 0.00252 -0.00410 0.00690
O12 0.00233 -0.00091 -0.00380
O13 0.00243 0.00341 -0.01217
O14 -0.00092 0.00323 0.00326
O15 0.00118 0.00198 0.00249
O16 0.00037 0.00040 -0.00184
Ag1 0.00004 -0.00319 0.00302
Ag2 -0.00002 0.00078 -0.00015
Ag3 -0.00047 0.00009 0.00604
In1 -0.00054 -0.00072 -0.00628
In2 0.00182 0.01542 -0.01400
In3 0.01738 -0.00768 -0.02653

O3 moved by 0.01500 0.00000 0.00003; energy -50243.336883
N1 0.00012 -0.00014 -0.00018
N2 -0.00411 -0.00113 0.00461
N3 -0.00353 0.00057 0.00537
N4 0.21540 0.04842 -0.16167
O1 0.00281 0.00135 -0.00396
O2 -0.00184 0.00102 -0.00295
O3 -0.22864 -0.08049 0.28550
O4 0.00011 0.00485 -0.00089
O5 0.00159 0.00124 -0.00070
O6 0.00819 0.06015 -0.06047
O7 0.00127 0.00133 -0.00463
O8 0.00721 -0.00011 -0.00246
O9 0.00058 0.00057 -0.00168
O10 0.00057 0.00029 -0.00212
O11 0.00150 -0.00325 0.00013
O12 0.00073 0.00031 -0.00090
O13 -0.00366 -0.03277 -0.06959
O14 -0.00089 0.00112 0.00458
O15 0.00209 -0.00229 -0.00255
O16 -0.00067 -0.00048 0.00038
Ag1 -0.00022 -0.00387 -0.00118
Ag2 -0.00049 -0.00086 0.00151
Ag3 0.00114 0.00722 0.00570
In1 -0.00041 -0.00286 -0.00343
In2 0.00140 0.00643 0.00254
In3 -0.00025 -0.00660 0.00904

O3 moved by -0.01500 0.00000 -0.00003; energy -50243.336881
N1 -0.00148 0.00146 0.00185
N2 -0.00064 -0.00153 -0.00491
N3 0.00051 0.00330 -0.00158
N4 -0.21850 -0.04917 0.17556
O1 -0.00050 0.00066 0.00432
O2 0.00182 0.00120 0.00356
O3 0.22988 0.08468 -0.30273
O4 0.00036 -0.00314 0.00053
O5 0.00145 -0.00082 -0.00142
O6 -0.00925 -0.06336 0.06307
O7 -0.00155 0.00251 0.00511
O8 -0.00600 -0.00133 0.00384
O9 0.00006 -0.00274 0.00215
O10 -0.00178 -0.00016 0.00348
O11 0.00091 0.00179 0.00450
O12 0.00166 0.00030 -0.00240
O13 0.00366 0.03120 0.07039
O14 -0.00082 -0.00091 -0.00408
O15 0.00073 -0.00096 0.00150
O16 0.00005 0.00064 -0.00237
Ag1 0.00190 0.00267 0.00208
Ag2 -0.00001 0.00111 -0.00252
Ag3 -0.00268 -0.00764 -0.00246
In1 -0.00042 0.00116 -0.00014
In2 -0.00010 -0.00522 -0.00735
In3 0.00074 0.00433 -0.00996

O3 moved by -0.00246 0.01480 0.00000; energy -50243.336919
N1 -0.00029 -0.00818 0.00140
N2 -0.00173 0.00361 0.00112
N3 -0.00158 0.00053 0.00176
N4 0.00497 0.19753 -0.02441
O1 0.00186 0.00004 -0.00118
O2 0.00030 -0.00577 -0.00210
O3 -0.04381 -0.23420 0.03144
O4 0.00068 0.00484 -0.00228
O5 -0.00002 0.00798 -0.00151
O6 0.06634 0.03948 -0.10310
O7 0.00067 0.00020 -0.00498
O8 -0.00034 -0.00312 0.00116
O9 0.00047 -0.00018 -0.00029
O10 -0.00007 -0.00016 0.00025
O11 0.00143 0.00000 0.00383
O12 0.00041 0.00257 0.00005
O13 -0.03591 -0.02300 0.08942
O14 -0.00066 0.00458 0.00344
O15 0.00132 -0.00061 -0.00043
O16 -0.00029 0.00384 -0.00283
Ag1 0.00345 0.01113 0.00229
Ag2 -0.00022 -0.00107 -0.00060
Ag3 0.00053 0.00714 0.00350
In1 -0.00041 -0.00715 -0.00242
In2 0.00154 0.00209 -0.00771
In3 0.00136 -0.00211 0.01417

O3 moved by 0.00246 -0.01480 0.00000; energy -50243.336923
N1 -0.00103 0.00946 0.00026
N2 -0.00310 -0.00662 -0.00135
N3 -0.00145 0.00335 0.00202
N4 -0.00296 -0.19339 0.02192
O1 0.00049 0.00205 0.00148
O2 -0.00037 0.00801 0.00269
O3 0.04382 0.23338 -0.03331
O4 -0.00022 -0.00314 0.00190
O5 0.00306 -0.00760 -0.00060
O6 -0.07046 -0.04262 0.10671
O7 -0.00096 0.00374 0.00545
O8 0.00166 0.00179 0.00025
O9 0.00017 -0.00199 0.00075
O10 -0.00115 0.00028 0.00111
O11 0.00100 -0.00146 0.00074
O12 0.00198 -0.00197 -0.00333
O13 0.03477 0.02062 -0.08866
O14 -0.00105 -0.00438 -0.00292
O15 0.00150 -0.00264 -0.00062
O16 -0.00039 -0.00367 0.00084
Ag1 -0.00129 -0.01137 -0.00140
Ag2 -0.00029 0.00129 -0.00039
Ag3 -0.00224 -0.00755 -0.00050
In1 -0.00042 0.00546 -0.00112
In2 -0.00019 -0.00089 0.00306
In3 -0.00091 -0.00013 -0.01500

O3 moved by -0.00238 -0.00125 0.01476; energy -50243.333161
N1 -0.00412 -0.00185 0.00318
N2 0.01072 0.00991 -0.01424
N3 0.00278 0.00249 -0.00584
N4 -0.21785 -0.09122 0.49497
O1 -0.00488 -0.00116 0.01124
O2 -0.00042 -0.00117 0.00857
O3 0.35480 0.12243 -0.68012
O4 0.00018 -0.00505 0.00189
O5 0.00051 0.00243 -0.00362
O6 -0.06448 -0.09305 0.05709
O7 -0.00186 -0.00161 0.00568
O8 -0.00447 -0.01528 0.02249
O9 -0.00031 -0.00356 0.00435
O10 -0.00252 -0.00149 0.00505
O11 0.00087 0.00314 0.00922
O12 0.00294 -0.00056 -0.00283
O13 -0.07464 0.06109 0.12621
O14 -0.00148 0.00455 -0.00224
O15 -0.00001 0.00104 0.00461
O16 0.00152 0.00275 -0.00613
Ag1 0.00350 0.00953 0.00747
Ag2 0.00043 0.00256 -0.00537
Ag3 -0.00259 -0.00579 0.00061
In1 -0.00038 -0.00051 -0.00072
In2 0.00205 -0.00944 -0.02236
In3 -0.00028 0.00985 -0.01914

O3 moved by 0.00238 0.00125 -0.01476; energy -50243.333523
N1 0.00272 0.00316 -0.00146
N2 -0.01536 -0.01230 0.01369
N3 -0.00573 0.00139 0.00950
N4 0.18425 0.07978 -0.43962
O1 0.00711 0.00310 -0.01069
O2 0.00038 0.00330 -0.00785
O3 -0.31475 -0.10788 0.61762
O4 0.00027 0.00667 -0.00222
O5 0.00256 -0.00201 0.00145
O6 0.05996 0.08797 -0.05428
O7 0.00151 0.00541 -0.00512
O8 0.00560 0.01367 -0.02119
O9 0.00095 0.00138 -0.00382
O10 0.00126 0.00160 -0.00360
O11 0.00155 -0.00450 -0.00445
O12 -0.00052 0.00116 -0.00052
O13 0.06987 -0.06042 -0.12118
O14 -0.00028 -0.00423 0.00260
O15 0.00281 -0.00425 -0.00558
O16 -0.00213 -0.00258 0.00409
Ag1 -0.00172 -0.01057 -0.00646
Ag2 -0.00092 -0.00227 0.00428
Ag3 0.00097 0.00514 0.00251
In1 -0.00045 -0.00119 -0.00283
In2 -0.00063 0.01048 0.01714
In3 0.00073 -0.01197 0.01798

O4 moved by 0.01500 0.00000 0.00003; energy -50243.337728
N1 -0.00087 0.00140 0.00110
N2 -0.00243 -0.00141 -0.00010
N3 0.00178 0.00315 0.00143
N4 0.00176 0.00149 -0.00066
O1 0.00121 0.00103 0.00010
O2 -0.01855 0.00013 0.00024
O3 -0.00028 0.00042 -0.00090
O4 -0.11610 -0.01057 -0.00411
O5 0.00137 -0.00006 -0.00094
O6 0.00020 -0.00107 0.00159
O7 -0.00012 0.00192 0.00023
O8 0.00064 -0.00067 0.00076
O9 0.00561 -0.00241 0.00171
O10 -0.00263 -0.00051 -0.00003
O11 0.00063 -0.00073 0.00224
O12 0.00117 0.00008 -0.00128
O13 -0.00066 -0.00103 -0.00006
O14 0.00905 0.00020 0.00041
O15 0.01238 -0.00053 0.00047
O16 -0.00154 0.00019 -0.00055
Ag1 0.00089 -0.00059 0.00038
Ag2 -0.00028 0.00029 -0.00041
Ag3 -0.00080 -0.00027 0.00153
In1 -0.00093 0.00333 -0.00194
In2 0.00014 0.00074 -0.00227
In3 0.10836 0.00548 0.00106

O4 moved by -0.01500 0.00000 -0.00003; energy -50243.337722
N1 -0.00042 0.00001 0.00052
N2 -0.00232 -0.00134 -0.00021
N3 -0.00471 0.00096 0.00236
N4 -0.00104 0.00105 0.00078
O1 0.00109 0.00100 0.00027
O2 0.01851 0.00158 0.00028
O3 -0.00002 -0.00044 -0.00085
O4 0.11633 0.00356 0.00136
O5 0.00168 0.00045 -0.00117
O6 -0.00235 -0.00100 -0.00041
O7 -0.00017 0.00193 0.00027
O8 0.00058 -0.00076 0.00081
O9 -0.00498 0.00009 -0.00081
O10 0.00132 0.00056 0.00144
O11 0.00180 -0.00071 0.00234
O12 0.00117 0.00052 -0.00199
O13 -0.00047 -0.00058 0.00009
O14 -0.01080 0.00012 0.00015
O15 -0.00952 -0.00303 -0.00126
O16 0.00091 -0.00005 -0.00129
Ag1 0.00078 -0.00062 0.00050
Ag2 -0.00022 -0.00001 -0.00058
Ag3 -0.00076 -0.00010 0.00171
In1 0.00019 -0.00333 -0.00159
In2 0.00121 0.00045 -0.00253
In3 -0.10777 -0.00028 -0.00017

O4 moved by -0.00246 0.01480 0.00000; energy -50243.335973
N1 0.00337 0.01288 -0.00557
N2 -0.00065 -0.00479 -0.00354
N3 -0.00457 0.03573 0.01440
N4 -0.00585 -0.01489 0.00318
O1 0.00066 0.00192 0.00340
O2 0.00333 0.06361 0.01166
O3 0.00379 0.00451 -0.00571
O4 0.01396 -0.35105 -0.03756
O5 0.00153 -0.00523 -0.00090
O6 0.00095 0.01603 -0.00817
O7 -0.00079 0.00488 0.00169
O8 0.00050 0.00007 0.00096
O9 -0.00156 -0.01742 0.01072
O10 0.00026 -0.00595 -0.00212
O11 0.00104 0.01455 -0.00105
O12 -0.00059 -0.00098 0.00097
O13 -0.00007 0.00558 -0.00075
O14 -0.00301 0.02502 0.00164
O15 0.00188 -0.01147 -0.02299
O16 -0.00210 -0.00451 0.01100
Ag1 0.00037 -0.00481 -0.00290
Ag2 -0.00032 -0.00173 0.00017
Ag3 -0.00047 0.00186 0.00262
In1 0.00362 0.18149 0.01325
In2 0.00040 -0.03030 0.00226
In3 -0.01567 0.08506 0.01332

O4 moved by 0.00246 -0.01480 0.00000; energy -50243.335886
N1 -0.00474 -0.01173 0.00724
N2 -0.00404 0.00210 0.00318
N3 0.00150 -0.03230 -0.01054
N4 0.00666 0.01791 -0.00291
O1 0.00163 0.00009 -0.00298
O2 -0.00319 -0.06027 -0.01072
O3 -0.00416 -0.00465 0.00396
O4 -0.01045 0.36606 0.03720
O5 0.00151 0.00575 -0.00121
O6 -0.00317 -0.01854 0.00950
O7 0.00049 -0.00104 -0.00118
O8 0.00069 -0.00155 0.00064
O9 0.00222 0.01547 -0.01044
O10 -0.00147 0.00615 0.00347
O11 0.00138 -0.01605 0.00579
O12 0.00299 0.00161 -0.00430
O13 -0.00105 -0.00739 0.00060
O14 0.00140 -0.02534 -0.00136
O15 0.00102 0.00845 0.02216
O16 0.00147 0.00479 -0.01315
Ag1 0.00131 0.00361 0.00388
Ag2 -0.00017 0.00195 -0.00122
Ag3 -0.00110 -0.00221 0.00065
In1 -0.00542 -0.20008 -0.01812
In2 0.00097 0.03169 -0.00708
In3 0.01371 -0.08445 -0.01306

O4 moved by -0.00238 -0.00125 0.01476; energy -50243.338197
N1 0.00672 0.00272 -0.01007
N2 -0.00138 -0.00279 -0.00233
N3 0.00672 0.00789 -0.01503
N4 0.00238 0.01192 0.00031
O1 0.00025 0.00151 0.00166
O2 0.00299 0.00842 -0.00571
O3 -0.00119 -0.00271 0.00131
O4 0.01690 -0.00560 -0.05163
O5 0.00101 0.00021 0.00234
O6 -0.00245 -0.01076 0.00239
O7 -0.00030 0.00290 0.00194
O8 0.00036 -0.00047 0.00165
O9 -0.00202 -0.00617 0.01061
O10 -0.00410 -0.00223 0.00883
O11 0.00140 -0.00318 -0.00107
O12 -0.00271 0.00154 0.00355
O13 -0.00077 -0.00445 -0.00319
O14 -0.00253 0.00433 -0.00423
O15 -0.00349 -0.00630 0.01361
O16 -0.00256 0.00093 0.01044
Ag1 0.00123 -0.00154 -0.00045
Ag2 -0.00042 0.00273 -0.00252
Ag3 -0.00014 -0.00049 -0.00331
In1 -0.00057 -0.00578 0.01070
In2 0.00076 -0.00068 0.00266
In3 -0.01609 0.00810 0.02753

O4 moved by 0.00238 0.00125 -0.01476; energy -50243.338205
N1 -0.00810 -0.00138 0.01177
N2 -0.00337 0.00007 0.00202
N3 -0.00966 -0.00394 0.01879
N4 -0.00158 -0.00916 -0.00016
O1 0.00205 0.00052 -0.00130
O2 -0.00302 -0.00642 0.00624
O3 0.00084 0.00263 -0.00303
O4 -0.01600 0.00654 0.05144
O5 0.00203 0.00021 -0.00449
O6 0.00028 0.00843 -0.00106
O7 0.00000 0.00095 -0.00143
O8 0.00085 -0.00097 -0.00008
O9 0.00265 0.00400 -0.00994
O10 0.00288 0.00233 -0.00743
O11 0.00102 0.00171 0.00565
O12 0.00512 -0.00095 -0.00686
O13 -0.00036 0.00277 0.00318
O14 0.00081 -0.00407 0.00474
O15 0.00620 0.00290 -0.01450
O16 0.00191 -0.00085 -0.01254
Ag1 0.00044 0.00035 0.00133
Ag2 -0.00008 -0.00244 0.00153
Ag3 -0.00143 0.00011 0.00655
In1 -0.00022 0.00541 -0.01422
In2 0.00059 0.00194 -0.00744
In3 0.01613 -0.01064 -0.02874

O5 moved by 0.01500 0.00000 0.00003; energy -50243.337592
N1 0.14970 -0.07962 -0.02083
N2 -0.00253 0.00355 0.00106
N3 -0.00036 0.00194 0.00081
N4 0.00122 0.00289 0.00057
O1 0.00116 0.00004 -0.00090
O2 -0.00002 0.00068 -0.00026
O3 -0.00010 -0.00153 -0.00201
O4 0.00008 0.00082 -0.00072
O5 -0.13533 0.12833 0.06121
O6 0.00232 -0.00159 0.00173
O7 0.00007 -0.00174 -0.00127
O8 0.00029 -0.00165 0.00081
O9 0.00052 -0.00062 0.00019
O10 0.00034 0.00157 0.00440
O11 0.00115 -0.00058 0.00105
O12 0.00637 -0.08430 -0.03304
O13 -0.00049 -0.00181 -0.00096
O14 -0.00157 0.00108 -0.00069
O15 0.00044 -0.00094 -0.00029
O16 -0.03649 0.03501 -0.01109
Ag1 0.00066 -0.00039 -0.00313
Ag2 -0.00053 0.00006 0.00219
Ag3 0.01283 0.00002 0.00032
In1 -0.00055 -0.00134 0.00078
In2 0.00067 0.00069 -0.00072
In3 0.00013 -0.00055 0.00081

O5 moved by -0.01500 0.00000 -0.00003; energy -50243.337538
N1 -0.15234 0.08229 0.02176
N2 -0.00219 -0.00635 -0.00142
N3 -0.00275 0.00188 0.00308
N4 -0.00042 -0.00029 -0.00039
O1 0.00113 0.00201 0.00131
O2 -0.00003 0.00154 0.00088
O3 -0.00025 0.00157 0.00033
O4 0.00038 0.00085 0.00035
O5 0.14011 -0.12951 -0.06094
O6 -0.00441 -0.00055 -0.00028
O7 -0.00038 0.00562 0.00181
O8 0.00096 0.00016 0.00078
O9 0.00012 -0.00154 0.00027
O10 -0.00150 -0.00151 -0.00326
O11 0.00127 -0.00085 0.00356
O12 -0.00502 0.08332 0.02889
O13 -0.00067 0.00024 0.00098
O14 -0.00016 -0.00083 0.00110
O15 0.00243 -0.00234 -0.00082
O16 0.03618 -0.03383 0.00891
Ag1 0.00103 -0.00089 0.00404
Ag2 0.00002 0.00023 -0.00316
Ag3 -0.01427 0.00037 0.00225
In1 -0.00028 -0.00030 -0.00419
In2 0.00068 0.00043 -0.00411
In3 0.00033 -0.00168 -0.00174

O5 moved by -0.00246 0.01480 0.00000; energy -50243.333005
N1 -0.09109 0.49993 -0.00671
N2 -0.00846 -0.02263 -0.00019
N3 -0.00601 0.00344 0.01064
N4 0.00037 -0.01984 -0.00314
O1 0.00263 0.00559 0.00000
O2 0.00004 0.00214 0.00211
O3 0.00084 0.00816 0.00237
O4 0.00000 -0.00461 -0.00062
O5 0.14312 -0.71808 -0.00149
O6 0.00341 0.01498 0.00846
O7 0.00050 0.01588 0.00652
O8 0.00417 0.01106 -0.00473
O9 -0.00011 -0.00300 -0.00128
O10 0.00183 -0.00323 -0.00998
O11 0.00118 0.00130 0.00033
O12 -0.06708 0.09882 0.06239
O13 -0.00347 0.01165 0.00743
O14 -0.00142 0.00381 -0.00851
O15 0.00457 -0.00630 -0.00626
O16 0.01842 0.11806 -0.06551
Ag1 0.00248 -0.01324 0.00259
Ag2 -0.00038 0.00022 -0.00512
Ag3 -0.00553 -0.00174 0.00580
In1 -0.00063 0.00388 0.01427
In2 0.00052 -0.00723 -0.00405
In3 0.00008 0.00102 -0.00531

O5 moved by 0.00246 -0.01480 0.00000; energy -50243.332576
N1 0.10496 -0.57469 0.00887
N2 0.00382 0.02027 -0.00014
N3 0.00309 0.00042 -0.00706
N4 0.00043 0.02292 0.00345
O1 -0.00034 -0.00363 0.00036
O2 -0.00008 0.00004 -0.00154
O3 -0.00115 -0.00827 -0.00415
O4 0.00046 0.00645 0.00022
O5 -0.15721 0.80288 -0.00084
O6 -0.00563 -0.01754 -0.00700
O7 -0.00081 -0.01226 -0.00609
O8 -0.00307 -0.01274 0.00641
O9 0.00076 0.00087 0.00178
O10 -0.00309 0.00337 0.01152
O11 0.00123 -0.00279 0.00436
O12 0.07221 -0.10200 -0.06841
O13 0.00234 -0.01349 -0.00757
O14 -0.00031 -0.00368 0.00918
O15 -0.00179 0.00312 0.00531
O16 -0.01992 -0.12301 0.06626
Ag1 -0.00074 0.01227 -0.00166
Ag2 -0.00012 0.00005 0.00429
Ag3 0.00392 0.00187 -0.00312
In1 -0.00019 -0.00572 -0.01822
In2 0.00083 0.00855 -0.00076
In3 0.00038 -0.00324 0.00456

O5 moved by -0.00238 -0.00125 0.01476; energy -50243.337255
N1 -0.04360 -0.02587 0.15851
N2 -0.00152 -0.00028 -0.00139
N3 0.00289 0.00474 -0.00574
N4 -0.00178 0.00119 0.00458
O1 0.00092 0.00056 0.00136
O2 -0.00002 0.00141 0.00104
O3 0.00006 -0.00082 -0.00342
O4 0.00038 0.00148 0.00340
O5 0.07311 0.05130 -0.16446
O6 -0.00007 0.00380 0.00076
O7 -0.00054 0.00169 -0.00018
O8 -0.00030 -0.00132 0.00143
O9 -0.00033 -0.00279 0.00232
O10 -0.00299 0.00077 0.01018
O11 0.00110 -0.00092 0.00473
O12 -0.02998 0.08932 -0.01408
O13 0.00022 -0.00111 -0.00066
O14 -0.00092 -0.00117 0.00398
O15 -0.00034 0.00024 0.00398
O16 0.00255 -0.10930 -0.00098
Ag1 0.00126 0.00009 0.00454
Ag2 -0.00025 -0.00139 -0.00361
Ag3 -0.00029 -0.01076 0.01296
In1 -0.00046 -0.00003 -0.01036
In2 0.00066 0.00178 -0.00466
In3 0.00023 -0.00256 -0.00424

O5 moved by 0.00238 0.00125 -0.01476; energy -50243.337295
N1 0.04154 0.03100 -0.15673
N2 -0.00325 -0.00259 0.00104
N3 -0.00597 -0.00089 0.00962
N4 0.00261 0.00150 -0.00448
O1 0.00140 0.00150 -0.00098
O2 -0.00002 0.00081 -0.00043
O3 -0.00046 0.00083 0.00176
O4 0.00008 0.00020 -0.00375
O5 -0.06996 -0.05244 0.16195
O6 -0.00202 -0.00610 0.00067
O7 0.00025 0.00226 0.00071
O8 0.00153 -0.00006 0.00013
O9 0.00097 0.00062 -0.00185
O10 0.00177 -0.00071 -0.00904
O11 0.00132 -0.00052 -0.00011
O12 0.03274 -0.08948 0.01154
O13 -0.00139 -0.00051 0.00067
O14 -0.00080 0.00143 -0.00352
O15 0.00320 -0.00352 -0.00508
O16 -0.00341 0.10746 -0.00153
Ag1 0.00043 -0.00133 -0.00361
Ag2 -0.00025 0.00165 0.00257
Ag3 -0.00086 0.01086 -0.00965
In1 -0.00037 -0.00164 0.00691
In2 0.00069 -0.00063 -0.00017
In3 0.00023 0.00034 0.00334

O6 moved by 0.01500 0.00000 0.00003; energy -50243.337576
N1 0.00256 -0.00505 0.00085
N2 -0.00416 -0.00194 0.00334
N3 -0.00197 0.00119 0.00268
N4 0.15335 0.11403 -0.03870
O1 0.00215 0.00108 -0.00199
O2 0.00668 -0.00090 -0.00416
O3 0.00803 0.07117 -0.05704
O4 0.00151 0.00308 -0.00114
O5 0.00487 0.00527 0.00085
O6 -0.13476 -0.18237 0.09160
O7 0.00013 0.00178 -0.00168
O8 0.00140 0.00006 -0.00086
O9 0.00063 -0.00035 -0.00041
O10 -0.00030 0.00032 0.00004
O11 0.00143 -0.00133 0.00197
O12 -0.00016 0.00171 -0.00076
O13 -0.03971 -0.00192 0.00516
O14 -0.00206 0.00136 0.00163
O15 0.00164 -0.00151 -0.00103
O16 -0.00039 0.00220 -0.00202
Ag1 -0.00032 -0.00503 -0.00097
Ag2 -0.00034 -0.00071 0.00015
Ag3 0.00022 0.00204 0.00004
In1 -0.00018 -0.00350 -0.00224
In2 0.00102 0.00361 -0.00224
In3 -0.00126 -0.00426 0.00691

O6 moved by -0.01500 0.00000 -0.00003; energy -50243.337594
N1 -0.00395 0.00645 0.00077
N2 -0.00057 -0.00081 -0.00369
N3 -0.00104 0.00270 0.00109
N4 -0.15401 -0.10904 0.03781
O1 0.00014 0.00096 0.00239
O2 -0.00672 0.00327 0.00504
O3 -0.00939 -0.06993 0.05436
O4 -0.00105 -0.00148 0.00083
O5 -0.00185 -0.00505 -0.00309
O6 0.13538 0.17758 -0.08757
O7 -0.00043 0.00208 0.00221
O8 -0.00019 -0.00150 0.00245
O9 0.00002 -0.00184 0.00089
O10 -0.00091 -0.00021 0.00132
O11 0.00099 -0.00013 0.00261
O12 0.00258 -0.00114 -0.00256
O13 0.03826 -0.00082 -0.00544
O14 0.00032 -0.00125 -0.00118
O15 0.00119 -0.00175 -0.00001
O16 -0.00024 -0.00208 0.00005
Ag1 0.00201 0.00386 0.00184
Ag2 -0.00016 0.00098 -0.00115
Ag3 -0.00181 -0.00241 0.00324
In1 -0.00064 0.00194 -0.00129
In2 0.00035 -0.00248 -0.00243
In3 0.00171 0.00212 -0.00850

O6 moved by -0.00246 0.01480 0.00000; energy -50243.333680
N1 0.00229 -0.01584 0.00338
N2 -0.00564 -0.00246 0.00520
N3 -0.00364 -0.00139 0.00496
N4 0.08867 0.51066 -0.07355
O1 0.00297 0.00100 -0.00355
O2 -0.00273 -0.01687 -0.00545
O3 0.06031 0.03962 -0.06885
O4 0.00001 0.01774 -0.00814
O5 0.00046 0.01556 0.00482
O6 -0.16834 -0.70141 0.10187
O7 0.00045 0.00170 -0.00287
O8 0.00163 0.00134 -0.00270
O9 0.00085 0.00222 -0.00275
O10 0.00086 0.00133 -0.00121
O11 0.00121 -0.00057 0.00537
O12 -0.00204 0.00580 0.00033
O13 0.02244 0.14364 0.04683
O14 -0.00005 0.01274 0.00590
O15 0.00171 -0.00028 -0.00252
O16 0.00021 0.00541 -0.00374
Ag1 -0.00014 -0.00994 0.00321
Ag2 -0.00022 -0.00226 -0.00021
Ag3 0.00015 0.00547 -0.00065
In1 -0.00049 -0.02005 -0.00614
In2 -0.00032 0.00718 -0.01996
In3 -0.00063 -0.00032 0.02042

O6 moved by 0.00246 -0.01480 0.00000; energy -50243.333990
N1 -0.00365 0.01696 -0.00170
N2 0.00087 -0.00028 -0.00548
N3 0.00062 0.00516 -0.00117
N4 -0.06878 -0.45363 0.06141
O1 -0.00065 0.00102 0.00389
O2 0.00270 0.01880 0.00574
O3 -0.05896 -0.03953 0.06588
O4 0.00047 -0.01607 0.00785
O5 0.00262 -0.01509 -0.00704
O6 0.14373 0.63851 -0.08861
O7 -0.00075 0.00213 0.00336
O8 -0.00042 -0.00277 0.00423
O9 -0.00019 -0.00431 0.00317
O10 -0.00207 -0.00119 0.00256
O11 0.00120 -0.00090 -0.00065
O12 0.00443 -0.00517 -0.00366
O13 -0.02200 -0.13862 -0.04513
O14 -0.00167 -0.01235 -0.00537
O15 0.00111 -0.00292 0.00149
O16 -0.00083 -0.00518 0.00172
Ag1 0.00186 0.00866 -0.00222
Ag2 -0.00028 0.00250 -0.00081
Ag3 -0.00169 -0.00576 0.00389
In1 -0.00034 0.01812 0.00251
In2 0.00161 -0.00576 0.01475
In3 0.00105 -0.00233 -0.02061

O6 moved by -0.00238 -0.00125 0.01476; energy -50243.336297
N1 -0.00230 -0.00044 0.00300
N2 0.00362 0.00123 -0.00905
N3 0.00192 0.00532 -0.00378
N4 -0.07319 -0.10956 0.20464
O1 -0.00176 0.00055 0.00695
O2 -0.00159 0.01487 0.01547
O3 -0.06633 -0.12827 0.05006
O4 0.00103 -0.00974 0.00188
O5 0.00200 0.00586 -0.00104
O6 0.12212 0.19334 -0.27678
O7 -0.00152 0.00188 0.00441
O8 -0.00201 -0.00431 0.00562
O9 -0.00052 -0.00480 0.00447
O10 -0.00269 -0.00167 0.00441
O11 0.00098 0.00197 0.00325
O12 0.00209 0.00043 -0.00148
O13 0.01333 0.03803 -0.04622
O14 -0.00112 -0.00291 -0.00425
O15 0.00060 -0.00131 0.00269
O16 0.00030 0.00083 -0.00398
Ag1 0.00330 0.00842 0.00327
Ag2 -0.00003 0.00159 -0.00314
Ag3 -0.00210 -0.00468 -0.00099
In1 -0.00038 0.00662 0.00172
In2 0.00084 -0.01029 0.00095
In3 0.00339 -0.00293 0.03793

O6 moved by 0.00238 0.00125 -0.01476; energy -50243.336278
N1 0.00094 0.00176 -0.00127
N2 -0.00831 -0.00392 0.00868
N3 -0.00491 -0.00141 0.00751
N4 0.07554 0.11644 -0.20395
O1 0.00404 0.00147 -0.00653
O2 0.00149 -0.01225 -0.01443
O3 0.06857 0.13246 -0.05286
O4 -0.00053 0.01123 -0.00211
O5 0.00101 -0.00551 -0.00110
O6 -0.12840 -0.20155 0.27506
O7 0.00122 0.00198 -0.00390
O8 0.00321 0.00282 -0.00401
O9 0.00116 0.00261 -0.00397
O10 0.00145 0.00178 -0.00301
O11 0.00145 -0.00340 0.00132
O12 0.00030 0.00018 -0.00182
O13 -0.01476 -0.04091 0.04558
O14 -0.00061 0.00296 0.00467
O15 0.00222 -0.00194 -0.00371
O16 -0.00092 -0.00067 0.00196
Ag1 -0.00164 -0.00968 -0.00242
Ag2 -0.00047 -0.00132 0.00214
Ag3 0.00053 0.00430 0.00404
In1 -0.00044 -0.00809 -0.00523
In2 0.00053 0.01134 -0.00546
In3 -0.00266 -0.00064 -0.03516

O7 moved by 0.01500 0.00000 0.00003; energy -50243.337890
N1 -0.00024 -0.00043 0.00155
N2 0.13150 -0.00587 -0.03437
N3 0.00020 0.00266 -0.00122
N4 -0.00101 0.00137 0.00244
O1 -0.01654 -0.04709 -0.05424
O2 -0.00009 -0.00001 -0.00276
O3 0.00120 0.00096 -0.00224
O4 0.00026 0.00023 -0.00037
O5 0.00173 0.00101 -0.00137
O6 -0.00082 -0.00056 -0.00059
O7 -0.09414 0.00657 0.08589
O8 -0.03203 0.05094 0.00739
O9 -0.00007 -0.00221 0.00156
O10 -0.00240 -0.00110 0.00239
O11 0.00215 0.00110 0.00358
O12 0.00305 0.00052 0.00022
O13 -0.00021 -0.00146 -0.00148
O14 -0.00071 0.00063 0.00077
O15 0.00074 -0.00069 0.00025
O16 -0.00074 0.00064 -0.00179
Ag1 0.00380 -0.00007 -0.00757
Ag2 0.00362 -0.00301 -0.00209
Ag3 0.00022 -0.00178 0.00292
In1 -0.00040 -0.00141 -0.00115
In2 0.00066 -0.00189 0.00148
In3 0.00025 0.00095 0.00078

O7 moved by -0.01500 0.00000 -0.00003; energy -50243.337892
N1 -0.00102 0.00149 0.00007
N2 -0.13647 0.00550 0.03481
N3 -0.00325 0.00111 0.00505
N4 0.00182 0.00143 -0.00227
O1 0.01761 0.04876 0.05410
O2 0.00005 0.00222 0.00341
O3 -0.00159 -0.00114 0.00053
O4 0.00020 0.00152 0.00002
O5 0.00127 -0.00042 -0.00077
O6 -0.00137 -0.00185 0.00197
O7 0.09447 -0.00564 -0.08576
O8 0.03399 -0.05193 -0.00556
O9 0.00074 0.00012 -0.00109
O10 0.00119 0.00128 -0.00107
O11 0.00027 -0.00257 0.00097
O12 -0.00076 0.00030 -0.00337
O13 -0.00091 -0.00028 0.00143
O14 -0.00101 -0.00042 -0.00025
O15 0.00210 -0.00254 -0.00126
O16 0.00010 -0.00040 -0.00018
Ag1 -0.00211 -0.00106 0.00867
Ag2 -0.00400 0.00354 0.00067
Ag3 -0.00178 0.00135 0.00041
In1 -0.00043 -0.00032 -0.00249
In2 0.00069 0.00318 -0.00635
In3 0.00021 -0.00323 -0.00170

O7 moved by -0.00246 0.01480 0.00000; energy -50243.334903
N1 0.01064 -0.01607 -0.00747
N2 -0.03184 0.31100 0.08269
N3 -0.00370 -0.01076 0.00413
N4 -0.00169 0.00275 0.00436
O1 -0.03223 0.01517 0.08786
O2 -0.00011 0.00218 0.00521
O3 -0.00093 -0.00201 -0.00443
O4 0.00022 0.00392 0.00106
O5 -0.00215 0.01353 -0.00074
O6 -0.00126 -0.00150 0.00077
O7 0.02137 -0.49033 -0.18304
O8 0.03861 0.14745 0.01229
O9 0.00275 0.00757 -0.00071
O10 0.00044 0.00645 -0.00134
O11 0.00154 -0.00567 -0.00155
O12 -0.00636 0.01677 0.01347
O13 0.00117 -0.00391 -0.00187
O14 -0.00108 -0.00048 0.00251
O15 0.00024 0.00358 0.00115
O16 -0.00006 0.00569 0.00165
Ag1 0.00307 0.00314 -0.00806
Ag2 -0.00073 0.00203 0.00150
Ag3 0.00158 -0.01199 0.00831
In1 -0.00046 -0.00282 -0.00522
In2 0.00077 0.01075 -0.00886
In3 0.00019 -0.00641 -0.00367

O7 moved by 0.00246 -0.01480 0.00000; energy -50243.334622
N1 -0.01200 0.01758 0.00918
N2 0.03002 -0.35311 -0.10532
N3 0.00066 0.01476 -0.00031
N4 0.00243 -0.00004 -0.00407
O1 0.03492 -0.01285 -0.08948
O2 0.00007 0.00001 -0.00467
O3 0.00068 0.00207 0.00265
O4 0.00024 -0.00221 -0.00146
O5 0.00519 -0.01317 -0.00139
O6 -0.00088 -0.00081 0.00053
O7 -0.02260 0.53938 0.20925
O8 -0.03951 -0.15583 -0.01185
O9 -0.00213 -0.00978 0.00116
O10 -0.00164 -0.00636 0.00269
O11 0.00087 0.00427 0.00612
O12 0.00875 -0.01605 -0.01667
O13 -0.00233 0.00224 0.00179
O14 -0.00064 0.00069 -0.00205
O15 0.00262 -0.00691 -0.00224
O16 -0.00061 -0.00562 -0.00358
Ag1 -0.00143 -0.00422 0.00903
Ag2 0.00005 -0.00157 -0.00295
Ag3 -0.00322 0.01186 -0.00520
In1 -0.00036 0.00115 0.00172
In2 0.00058 -0.00962 0.00422
In3 0.00027 0.00418 0.00289

O7 moved by -0.00238 -0.00125 0.01476; energy -50243.336539
N1 0.00135 -0.00620 -0.00070
N2 -0.06367 0.05968 0.21578
N3 -0.00303 -0.00088 0.00446
N4 0.00479 0.00331 -0.00763
O1 -0.03899 0.10545 0.08020
O2 0.00036 0.00293 0.00591
O3 -0.00519 -0.00613 0.00382
O4 0.00020 0.00214 0.00155
O5 0.00026 0.00506 -0.00122
O6 -0.00305 -0.00473 0.00446
O7 0.09815 -0.13169 -0.27358
O8 0.00921 -0.02932 -0.04926
O9 0.00060 0.00106 -0.00063
O10 0.00046 0.00117 -0.00141
O11 0.00008 -0.00296 0.00942
O12 -0.00073 0.00845 -0.00154
O13 -0.00013 -0.00040 0.00364
O14 -0.00154 -0.00071 0.00392
O15 0.00186 -0.00124 -0.00045
O16 0.00283 0.00476 -0.00045
Ag1 -0.00480 -0.00344 0.01264
Ag2 0.00202 -0.00580 0.01518
Ag3 -0.00140 -0.00058 0.00453
In1 -0.00044 0.00018 -0.00775
In2 0.00053 0.00391 -0.01458
In3 0.00027 -0.00400 -0.00632

O7 moved by 0.00238 0.00125 -0.01476; energy -50243.336515
N1 -0.00264 0.00734 0.00226
N2 0.05984 -0.06938 -0.21919
N3 0.00003 0.00477 -0.00071
N4 -0.00396 -0.00051 0.00778
O1 0.04324 -0.10780 -0.08249
O2 -0.00040 -0.00072 -0.00532
O3 0.00476 0.00590 -0.00550
O4 0.00025 -0.00043 -0.00191
O5 0.00274 -0.00451 -0.00091
O6 0.00085 0.00230 -0.00307
O7 -0.10094 0.14535 0.27877
O8 -0.00798 0.02907 0.05090
O9 0.00004 -0.00325 0.00113
O10 -0.00170 -0.00106 0.00279
O11 0.00234 0.00153 -0.00478
O12 0.00309 -0.00768 -0.00172
O13 -0.00097 -0.00131 -0.00368
O14 -0.00020 0.00092 -0.00345
O15 0.00096 -0.00201 -0.00058
O16 -0.00342 -0.00453 -0.00153
Ag1 0.00580 0.00228 -0.01058
Ag2 -0.00220 0.00643 -0.01633
Ag3 -0.00015 0.00018 -0.00120
In1 -0.00039 -0.00187 0.00414
In2 0.00083 -0.00278 0.00977
In3 0.00019 0.00180 0.00543

O8 moved by 0.01500 0.00000 0.00003; energy -50243.336914
N1 0.00043 -0.00450 0.00040
N2 0.20693 0.15031 -0.09117
N3 -0.00115 -0.00252 0.00089
N4 -0.00080 0.00292 0.00392
O1 0.03123 0.05499 -0.07925
O2 -0.00020 -0.00107 -0.00182
O3 0.00643 0.00006 -0.00471
O4 0.00026 0.00077 -0.00044
O5 0.00120 0.00378 -0.00174
O6 -0.00030 -0.00004 -0.00173
O7 -0.03363 0.03566 0.00647
O8 -0.22537 -0.21849 0.16142
O9 0.00178 0.00185 0.00134
O10 -0.00060 0.00052 0.00126
O11 0.00131 0.00121 -0.00210
O12 0.00030 0.00194 -0.00019
O13 0.00017 -0.00294 -0.00363
O14 -0.00094 0.00067 -0.00221
O15 0.00031 0.00125 0.00113
O16 -0.00012 0.00185 -0.00211
Ag1 0.00157 0.00166 0.00132
Ag2 -0.00013 -0.00207 -0.00191
Ag3 0.01064 -0.02557 0.00754
In1 -0.00045 -0.00329 0.00009
In2 0.00089 0.00095 0.00657
In3 0.00021 0.00013 0.00064

O8 moved by -0.01500 0.00000 -0.00003; energy -50243.336897
N1 -0.00185 0.00588 0.00133
N2 -0.20949 -0.14307 0.08475
N3 -0.00187 0.00645 0.00288
N4 0.00163 -0.00016 -0.00372
O1 -0.02976 -0.05139 0.07777
O2 0.00016 0.00326 0.00241
O3 -0.00679 -0.00012 0.00328
O4 0.00020 0.00094 0.00006
O5 0.00187 -0.00342 -0.00039
O6 -0.00190 -0.00237 0.00310
O7 0.03238 -0.03253 -0.00592
O8 0.22621 0.20688 -0.15243
O9 -0.00114 -0.00406 -0.00089
O10 -0.00062 -0.00043 0.00010
O11 0.00110 -0.00263 0.00675
O12 0.00211 -0.00138 -0.00318
O13 -0.00132 0.00127 0.00362
O14 -0.00079 -0.00044 0.00271
O15 0.00253 -0.00453 -0.00218
O16 -0.00050 -0.00170 0.00010
Ag1 0.00008 -0.00288 -0.00038
Ag2 -0.00030 0.00234 0.00085
Ag3 -0.01229 0.02469 -0.00414
In1 -0.00038 0.00159 -0.00365
In2 0.00046 0.00020 -0.01134
In3 0.00025 -0.00234 -0.00152

O8 moved by -0.00246 0.01480 0.00000; energy -50243.334609
N1 0.00703 -0.01415 -0.00519
N2 0.10494 0.41255 -0.11288
N3 -0.00026 -0.00745 -0.00219
N4 -0.00721 0.00054 0.01199
O1 0.03942 -0.01811 -0.04504
O2 -0.00004 -0.00120 -0.00272
O3 -0.00060 -0.00239 -0.01490
O4 0.00027 0.00171 0.00017
O5 0.00063 0.01147 -0.00074
O6 -0.00043 0.00082 -0.00221
O7 0.05775 0.16010 -0.00836
O8 -0.18491 -0.57400 0.17554
O9 0.00220 0.00500 0.00273
O10 -0.00295 0.00647 0.00369
O11 0.00148 0.00027 -0.00335
O12 -0.00231 0.00762 0.00582
O13 0.00332 -0.00672 -0.00735
O14 -0.00097 0.00035 -0.00119
O15 -0.00063 0.00393 0.00346
O16 -0.00031 0.00464 -0.00127
Ag1 0.00330 0.00311 -0.00658
Ag2 -0.00250 -0.00925 0.00620
Ag3 -0.01759 0.01647 -0.00162
In1 -0.00049 -0.00453 -0.00174
In2 0.00069 0.00292 0.00692
In3 0.00016 -0.00016 0.00078

O8 moved by 0.00246 -0.01480 0.00000; energy -50243.334777
N1 -0.00825 0.01514 0.00675
N2 -0.09044 -0.38566 0.09580
N3 -0.00277 0.01135 0.00596
N4 0.00794 0.00226 -0.01163
O1 -0.03700 0.01862 0.04568
O2 -0.00001 0.00342 0.00330
O3 0.00030 0.00233 0.01298
O4 0.00019 0.00003 -0.00056
O5 0.00230 -0.01083 -0.00142
O6 -0.00172 -0.00317 0.00351
O7 -0.05468 -0.14889 0.00867
O8 0.16179 0.53926 -0.15817
O9 -0.00156 -0.00718 -0.00231
O10 0.00176 -0.00642 -0.00236
O11 0.00093 -0.00177 0.00795
O12 0.00467 -0.00688 -0.00899
O13 -0.00445 0.00499 0.00725
O14 -0.00075 -0.00015 0.00168
O15 0.00345 -0.00720 -0.00453
O16 -0.00033 -0.00441 -0.00072
Ag1 -0.00162 -0.00416 0.00745
Ag2 0.00201 0.00947 -0.00703
Ag3 0.01761 -0.01914 0.00582
In1 -0.00034 0.00283 -0.00180
In2 0.00066 -0.00169 -0.01173
In3 0.00030 -0.00212 -0.00158

O8 moved by -0.00238 -0.00125 0.01476; energy -50243.336101
N1 -0.00422 0.00952 0.00325
N2 -0.12367 -0.16886 0.23314
N3 -0.00353 0.00351 0.00749
N4 0.00849 0.00171 -0.01437
O1 -0.08665 -0.09047 0.08644
O2 0.00014 0.00377 0.00541
O3 -0.00451 0.00008 0.02260
O4 0.00019 0.00095 0.00071
O5 0.00166 -0.00695 -0.00079
O6 -0.00293 -0.00533 0.00559
O7 0.00704 -0.00474 -0.04777
O8 0.20286 0.26560 -0.28174
O9 0.00078 -0.00096 -0.00153
O10 0.00127 -0.00126 -0.00211
O11 0.00049 -0.00432 0.00907
O12 0.00293 -0.00312 -0.00477
O13 -0.00381 0.00470 0.00797
O14 -0.00082 -0.00011 0.00402
O15 0.00261 -0.00377 -0.00300
O16 -0.00050 -0.00306 0.00043
Ag1 -0.00010 -0.00484 0.00071
Ag2 0.00122 0.00713 0.00086
Ag3 0.00098 0.00059 -0.00309
In1 -0.00039 0.00227 -0.00501
In2 0.00022 0.00113 -0.01790
In3 0.00020 -0.00313 -0.00564

O8 moved by 0.00238 0.00125 -0.01476; energy -50243.336020
N1 0.00279 -0.00813 -0.00149
N2 0.12861 0.18337 -0.23972
N3 0.00053 0.00034 -0.00375
N4 -0.00767 0.00102 0.01455
O1 0.09294 0.09649 -0.08890
O2 -0.00019 -0.00160 -0.00480
O3 0.00400 -0.00014 -0.02382
O4 0.00027 0.00076 -0.00107
O5 0.00138 0.00729 -0.00133
O6 0.00073 0.00288 -0.00420
O7 -0.00780 0.00699 0.04881
O8 -0.21462 -0.28665 0.29136
O9 -0.00013 -0.00119 0.00203
O10 -0.00251 0.00139 0.00354
O11 0.00194 0.00294 -0.00447
O12 -0.00050 0.00367 0.00137
O13 0.00266 -0.00636 -0.00800
O14 -0.00090 0.00035 -0.00354
O15 0.00020 0.00055 0.00199
O16 -0.00012 0.00322 -0.00245
Ag1 0.00176 0.00361 0.00026
Ag2 -0.00169 -0.00692 -0.00197
Ag3 -0.00264 -0.00082 0.00623
In1 -0.00044 -0.00400 0.00145
In2 0.00114 0.00003 0.01319
In3 0.00026 0.00095 0.00473

O9 moved by 0.01500 0.00000 0.00003; energy -50243.337884
N1 -0.00310 0.00133 0.00444
N2 -0.00266 -0.00498 -0.00126
N3 0.13648 0.07121 -0.03116
N4 -0.00011 0.00096 0.00090
O1 0.00098 0.00138 0.00100
O2 0.00140 0.00260 -0.00002
O3 0.00008 0.00015 -0.00144
O4 0.00553 -0.00022 -0.00190
O5 0.00172 -0.00021 -0.00172
O6 -0.00078 -0.00061 -0.00007
O7 -0.00056 0.00437 0.00069
O8 0.00208 0.00148 0.00167
O9 -0.09596 -0.11645 0.07373
O10 -0.00841 0.06458 -0.04044
O11 -0.00016 -0.00031 0.00391
O12 0.00230 -0.00042 -0.00470
O13 -0.00032 -0.00086 -0.00052
O14 -0.00073 -0.00054 -0.00029
O15 -0.03899 -0.01978 0.00028
O16 0.00067 0.00086 -0.00305
Ag1 0.00089 -0.00120 0.00104
Ag2 -0.00002 -0.00288 -0.00227
Ag3 -0.00135 0.00249 0.00212
In1 -0.00002 0.00141 -0.00016
In2 0.00096 -0.00091 -0.00284
In3 0.00006 -0.00342 0.00205

O9 moved by -0.01500 0.00000 -0.00003; energy -50243.337885
N1 0.00170 0.00002 -0.00272
N2 -0.00210 0.00211 0.00089
N3 -0.13806 -0.06529 0.03523
N4 0.00088 0.00179 -0.00068
O1 0.00132 0.00069 -0.00060
O2 -0.00146 -0.00024 0.00053
O3 -0.00043 -0.00023 -0.00030
O4 -0.00507 0.00179 0.00127
O5 0.00132 0.00061 -0.00041
O6 -0.00139 -0.00175 0.00142
O7 0.00025 -0.00043 -0.00016
O8 -0.00084 -0.00283 -0.00008
O9 0.09429 0.11208 -0.07448
O10 0.00836 -0.06523 0.04230
O11 0.00258 -0.00104 0.00079
O12 0.00010 0.00100 0.00134
O13 -0.00081 -0.00083 0.00045
O14 -0.00099 0.00075 0.00083
O15 0.04168 0.01746 -0.00116
O16 -0.00129 -0.00070 0.00102
Ag1 0.00078 -0.00001 -0.00013
Ag2 -0.00047 0.00312 0.00128
Ag3 -0.00024 -0.00283 0.00109
In1 -0.00082 -0.00302 -0.00352
In2 0.00039 0.00194 -0.00201
In3 0.00030 0.00109 -0.00219

O9 moved by -0.00246 0.01480 0.00000; energy -50243.333676
N1 -0.00591 0.00317 0.00737
N2 -0.00232 -0.01393 -0.00586
N3 0.03564 0.47133 -0.04502
N4 -0.00231 -0.00179 0.00336
O1 -0.00016 0.00581 0.00317
O2 -0.00069 0.01842 -0.00834
O3 0.00141 0.00109 -0.00288
O4 -0.00185 -0.01546 -0.00649
O5 0.00195 -0.00156 -0.00274
O6 -0.00040 0.00206 -0.00247
O7 -0.00124 0.00998 0.00286
O8 0.00327 0.00548 0.00180
O9 -0.08936 -0.66821 0.07126
O10 0.05438 0.05721 -0.06857
O11 0.00117 0.01101 0.00930
O12 0.00381 -0.00138 -0.00749
O13 -0.00016 0.00064 -0.00185
O14 -0.00091 0.00007 0.00304
O15 0.00355 0.13173 0.05033
O16 0.00172 0.00103 -0.00474
Ag1 0.00087 -0.00281 0.00068
Ag2 0.00007 -0.00850 0.00108
Ag3 -0.00136 0.00649 0.00051
In1 -0.00125 0.00603 -0.01607
In2 0.00046 -0.01824 -0.00714
In3 -0.00039 0.00035 0.02488

O9 moved by 0.00246 -0.01480 0.00000; energy -50243.333379
N1 0.00463 -0.00190 -0.00579
N2 -0.00241 0.01131 0.00559
N3 -0.05215 -0.53000 0.05909
N4 0.00312 0.00468 -0.00317
O1 0.00246 -0.00377 -0.00282
O2 0.00061 -0.01621 0.00888
O3 -0.00178 -0.00120 0.00116
O4 0.00231 0.01749 0.00640
O5 0.00109 0.00202 0.00064
O6 -0.00179 -0.00452 0.00389
O7 0.00095 -0.00619 -0.00239
O8 -0.00208 -0.00697 -0.00020
O9 0.10596 0.73576 -0.08071
O10 -0.05755 -0.05836 0.07170
O11 0.00124 -0.01265 -0.00474
O12 -0.00146 0.00199 0.00425
O13 -0.00097 -0.00239 0.00177
O14 -0.00080 0.00015 -0.00262
O15 -0.00132 -0.14156 -0.05339
O16 -0.00237 -0.00087 0.00279
Ag1 0.00080 0.00164 0.00024
Ag2 -0.00058 0.00894 -0.00217
Ag3 -0.00018 -0.00694 0.00270
In1 0.00047 -0.00795 0.01289
In2 0.00089 0.01968 0.00241
In3 0.00089 -0.00217 -0.02642

O9 moved by -0.00238 -0.00125 0.01476; energy -50243.336518
N1 0.00487 0.00318 -0.00730
N2 -0.00551 0.00022 0.00616
N3 -0.06465 -0.08888 0.20109
N4 0.00425 0.00388 -0.00539
O1 0.00267 0.00033 -0.00394
O2 0.00052 -0.00892 0.00216
O3 -0.00224 -0.00100 0.00310
O4 0.00070 0.01300 0.01184
O5 0.00140 -0.00108 0.00113
O6 -0.00184 -0.00462 0.00492
O7 0.00131 0.00013 -0.00076
O8 0.00122 0.00107 -0.00081
O9 0.09951 0.16778 -0.25120
O10 -0.05049 -0.13282 0.03907
O11 0.00137 -0.00306 -0.00204
O12 -0.00190 0.00113 0.00442
O13 -0.00144 -0.00039 0.00294
O14 -0.00089 0.00240 0.00145
O15 0.01168 0.05204 -0.03985
O16 -0.00301 -0.00304 0.00573
Ag1 0.00079 0.00066 -0.00183
Ag2 0.00179 0.00620 0.00371
Ag3 0.00068 -0.00524 -0.00400
In1 -0.00018 -0.01030 -0.00143
In2 0.00081 0.00708 0.00007
In3 -0.00144 0.00031 0.03077

O9 moved by 0.00238 0.00125 -0.01476; energy -50243.336496
N1 -0.00626 -0.00190 0.00903
N2 0.00082 -0.00296 -0.00660
N3 0.06123 0.09142 -0.19814
N4 -0.00350 -0.00113 0.00565
O1 -0.00039 0.00172 0.00440
O2 -0.00060 0.01137 -0.00170
O3 0.00190 0.00093 -0.00486
O4 -0.00025 -0.01167 -0.01259
O5 0.00163 0.00153 -0.00328
O6 -0.00032 0.00226 -0.00359
O7 -0.00162 0.00375 0.00129
O8 -0.00002 -0.00253 0.00241
O9 -0.09679 -0.16634 0.25515
O10 0.04744 0.12887 -0.03708
O11 0.00105 0.00175 0.00674
O12 0.00431 -0.00052 -0.00775
O13 0.00031 -0.00131 -0.00301
O14 -0.00083 -0.00222 -0.00091
O15 -0.00874 -0.05455 0.03948
O16 0.00239 0.00322 -0.00776
Ag1 0.00088 -0.00186 0.00274
Ag2 -0.00224 -0.00591 -0.00467
Ag3 -0.00227 0.00490 0.00736
In1 -0.00066 0.00874 -0.00237
In2 0.00054 -0.00609 -0.00493
In3 0.00199 -0.00145 -0.03501

O10 moved by 0.01500 0.00000 0.00003; energy -50243.337150
N1 -0.00420 -0.00228 0.00530
N2 0.00049 -0.00174 -0.00470
N3 0.19491 0.05468 -0.14701
N4 -0.00162 0.00088 0.00308
O1 -0.00002 0.00090 0.00327
O2 -0.00033 0.00499 -0.00047
O3 0.00100 0.00070 -0.00252
O4 -0.00175 0.00141 -0.00398
O5 0.00244 0.00284 -0.00308
O6 -0.00078 0.00033 -0.00123
O7 -0.00194 0.00267 0.00111
O8 0.00061 -0.00310 0.00249
O9 -0.00864 0.05428 -0.04635
O10 -0.19291 -0.08375 0.27758
O11 0.00073 0.00018 0.00631
O12 0.00585 0.00108 -0.00842
O13 -0.00006 -0.00165 -0.00184
O14 -0.00085 -0.00216 -0.00211
O15 0.00632 -0.02580 -0.08191
O16 0.00179 0.00304 -0.00620
Ag1 0.00095 -0.00162 0.00231
Ag2 -0.00088 -0.00177 -0.00294
Ag3 -0.00106 -0.00127 0.00121
In1 0.00013 0.00519 0.00545
In2 0.00063 -0.00099 -0.00344
In3 -0.00081 -0.00701 0.00810

O10 moved by -0.01500 0.00000 -0.00003; energy -50243.337169
N1 0.00287 0.00363 -0.00366
N2 -0.00524 -0.00097 0.00439
N3 -0.19535 -0.04724 0.14000
N4 0.00241 0.00191 -0.00288
O1 0.00233 0.00114 -0.00289
O2 0.00027 -0.00278 0.00106
O3 -0.00135 -0.00079 0.00080
O4 0.00218 0.00033 0.00361
O5 0.00057 -0.00241 0.00097
O6 -0.00140 -0.00273 0.00259
O7 0.00165 0.00117 -0.00062
O8 0.00060 0.00165 -0.00093
O9 0.00811 -0.05606 0.04631
O10 0.19148 0.08018 -0.26380
O11 0.00169 -0.00167 -0.00169
O12 -0.00349 -0.00052 0.00525
O13 -0.00106 -0.00006 0.00178
O14 -0.00087 0.00237 0.00260
O15 -0.00469 0.02247 0.07965
O16 -0.00244 -0.00291 0.00424
Ag1 0.00072 0.00044 -0.00140
Ag2 0.00035 0.00204 0.00190
Ag3 -0.00041 0.00073 0.00203
In1 -0.00092 -0.00692 -0.00900
In2 0.00072 0.00220 -0.00137
In3 0.00124 0.00482 -0.00896

O10 moved by -0.00246 0.01480 0.00000; energy -50243.336718
N1 -0.00482 0.00457 0.00493
N2 -0.00426 -0.00996 -0.00215
N3 0.01295 0.21096 -0.05134
N4 -0.00054 0.00028 0.00144
O1 0.00078 0.00248 0.00095
O2 0.00030 0.00567 -0.00207
O3 -0.00015 -0.00035 -0.00212
O4 0.00004 -0.00540 -0.00245
O5 0.00288 -0.00321 0.00001
O6 -0.00087 -0.00014 -0.00059
O7 -0.00102 0.00798 0.00156
O8 0.00105 0.00620 -0.00021
O9 0.06709 0.05916 -0.10866
O10 -0.05090 -0.26272 0.06526
O11 0.00088 0.00269 0.00623
O12 0.00422 -0.00017 -0.00960
O13 -0.00032 -0.00032 -0.00057
O14 -0.00075 0.00032 0.00129
O15 -0.02733 -0.03563 0.07493
O16 0.00065 -0.00019 -0.00249
Ag1 0.00086 -0.00144 0.00058
Ag2 0.00300 0.00393 0.00200
Ag3 -0.00537 0.02173 0.01658
In1 0.00020 0.00109 -0.00575
In2 0.00068 -0.00549 -0.00351
In3 0.00073 -0.00199 0.01572

O10 moved by 0.00246 -0.01480 0.00000; energy -50243.336720
N1 0.00364 -0.00337 -0.00349
N2 -0.00050 0.00729 0.00187
N3 -0.01551 -0.20814 0.05522
N4 0.00132 0.00251 -0.00121
O1 0.00154 -0.00044 -0.00058
O2 -0.00034 -0.00341 0.00265
O3 -0.00021 0.00026 0.00038
O4 0.00044 0.00706 0.00207
O5 0.00015 0.00375 -0.00212
O6 -0.00130 -0.00224 0.00193
O7 0.00075 -0.00419 -0.00106
O8 0.00012 -0.00763 0.00176
O9 -0.06422 -0.05965 0.10608
O10 0.04783 0.26131 -0.06191
O11 0.00153 -0.00411 -0.00164
O12 -0.00199 0.00068 0.00660
O13 -0.00080 -0.00139 0.00050
O14 -0.00097 -0.00010 -0.00075
O15 0.02987 0.03300 -0.07616
O16 -0.00133 0.00035 0.00057
Ag1 0.00081 0.00028 0.00032
Ag2 -0.00378 -0.00393 -0.00304
Ag3 0.00355 -0.02144 -0.01220
In1 -0.00103 -0.00281 0.00202
In2 0.00067 0.00666 -0.00132
In3 -0.00026 -0.00024 -0.01649

O10 moved by -0.00238 -0.00125 0.01476; energy -50243.333664
N1 0.00655 0.01372 -0.01086
N2 -0.00774 0.00006 0.00965
N3 -0.16414 -0.09608 0.41643
N4 0.00471 0.00126 -0.00667
O1 0.00362 0.00065 -0.00643
O2 -0.00007 -0.00457 0.00234
O3 -0.00313 -0.00104 0.00327
O4 -0.00016 -0.00156 0.00836
O5 0.00502 -0.01006 0.00860
O6 -0.00179 -0.00352 0.00451
O7 0.00192 -0.00042 -0.00196
O8 0.00114 0.00220 -0.00185
O9 -0.04380 -0.09116 0.04191
O10 0.28726 0.13434 -0.60118
O11 0.00125 0.00267 0.00048
O12 -0.00506 -0.00437 0.01286
O13 -0.00170 0.00175 0.00476
O14 -0.00073 0.00315 0.00673
O15 -0.07819 0.04287 0.13308
O16 -0.00563 -0.00850 0.01080
Ag1 0.00041 0.00197 -0.00349
Ag2 0.00277 0.00924 0.00783
Ag3 -0.00396 0.00691 0.00420
In1 0.00054 -0.01071 -0.02280
In2 0.00079 0.00131 -0.00285
In3 0.00013 0.00993 -0.01770

O10 moved by 0.00238 0.00125 -0.01476; energy -50243.333322
N1 -0.00808 -0.01236 0.01287
N2 0.00313 -0.00283 -0.01016
N3 0.19131 0.11972 -0.46433
N4 -0.00402 0.00154 0.00706
O1 -0.00138 0.00140 0.00693
O2 0.00003 0.00689 -0.00179
O3 0.00281 0.00095 -0.00512
O4 0.00061 0.00340 -0.00887
O5 -0.00192 0.01046 -0.01063
O6 -0.00037 0.00117 -0.00324
O7 -0.00226 0.00432 0.00251
O8 0.00007 -0.00367 0.00351
O9 0.04600 0.09151 -0.04225
O10 -0.32413 -0.15540 0.65987
O11 0.00117 -0.00423 0.00425
O12 0.00752 0.00482 -0.01614
O13 0.00060 -0.00351 -0.00491
O14 -0.00100 -0.00304 -0.00639
O15 0.08527 -0.04795 -0.14018
O16 0.00506 0.00872 -0.01297
Ag1 0.00127 -0.00318 0.00448
Ag2 -0.00331 -0.00907 -0.00896
Ag3 0.00213 -0.00639 -0.00042
In1 -0.00141 0.00920 0.01973
In2 0.00056 -0.00010 -0.00195
In3 0.00034 -0.01232 0.01712

O11 moved by 0.01500 0.00000 0.00003; energy -50243.336877
N1 -0.00026 0.00060 0.00089
N2 -0.00225 -0.00080 -0.00007
N3 0.00223 0.00173 0.00150
N4 -0.00064 0.00119 0.00078
O1 0.00395 0.00193 -0.00054
O2 0.00961 -0.00100 0.00029
O3 0.00010 0.00023 -0.00111
O4 -0.00036 0.00057 -0.00011
O5 0.00146 0.00018 -0.00118
O6 -0.00087 -0.00114 0.00048
O7 0.00078 0.00242 -0.00067
O8 0.00069 -0.00045 0.00012
O9 -0.00105 -0.00131 0.00016
O10 -0.00109 -0.00035 0.00061
O11 -0.23058 0.00390 0.01093
O12 0.00090 0.00072 -0.00111
O13 -0.00031 -0.00090 -0.00087
O14 0.02805 -0.00025 0.00109
O15 0.00804 -0.00098 0.00179
O16 0.00005 0.00020 -0.00101
Ag1 0.00103 -0.00063 0.00087
Ag2 0.00072 -0.00245 -0.00831
Ag3 -0.00077 -0.00022 0.00188
In1 0.00650 -0.00186 -0.00168
In2 0.17466 -0.00078 -0.00399
In3 -0.00060 -0.00057 -0.00074

O11 moved by -0.01500 0.00000 -0.00003; energy -50243.336841
N1 -0.00107 0.00069 0.00078
N2 -0.00241 -0.00197 -0.00037
N3 -0.00521 0.00220 0.00224
N4 0.00145 0.00155 -0.00061
O1 -0.00166 0.00005 0.00110
O2 -0.00967 0.00313 0.00021
O3 -0.00048 -0.00031 -0.00058
O4 0.00081 0.00112 -0.00025
O5 0.00158 0.00026 -0.00094
O6 -0.00131 -0.00124 0.00088
O7 -0.00111 0.00145 0.00119
O8 0.00049 -0.00102 0.00149
O9 0.00168 -0.00081 0.00033
O10 -0.00015 0.00044 0.00075
O11 0.23296 0.00366 0.00085
O12 0.00148 -0.00010 -0.00217
O13 -0.00082 -0.00074 0.00087
O14 -0.02972 0.00095 -0.00146
O15 -0.00524 -0.00209 -0.00274
O16 -0.00068 -0.00002 -0.00098
Ag1 0.00064 -0.00055 0.00004
Ag2 -0.00113 0.00265 0.00712
Ag3 -0.00080 -0.00014 0.00137
In1 -0.00732 -0.00004 -0.00185
In2 -0.17338 -0.00743 -0.00717
In3 0.00106 -0.00165 -0.00010

O11 moved by -0.00246 0.01480 0.00000; energy -50243.337504
N1 -0.00122 -0.00254 0.00177
N2 -0.00855 0.00466 0.01245
N3 0.00028 -0.01548 -0.01082
N4 0.00401 -0.00304 -0.00472
O1 0.00454 -0.00062 -0.01261
O2 -0.00117 0.02756 0.00592
O3 -0.00271 0.00024 0.00262
O4 0.00032 0.01622 -0.00138
O5 0.00166 0.00227 -0.00104
O6 -0.00172 -0.00112 0.00329
O7 0.00150 -0.00278 -0.00195
O8 0.00250 0.00057 -0.00232
O9 0.00092 0.01089 -0.00108
O10 0.00036 0.00367 0.00465
O11 0.03805 -0.14060 -0.02316
O12 0.00138 0.00025 -0.00209
O13 -0.00132 0.00388 0.00730
O14 -0.00691 -0.01593 -0.01823
O15 -0.00203 0.01951 0.01187
O16 -0.00013 0.00169 -0.00307
Ag1 0.00106 0.00236 0.00293
Ag2 -0.00271 0.00794 0.00840
Ag3 -0.00059 -0.00286 0.00001
In1 -0.00153 0.02188 -0.00762
In2 -0.02608 0.08480 0.02919
In3 0.00007 -0.02340 -0.00030

O11 moved by 0.00246 -0.01480 0.00000; energy -50243.337537
N1 -0.00012 0.00389 -0.00012
N2 0.00381 -0.00747 -0.01283
N3 -0.00328 0.01929 0.01444
N4 -0.00325 0.00578 0.00494
O1 -0.00224 0.00267 0.01306
O2 0.00119 -0.02567 -0.00538
O3 0.00238 -0.00031 -0.00437
O4 0.00014 -0.01447 0.00094
O5 0.00138 -0.00187 -0.00108
O6 -0.00045 -0.00123 -0.00197
O7 -0.00181 0.00672 0.00245
O8 -0.00128 -0.00200 0.00389
O9 -0.00027 -0.01299 0.00158
O10 -0.00160 -0.00357 -0.00319
O11 -0.03849 0.13750 0.03160
O12 0.00100 0.00036 -0.00117
O13 0.00017 -0.00558 -0.00743
O14 0.00510 0.01582 0.01868
O15 0.00476 -0.02238 -0.01270
O16 -0.00052 -0.00156 0.00110
Ag1 0.00061 -0.00357 -0.00203
Ag2 0.00221 -0.00778 -0.00942
Ag3 -0.00097 0.00249 0.00323
In1 0.00080 -0.02117 0.00206
In2 0.03036 -0.08408 -0.03581
In3 0.00039 0.02121 -0.00049

O11 moved by -0.00238 -0.00125 0.01476; energy -50243.337396
N1 0.00600 0.00590 -0.00934
N2 0.00712 0.00300 -0.01268
N3 -0.00521 -0.00428 0.00345
N4 0.00499 -0.00706 -0.00885
O1 -0.00771 -0.00488 0.01172
O2 -0.00139 0.00146 -0.00455
O3 -0.00217 0.00106 0.00546
O4 0.00028 -0.00378 -0.00375
O5 0.00028 -0.00216 0.00098
O6 -0.00139 0.00171 0.00167
O7 0.00082 -0.00138 0.00764
O8 -0.00395 -0.00727 0.00671
O9 0.00206 0.00522 -0.00317
O10 0.00334 0.00441 -0.00050
O11 0.04268 -0.01667 -0.15973
O12 -0.00143 0.00025 0.00196
O13 -0.00265 0.01018 0.00896
O14 -0.00344 -0.01735 0.03125
O15 -0.00234 0.00360 -0.00588
O16 -0.00357 -0.00644 0.00886
Ag1 0.00123 -0.00217 -0.01001
Ag2 -0.00568 0.00799 0.03668
Ag3 -0.00091 0.00091 -0.00248
In1 -0.00177 -0.00555 0.03397
In2 -0.02539 0.03350 0.05431
In3 0.00021 -0.00015 0.00731

O11 moved by 0.00238 0.00125 -0.01476; energy -50243.337339
N1 -0.00742 -0.00460 0.01107
N2 -0.01181 -0.00572 0.01234
N3 0.00215 0.00818 0.00039
N4 -0.00422 0.00989 0.00903
O1 0.00991 0.00680 -0.01126
O2 0.00138 0.00084 0.00519
O3 0.00183 -0.00116 -0.00721
O4 0.00017 0.00556 0.00339
O5 0.00277 0.00262 -0.00312
O6 -0.00079 -0.00416 -0.00028
O7 -0.00111 0.00521 -0.00705
O8 0.00513 0.00578 -0.00511
O9 -0.00140 -0.00736 0.00362
O10 -0.00454 -0.00428 0.00186
O11 -0.04151 0.01263 0.16250
O12 0.00385 0.00030 -0.00542
O13 0.00151 -0.01199 -0.00912
O14 0.00196 0.01793 -0.03140
O15 0.00514 -0.00691 0.00474
O16 0.00297 0.00663 -0.01089
Ag1 0.00045 0.00098 0.01096
Ag2 0.00454 -0.00675 -0.03445
Ag3 -0.00066 -0.00125 0.00575
In1 0.00093 0.00595 -0.03904
In2 0.02849 -0.03291 -0.05831
In3 0.00025 -0.00216 -0.00821

O12 moved by 0.01500 0.00000 0.00003; energy -50243.336348
N1 0.24628 -0.09069 -0.14394
N2 0.00037 0.00720 0.00189
N3 -0.00377 0.00081 0.00519
N4 0.00174 0.00617 -0.00192
O1 0.00106 -0.00063 -0.00220
O2 -0.00005 -0.00002 -0.00096
O3 -0.00064 -0.00091 0.00073
O4 0.00024 -0.00093 -0.00431
O5 0.00779 -0.06881 -0.03753
O6 -0.00244 -0.00469 0.00106
O7 0.00179 -0.00546 -0.00199
O8 -0.00031 -0.00442 0.00208
O9 0.00142 0.00177 -0.00249
O10 0.00406 0.00401 -0.00462
O11 0.00092 -0.00058 -0.00041
O12 -0.30028 0.14173 0.27566
O13 -0.00061 -0.00222 -0.00054
O14 -0.00077 0.00323 -0.00161
O15 0.00203 -0.00235 -0.00333
O16 0.04090 0.01642 -0.09774
Ag1 0.00006 0.00213 -0.00504
Ag2 -0.00042 0.00357 0.00982
Ag3 -0.00008 -0.00160 -0.00164
In1 -0.00024 -0.00470 0.00924
In2 0.00071 0.00031 0.00107
In3 0.00022 0.00068 0.00354

O12 moved by -0.01500 0.00000 -0.00003; energy -50243.336272
N1 -0.25788 0.10241 0.16343
N2 -0.00506 -0.00990 -0.00226
N3 0.00075 0.00306 -0.00148
N4 -0.00098 -0.00341 0.00217
O1 0.00121 0.00265 0.00260
O2 0.00000 0.00224 0.00155
O3 0.00030 0.00083 -0.00248
O4 0.00022 0.00269 0.00394
O5 -0.00361 0.07013 0.03626
O6 0.00029 0.00232 0.00027
O7 -0.00204 0.00915 0.00252
O8 0.00150 0.00292 -0.00048
O9 -0.00077 -0.00391 0.00296
O10 -0.00527 -0.00380 0.00593
O11 0.00149 -0.00088 0.00501
O12 0.31082 -0.15251 -0.30028
O13 -0.00052 0.00051 0.00046
O14 -0.00095 -0.00306 0.00209
O15 0.00079 -0.00089 0.00230
O16 -0.04093 -0.01621 0.09843
Ag1 0.00170 -0.00329 0.00595
Ag2 0.00008 -0.00326 -0.01066
Ag3 -0.00145 0.00123 0.00489
In1 -0.00058 0.00302 -0.01289
In2 0.00064 0.00090 -0.00586
In3 0.00024 -0.00293 -0.00438

O12 moved by -0.00246 0.01480 0.00000; energy -50243.336104
N1 -0.12702 0.25584 0.11278
N2 -0.00399 -0.01857 -0.00370
N3 -0.00122 0.00203 0.00279
N4 -0.00088 -0.00846 0.00026
O1 0.00103 0.00409 0.00284
O2 0.00003 0.00197 0.00178
O3 -0.00009 0.00239 -0.00178
O4 0.00001 -0.00021 0.00157
O5 -0.08430 0.10031 0.09063
O6 0.00054 0.00512 0.00146
O7 -0.00035 0.01936 0.01001
O8 0.00239 0.00734 -0.00191
O9 -0.00056 -0.00335 0.00124
O10 -0.00055 -0.00086 -0.00295
O11 0.00165 -0.00072 0.00278
O12 0.20330 -0.30504 -0.20292
O13 -0.00113 0.00345 0.00256
O14 -0.00055 -0.00037 -0.00040
O15 0.00254 -0.00296 -0.00160
O16 0.00913 -0.05584 -0.01293
Ag1 0.00146 0.00160 0.00055
Ag2 0.00006 -0.00119 0.00030
Ag3 -0.00233 -0.00504 0.00946
In1 -0.00003 0.00160 -0.00304
In2 0.00064 -0.00091 -0.00536
In3 0.00022 -0.00157 -0.00446

O12 moved by 0.00246 -0.01480 0.00000; energy -50243.336156
N1 0.11561 -0.24896 -0.09865
N2 -0.00077 0.01608 0.00345
N3 -0.00182 0.00183 0.00099
N4 0.00169 0.01115 -0.00010
O1 0.00130 -0.00210 -0.00254
O2 -0.00007 0.00021 -0.00120
O3 -0.00025 -0.00244 0.00009
O4 0.00045 0.00186 -0.00200
O5 0.08338 -0.09580 -0.08882
O6 -0.00272 -0.00748 -0.00008
O7 0.00011 -0.01590 -0.00973
O8 -0.00120 -0.00893 0.00352
O9 0.00120 0.00119 -0.00078
O10 -0.00061 0.00102 0.00431
O11 0.00075 -0.00070 0.00180
O12 -0.18826 0.29652 0.18420
O13 -0.00002 -0.00509 -0.00258
O14 -0.00117 0.00067 0.00084
O15 0.00026 -0.00027 0.00055
O16 -0.00865 0.05602 0.00934
Ag1 0.00026 -0.00334 0.00064
Ag2 -0.00049 0.00151 -0.00110
Ag3 0.00083 0.00486 -0.00612
In1 -0.00079 -0.00337 -0.00026
In2 0.00071 0.00206 0.00062
In3 0.00024 -0.00060 0.00360

O12 moved by -0.00238 -0.00125 0.01476; energy -50243.334671
N1 -0.20668 0.09589 0.36026
N2 -0.00335 -0.01339 -0.00550
N3 0.00457 0.00516 -0.01000
N4 -0.00077 -0.00155 0.00225
O1 0.00176 0.00265 0.00314
O2 -0.00001 0.00178 0.00259
O3 0.00065 0.00172 -0.00196
O4 0.00059 0.00399 0.00589
O5 -0.02281 0.06424 -0.01551
O6 -0.00010 0.00102 0.00102
O7 0.00129 0.01701 0.00155
O8 0.00208 0.00685 -0.00138
O9 -0.00277 -0.00771 0.00569
O10 -0.00809 -0.00963 0.01442
O11 0.00172 -0.00113 0.00656
O12 0.33736 -0.15399 -0.49456
O13 -0.00039 -0.00021 0.00033
O14 -0.00115 -0.00473 0.00873
O15 0.00080 0.00065 0.00551
O16 -0.10381 -0.00590 0.12515
Ag1 0.00007 -0.00705 0.01340
Ag2 0.00155 0.00029 0.00417
Ag3 -0.00225 0.00226 0.00776
In1 -0.00123 0.00142 -0.02227
In2 0.00062 0.00279 -0.00928
In3 0.00032 -0.00241 -0.00796

O12 moved by 0.00238 0.00125 -0.01476; energy -50243.334889
N1 0.17997 -0.07714 -0.33209
N2 -0.00133 0.01056 0.00515
N3 -0.00758 -0.00129 0.01373
N4 0.00152 0.00434 -0.00198
O1 0.00052 -0.00060 -0.00275
O2 -0.00003 0.00047 -0.00199
O3 -0.00098 -0.00179 0.00020
O4 -0.00012 -0.00218 -0.00622
O5 0.02583 -0.06343 0.01219
O6 -0.00206 -0.00339 0.00031
O7 -0.00162 -0.01317 -0.00092
O8 -0.00088 -0.00831 0.00297
O9 0.00343 0.00559 -0.00522
O10 0.00703 0.00997 -0.01328
O11 0.00067 -0.00034 -0.00178
O12 -0.30424 0.13758 0.46154
O13 -0.00074 -0.00152 -0.00043
O14 -0.00060 0.00480 -0.00815
O15 0.00204 -0.00394 -0.00659
O16 0.09752 0.00580 -0.12193
Ag1 0.00175 0.00558 -0.01225
Ag2 -0.00204 -0.00040 -0.00597
Ag3 0.00070 -0.00269 -0.00450
In1 0.00037 -0.00301 0.01840
In2 0.00073 -0.00157 0.00443
In3 0.00014 0.00010 0.00713

O13 moved by 0.01500 0.00000 0.00003; energy -50243.337672
N1 -0.00045 0.00407 -0.00044
N2 -0.00547 -0.00625 0.00250
N3 -0.00248 0.00195 0.00371
N4 0.14478 -0.03513 -0.05863
O1 0.00223 0.00194 -0.00190
O2 0.01013 0.00192 -0.00083
O3 -0.00450 -0.03649 -0.07816
O4 0.00013 0.00136 -0.00041
O5 0.00160 -0.00262 -0.00048
O6 -0.04004 0.01537 0.01010
O7 0.00019 0.00374 0.00091
O8 0.00133 0.00328 -0.00198
O9 0.00056 -0.00065 -0.00056
O10 -0.00012 0.00038 -0.00035
O11 0.00147 -0.00139 0.00027
O12 0.00114 -0.00024 -0.00152
O13 -0.12270 0.05241 0.12519
O14 0.00639 -0.00072 -0.00025
O15 0.00170 -0.00234 -0.00176
O16 -0.00133 -0.00173 0.00092
Ag1 0.00009 -0.00157 -0.00224
Ag2 -0.00039 -0.00013 0.00039
Ag3 0.00017 0.00222 0.00344
In1 -0.00123 0.00124 -0.00084
In2 0.00668 0.00292 0.00222
In3 0.00009 -0.00351 0.00070

O13 moved by -0.01500 0.00000 -0.00003; energy -50243.337678
N1 -0.00088 -0.00298 0.00215
N2 0.00081 0.00361 -0.00292
N3 -0.00051 0.00191 0.00001
N4 -0.14490 0.03851 0.05908
O1 0.00003 0.00007 0.00236
O2 -0.01015 -0.00011 0.00171
O3 0.00277 0.03595 0.07543
O4 0.00032 0.00040 -0.00002
O5 0.00143 0.00321 -0.00164
O6 0.03795 -0.01687 -0.00841
O7 -0.00050 0.00008 -0.00039
O8 -0.00016 -0.00481 0.00362
O9 0.00008 -0.00153 0.00105
O10 -0.00112 -0.00027 0.00175
O11 0.00095 -0.00001 0.00449
O12 0.00123 0.00089 -0.00177
O13 0.12373 -0.05518 -0.12602
O14 -0.00820 0.00131 0.00086
O15 0.00110 -0.00087 0.00075
O16 0.00072 0.00198 -0.00299
Ag1 0.00167 0.00037 0.00320
Ag2 -0.00011 0.00038 -0.00144
Ag3 -0.00173 -0.00256 -0.00024
In1 0.00039 -0.00313 -0.00273
In2 -0.00529 -0.00165 -0.00660
In3 0.00036 0.00133 -0.00128

O13 moved by -0.00246 0.01480 0.00000; energy -50243.335158
N1 0.00001 -0.01807 0.00530
N2 0.00360 0.00771 -0.00594
N3 0.00042 -0.00128 -0.00259
N4 -0.04641 0.31399 0.13074
O1 -0.00128 -0.00101 0.00461
O2 -0.00065 -0.00958 -0.00452
O3 -0.03135 -0.02056 0.06520
O4 0.00003 0.00725 -0.00321
O5 0.00049 0.01306 -0.00059
O6 0.00439 0.13395 0.04893
O7 -0.00078 -0.00156 0.00022
O8 -0.00160 -0.00760 0.00592
O9 0.00027 0.00038 0.00095
O10 -0.00147 0.00042 0.00338
O11 0.00107 0.00412 0.01425
O12 -0.00013 0.00441 -0.00091
O13 0.07001 -0.44686 -0.25267
O14 -0.00079 0.02663 0.00690
O15 0.00038 0.00213 0.00272
O16 0.00158 0.00796 -0.00798
Ag1 0.00269 0.00157 0.00649
Ag2 0.00036 -0.00028 -0.00448
Ag3 -0.00149 -0.00234 -0.00543
In1 -0.00036 -0.01457 -0.00371
In2 0.00087 0.00321 -0.02449
In3 0.00012 -0.00306 0.02090

O13 moved by 0.00246 -0.01480 0.00000; energy -50243.335013
N1 -0.00141 0.01953 -0.00362
N2 -0.00837 -0.01040 0.00568
N3 -0.00346 0.00508 0.00639
N4 0.05482 -0.33995 -0.15681
O1 0.00360 0.00303 -0.00428
O2 0.00064 0.01214 0.00494
O3 0.03085 0.02167 -0.06708
O4 0.00043 -0.00549 0.00293
O5 0.00255 -0.01270 -0.00157
O6 -0.00712 -0.14282 -0.05097
O7 0.00050 0.00538 0.00024
O8 0.00282 0.00614 -0.00437
O9 0.00038 -0.00249 -0.00050
O10 0.00027 -0.00028 -0.00205
O11 0.00137 -0.00554 -0.00945
O12 0.00255 -0.00386 -0.00243
O13 -0.07809 0.47801 0.28247
O14 -0.00093 -0.02597 -0.00621
O15 0.00245 -0.00536 -0.00377
O16 -0.00220 -0.00781 0.00602
Ag1 -0.00105 -0.00280 -0.00566
Ag2 -0.00086 0.00054 0.00349
Ag3 -0.00009 0.00199 0.00880
In1 -0.00047 0.01304 0.00014
In2 0.00047 -0.00152 0.01987
In3 0.00035 0.00047 -0.02219

O13 moved by -0.00238 -0.00125 0.01476; energy -50243.335807
N1 -0.00090 -0.00915 0.00273
N2 0.00630 0.00615 -0.01094
N3 0.00188 0.00271 -0.00451
N4 -0.07688 0.10049 0.27139
O1 -0.00295 -0.00069 0.00878
O2 0.00026 -0.02178 0.01145
O3 -0.06450 0.08328 0.12344
O4 0.00019 -0.00046 -0.00318
O5 0.00064 0.00697 -0.00139
O6 0.01039 0.03169 -0.04574
O7 -0.00159 -0.00013 0.00343
O8 -0.00292 -0.00870 0.00758
O9 -0.00020 -0.00318 0.00306
O10 -0.00242 -0.00086 0.00512
O11 0.00029 0.00628 0.01130
O12 0.00082 0.00254 -0.00122
O13 0.13510 -0.20685 -0.37131
O14 -0.00046 0.01292 -0.00502
O15 0.00013 0.00103 0.00323
O16 0.00084 0.00403 -0.00634
Ag1 0.00331 0.00513 0.00940
Ag2 0.00041 0.00079 -0.00565
Ag3 -0.00294 -0.00630 -0.00547
In1 -0.00043 -0.00893 -0.00069
In2 -0.00459 -0.00856 -0.01254
In3 0.00023 0.01162 0.01308

O13 moved by 0.00238 0.00125 -0.01476; energy -50243.335722
N1 -0.00041 0.01040 -0.00107
N2 -0.01103 -0.00899 0.01055
N3 -0.00489 0.00121 0.00827
N4 0.08278 -0.11515 -0.28458
O1 0.00524 0.00274 -0.00837
O2 -0.00033 0.02341 -0.01063
O3 0.06734 -0.08750 -0.13019
O4 0.00026 0.00216 0.00274
O5 0.00240 -0.00649 -0.00070
O6 -0.01272 -0.03275 0.04810
O7 0.00129 0.00405 -0.00286
O8 0.00413 0.00730 -0.00601
O9 0.00084 0.00099 -0.00257
O10 0.00119 0.00097 -0.00373
O11 0.00211 -0.00755 -0.00645
O12 0.00155 -0.00192 -0.00207
O13 -0.14407 0.22523 0.38809
O14 -0.00139 -0.01256 0.00526
O15 0.00270 -0.00429 -0.00428
O16 -0.00150 -0.00387 0.00433
Ag1 -0.00156 -0.00618 -0.00866
Ag2 -0.00090 -0.00054 0.00459
Ag3 0.00144 0.00605 0.00872
In1 -0.00039 0.00713 -0.00283
In2 0.00566 0.00989 0.00799
In3 0.00024 -0.01371 -0.01365

O14 moved by 0.01500 0.00000 0.00003; energy -50243.336648
N1 0.00291 0.00143 -0.00088
N2 -0.00224 -0.00080 -0.00019
N3 -0.00204 0.00164 0.00197
N4 0.00468 0.00069 0.00007
O1 0.00142 0.00098 -0.00001
O2 -0.00069 0.00090 0.00022
O3 -0.00019 0.00017 -0.00146
O4 0.01016 0.00028 -0.00031
O5 0.00083 -0.00046 -0.00130
O6 -0.00227 -0.00058 0.00026
O7 0.00001 0.00172 -0.00042
O8 0.00052 -0.00086 0.00082
O9 0.00045 -0.00111 0.00022
O10 -0.00059 0.00017 0.00082
O11 0.03008 -0.00228 0.00461
O12 0.00130 0.00062 -0.00189
O13 0.00675 0.00034 0.00167
O14 -0.25900 -0.00710 -0.00492
O15 0.00159 -0.00135 -0.00091
O16 0.00527 0.00029 0.00110
Ag1 0.00232 -0.00058 0.00145
Ag2 0.00003 0.00004 -0.00046
Ag3 -0.00076 -0.00008 0.00156
In1 0.19341 0.00503 0.00140
In2 0.00673 0.00188 -0.00303
In3 -0.00066 -0.00099 -0.00042

O14 moved by -0.01500 0.00000 -0.00003; energy -50243.336674
N1 -0.00438 -0.00016 0.00255
N2 -0.00248 -0.00191 -0.00014
N3 -0.00102 0.00224 0.00185
N4 -0.00394 0.00199 0.00018
O1 0.00087 0.00104 0.00040
O2 0.00064 0.00132 0.00036
O3 -0.00014 -0.00023 -0.00026
O4 -0.00970 0.00145 0.00000
O5 0.00223 0.00094 -0.00085
O6 0.00010 -0.00186 0.00107
O7 -0.00030 0.00211 0.00091
O8 0.00068 -0.00060 0.00076
O9 0.00020 -0.00105 0.00024
O10 -0.00060 -0.00005 0.00050
O11 -0.02770 0.00035 0.00085
O12 0.00113 -0.00003 -0.00145
O13 -0.00783 -0.00226 -0.00183
O14 0.25725 -0.00320 -0.00120
O15 0.00125 -0.00194 -0.00017
O16 -0.00582 0.00006 -0.00344
Ag1 -0.00066 -0.00054 -0.00037
Ag2 -0.00052 0.00020 -0.00056
Ag3 -0.00081 -0.00029 0.00170
In1 -0.19422 0.00392 0.00133
In2 -0.00536 -0.00025 -0.00199
In3 0.00113 -0.00124 -0.00045

O14 moved by -0.00246 0.01480 0.00000; energy -50243.337299
N1 -0.00701 -0.01068 0.00944
N2 -0.00344 -0.00124 0.00122
N3 0.00193 -0.00098 -0.00235
N4 0.00084 -0.01898 -0.01299
O1 0.00152 0.00145 -0.00133
O2 0.00036 0.01597 -0.00147
O3 0.00084 0.00457 0.00413
O4 -0.00140 0.02632 0.00623
O5 0.00258 0.00421 -0.00184
O6 0.00039 0.01143 -0.00092
O7 0.00035 0.00147 -0.00042
O8 0.00117 -0.00035 0.00066
O9 -0.00034 -0.00125 0.00245
O10 -0.00286 -0.00013 0.00340
O11 -0.00404 -0.01632 -0.01710
O12 0.00431 0.00023 -0.00589
O13 -0.00275 0.02484 0.01439
O14 0.04136 -0.16850 -0.00328
O15 0.00081 0.00203 0.00574
O16 0.00143 0.01008 -0.01913
Ag1 -0.00067 0.00663 0.00365
Ag2 -0.00090 0.00318 0.00247
Ag3 -0.00112 -0.00305 0.00047
In1 -0.03371 0.09255 0.03479
In2 0.00006 0.03962 -0.02167
In3 0.00032 -0.02307 -0.00067

O14 moved by 0.00246 -0.01480 0.00000; energy -50243.337281
N1 0.00566 0.01201 -0.00775
N2 -0.00132 -0.00153 -0.00153
N3 -0.00493 0.00489 0.00612
N4 -0.00006 0.02185 0.01336
O1 0.00079 0.00059 0.00170
O2 -0.00040 -0.01375 0.00214
O3 -0.00115 -0.00465 -0.00598
O4 0.00181 -0.02424 -0.00653
O5 0.00046 -0.00382 -0.00028
O6 -0.00258 -0.01389 0.00225
O7 -0.00064 0.00241 0.00092
O8 0.00005 -0.00107 0.00089
O9 0.00098 -0.00096 -0.00195
O10 0.00163 0.00023 -0.00201
O11 0.00655 0.01519 0.02175
O12 -0.00188 0.00034 0.00258
O13 0.00172 -0.02700 -0.01469
O14 -0.03965 0.17136 -0.00102
O15 0.00203 -0.00528 -0.00672
O16 -0.00212 -0.00997 0.01704
Ag1 0.00232 -0.00780 -0.00276
Ag2 0.00039 -0.00290 -0.00344
Ag3 -0.00044 0.00270 0.00280
In1 0.02953 -0.09356 -0.03649
In2 0.00110 -0.04191 0.01987
In3 0.00015 0.02077 -0.00026

O14 moved by -0.00238 -0.00125 0.01476; energy -50243.337430
N1 0.00692 0.01534 -0.01485
N2 0.00412 -0.00403 -0.01038
N3 0.00335 -0.00419 -0.00709
N4 -0.00391 -0.00217 0.00282
O1 -0.00287 0.00061 0.00910
O2 0.00007 -0.00326 -0.00280
O3 0.00400 0.00341 -0.00259
O4 -0.00122 0.00028 -0.00506
O5 0.00066 -0.00893 0.00188
O6 0.00038 0.00347 -0.00285
O7 0.00025 0.00435 0.00442
O8 -0.00186 -0.00257 0.00404
O9 -0.00019 0.00170 0.00136
O10 -0.00275 0.00069 0.00666
O11 -0.00226 -0.01756 0.03394
O12 -0.00091 -0.00068 0.00677
O13 -0.00216 0.00321 -0.00621
O14 0.03962 0.01508 -0.15080
O15 -0.00132 0.00731 0.00762
O16 -0.00702 -0.02095 0.01873
Ag1 -0.00164 0.00071 0.01312
Ag2 0.00091 -0.00137 -0.01080
Ag3 -0.00017 0.00087 -0.00235
In1 -0.03128 0.03283 0.04929
In2 -0.00105 -0.02461 0.04982
In3 0.00033 0.00050 0.00621

O14 moved by 0.00238 0.00125 -0.01476; energy -50243.337419
N1 -0.00826 -0.01409 0.01655
N2 -0.00883 0.00128 0.01000
N3 -0.00637 0.00802 0.01091
N4 0.00473 0.00493 -0.00266
O1 0.00516 0.00142 -0.00869
O2 -0.00012 0.00543 0.00338
O3 -0.00437 -0.00350 0.00086
O4 0.00165 0.00134 0.00464
O5 0.00237 0.00945 -0.00402
O6 -0.00256 -0.00586 0.00422
O7 -0.00059 -0.00050 -0.00385
O8 0.00305 0.00111 -0.00244
O9 0.00084 -0.00380 -0.00091
O10 0.00154 -0.00056 -0.00530
O11 0.00445 0.01575 -0.02866
O12 0.00333 0.00128 -0.01017
O13 0.00105 -0.00485 0.00623
O14 -0.03963 -0.01171 0.15190
O15 0.00414 -0.01048 -0.00859
O16 0.00650 0.02142 -0.02096
Ag1 0.00334 -0.00241 -0.01402
Ag2 -0.00141 0.00163 0.00975
Ag3 -0.00140 -0.00126 0.00560
In1 0.02882 -0.03427 -0.05389
In2 0.00243 0.02291 -0.05284
In3 0.00013 -0.00265 -0.00703

O15 moved by 0.01500 0.00000 0.00003; energy -50243.337601
N1 -0.00118 -0.00407 0.00318
N2 -0.00022 0.00140 -0.00227
N3 0.15130 -0.05388 -0.07047
N4 -0.00070 0.00181 0.00197
O1 0.00033 0.00036 0.00191
O2 -0.00003 0.00082 0.00053
O3 0.00051 -0.00002 -0.00220
O4 0.01117 0.00325 -0.00327
O5 0.00052 0.00330 -0.00276
O6 -0.00086 -0.00085 -0.00009
O7 -0.00083 0.00058 0.00048
O8 -0.00052 -0.00301 0.00165
O9 -0.03985 -0.00566 0.00347
O10 0.00555 -0.02759 -0.08293
O11 0.00790 -0.00318 -0.00068
O12 0.00181 0.00157 -0.00207
O13 -0.00026 -0.00186 -0.00138
O14 -0.00069 -0.00050 -0.00259
O15 -0.13497 0.08365 0.15710
O16 0.00051 0.00215 -0.00348
Ag1 0.00098 -0.00086 0.00135
Ag2 -0.00248 -0.00055 -0.00170
Ag3 -0.00197 0.00276 0.00494
In1 0.00350 0.00064 0.00246
In2 0.00001 0.00352 -0.00097
In3 0.00046 -0.00375 -0.00218

O15 moved by -0.01500 0.00000 -0.00003; energy -50243.337571
N1 -0.00018 0.00527 -0.00146
N2 -0.00446 -0.00403 0.00191
N3 -0.15342 0.05859 0.07562
N4 0.00146 0.00100 -0.00170
O1 0.00197 0.00164 -0.00149
O2 0.00000 0.00135 0.00011
O3 -0.00085 -0.00006 0.00043
O4 -0.01075 -0.00117 0.00259
O5 0.00251 -0.00280 0.00062
O6 -0.00131 -0.00152 0.00142
O7 0.00053 0.00322 0.00001
O8 0.00170 0.00149 -0.00005
O9 0.04084 0.00261 -0.00339
O10 -0.00548 0.02819 0.08549
O11 -0.00541 0.00142 0.00519
O12 0.00058 -0.00094 -0.00125
O13 -0.00086 0.00011 0.00129
O14 -0.00104 0.00066 0.00296
O15 0.13530 -0.08735 -0.15937
O16 -0.00113 -0.00194 0.00142
Ag1 0.00069 -0.00033 -0.00040
Ag2 0.00192 0.00087 0.00064
Ag3 0.00041 -0.00316 -0.00162
In1 -0.00440 -0.00240 -0.00624
In2 0.00135 -0.00217 -0.00382
In3 0.00002 0.00148 0.00108

O15 moved by -0.00246 0.01480 0.00000; energy -50243.335116
N1 0.00087 0.00831 -0.00383
N2 -0.00621 -0.01131 0.00074
N3 -0.07855 0.34031 0.16953
N4 0.00212 -0.00207 -0.00391
O1 0.00186 0.00432 -0.00199
O2 -0.00013 0.00741 -0.00289
O3 -0.00095 0.00085 0.00199
O4 -0.00035 -0.00940 -0.00484
O5 0.00236 -0.00486 0.00082
O6 -0.00102 0.00006 0.00126
O7 0.00085 0.00756 0.00122
O8 0.00365 0.00570 -0.00053
O9 -0.01174 0.13638 0.06345
O10 -0.02523 -0.03432 0.05266
O11 0.00067 0.02048 0.00984
O12 0.00036 -0.00136 0.00050
O13 -0.00135 0.00292 0.00304
O14 -0.00064 0.00388 0.00989
O15 0.11354 -0.45484 -0.28929
O16 -0.00187 -0.00405 0.00373
Ag1 0.00055 -0.00098 -0.00273
Ag2 0.00069 0.00082 0.00358
Ag3 0.00028 -0.00157 -0.00440
In1 -0.00011 0.00019 -0.02344
In2 0.00081 -0.01218 -0.00579
In3 -0.00046 -0.00223 0.02139

O15 moved by 0.00246 -0.01480 0.00000; energy -50243.335320
N1 -0.00218 -0.00705 0.00547
N2 0.00149 0.00849 -0.00114
N3 0.06597 -0.31184 -0.13988
N4 -0.00132 0.00492 0.00412
O1 0.00043 -0.00226 0.00240
O2 0.00008 -0.00522 0.00341
O3 0.00059 -0.00095 -0.00370
O4 0.00076 0.01085 0.00466
O5 0.00066 0.00534 -0.00295
O6 -0.00117 -0.00250 0.00011
O7 -0.00119 -0.00366 -0.00068
O8 -0.00243 -0.00713 0.00214
O9 0.01201 -0.13215 -0.05907
O10 0.02444 0.03306 -0.05190
O11 0.00179 -0.02236 -0.00541
O12 0.00201 0.00199 -0.00377
O13 0.00022 -0.00465 -0.00312
O14 -0.00111 -0.00372 -0.00959
O15 -0.10112 0.42290 0.25874
O16 0.00123 0.00422 -0.00570
Ag1 0.00113 -0.00022 0.00364
Ag2 -0.00111 -0.00064 -0.00439
Ag3 -0.00186 0.00127 0.00763
In1 -0.00077 -0.00230 0.01986
In2 0.00054 0.01327 0.00098
In3 0.00089 0.00039 -0.02188

O15 moved by -0.00238 -0.00125 0.01476; energy -50243.335328
N1 0.00491 0.01024 -0.00935
N2 -0.00663 -0.00551 0.00447
N3 -0.10439 0.14057 0.31703
N4 0.00425 0.00134 -0.00631
O1 0.00246 0.00251 -0.00401
O2 -0.00008 0.00006 -0.00255
O3 -0.00223 -0.00036 0.00386
O4 -0.00077 -0.02077 0.01288
O5 0.00188 -0.00563 0.00316
O6 -0.00164 -0.00343 0.00369
O7 0.00062 0.00350 0.00046
O8 0.00217 0.00339 -0.00113
O9 0.00923 0.03957 -0.04128
O10 -0.08123 0.07165 0.14280
O11 0.00239 0.01042 -0.00158
O12 -0.00162 -0.00133 0.00369
O13 -0.00179 0.00203 0.00376
O14 -0.00129 0.00595 0.00838
O15 0.17812 -0.23777 -0.43753
O16 -0.00381 -0.00616 0.00818
Ag1 0.00056 0.00007 -0.00404
Ag2 0.00266 0.00109 0.01177
Ag3 0.00109 -0.00745 -0.00822
In1 -0.00522 -0.01040 -0.01784
In2 0.00066 -0.00709 -0.00315
In3 -0.00031 0.01356 0.01283

O15 moved by 0.00238 0.00125 -0.01476; energy -50243.335454
N1 -0.00629 -0.00886 0.01104
N2 0.00187 0.00275 -0.00478
N3 0.09318 -0.11613 -0.29546
N4 -0.00349 0.00140 0.00655
O1 -0.00014 -0.00048 0.00438
O2 0.00004 0.00219 0.00320
O3 0.00188 0.00028 -0.00562
O4 0.00128 0.02305 -0.01352
O5 0.00118 0.00602 -0.00527
O6 -0.00053 0.00108 -0.00236
O7 -0.00092 0.00037 0.00003
O8 -0.00096 -0.00481 0.00268
O9 -0.00829 -0.04279 0.04059
O10 0.07613 -0.06790 -0.13560
O11 0.00012 -0.01199 0.00647
O12 0.00403 0.00188 -0.00704
O13 0.00067 -0.00373 -0.00381
O14 -0.00042 -0.00591 -0.00807
O15 -0.16402 0.21159 0.41443
O16 0.00318 0.00631 -0.01018
Ag1 0.00110 -0.00124 0.00500
Ag2 -0.00304 -0.00100 -0.01262
Ag3 -0.00263 0.00689 0.01139
In1 0.00460 0.00865 0.01421
In2 0.00069 0.00835 -0.00171
In3 0.00078 -0.01595 -0.01393

O16 moved by 0.01500 0.00000 0.00003; energy -50243.337253
N1 0.16835 0.07103 -0.10588
N2 -0.00292 -0.00276 0.00126
N3 -0.00484 0.00053 0.00790
N4 0.00178 -0.00012 -0.00273
O1 0.00078 0.00164 -0.00019
O2 0.00001 0.00095 -0.00041
O3 -0.00051 -0.00004 0.00089
O4 -0.00099 -0.00108 -0.00278
O5 -0.03518 0.01298 -0.00247
O6 -0.00117 -0.00069 0.00129
O7 -0.00058 0.00210 0.00336
O8 0.00078 -0.00071 0.00066
O9 0.00130 0.00115 -0.00213
O10 0.00150 0.00142 -0.00424
O11 0.00158 -0.00049 -0.00088
O12 0.04175 0.01643 -0.09720
O13 -0.00158 0.00084 0.00110
O14 0.00464 0.00271 -0.00529
O15 0.00222 -0.00303 -0.00401
O16 -0.17918 -0.10148 0.19772
Ag1 0.00367 -0.00159 -0.00347
Ag2 -0.00027 0.00275 0.00218
Ag3 -0.00098 -0.00099 -0.00010
In1 -0.00121 -0.00038 0.01233
In2 0.00086 -0.00119 0.00053
In3 0.00019 0.00004 0.00258

O16 moved by -0.01500 0.00000 -0.00003; energy -50243.337262
N1 -0.16851 -0.06544 0.10104
N2 -0.00175 0.00012 -0.00164
N3 0.00186 0.00333 -0.00420
N4 -0.00104 0.00297 0.00305
O1 0.00150 0.00036 0.00061
O2 -0.00005 0.00128 0.00100
O3 0.00020 -0.00001 -0.00268
O4 0.00144 0.00288 0.00244
O5 0.03753 -0.01345 0.00095
O6 -0.00101 -0.00171 0.00001
O7 0.00028 0.00168 -0.00290
O8 0.00040 -0.00080 0.00096
O9 -0.00066 -0.00331 0.00263
O10 -0.00273 -0.00129 0.00566
O11 0.00083 -0.00100 0.00556
O12 -0.04006 -0.01517 0.09091
O13 0.00047 -0.00262 -0.00122
O14 -0.00649 -0.00266 0.00610
O15 0.00058 -0.00018 0.00302
O16 0.17876 0.09797 -0.19062
Ag1 -0.00188 0.00004 0.00428
Ag2 -0.00023 -0.00244 -0.00314
Ag3 -0.00051 0.00066 0.00330
In1 0.00028 -0.00132 -0.01633
In2 0.00050 0.00246 -0.00536
In3 0.00028 -0.00233 -0.00344

O16 moved by -0.00246 0.01480 0.00000; energy -50243.336251
N1 0.02279 0.25221 -0.10209
N2 -0.00585 -0.01125 0.00131
N3 -0.00634 0.00185 0.01094
N4 0.00118 -0.00987 -0.00430
O1 0.00147 0.00314 -0.00079
O2 0.00001 0.00197 0.00018
O3 -0.00068 0.00362 0.00175
O4 0.00054 -0.00346 0.00071
O5 0.04252 0.12686 -0.09533
O6 0.00103 0.00434 0.00216
O7 0.00043 0.00765 0.00495
O8 0.00234 0.00412 -0.00165
O9 0.00093 -0.00038 -0.00230
O10 0.00199 0.00004 -0.00664
O11 0.00127 0.00087 -0.00351
O12 0.01016 -0.05584 0.00675
O13 -0.00224 0.00643 0.00410
O14 -0.00162 0.00963 -0.01896
O15 0.00332 -0.00518 -0.00619
O16 -0.07358 -0.33120 0.18455
Ag1 0.00351 0.00446 0.00058
Ag2 -0.00051 0.00158 0.00073
Ag3 -0.00386 -0.00691 0.00784
In1 0.00041 0.00239 0.01455
In2 0.00062 -0.00607 0.00113
In3 0.00017 -0.00098 -0.00047

O16 moved by 0.00246 -0.01480 0.00000; energy -50243.336300
N1 -0.01739 -0.24258 0.09166
N2 0.00108 0.00846 -0.00166
N3 0.00331 0.00202 -0.00716
N4 -0.00036 0.01269 0.00448
O1 0.00085 -0.00110 0.00115
O2 -0.00006 0.00019 0.00043
O3 0.00032 -0.00371 -0.00345
O4 -0.00010 0.00514 -0.00119
O5 -0.03778 -0.12121 0.08902
O6 -0.00321 -0.00678 -0.00077
O7 -0.00072 -0.00376 -0.00448
O8 -0.00112 -0.00552 0.00321
O9 -0.00030 -0.00181 0.00276
O10 -0.00322 0.00004 0.00800
O11 0.00114 -0.00233 0.00820
O12 -0.00851 0.05587 -0.00868
O13 0.00109 -0.00815 -0.00413
O14 -0.00012 -0.00958 0.01987
O15 -0.00048 0.00193 0.00514
O16 0.06526 0.31940 -0.17159
Ag1 -0.00178 -0.00608 0.00024
Ag2 0.00001 -0.00139 -0.00181
Ag3 0.00228 0.00652 -0.00447
In1 -0.00126 -0.00442 -0.01840
In2 0.00073 0.00732 -0.00599
In3 0.00029 -0.00114 -0.00039

O16 moved by -0.00238 -0.00125 0.01476; energy -50243.334638
N1 -0.11702 -0.13854 0.32607
N2 0.00129 -0.00123 -0.00553
N3 0.00750 0.00429 -0.01472
N4 -0.00339 0.00981 0.00861
O1 -0.00008 0.00055 0.00481
O2 -0.00003 0.00358 0.00150
O3 0.00130 -0.00195 -0.00645
O4 0.00075 0.01380 0.01285
O5 -0.00536 -0.07948 0.00035
O6 -0.00225 -0.00462 -0.00296
O7 -0.00092 0.00389 -0.00003
O8 -0.00067 -0.00161 0.00226
O9 -0.00191 -0.00560 0.00693
O10 -0.00635 -0.00255 0.01301
O11 0.00110 -0.00299 0.01307
O12 -0.10093 -0.02419 0.11716
O13 0.00169 -0.00842 -0.00618
O14 0.00044 -0.01904 0.02166
O15 -0.00132 0.00321 0.00971
O16 0.21686 0.24025 -0.47396
Ag1 0.00315 0.00656 0.01397
Ag2 -0.00013 -0.00408 -0.00968
Ag3 0.00220 0.00651 -0.00095
In1 0.00293 0.00159 -0.01716
In2 0.00078 0.00876 -0.00994
In3 0.00035 -0.00846 -0.00441

O16 moved by 0.00238 0.00125 -0.01476; energy -50243.334478
N1 0.13417 0.16717 -0.35423
N2 -0.00599 -0.00154 0.00515
N3 -0.01053 -0.00041 0.01851
N4 0.00414 -0.00709 -0.00833
O1 0.00235 0.00149 -0.00439
O2 -0.00002 -0.00134 -0.00091
O3 -0.00164 0.00188 0.00467
O4 -0.00028 -0.01183 -0.01304
O5 0.00855 0.08081 -0.00179
O6 0.00010 0.00229 0.00428
O7 0.00061 -0.00002 0.00060
O8 0.00187 0.00014 -0.00066
O9 0.00257 0.00348 -0.00647
O10 0.00515 0.00268 -0.01165
O11 0.00132 0.00154 -0.00843
O12 0.10840 0.02628 -0.12533
O13 -0.00282 0.00674 0.00610
O14 -0.00215 0.01887 -0.02101
O15 0.00415 -0.00648 -0.01078
O16 -0.24156 -0.26946 0.50391
Ag1 -0.00138 -0.00786 -0.01298
Ag2 -0.00037 0.00445 0.00879
Ag3 -0.00374 -0.00691 0.00422
In1 -0.00359 -0.00345 0.01502
In2 0.00057 -0.00759 0.00516
In3 0.00011 0.00618 0.00358

Ag1 moved by 0.01500 0.00000 0.00003; energy -50243.338500
N1 0.00329 -0.00650 -0.00040
N2 -0.00222 -0.00956 -0.00197
N3 -0.00180 0.00194 0.00244
N4 0.00682 0.00265 -0.00702
O1 0.00010 0.00323 0.00225
O2 -0.00005 0.00131 0.00111
O3 -0.00127 0.00215 0.00184
O4 0.00029 0.00039 0.00018
O5 0.00131 0.00181 -0.00049
O6 -0.00225 -0.00239 0.00292
O7 0.00282 0.00467 -0.00453
O8 0.00136 0.00187 0.00019
O9 0.00038 -0.00103 0.00020
O10 -0.00049 0.00011 0.00026
O11 0.00141 -0.00047 0.00274
O12 0.00031 0.00078 -0.00253
O13 -0.00140 0.00091 0.00252
O14 0.00065 -0.00116 -0.00213
O15 0.00156 -0.00189 -0.00080
O16 0.00243 0.00341 0.00214
Ag1 -0.01382 -0.00202 0.00696
Ag2 -0.00015 0.00153 -0.00058
Ag3 -0.00054 -0.00072 0.00296
In1 0.00058 0.00041 -0.00259
In2 0.00048 -0.00056 -0.00391
In3 0.00020 -0.00085 -0.00176

Ag1 moved by -0.01500 0.00000 -0.00003; energy -50243.338475
N1 -0.00440 0.00804 0.00177
N2 -0.00249 0.00679 0.00155
N3 -0.00122 0.00192 0.00133
N4 -0.00600 -0.00010 0.00717
O1 0.00218 -0.00121 -0.00185
O2 0.00001 0.00090 -0.00052
O3 0.00088 -0.00229 -0.00353
O4 0.00017 0.00135 -0.00056
O5 0.00170 -0.00140 -0.00156
O6 0.00010 0.00002 -0.00153
O7 -0.00307 -0.00083 0.00476
O8 -0.00014 -0.00333 0.00139
O9 0.00026 -0.00113 0.00027
O10 -0.00073 0.00002 0.00111
O11 0.00102 -0.00101 0.00190
O12 0.00197 -0.00016 -0.00069
O13 0.00021 -0.00265 -0.00252
O14 -0.00235 0.00136 0.00260
O15 0.00126 -0.00134 -0.00023
O16 -0.00309 -0.00288 -0.00395
Ag1 0.01537 0.00057 -0.00589
Ag2 -0.00034 -0.00128 -0.00043
Ag3 -0.00102 0.00037 0.00028
In1 -0.00140 -0.00215 -0.00090
In2 0.00087 0.00183 -0.00089
In3 0.00026 -0.00140 0.00091

Ag1 moved by -0.00246 0.01480 0.00000; energy -50243.338088
N1 -0.00804 0.04119 -0.00318
N2 -0.00665 -0.00712 0.00711
N3 -0.00001 0.00484 -0.00042
N4 0.01283 0.02152 -0.02269
O1 0.00296 0.00244 -0.00176
O2 0.00009 -0.00081 0.00259
O3 -0.00345 0.00974 0.00912
O4 0.00024 -0.00326 -0.00156
O5 0.00177 -0.01272 -0.00150
O6 -0.00530 -0.01104 0.00779
O7 -0.00014 0.00518 -0.00149
O8 0.00271 0.00277 -0.00263
O9 -0.00028 -0.00341 0.00121
O10 -0.00165 -0.00098 0.00309
O11 0.00115 0.00218 0.00091
O12 0.00395 0.00346 -0.00740
O13 -0.00139 0.00082 0.00526
O14 -0.00111 0.00753 0.00288
O15 0.00112 -0.00199 0.00011
O16 -0.00166 0.00504 0.00610
Ag1 0.00251 -0.06775 -0.00029
Ag2 -0.00056 -0.00260 -0.00322
Ag3 0.00046 0.00647 0.00246
In1 -0.00055 -0.00074 0.00948
In2 0.00075 -0.00675 -0.00733
In3 0.00025 0.00602 -0.00463

Ag1 moved by 0.00246 -0.01480 0.00000; energy -50243.338113
N1 0.00638 -0.03913 0.00488
N2 0.00200 0.00480 -0.00745
N3 -0.00300 -0.00098 0.00417
N4 -0.01223 -0.01903 0.02327
O1 -0.00067 -0.00050 0.00211
O2 -0.00013 0.00300 -0.00202
O3 0.00270 -0.01096 -0.01093
O4 0.00022 0.00501 0.00117
O5 0.00122 0.01323 -0.00067
O6 0.00313 0.00863 -0.00649
O7 -0.00016 -0.00143 0.00191
O8 -0.00154 -0.00439 0.00425
O9 0.00092 0.00125 -0.00074
O10 0.00043 0.00110 -0.00171
O11 0.00128 -0.00365 0.00372
O12 -0.00168 -0.00222 0.00361
O13 0.00029 -0.00264 -0.00530
O14 -0.00057 -0.00732 -0.00225
O15 0.00170 -0.00123 -0.00114
O16 0.00090 -0.00419 -0.00797
Ag1 0.00026 0.06603 0.00121
Ag2 0.00006 0.00280 0.00222
Ag3 -0.00203 -0.00683 0.00076
In1 -0.00028 -0.00108 -0.01297
In2 0.00060 0.00803 0.00255
In3 0.00021 -0.00826 0.00381

Ag1 moved by -0.00238 -0.00125 0.01476; energy -50243.338156
N1 0.01311 -0.00410 -0.01968
N2 -0.00501 0.02350 0.01606
N3 -0.00464 0.00306 0.00757
N4 0.00403 -0.01468 -0.01228
O1 0.00372 -0.00323 -0.00948
O2 0.00003 0.00186 -0.00254
O3 -0.00138 0.00034 0.00469
O4 0.00016 -0.00210 -0.00131
O5 -0.00200 0.00262 0.00250
O6 -0.00194 0.00230 0.00256
O7 -0.00830 -0.00871 0.00999
O8 0.00114 -0.00831 0.00095
O9 0.00094 -0.00058 -0.00201
O10 0.00130 0.00057 -0.00312
O11 0.00161 0.00153 -0.00786
O12 -0.00441 -0.00079 0.01075
O13 -0.00308 0.00424 0.00831
O14 -0.00019 0.00334 0.01544
O15 0.00229 -0.00459 -0.00518
O16 -0.00451 -0.00126 0.01067
Ag1 0.00937 0.00521 -0.05830
Ag2 -0.00078 -0.00389 0.00811
Ag3 -0.00165 0.00093 -0.00017
In1 -0.00066 0.01125 0.00920
In2 0.00067 -0.00746 0.01213
In3 0.00017 -0.00102 0.00298

Ag1 moved by 0.00238 0.00125 -0.01476; energy -50243.338147
N1 -0.01451 0.00521 0.02159
N2 0.00033 -0.02649 -0.01666
N3 0.00160 0.00083 -0.00375
N4 -0.00316 0.01740 0.01226
O1 -0.00139 0.00529 0.00984
O2 -0.00007 0.00037 0.00315
O3 0.00097 -0.00029 -0.00636
O4 0.00030 0.00381 0.00096
O5 0.00506 -0.00209 -0.00466
O6 -0.00028 -0.00474 -0.00113
O7 0.00877 0.01252 -0.01087
O8 0.00008 0.00693 0.00061
O9 -0.00030 -0.00159 0.00248
O10 -0.00251 -0.00046 0.00445
O11 0.00081 -0.00297 0.01246
O12 0.00666 0.00175 -0.01425
O13 0.00189 -0.00608 -0.00808
O14 -0.00145 -0.00254 -0.01295
O15 0.00055 0.00132 0.00411
O16 0.00391 0.00155 -0.01273
Ag1 -0.00840 -0.00720 0.05855
Ag2 0.00026 0.00421 -0.00917
Ag3 0.00008 -0.00130 0.00348
In1 -0.00018 -0.01272 -0.01264
In2 0.00069 0.00851 -0.01681
In3 0.00029 -0.00120 -0.00390

Ag2 moved by 0.01500 0.00000 0.00003; energy -50243.338486
N1 0.00014 0.00051 -0.00039
N2 0.00273 0.00085 -0.00309
N3 0.00441 -0.00211 -0.00552
N4 0.00083 0.00103 -0.00073
O1 0.00121 0.00214 -0.00036
O2 0.00004 0.00163 0.00012
O3 -0.00041 -0.00005 -0.00024
O4 0.00020 0.00078 -0.00037
O5 0.00124 0.00005 -0.00112
O6 -0.00117 -0.00117 0.00088
O7 0.00361 0.00199 0.00333
O8 0.00071 -0.00295 0.00213
O9 0.00052 -0.00076 0.00237
O10 -0.00123 0.00348 0.00398
O11 0.00210 -0.00303 -0.00283
O12 0.00090 0.00056 0.00020
O13 -0.00070 -0.00028 0.00064
O14 -0.00058 -0.00048 0.00138
O15 -0.00079 -0.00104 0.00209
O16 -0.00034 -0.00018 -0.00091
Ag1 0.00092 -0.00089 -0.00005
Ag2 -0.01443 0.00033 0.00123
Ag3 -0.00096 0.00054 0.00166
In1 -0.00055 0.00113 -0.00248
In2 0.00141 -0.00062 -0.00180
In3 0.00020 -0.00143 -0.00012

Ag2 moved by -0.01500 0.00000 -0.00003; energy -50243.338493
N1 -0.00135 0.00073 0.00203
N2 -0.00746 -0.00402 0.00258
N3 -0.00736 0.00619 0.00924
N4 -0.00006 0.00177 0.00097
O1 0.00102 -0.00016 0.00085
O2 -0.00008 0.00054 0.00048
O3 0.00006 -0.00004 -0.00151
O4 0.00026 0.00094 0.00002
O5 0.00178 0.00042 -0.00099
O6 -0.00100 -0.00121 0.00047
O7 -0.00400 0.00150 -0.00230
O8 0.00054 0.00156 -0.00048
O9 0.00009 -0.00149 -0.00187
O10 0.00002 -0.00318 -0.00260
O11 0.00025 0.00160 0.00747
O12 0.00137 0.00009 -0.00345
O13 -0.00042 -0.00146 -0.00072
O14 -0.00114 0.00072 -0.00091
O15 0.00364 -0.00215 -0.00314
O16 -0.00031 0.00036 -0.00107
Ag1 0.00073 -0.00028 0.00099
Ag2 0.01408 0.00029 -0.00284
Ag3 -0.00061 -0.00091 0.00163
In1 -0.00028 -0.00292 -0.00110
In2 -0.00003 0.00188 -0.00298
In3 0.00026 -0.00076 -0.00078

Ag2 moved by -0.00246 0.01480 0.00000; energy -50243.338172
N1 -0.00694 0.00379 0.00910
N2 0.00718 0.02723 -0.01451
N3 0.00294 0.02689 -0.01222
N4 0.00221 0.00431 -0.00226
O1 -0.00232 0.00581 0.00577
O2 -0.00016 -0.00286 -0.00067
O3 -0.00111 -0.00139 0.00116
O4 0.00038 -0.00094 0.00232
O5 0.00148 0.00035 -0.00259
O6 -0.00191 -0.00372 0.00175
O7 -0.00388 0.00301 -0.00659
O8 -0.00162 -0.01012 0.00643
O9 -0.00270 -0.01035 0.00470
O10 -0.00231 0.00339 0.00939
O11 -0.00147 0.00714 0.01066
O12 0.00457 -0.00050 -0.00100
O13 -0.00079 -0.00143 0.00042
O14 -0.00098 0.00326 -0.00123
O15 0.00101 -0.00103 -0.00005
O16 0.00225 0.00205 -0.00471
Ag1 0.00221 -0.00300 -0.00350
Ag2 0.00215 -0.05724 -0.00177
Ag3 -0.00181 0.00634 0.00390
In1 -0.00024 -0.00861 -0.00643
In2 0.00153 0.00129 0.00674
In3 0.00034 0.00633 -0.00482

Ag2 moved by 0.00246 -0.01480 0.00000; energy -50243.338168
N1 0.00570 -0.00258 -0.00744
N2 -0.01209 -0.03020 0.01457
N3 -0.00596 -0.02259 0.01580
N4 -0.00144 -0.00150 0.00250
O1 0.00452 -0.00434 -0.00552
O2 0.00012 0.00502 0.00128
O3 0.00077 0.00130 -0.00291
O4 0.00008 0.00267 -0.00267
O5 0.00154 0.00015 0.00045
O6 -0.00027 0.00132 -0.00040
O7 0.00380 0.00055 0.00740
O8 0.00279 0.00859 -0.00487
O9 0.00331 0.00820 -0.00423
O10 0.00128 -0.00274 -0.00789
O11 0.00391 -0.00851 -0.00627
O12 -0.00225 0.00116 -0.00205
O13 -0.00033 -0.00032 -0.00051
O14 -0.00074 -0.00301 0.00168
O15 0.00169 -0.00208 -0.00117
O16 -0.00289 -0.00187 0.00271
Ag1 -0.00055 0.00183 0.00442
Ag2 -0.00257 0.05734 0.00048
Ag3 0.00024 -0.00668 -0.00061
In1 -0.00058 0.00679 0.00285
In2 -0.00018 0.00004 -0.01155
In3 0.00012 -0.00854 0.00392

Ag2 moved by -0.00238 -0.00125 0.01476; energy -50243.337956
N1 -0.01458 0.00894 0.01939
N2 0.00083 -0.02997 -0.01681
N3 0.00507 -0.01136 -0.01422
N4 -0.00349 0.00357 0.00697
O1 -0.00054 0.00588 0.01089
O2 -0.00019 -0.00284 -0.00032
O3 0.00194 0.00030 -0.00563
O4 0.00031 0.00173 -0.00233
O5 0.00420 -0.00402 -0.00397
O6 -0.00036 -0.00057 -0.00195
O7 -0.00198 0.00347 0.01626
O8 -0.00061 0.00680 0.00186
O9 -0.00118 0.00102 0.00349
O10 -0.00277 0.00133 0.00757
O11 -0.00603 0.00611 0.03575
O12 0.01108 0.00301 0.00545
O13 0.00039 -0.00472 -0.00548
O14 -0.00082 0.00291 -0.00983
O15 0.00056 0.00213 0.01121
O16 0.00209 0.00163 -0.00936
Ag1 0.00061 -0.00310 0.00930
Ag2 0.00406 0.00465 -0.08503
Ag3 0.00014 -0.00021 0.00081
In1 -0.00089 -0.01021 0.01326
In2 0.00185 0.01467 0.01109
In3 0.00027 -0.00111 0.00161

Ag2 moved by 0.00238 0.00125 -0.01476; energy -50243.337959
N1 0.01318 -0.00744 -0.01748
N2 -0.00551 0.02722 0.01631
N3 -0.00816 0.01517 0.01808
N4 0.00429 -0.00080 -0.00679
O1 0.00276 -0.00384 -0.01047
O2 0.00015 0.00508 0.00091
O3 -0.00229 -0.00038 0.00391
O4 0.00014 -0.00002 0.00193
O5 -0.00117 0.00444 0.00180
O6 -0.00182 -0.00181 0.00331
O7 0.00147 -0.00021 -0.01538
O8 0.00177 -0.00831 -0.00021
O9 0.00190 -0.00309 -0.00306
O10 0.00151 -0.00123 -0.00621
O11 0.00920 -0.00861 -0.03458
O12 -0.00856 -0.00181 -0.00764
O13 -0.00153 0.00304 0.00543
O14 -0.00089 -0.00269 0.01036
O15 0.00210 -0.00515 -0.01246
O16 -0.00275 -0.00155 0.00738
Ag1 0.00107 0.00184 -0.00834
Ag2 -0.00487 -0.00350 0.08624
Ag3 -0.00169 -0.00014 0.00239
In1 0.00008 0.00864 -0.01696
In2 -0.00055 -0.01368 -0.01606
In3 0.00019 -0.00114 -0.00240

Ag3 moved by 0.01500 0.00000 0.00003; energy -50243.338420
N1 -0.00122 0.00735 -0.00072
N2 -0.00880 -0.00483 0.00324
N3 0.00218 0.00123 -0.00424
N4 -0.00384 -0.00078 0.00489
O1 0.00221 0.00182 -0.00121
O2 -0.00001 0.00087 -0.00005
O3 0.00176 0.00174 -0.00218
O4 0.00021 0.00118 0.00047
O5 0.01509 -0.00266 0.00167
O6 -0.00007 -0.00009 -0.00040
O7 0.00086 0.00453 0.00001
O8 0.01209 -0.01637 0.00303
O9 -0.00022 -0.00176 0.00156
O10 -0.00096 -0.00445 -0.00290
O11 0.00123 -0.00054 0.00219
O12 0.00185 -0.00114 -0.00316
O13 0.00039 -0.00141 -0.00217
O14 -0.00084 -0.00023 0.00084
O15 0.00024 -0.00075 0.00120
O16 -0.00057 -0.00301 0.00170
Ag1 0.00108 0.00070 -0.00028
Ag2 -0.00043 -0.00093 0.00031
Ag3 -0.02278 0.02071 0.00209
In1 -0.00039 -0.00124 -0.00354
In2 0.00067 0.00106 -0.00148
In3 0.00025 -0.00099 -0.00091

Ag3 moved by -0.01500 0.00000 -0.00003; energy -50243.338444
N1 0.00001 -0.00636 0.00240
N2 0.00406 0.00212 -0.00361
N3 -0.00531 0.00248 0.00803
N4 0.00462 0.00349 -0.00476
O1 0.00007 0.00019 0.00162
O2 -0.00004 0.00134 0.00065
O3 -0.00209 -0.00172 0.00053
O4 0.00025 0.00054 -0.00086
O5 -0.01199 0.00239 -0.00291
O6 -0.00209 -0.00229 0.00178
O7 -0.00115 -0.00071 0.00050
O8 -0.01085 0.01548 -0.00162
O9 0.00089 -0.00037 -0.00111
O10 -0.00032 0.00462 0.00415
O11 0.00119 -0.00092 0.00242
O12 0.00049 0.00180 -0.00015
O13 -0.00153 -0.00028 0.00210
O14 -0.00088 0.00045 -0.00034
O15 0.00261 -0.00249 -0.00230
O16 -0.00008 0.00326 -0.00371
Ag1 0.00059 -0.00191 0.00119
Ag2 -0.00007 0.00120 -0.00131
Ag3 0.02115 -0.02073 0.00059
In1 -0.00044 -0.00047 -0.00001
In2 0.00068 0.00014 -0.00333
In3 0.00021 -0.00124 0.00005

Ag3 moved by -0.00246 0.01480 0.00000; energy -50243.337934
N1 0.00139 0.02589 -0.01227
N2 0.01069 0.03629 -0.01268
N3 -0.01315 -0.00892 0.02398
N4 -0.00763 -0.00350 0.01995
O1 -0.00147 -0.00532 0.00500
O2 -0.00009 0.00327 0.00026
O3 0.00697 0.00837 -0.00403
O4 0.00015 0.00283 -0.00045
O5 -0.00069 -0.00129 -0.01220
O6 0.00095 0.00460 -0.00280
O7 -0.00184 -0.01061 -0.00130
O8 -0.02684 0.01682 -0.00223
O9 0.00303 0.00617 -0.00403
O10 -0.00141 0.02183 0.00902
O11 0.00117 -0.00344 0.00317
O12 -0.00030 -0.00471 0.00036
O13 0.00164 -0.00252 -0.00564
O14 -0.00077 -0.00269 0.00098
O15 0.00456 -0.00273 -0.00763
O16 -0.00112 -0.00627 0.00456
Ag1 0.00026 0.00576 0.00217
Ag2 0.00049 0.00691 0.00000
Ag3 0.02368 -0.08589 -0.00130
In1 -0.00044 0.00255 -0.00250
In2 0.00062 0.00372 -0.00298
In3 0.00015 -0.00711 0.00259

Ag3 moved by 0.00246 -0.01480 0.00000; energy -50243.337946
N1 -0.00285 -0.02466 0.01430
N2 -0.01557 -0.03866 0.01223
N3 0.01018 0.01288 -0.02032
N4 0.00844 0.00628 -0.01957
O1 0.00384 0.00731 -0.00476
O2 0.00005 -0.00106 0.00033
O3 -0.00709 -0.00820 0.00265
O4 0.00031 -0.00111 0.00006
O5 0.00406 0.00153 0.01057
O6 -0.00311 -0.00700 0.00413
O7 0.00156 0.01460 0.00194
O8 0.02653 -0.01578 0.00283
O9 -0.00242 -0.00837 0.00452
O10 0.00050 -0.02251 -0.00881
O11 0.00125 0.00198 0.00144
O12 0.00273 0.00516 -0.00376
O13 -0.00280 0.00084 0.00558
O14 -0.00096 0.00291 -0.00050
O15 -0.00171 -0.00058 0.00654
O16 0.00045 0.00640 -0.00658
Ag1 0.00142 -0.00694 -0.00125
Ag2 -0.00099 -0.00669 -0.00102
Ag3 -0.02448 0.08358 0.00571
In1 -0.00039 -0.00425 -0.00103
In2 0.00073 -0.00253 -0.00181
In3 0.00031 0.00488 -0.00342

Ag3 moved by -0.00238 -0.00125 0.01476; energy -50243.338307
N1 0.00508 -0.03297 0.00056
N2 -0.00603 -0.01809 0.00230
N3 -0.01109 0.00984 0.02403
N4 -0.00083 0.01679 0.01469
O1 0.00061 0.00432 -0.00053
O2 -0.00003 0.00212 -0.00395
O3 0.00292 0.00171 -0.00034
O4 0.00016 0.00163 -0.00514
O5 -0.00169 0.00470 0.01119
O6 -0.00303 -0.00443 -0.00171
O7 0.00105 0.00948 0.00408
O8 0.00669 -0.00213 -0.00327
O9 0.00072 -0.00254 -0.00536
O10 -0.00076 0.01293 0.00376
O11 0.00147 -0.00210 -0.00195
O12 -0.00202 0.00817 0.00462
O13 0.00092 -0.00745 -0.00657
O14 -0.00093 -0.00077 -0.00399
O15 0.00462 -0.00714 -0.00999
O16 -0.00190 0.00698 -0.00422
Ag1 0.00216 -0.00027 -0.00110
Ag2 -0.00027 0.00199 -0.00127
Ag3 0.00169 0.00071 -0.04074
In1 -0.00042 0.00035 0.00700
In2 0.00069 0.00183 0.00478
In3 0.00020 -0.00562 0.01313

Ag3 moved by 0.00238 0.00125 -0.01476; energy -50243.338257
N1 -0.00648 0.03437 0.00110
N2 0.00122 0.01538 -0.00253
N3 0.00813 -0.00636 -0.02048
N4 0.00172 -0.01359 -0.01434
O1 0.00172 -0.00229 0.00087
O2 -0.00002 0.00008 0.00454
O3 -0.00325 -0.00162 -0.00121
O4 0.00029 0.00013 0.00477
O5 0.00454 -0.00498 -0.01298
O6 0.00080 0.00198 0.00329
O7 -0.00135 -0.00564 -0.00360
O8 -0.00538 0.00061 0.00505
O9 -0.00005 0.00047 0.00575
O10 -0.00021 -0.01344 -0.00287
O11 0.00095 0.00063 0.00657
O12 0.00442 -0.00764 -0.00801
O13 -0.00203 0.00566 0.00650
O14 -0.00079 0.00097 0.00451
O15 -0.00177 0.00390 0.00891
O16 0.00122 -0.00691 0.00236
Ag1 -0.00049 -0.00088 0.00198
Ag2 -0.00023 -0.00173 0.00029
Ag3 -0.00349 0.00024 0.04364
In1 -0.00041 -0.00207 -0.01061
In2 0.00066 -0.00059 -0.00956
In3 0.00026 0.00336 -0.01396

In1 moved by 0.01500 0.00000 0.00003; energy -50243.336992
N1 0.00109 0.00016 -0.00086
N2 -0.00227 -0.00119 -0.00023
N3 -0.00605 0.00249 0.00481
N4 0.00023 0.00157 0.00011
O1 0.00123 0.00098 0.00021
O2 -0.00061 0.00078 0.00031
O3 -0.00017 -0.00004 -0.00082
O4 -0.00038 0.00432 -0.00008
O5 0.00140 0.00004 -0.00118
O6 -0.00086 -0.00125 0.00074
O7 -0.00013 0.00186 0.00022
O8 0.00057 -0.00082 0.00081
O9 0.00073 -0.00197 0.00046
O10 -0.00002 0.00075 0.00170
O11 0.00811 -0.00074 0.00208
O12 0.00142 0.00073 -0.00247
O13 -0.00137 -0.00094 -0.00020
O14 0.19294 -0.00472 -0.00197
O15 0.00542 -0.00071 -0.00470
O16 -0.00099 0.00088 0.00221
Ag1 0.00182 -0.00055 0.00037
Ag2 -0.00038 0.00024 -0.00098
Ag3 -0.00077 -0.00020 0.00166
In1 -0.21356 -0.00005 0.00053
In2 0.01110 -0.00013 -0.00206
In3 0.00149 -0.00147 -0.00066

In1 moved by -0.01500 0.00000 -0.00003; energy -50243.337004
N1 -0.00257 0.00102 0.00257
N2 -0.00244 -0.00152 -0.00013
N3 0.00287 0.00158 -0.00089
N4 0.00054 0.00122 0.00013
O1 0.00105 0.00104 0.00021
O2 0.00057 0.00136 0.00028
O3 -0.00018 -0.00004 -0.00090
O4 0.00074 -0.00468 -0.00036
O5 0.00165 0.00045 -0.00098
O6 -0.00132 -0.00116 0.00060
O7 -0.00017 0.00197 0.00029
O8 0.00063 -0.00065 0.00079
O9 -0.00008 -0.00029 -0.00001
O10 -0.00110 -0.00066 -0.00048
O11 -0.00570 -0.00065 0.00243
O12 0.00102 -0.00011 -0.00088
O13 0.00025 -0.00077 0.00011
O14 -0.19469 -0.00536 -0.00367
O15 -0.00253 -0.00260 0.00391
O16 0.00045 -0.00065 -0.00423
Ag1 -0.00016 -0.00066 0.00048
Ag2 -0.00011 -0.00003 -0.00006
Ag3 -0.00081 -0.00015 0.00162
In1 0.21286 0.01099 0.00197
In2 -0.00976 0.00091 -0.00260
In3 -0.00102 -0.00054 -0.00020

In1 moved by -0.00246 0.01480 0.00000; energy -50243.335504
N1 0.00339 -0.00004 -0.00709
N2 0.00218 0.00292 -0.00513
N3 -0.00916 0.00084 0.02140
N4 0.00254 0.02807 0.00710
O1 -0.00110 -0.00132 0.00505
O2 -0.00044 -0.03030 -0.00263
O3 -0.00217 -0.00668 -0.00138
O4 0.00404 0.19996 0.01166
O5 0.00103 0.00504 0.00008
O6 -0.00383 -0.02074 0.00597
O7 -0.00069 -0.00015 0.00102
O8 -0.00181 -0.00481 0.00320
O9 0.00247 0.00649 -0.00841
O10 0.00529 0.00290 -0.00824
O11 -0.00086 0.01944 -0.00066
O12 -0.00262 0.00209 0.00020
O13 0.00172 -0.01423 -0.00878
O14 -0.03052 0.09284 0.04086
O15 0.00229 -0.00020 -0.00903
O16 0.00029 0.00353 0.00136
Ag1 0.00191 -0.00017 0.01271
Ag2 0.00179 -0.00724 -0.01017
Ag3 -0.00117 0.00315 0.00305
In1 0.02707 -0.41503 -0.04954
In2 -0.00135 0.07373 -0.01054
In3 -0.00027 0.05993 0.00794

In1 moved by 0.00246 -0.01480 0.00000; energy -50243.335592
N1 -0.00482 0.00107 0.00876
N2 -0.00690 -0.00562 0.00480
N3 0.00612 0.00271 -0.01752
N4 -0.00165 -0.02532 -0.00706
O1 0.00339 0.00335 -0.00467
O2 0.00040 0.03256 0.00322
O3 0.00180 0.00660 -0.00028
O4 -0.00270 -0.18123 -0.01067
O5 0.00201 -0.00447 -0.00219
O6 0.00163 0.01831 -0.00457
O7 0.00039 0.00398 -0.00051
O8 0.00301 0.00333 -0.00161
O9 -0.00181 -0.00849 0.00879
O10 -0.00653 -0.00276 0.00966
O11 0.00318 -0.02332 0.00744
O12 0.00506 -0.00147 -0.00357
O13 -0.00290 0.01263 0.00885
O14 0.03228 -0.09334 -0.04219
O15 0.00056 -0.00287 0.00793
O16 -0.00088 -0.00320 -0.00337
Ag1 -0.00023 -0.00092 -0.01181
Ag2 -0.00230 0.00754 0.00917
Ag3 -0.00040 -0.00354 0.00018
In1 -0.03230 0.39951 0.04354
In2 0.00289 -0.07348 0.00628
In3 0.00068 -0.06155 -0.00860

In1 moved by -0.00238 -0.00125 0.01476; energy -50243.337847
N1 -0.02666 -0.03528 0.03753
N2 -0.00799 0.00275 0.00957
N3 -0.01282 0.04001 0.04329
N4 0.00157 0.00241 0.00111
O1 0.00497 0.00046 -0.00812
O2 0.00034 0.00803 0.00545
O3 -0.00160 -0.00039 -0.00018
O4 -0.00020 -0.00117 0.01258
O5 0.00402 0.01640 -0.00794
O6 -0.00137 -0.00392 0.00321
O7 0.00056 -0.00120 -0.00590
O8 0.00265 -0.00002 -0.00231
O9 0.00172 -0.01583 0.00050
O10 0.00591 -0.00303 -0.01904
O11 0.00019 -0.00838 0.03971
O12 0.01241 0.00048 -0.02020
O13 0.00033 -0.00152 0.00174
O14 -0.03091 0.02745 0.05167
O15 0.00492 -0.02277 -0.01599
O16 0.01376 0.01848 -0.01450
Ag1 -0.00026 0.01032 0.01118
Ag2 -0.00111 -0.00406 0.01502
Ag3 -0.00250 -0.00147 0.00994
In1 0.03268 -0.01003 -0.09584
In2 -0.00078 -0.01636 -0.03496
In3 0.00017 -0.00133 -0.01753

In1 moved by 0.00238 0.00125 -0.01476; energy -50243.337904
N1 0.02554 0.03704 -0.03636
N2 0.00332 -0.00557 -0.01002
N3 0.00993 -0.03570 -0.03926
N4 -0.00089 0.00044 -0.00070
O1 -0.00270 0.00158 0.00861
O2 -0.00039 -0.00575 -0.00480
O3 0.00130 0.00031 -0.00169
O4 0.00058 0.00149 -0.01300
O5 -0.00103 -0.01610 0.00587
O6 -0.00080 0.00153 -0.00193
O7 -0.00088 0.00513 0.00647
O8 -0.00146 -0.00142 0.00391
O9 -0.00109 0.01350 0.00006
O10 -0.00722 0.00306 0.02051
O11 0.00222 0.00489 -0.03327
O12 -0.01003 0.00006 0.01693
O13 -0.00142 -0.00030 -0.00195
O14 0.03083 -0.02771 -0.05023
O15 -0.00220 0.01954 0.01531
O16 -0.01465 -0.01827 0.01145
Ag1 0.00197 -0.01171 -0.01022
Ag2 0.00061 0.00423 -0.01598
Ag3 0.00096 0.00115 -0.00669
In1 -0.03488 0.01198 0.09067
In2 0.00209 0.01772 0.02978
In3 0.00030 -0.00109 0.01651

In2 moved by 0.01500 0.00000 0.00003; energy -50243.337142
N1 -0.00056 0.00082 0.00076
N2 -0.00186 -0.00064 -0.00137
N3 -0.00160 0.00218 0.00178
N4 -0.00455 0.00164 0.00287
O1 0.00185 -0.00040 0.00187
O2 0.00025 0.01383 0.00009
O3 0.00053 0.00097 0.00073
O4 -0.00031 0.00052 -0.00020
O5 0.00151 0.00008 -0.00110
O6 -0.00075 -0.00208 0.00082
O7 -0.00016 0.00202 0.00009
O8 0.00082 -0.00066 0.00035
O9 0.00060 -0.00126 0.00042
O10 -0.00066 0.00005 0.00079
O11 0.17529 0.00428 0.00635
O12 0.00123 0.00027 -0.00173
O13 0.00543 0.00032 -0.00443
O14 0.00518 0.00042 -0.00028
O15 0.00074 -0.00161 -0.00063
O16 -0.00012 0.00009 -0.00090
Ag1 0.00064 -0.00054 0.00047
Ag2 0.00045 0.00115 0.00097
Ag3 -0.00079 -0.00024 0.00164
In1 0.01002 -0.00106 -0.00175
In2 -0.19478 -0.01804 -0.00699
In3 0.00158 -0.00209 -0.00062

In2 moved by -0.01500 0.00000 -0.00003; energy -50243.337123
N1 -0.00079 0.00041 0.00094
N2 -0.00276 -0.00210 0.00095
N3 -0.00140 0.00169 0.00197
N4 0.00548 0.00084 -0.00281
O1 0.00040 0.00244 -0.00138
O2 -0.00005 -0.00974 0.00044
O3 -0.00098 -0.00100 -0.00231
O4 0.00077 0.00126 -0.00016
O5 0.00152 0.00040 -0.00103
O6 -0.00141 -0.00016 0.00054
O7 -0.00015 0.00185 0.00044
O8 0.00035 -0.00081 0.00126
O9 0.00004 -0.00090 0.00007
O10 -0.00056 0.00006 0.00058
O11 -0.17276 0.00336 0.00466
O12 0.00115 0.00035 -0.00159
O13 -0.00660 -0.00199 0.00390
O14 -0.00691 -0.00044 0.00100
O15 0.00208 -0.00163 -0.00038
O16 -0.00050 0.00012 -0.00114
Ag1 0.00104 -0.00060 0.00048
Ag2 -0.00099 -0.00086 -0.00194
Ag3 -0.00078 -0.00013 0.00159
In1 -0.01084 -0.00020 -0.00198
In2 0.19578 0.00817 -0.00386
In3 -0.00113 -0.00036 -0.00022

In2 moved by -0.00246 0.01480 0.00000; energy -50243.335496
N1 0.00098 0.01241 -0.00352
N2 0.00269 -0.01128 -0.01058
N3 -0.00196 0.02758 0.00936
N4 -0.00826 0.00231 0.02190
O1 -0.00076 0.00587 0.00547
O2 0.00857 0.18477 0.00271
O3 0.00548 0.00221 -0.01002
O4 0.00048 -0.03007 -0.00411
O5 0.00165 -0.00761 -0.00050
O6 0.00186 0.00583 -0.00905
O7 -0.00266 0.01168 0.00406
O8 0.00091 0.00162 0.00168
O9 -0.00113 -0.02022 0.00493
O10 -0.00216 -0.00627 0.00055
O11 -0.02574 0.08445 0.04412
O12 0.00090 -0.00123 0.00035
O13 0.00073 0.00158 -0.00801
O14 -0.00066 0.04272 -0.02139
O15 0.00437 -0.01392 -0.00889
O16 -0.00217 -0.00691 0.00629
Ag1 -0.00029 -0.00820 -0.00837
Ag2 -0.00163 0.00033 0.01330
Ag3 -0.00033 0.00304 0.00320
In1 -0.00271 0.07321 -0.01300
In2 0.02210 -0.41402 -0.02637
In3 -0.00026 0.06013 0.00588

In2 moved by 0.00246 -0.01480 0.00000; energy -50243.335421
N1 -0.00232 -0.01114 0.00519
N2 -0.00737 0.00851 0.01021
N3 -0.00115 -0.02371 -0.00543
N4 0.00910 0.00094 -0.02176
O1 0.00306 -0.00383 -0.00505
O2 -0.01014 -0.19964 -0.00240
O3 -0.00581 -0.00236 0.00820
O4 -0.00001 0.03175 0.00373
O5 0.00139 0.00808 -0.00162
O6 -0.00409 -0.00842 0.01053
O7 0.00236 -0.00782 -0.00356
O8 0.00024 -0.00311 -0.00008
O9 0.00180 0.01812 -0.00449
O10 0.00097 0.00640 0.00076
O11 0.02509 -0.08536 -0.03775
O12 0.00149 0.00183 -0.00368
O13 -0.00185 -0.00351 0.00794
O14 -0.00088 -0.03902 0.01870
O15 -0.00151 0.01060 0.00772
O16 0.00154 0.00708 -0.00828
Ag1 0.00196 0.00698 0.00929
Ag2 0.00113 -0.00018 -0.01432
Ag3 -0.00124 -0.00338 0.00008
In1 0.00170 -0.07398 0.00890
In2 -0.01628 0.42821 0.02405
In3 0.00080 -0.06302 -0.00686

In2 moved by -0.00238 -0.00125 0.01476; energy -50243.337732
N1 -0.00836 -0.00041 0.01030
N2 -0.02793 0.00174 0.03910
N3 -0.00140 0.00482 0.00475
N4 -0.00722 0.04732 0.04070
O1 0.01324 -0.00201 -0.02622
O2 -0.00121 -0.00905 0.01226
O3 0.00418 -0.00493 -0.01977
O4 0.00042 0.00821 0.00560
O5 0.00319 -0.00044 -0.00321
O6 -0.00129 -0.01885 0.00319
O7 0.00397 -0.00483 -0.01213
O8 0.00941 0.00986 -0.01246
O9 -0.00002 -0.00426 0.00186
O10 -0.00151 -0.00068 0.00001
O11 -0.02608 0.02503 0.05765
O12 0.00466 -0.00199 -0.00836
O13 0.00274 -0.02274 -0.01034
O14 -0.00255 -0.02282 0.05049
O15 0.00267 -0.00369 -0.00049
O16 0.00273 0.00473 -0.00842
Ag1 -0.00056 -0.00509 0.01498
Ag2 0.00030 0.00923 0.01248
Ag3 0.00008 -0.00090 0.00877
In1 -0.00166 -0.01541 -0.03373
In2 0.03215 0.01075 -0.10796
In3 0.00008 -0.00356 -0.01905

In2 moved by 0.00238 0.00125 -0.01476; energy -50243.337788
N1 0.00695 0.00167 -0.00855
N2 0.02289 -0.00440 -0.03891
N3 -0.00153 -0.00097 -0.00115
N4 0.00784 -0.04492 -0.04072
O1 -0.01075 0.00392 0.02640
O2 0.00132 0.01269 -0.01187
O3 -0.00442 0.00491 0.01791
O4 0.00005 -0.00652 -0.00601
O5 -0.00014 0.00090 0.00107
O6 -0.00086 0.01662 -0.00192
O7 -0.00422 0.00861 0.01257
O8 -0.00814 -0.01127 0.01394
O9 0.00065 0.00209 -0.00132
O10 0.00024 0.00077 0.00147
O11 0.02681 -0.02571 -0.05380
O12 -0.00223 0.00256 0.00498
O13 -0.00370 0.02089 0.00964
O14 0.00080 0.02590 -0.05209
O15 0.00013 0.00052 -0.00041
O16 -0.00335 -0.00454 0.00633
Ag1 0.00222 0.00399 -0.01409
Ag2 -0.00078 -0.00881 -0.01358
Ag3 -0.00164 0.00050 -0.00551
In1 0.00088 0.01357 0.03052
In2 -0.02941 -0.01445 0.10681
In3 0.00039 0.00148 0.01829

In3 moved by 0.01500 0.00000 0.00003; energy -50243.336943
N1 -0.00053 0.00095 0.00074
N2 -0.00235 -0.00107 -0.00007
N3 -0.00077 0.00539 -0.00019
N4 0.00123 0.00305 -0.00312
O1 0.00102 0.00084 -0.00001
O2 0.11362 0.00752 0.00243
O3 -0.00062 0.00110 -0.00143
O4 0.10824 0.00004 0.00022
O5 0.00142 0.00003 -0.00109
O6 -0.00256 -0.00223 0.00364
O7 -0.00012 0.00188 0.00028
O8 0.00059 -0.00079 0.00073
O9 0.00024 -0.00171 -0.00162
O10 -0.00164 0.00039 0.00042
O11 0.00038 -0.00104 0.00214
O12 0.00118 0.00028 -0.00157
O13 -0.00070 -0.00088 0.00001
O14 -0.00176 0.00006 0.00023
O15 0.00164 -0.00228 -0.00109
O16 -0.00036 0.00001 -0.00087
Ag1 0.00080 -0.00060 0.00039
Ag2 -0.00028 0.00024 -0.00044
Ag3 -0.00076 -0.00025 0.00162
In1 0.00084 -0.00109 -0.00171
In2 0.00204 0.00028 -0.00242
In3 -0.22082 -0.01010 0.00277

In3 moved by -0.01500 0.00000 -0.00003; energy -50243.336936
N1 -0.00079 0.00037 0.00090
N2 -0.00242 -0.00166 -0.00023
N3 -0.00218 -0.00128 0.00396
N4 -0.00056 -0.00052 0.00334
O1 0.00128 0.00118 0.00035
O2 -0.11359 0.00300 -0.00017
O3 0.00033 -0.00111 -0.00034
O4 -0.10790 -0.00627 -0.00253
O5 0.00162 0.00039 -0.00102
O6 0.00040 -0.00013 -0.00201
O7 -0.00017 0.00196 0.00022
O8 0.00063 -0.00064 0.00083
O9 0.00047 -0.00049 0.00186
O10 0.00037 -0.00035 0.00098
O11 0.00205 -0.00045 0.00245
O12 0.00118 0.00033 -0.00172
O13 -0.00044 -0.00071 0.00001
O14 0.00003 0.00019 0.00030
O15 0.00121 -0.00108 -0.00001
O16 -0.00028 0.00015 -0.00107
Ag1 0.00087 -0.00061 0.00051
Ag2 -0.00022 0.00004 -0.00055
Ag3 -0.00080 -0.00011 0.00163
In1 -0.00167 -0.00058 -0.00186
In2 -0.00067 0.00087 -0.00240
In3 0.22125 0.00754 -0.00342

In3 moved by -0.00246 0.01480 0.00000; energy -50243.336549
N1 -0.00402 -0.00387 0.00722
N2 -0.00820 0.00193 0.01038
N3 0.01138 0.01084 -0.03245
N4 0.01329 0.01148 -0.03229
O1 0.00306 0.00029 -0.00847
O2 -0.01743 0.09133 0.01532
O3 -0.00547 -0.00204 0.00910
O4 -0.01359 0.08429 0.01617
O5 0.00210 0.00245 -0.00223
O6 -0.00397 -0.00049 -0.00142
O7 0.00192 -0.00301 -0.00275
O8 0.00183 0.00048 -0.00096
O9 -0.00190 -0.00014 0.00117
O10 -0.00632 -0.00193 0.01079
O11 0.00188 -0.02290 0.00156
O12 0.00298 0.00011 -0.00265
O13 -0.00298 -0.00294 0.01226
O14 -0.00059 -0.02179 -0.00001
O15 -0.00120 -0.00333 0.01361
O16 0.00087 0.00037 -0.00812
Ag1 0.00111 0.00658 0.00120
Ag2 -0.00058 0.00750 0.00009
Ag3 -0.00065 -0.00614 -0.00335
In1 -0.00106 0.05968 0.00311
In2 -0.00045 0.06229 0.00018
In3 0.02798 -0.27103 -0.00745

In3 moved by 0.00246 -0.01480 0.00000; energy -50243.336584
N1 0.00268 0.00524 -0.00559
N2 0.00344 -0.00470 -0.01067
N3 -0.01448 -0.00636 0.03673
N4 -0.01251 -0.00923 0.03206
O1 -0.00074 0.00174 0.00879
O2 0.01496 -0.08644 -0.01382
O3 0.00519 0.00210 -0.01087
O4 0.01636 -0.08513 -0.01761
O5 0.00095 -0.00205 0.00012
O6 0.00183 -0.00182 0.00267
O7 -0.00222 0.00688 0.00325
O8 -0.00062 -0.00192 0.00252
O9 0.00251 -0.00214 -0.00068
O10 0.00506 0.00188 -0.00940
O11 0.00053 0.02144 0.00309
O12 -0.00059 0.00048 -0.00065
O13 0.00181 0.00136 -0.01202
O14 -0.00113 0.02199 0.00049
O15 0.00409 -0.00005 -0.01502
O16 -0.00152 -0.00022 0.00617
Ag1 0.00056 -0.00779 -0.00031
Ag2 0.00008 -0.00723 -0.00107
Ag3 -0.00091 0.00578 0.00661
In1 0.00029 -0.06174 -0.00678
In2 0.00173 -0.06068 -0.00492
In3 -0.02737 0.26863 0.00689

In3 moved by -0.00238 -0.00125 0.01476; energy -50243.337449
N1 -0.00791 0.00820 0.00979
N2 -0.00737 0.00103 0.01084
N3 -0.01384 -0.07543 0.01820
N4 -0.01976 -0.07179 0.01872
O1 0.00493 -0.00068 -0.00574
O2 -0.01810 0.00264 0.02580
O3 0.00979 0.01602 -0.01733
O4 -0.01640 0.00656 0.02769
O5 0.00275 -0.00459 -0.00494
O6 0.00680 0.02124 0.03800
O7 0.00090 -0.00073 -0.00543
O8 0.00156 0.00051 -0.00394
O9 0.00248 0.02436 0.03774
O10 0.00844 0.01766 -0.01467
O11 0.00096 0.00130 0.01017
O12 0.00496 -0.00303 -0.00881
O13 0.00059 0.02087 0.01420
O14 -0.00073 0.00170 0.00683
O15 -0.00005 0.02005 0.01340
O16 0.00257 0.00057 -0.00395
Ag1 -0.00050 -0.00563 0.00328
Ag2 0.00011 -0.00482 0.00109
Ag3 -0.00130 0.00325 0.01576
In1 -0.00076 0.00240 -0.01854
In2 0.00038 0.00162 -0.02078
In3 0.03950 0.01673 -0.14739

In3 moved by 0.00238 0.00125 -0.01476; energy -50243.337459
N1 0.00653 -0.00712 -0.00803
N2 0.00271 -0.00369 -0.01122
N3 0.01080 0.07847 -0.01414
N4 0.02059 0.07537 -0.01884
O1 -0.00264 0.00267 0.00619
O2 0.01773 -0.00089 -0.02553
O3 -0.01005 -0.01619 0.01554
O4 0.01727 -0.00446 -0.02770
O5 0.00028 0.00515 0.00283
O6 -0.00919 -0.02240 -0.04060
O7 -0.00121 0.00455 0.00594
O8 -0.00039 -0.00203 0.00555
O9 -0.00194 -0.02749 -0.03357
O10 -0.00974 -0.01749 0.01609
O11 0.00145 -0.00263 -0.00544
O12 -0.00256 0.00367 0.00546
O13 -0.00174 -0.02283 -0.01448
O14 -0.00099 -0.00161 -0.00644
O15 0.00286 -0.02307 -0.01423
O16 -0.00318 -0.00031 0.00183
Ag1 0.00218 0.00445 -0.00231
Ag2 -0.00059 0.00508 -0.00217
Ag3 -0.00027 -0.00361 -0.01251
In1 -0.00007 -0.00383 0.01504
In2 0.00097 -0.00072 0.01598
In3 -0.03882 -0.01905 0.14674
```

The force constants are Φ(iα, jβ) = −ΔF(jβ)/Δu(iα), with the forces at rest taken off. In the first cell the force on N1 changes by -0.58842 eV/Å along its shift, so its spring that way is 0.58842/0.015 = 39.228 eV/Å² from this one sense. The two senses are averaged, and symmetry supplies the other atoms.

An exact Φ is symmetric, and each row sums to zero over the atoms, since moving the whole crystal costs nothing. The raw one is asymmetric by 0.0041 eV/Å² in root mean square and 0.05 at most, and its sums miss zero by up to 0.00051. Both faults were taken out. That repair, weighted by the masses and applied to a mode's eigenvector, measures the mode's noise, which is taken as no less than the root-mean-square asymmetry divided by the mode's mean mass, weighted by the squared displacements. For the lowest mode its size is 0.000239 eV/Å²/amu, which is worth 521.47 × √0.000239 = 8.1 cm⁻¹. A mode whose frequency is under its own noise can't be told from zero.

Each site's own block of Φ gives the springs that hold it when all other atoms stand still, and the frequencies at which it would rattle alone:

| Site | Atoms | Principal springs (eV/Å²) | Lone frequencies (cm⁻¹) |
| --- | --- | --- | --- |
| N1 | 1 | 24.40 67.28 74.63 | 688 1143 1204 |
| N2 | 1 | 24.73 64.62 77.15 | 693 1120 1224 |
| N3 | 1 | 24.72 70.68 74.29 | 693 1171 1201 |
| N4 | 1 | 24.93 69.36 76.36 | 696 1160 1218 |
| O1 | 1 | 4.07 12.74 54.67 | 263 465 964 |
| O2 | 1 | 3.71 8.12 24.76 | 251 371 649 |
| O3 | 1 | 4.06 15.59 52.73 | 263 515 947 |
| O4 | 1 | 3.42 7.74 24.64 | 241 363 647 |
| O5 | 1 | 4.50 13.29 51.71 | 277 475 937 |
| O6 | 1 | 4.31 16.16 52.93 | 271 524 949 |
| O7 | 1 | 3.36 14.81 41.69 | 239 502 842 |
| O8 | 1 | 5.18 12.90 53.60 | 297 468 955 |
| O9 | 1 | 3.67 15.90 51.34 | 250 520 934 |
| O10 | 1 | 3.41 16.28 50.97 | 241 526 931 |
| O11 | 1 | 8.24 12.14 15.49 | 374 454 513 |
| O12 | 1 | 5.07 13.09 51.07 | 294 472 932 |
| O13 | 1 | 4.29 13.53 46.85 | 270 479 892 |
| O14 | 1 | 10.27 11.51 17.21 | 418 442 541 |
| O15 | 1 | 4.22 13.32 48.78 | 268 476 911 |
| O16 | 1 | 5.05 12.84 47.00 | 293 467 894 |
| Ag1 | 1 | 0.91 3.95 4.54 | 48 100 107 |
| Ag2 | 1 | 0.95 3.87 5.79 | 49 99 121 |
| Ag3 | 1 | 1.04 2.85 5.94 | 51 85 122 |
| In1 | 1 | 6.13 14.20 28.06 | 120 183 258 |
| In2 | 1 | 7.30 12.97 28.79 | 131 175 261 |
| In3 | 1 | 9.93 14.66 18.45 | 153 186 209 |

### The modes

Dividing Φ by the square roots of the two masses gives the dynamical matrix, whose eigenvalues are the squared frequencies. Three are the crystal's rigid translations, which leaves 75 optical modes. The matrix was first split by the point group's representations, so that each mode has a label however close two frequencies lie. By symmetry the optical modes are 75A, allowed in both Raman and infrared spectra.

For the highest mode the eigenvalue is 7.8281 eV/Å²/amu, and 521.47 × √7.8281 = 1459.0 cm⁻¹. These are transverse frequencies, without the field of a long polar wave. The number of atoms that take part is the inverse of the sum of the squares of their shares of the kinetic energy.

| Mode | cm⁻¹ | THz | Symmetry | Allowed in | Atoms taking part | Kinetic energy and motion |
| --- | --- | --- | --- | --- | --- | --- |
| 1 | 29.0 | 0.87 | A | Raman and infrared | 2.2 | Ag 79% |
| 2 | 35.1 | 1.05 | A | Raman and infrared | 11.2 | O 35%, In 31%, Ag 29% |
| 3 | 39.7 | 1.19 | A | Raman and infrared | 4.0 | Ag 57%, In 26%, O 15% |
| 4 | 42.3 | 1.27 | A | Raman and infrared | 2.2 | Ag 76%, O 19% |
| 5 | 46.6 | 1.40 | A | Raman and infrared | 7.6 | Ag 44%, In 29%, O 25% |
| 6 | 50.7 | 1.52 | A | Raman and infrared | 6.5 | Ag 59%, In 23%, O 16% |
| 7 | 55.4 | 1.66 | A | Raman and infrared | 9.2 | Ag 38%, O 37%, In 22% |
| 8 | 66.2 | 1.98 | A | Raman and infrared | 9.4 | O 36%, Ag 33%, In 29% |
| 9 | 68.2 | 2.04 | A | Raman and infrared | 6.5 | In 63%, O 29% |
| 10 | 70.1 | 2.10 | A | Raman and infrared | 13.1 | O 56%, In 20%, Ag 17% |
| 11 | 79.9 | 2.40 | A | Raman and infrared | 13.1 | O 59%, Ag 19%; shifts NO₃ groups |
| 12 | 85.4 | 2.56 | A | Raman and infrared | 8.5 | Ag 43%, O 39% |
| 13 | 86.9 | 2.61 | A | Raman and infrared | 5.7 | O 54%, In 29% |
| 14 | 89.9 | 2.70 | A | Raman and infrared | 11.6 | O 58%, Ag 24% |
| 15 | 99.0 | 2.97 | A | Raman and infrared | 9.3 | Ag 47%, O 33%, In 16% |
| 16 | 108.8 | 3.26 | A | Raman and infrared | 11.6 | O 41%, In 31%, Ag 21% |
| 17 | 110.8 | 3.32 | A | Raman and infrared | 12.7 | O 62% |
| 18 | 116.7 | 3.50 | A | Raman and infrared | 10.4 | O 55%, Ag 22% |
| 19 | 120.1 | 3.60 | A | Raman and infrared | 9.6 | O 53%, In 32% |
| 20 | 121.7 | 3.65 | A | Raman and infrared | 11.9 | O 52%, In 32% |
| 21 | 127.5 | 3.82 | A | Raman and infrared | 12.2 | O 56%, In 19%, Ag 16% |
| 22 | 135.8 | 4.07 | A | Raman and infrared | 9.9 | O 53%, Ag 28% |
| 23 | 139.2 | 4.17 | A | Raman and infrared | 7.6 | O 67%, Ag 19% |
| 24 | 147.8 | 4.43 | A | Raman and infrared | 9.5 | O 70%, Ag 17% |
| 25 | 154.5 | 4.63 | A | Raman and infrared | 12.0 | O 71% |
| 26 | 158.9 | 4.76 | A | Raman and infrared | 4.3 | O 91%; turns NO₃ groups |
| 27 | 161.1 | 4.83 | A | Raman and infrared | 6.6 | O 81%; turns NO₃ groups |
| 28 | 163.2 | 4.89 | A | Raman and infrared | 7.4 | O 82% |
| 29 | 167.2 | 5.01 | A | Raman and infrared | 10.6 | O 72%; shifts NO₃ groups |
| 30 | 173.5 | 5.20 | A | Raman and infrared | 9.4 | O 79%; shifts NO₃ groups |
| 31 | 179.2 | 5.37 | A | Raman and infrared | 5.4 | O 87%; turns NO₃ groups |
| 32 | 188.1 | 5.64 | A | Raman and infrared | 7.9 | O 85%; turns NO₃ groups |
| 33 | 204.8 | 6.14 | A | Raman and infrared | 7.6 | O 85% |
| 34 | 212.4 | 6.37 | A | Raman and infrared | 4.4 | In 66%, O 29% |
| 35 | 215.8 | 6.47 | A | Raman and infrared | 3.4 | In 76%, O 22% |
| 36 | 232.2 | 6.96 | A | Raman and infrared | 10.8 | O 92%; turns NO₃ groups |
| 37 | 236.1 | 7.08 | A | Raman and infrared | 7.1 | O 78%, In 16%; turns NO₃ groups |
| 38 | 244.4 | 7.33 | A | Raman and infrared | 7.1 | O 92% |
| 39 | 250.3 | 7.50 | A | Raman and infrared | 3.7 | O 88%; turns NO₃ groups |
| 40 | 259.8 | 7.79 | A | Raman and infrared | 4.7 | O 73%, In 19%; stretches In–O |
| 41 | 274.5 | 8.23 | A | Raman and infrared | 3.1 | O 90% |
| 42 | 339.1 | 10.17 | A | Raman and infrared | 2.1 | O 100%; stretches In–O |
| 43 | 360.4 | 10.80 | A | Raman and infrared | 2.4 | O 86%; stretches In–O |
| 44 | 422.2 | 12.66 | A | Raman and infrared | 2.3 | O 93%; stretches In–O |
| 45 | 430.5 | 12.90 | A | Raman and infrared | 2.8 | O 84%, In 16%; stretches In–O |
| 46 | 458.8 | 13.75 | A | Raman and infrared | 1.8 | O 93%; stretches In–O |
| 47 | 493.9 | 14.81 | A | Raman and infrared | 2.4 | O 91%; stretches In–O |
| 48 | 519.2 | 15.56 | A | Raman and infrared | 2.0 | O 90%; stretches In–O |
| 49 | 578.5 | 17.34 | A | Raman and infrared | 1.9 | O 94%; stretches In–O |
| 50 | 614.3 | 18.42 | A | Raman and infrared | 2.5 | O 95%; stretches In–O |
| 51 | 700.0 | 20.99 | A | Raman and infrared | 4.4 | O 94%; bends NO₃ groups |
| 52 | 705.3 | 21.14 | A | Raman and infrared | 4.1 | O 93%; bends NO₃ groups |
| 53 | 708.6 | 21.24 | A | Raman and infrared | 9.1 | O 93%; bends NO₃ groups |
| 54 | 708.9 | 21.25 | A | Raman and infrared | 6.6 | O 94%; bends NO₃ groups |
| 55 | 713.3 | 21.38 | A | Raman and infrared | 4.7 | O 95%; stretches In–O |
| 56 | 716.7 | 21.49 | A | Raman and infrared | 4.5 | O 92%; bends NO₃ groups |
| 57 | 726.3 | 21.77 | A | Raman and infrared | 3.3 | O 93%; bends NO₃ groups |
| 58 | 750.3 | 22.49 | A | Raman and infrared | 4.2 | O 92%; bends NO₃ groups |
| 59 | 751.7 | 22.54 | A | Raman and infrared | 4.5 | O 90%; bends NO₃ groups |
| 60 | 786.0 | 23.56 | A | Raman and infrared | 1.8 | N 75%, O 25%; bends NO₃ groups |
| 61 | 786.2 | 23.57 | A | Raman and infrared | 1.8 | N 75%, O 25%; bends NO₃ groups |
| 62 | 788.2 | 23.63 | A | Raman and infrared | 1.7 | N 76%, O 24%; bends NO₃ groups |
| 63 | 791.1 | 23.72 | A | Raman and infrared | 1.8 | N 73%, O 27%; bends NO₃ groups |
| 64 | 1050.8 | 31.50 | A | Raman and infrared | 3.3 | O 95%; stretches N–O |
| 65 | 1068.2 | 32.02 | A | Raman and infrared | 3.6 | O 99%; stretches N–O symmetrically |
| 66 | 1074.7 | 32.22 | A | Raman and infrared | 3.6 | O 100%; stretches N–O symmetrically |
| 67 | 1077.4 | 32.30 | A | Raman and infrared | 3.3 | O 99%; stretches N–O symmetrically |
| 68 | 1308.9 | 39.24 | A | Raman and infrared | 2.8 | N 68%, O 32%; stretches N–O out of phase |
| 69 | 1326.1 | 39.76 | A | Raman and infrared | 3.5 | N 71%, O 29%; stretches N–O out of phase |
| 70 | 1347.7 | 40.40 | A | Raman and infrared | 2.9 | N 71%, O 29%; stretches N–O out of phase |
| 71 | 1371.8 | 41.13 | A | Raman and infrared | 3.3 | N 71%, O 29%; stretches N–O out of phase |
| 72 | 1394.8 | 41.82 | A | Raman and infrared | 5.8 | N 71%, O 29%; stretches N–O out of phase |
| 73 | 1410.0 | 42.27 | A | Raman and infrared | 2.6 | N 71%, O 29%; stretches N–O out of phase |
| 74 | 1436.9 | 43.08 | A | Raman and infrared | 4.4 | N 70%, O 30%; stretches N–O out of phase |
| 75 | 1459.0 | 43.74 | A | Raman and infrared | 3.6 | N 70%, O 30%; stretches N–O out of phase |

The eigenvectors of the lowest and highest modes follow, weighted by mass and of unit length, with one partner of any degenerate set:

| Atom | 29 cm⁻¹ (A) | 35 cm⁻¹ (A) | 40 cm⁻¹ (A) | 1437 cm⁻¹ (A) | 1459 cm⁻¹ (A) |
| --- | --- | --- | --- | --- | --- |
| N1 | -0.043 0.016 0.016 | 0.041 -0.069 -0.001 | -0.031 0.037 -0.018 | -0.141 0.504 0.050 | -0.015 0.180 -0.031 |
| N2 | 0.052 0.052 0.030 | -0.071 0.001 -0.133 | -0.110 0.010 0.024 | -0.049 -0.173 0.021 | -0.358 -0.317 0.504 |
| N3 | 0.037 0.028 0.019 | -0.014 0.091 -0.049 | 0.043 -0.018 0.017 | 0.022 0.190 -0.009 | -0.077 -0.002 0.162 |
| N4 | -0.003 -0.001 0.008 | -0.002 0.034 -0.096 | 0.034 -0.017 0.022 | -0.198 -0.518 0.225 | 0.178 0.122 -0.322 |
| O1 | 0.010 -0.032 0.017 | -0.063 0.152 -0.156 | -0.088 -0.015 0.046 | 0.005 0.021 -0.003 | 0.163 0.010 -0.279 |
| O2 | 0.045 -0.014 0.010 | 0.006 -0.002 -0.136 | 0.129 -0.019 0.043 | 0.000 0.025 0.010 | 0.000 0.005 0.004 |
| O3 | -0.018 -0.009 0.002 | -0.031 0.029 -0.133 | -0.023 -0.002 -0.002 | 0.093 0.088 -0.149 | -0.093 -0.039 0.180 |
| O4 | 0.049 -0.015 -0.005 | 0.001 -0.013 -0.117 | 0.129 -0.014 0.040 | 0.000 -0.028 0.003 | 0.000 0.002 0.002 |
| O5 | -0.175 -0.008 0.080 | -0.022 -0.089 0.073 | -0.028 0.042 -0.064 | 0.057 -0.274 -0.010 | 0.017 -0.097 0.006 |
| O6 | -0.033 0.006 0.008 | -0.006 0.026 -0.120 | 0.048 -0.018 0.037 | 0.091 0.292 -0.068 | -0.041 -0.098 0.059 |
| O7 | 0.159 0.087 0.003 | -0.101 -0.072 -0.019 | -0.168 0.029 -0.019 | 0.001 0.056 0.022 | 0.032 0.035 -0.051 |
| O8 | -0.011 0.125 0.095 | -0.045 -0.081 -0.286 | -0.103 0.016 0.051 | 0.040 0.087 -0.031 | 0.139 0.239 -0.148 |
| O9 | 0.066 0.024 0.007 | -0.066 0.090 -0.123 | 0.058 -0.017 0.037 | -0.018 -0.102 0.014 | 0.010 0.017 -0.028 |
| O10 | 0.012 0.057 0.016 | 0.019 0.122 -0.026 | -0.006 -0.029 -0.018 | -0.014 -0.032 0.019 | 0.039 0.016 -0.080 |
| O11 | 0.049 -0.010 0.004 | 0.031 0.015 0.074 | 0.082 -0.017 -0.004 | 0.000 0.005 0.001 | 0.000 -0.006 0.006 |
| O12 | -0.002 0.137 -0.012 | 0.064 0.016 -0.039 | -0.050 0.001 -0.012 | 0.090 -0.104 -0.096 | 0.015 -0.028 -0.011 |
| O13 | 0.036 -0.001 0.023 | 0.029 0.017 -0.098 | 0.086 -0.022 0.053 | 0.002 0.104 0.021 | -0.029 0.032 0.074 |
| O14 | 0.041 -0.014 0.002 | 0.037 -0.048 0.064 | 0.083 0.003 -0.006 | 0.000 -0.004 -0.009 | 0.000 0.000 0.008 |
| O15 | 0.040 0.012 0.041 | 0.004 0.063 -0.019 | 0.097 -0.010 0.026 | 0.012 -0.050 -0.029 | 0.022 -0.035 -0.054 |
| O16 | 0.034 -0.080 -0.015 | 0.102 -0.154 -0.033 | -0.025 0.078 0.016 | -0.017 -0.084 0.040 | -0.018 -0.042 0.038 |
| Ag1 | -0.040 0.001 -0.124 | 0.173 -0.124 0.087 | -0.079 0.108 0.077 | 0.002 -0.001 0.002 | -0.001 -0.008 -0.002 |
| Ag2 | 0.324 0.078 -0.024 | -0.238 0.254 0.135 | -0.676 -0.057 -0.065 | 0.000 0.000 -0.003 | 0.001 0.006 0.003 |
| Ag3 | -0.805 -0.106 0.029 | -0.106 -0.051 0.286 | -0.157 0.055 -0.225 | -0.002 -0.004 0.004 | 0.000 0.006 0.000 |
| In1 | 0.111 -0.041 -0.013 | 0.101 -0.076 0.074 | 0.232 -0.028 0.057 | 0.000 0.008 0.003 | 0.000 0.000 -0.003 |
| In2 | 0.134 -0.034 -0.007 | 0.084 -0.031 0.342 | 0.226 -0.042 -0.060 | 0.000 -0.008 0.002 | 0.001 0.003 -0.006 |
| In3 | 0.132 -0.031 0.007 | 0.011 -0.016 -0.402 | 0.366 -0.041 0.111 | 0.000 0.004 -0.010 | 0.000 -0.004 0.001 |

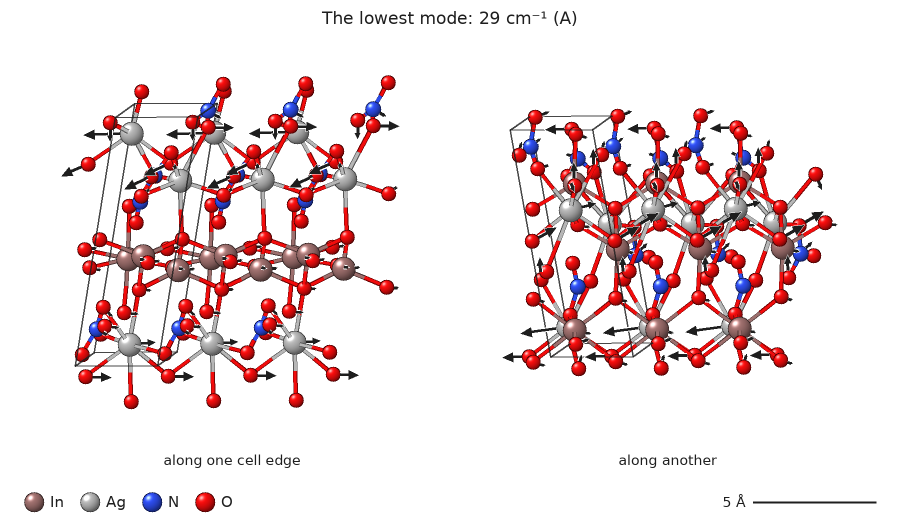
The lowest mode of polymorph S10 of In3Ag3N4O16, at 29 cm⁻¹ (A). Its kinetic energy and motion: Ag 79%. The arrows give the atoms' displacements, much enlarged and seen along two edges of the cell. Those under 15% of the largest are left out.

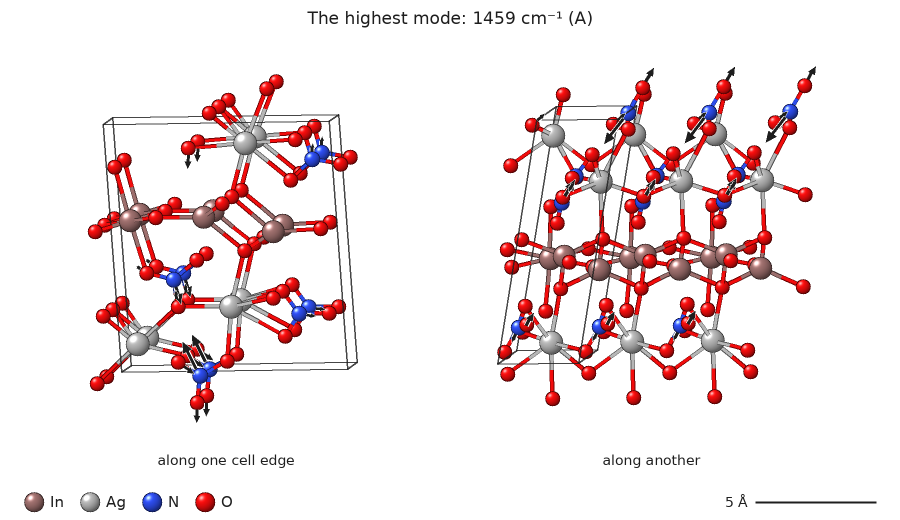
The highest mode of polymorph S10 of In3Ag3N4O16, at 1459 cm⁻¹ (A). Its kinetic energy and motion: N 70%, O 30%; stretches N–O out of phase. The arrows give the atoms' displacements, much enlarged and seen along two edges of the cell. Those under 15% of the largest are left out.

### Convergence and error bars

To test the settings, a mode was frozen in, by 0.03 Å for the atom that moves most, in both senses. The table has its normal coordinate Q in Å √amu, and the returned forces projected on it, in eV/(Å √amu). The frequency is 521.47 times the root of (F₋ − F₊)/2Q.

| Mode | k-mesh | Cutoff (eV) | Q | F₊ | F₋ | cm⁻¹ |
| --- | --- | --- | --- | --- | --- | --- |
| 35 cm⁻¹ (A) | 9×3×3 | 500 | 0.39918 | -0.001888 | 0.001815 | 35.52 |
| 35 cm⁻¹ (A) | 13×5×5 | 500 | 0.39918 | -0.001887 | 0.001816 | 35.52 |
| 35 cm⁻¹ (A) | 9×3×3 | 650 | 0.39918 | -0.001933 | 0.001799 | 35.65 |
| 1459 cm⁻¹ (A) | 9×3×3 | 500 | 0.16154 | -1.258934 | 1.291426 | 1465.15 |
| 1459 cm⁻¹ (A) | 13×5×5 | 500 | 0.16154 | -1.258942 | 1.291426 | 1465.15 |
| 1459 cm⁻¹ (A) | 9×3×3 | 650 | 0.16154 | -1.255547 | 1.287701 | 1463.10 |

So the mode at 35 cm⁻¹ (A) moves by 0.00 for the finer mesh, 0.14 for the higher cutoff, 0.38 for freezing the mode in place of single atoms and 1.15 for the noise in the force constants, which add in quadrature to ±1.3 cm⁻¹.

So the mode at 1459 cm⁻¹ (A) moves by 0.00 for the finer mesh, 2.04 for the higher cutoff, 6.14 for freezing the mode in place of single atoms and 0.29 for the noise in the force constants, which add in quadrature to ±6.5 cm⁻¹.

A frozen mode moves its atoms further than the force constants' step does, so in a stiff bond the change from freezing it is largely that longer step's anharmonicity, and overstates the error.

The error bars are numerical, and rounded up. They leave out the functional's own error, which is usually the larger, and all effects of temperature.

### Against the learned potential

The search kept no frequencies for this cell, so they can't be compared.


```
Our DFT code, r²SCAN+rVV10, a relaxation of the cell and the atoms: 26 atoms (P1 at rest), 9×3×3 k-points, 500 eV, 8 s on one NVIDIA H100 GPU
Our DFT code, r²SCAN+rVV10, the forces and stress at rest: 26 atoms (P1 at rest), 9×3×3 k-points, 500 eV, 4 s on one NVIDIA H100 GPU
Our DFT code, r²SCAN+rVV10, the forces of a displaced cell: 26 atoms (P1 at rest), 9×3×3 k-points, 500 eV, 3 s (median of 156 runs) on one NVIDIA H100 GPU
Our DFT code, r²SCAN+rVV10, the forces of a frozen mode: 26 atoms (P1 at rest), 9×3×3 k-points, 500 eV, 4 s (median of 4 runs) on one NVIDIA H100 GPU
Our DFT code, r²SCAN+rVV10, the forces of a frozen mode: 26 atoms (P1 at rest), 13×5×5 k-points, 500 eV, 6 s (median of 4 runs) on one NVIDIA H100 GPU
Our DFT code, r²SCAN+rVV10, the forces of a frozen mode: 26 atoms (P1 at rest), 9×3×3 k-points, 650 eV, 4 s (median of 4 runs) on one NVIDIA H100 GPU
```

### Limits

Only Γ was calculated, so these modes say nothing of distortions that enlarge the cell. They are harmonic, at 0 K.

## The vibrations under pressure: polymorph S10 of In3Ag3N4O16

The modes are from r²SCAN+rVV10, in our DFT code.

Pressure shortens bonds and usually raises their frequencies, and a mode that falls instead may point to a coming distortion. The elastic constants and the atoms' shifts under strain, from strained cells, gave the cell and the atoms for a small pressure of each sign. Each of those cells then had its force constants calculated as the relaxed one had, by displacements of 0.015 Å in r²SCAN+rVV10, in our DFT code.

### The squeezed cell

Its vectors, as rows in Å, are:

```
 3.3672   0.0056  -0.0035
-1.5258   9.2806   0.0000
-1.6757  -0.8771  10.1284
```

It returned this stress in GPa, positive in tension:

```
-0.6292   0.0030  -0.0264
 0.0030  -0.5793  -0.0002
-0.0264  -0.0002  -0.6144
```

So its pressure is +0.6068 GPa from the relaxed cell's 0.0009, at a volume -1.20% from it. The largest force left on an atom is 37.9 meV/Å. Its displaced cells returned these forces in eV/Å, with the shifts in Å:

```
at rest
N1 -0.00173 0.00185 0.00412
N2 -0.00667 0.00205 0.00593
N3 -0.00465 0.00032 0.00389
N4 0.00221 0.00026 -0.00175
O1 -0.00623 0.00309 0.01469
O2 -0.00073 0.00210 -0.00093
O3 -0.00314 -0.00229 0.00422
O4 0.00064 -0.00108 -0.00020
O5 0.01007 -0.03634 -0.00389
O6 0.00055 0.00417 0.00010
O7 -0.00168 -0.02907 -0.01101
O8 0.01353 0.02067 -0.00628
O9 0.00056 -0.00256 0.00098
O10 0.00142 0.00389 -0.00278
O11 0.00206 -0.00092 0.00014
O12 -0.02154 0.01672 0.02383
O13 -0.00032 -0.00254 -0.00036
O14 -0.00071 0.00025 0.00173
O15 0.00127 -0.00091 -0.00034
O16 0.01220 0.02120 -0.02618
Ag1 0.00206 -0.00079 0.00123
Ag2 0.00128 0.00018 -0.00118
Ag3 -0.00069 0.00133 0.00067
In1 -0.00062 -0.00016 -0.00153
In2 0.00046 0.00013 -0.00369
In3 0.00040 -0.00156 -0.00139

N1 moved by 0.01500 0.00002 -0.00002
N1 -0.59510 0.11797 0.30106
N2 -0.00778 -0.01025 0.00131
N3 0.00136 0.00523 -0.00643
N4 -0.00014 -0.00468 0.00254
O1 -0.00555 0.00513 0.01753
O2 -0.00065 0.00392 0.00149
O3 -0.00240 -0.00167 0.00105
O4 0.00041 0.00292 0.00783
O5 0.16382 -0.11388 -0.03153
O6 0.00412 0.00780 -0.00065
O7 -0.00106 -0.01754 -0.00811
O8 0.01484 0.02854 -0.00892
O9 -0.00202 -0.00847 0.00576
O10 -0.00218 -0.00117 0.00380
O11 0.00252 -0.00130 0.00702
O12 0.23982 -0.06546 -0.15149
O13 -0.00019 -0.00158 -0.00031
O14 0.00320 -0.00559 0.00970
O15 0.00078 0.00057 0.00549
O16 0.17778 0.06826 -0.11537
Ag1 0.00521 -0.00722 0.01493
Ag2 0.00191 -0.00656 -0.01556
Ag3 -0.00104 0.00403 0.00702
In1 0.00126 0.00426 -0.02734
In2 0.00057 0.00166 -0.01155
In3 0.00052 -0.00491 -0.00926

N1 moved by -0.01500 -0.00002 0.00002
N1 0.58006 -0.09996 -0.28063
N2 -0.00553 0.01441 0.01054
N3 -0.01065 -0.00460 0.01414
N4 0.00455 0.00510 -0.00597
O1 -0.00692 0.00105 0.01185
O2 -0.00081 0.00031 -0.00335
O3 -0.00385 -0.00286 0.00733
O4 0.00086 -0.00500 -0.00819
O5 -0.14237 0.04322 0.02443
O6 -0.00299 0.00058 0.00082
O7 -0.00234 -0.04072 -0.01385
O8 0.01218 0.01274 -0.00361
O9 0.00316 0.00340 -0.00379
O10 0.00503 0.00899 -0.00930
O11 0.00159 -0.00054 -0.00667
O12 -0.27141 0.08783 0.17802
O13 -0.00046 -0.00349 -0.00043
O14 -0.00463 0.00596 -0.00627
O15 0.00174 -0.00238 -0.00614
O16 -0.15463 -0.03126 0.07100
Ag1 -0.00106 0.00571 -0.01235
Ag2 0.00062 0.00705 0.01336
Ag3 -0.00025 -0.00134 -0.00554
In1 -0.00249 -0.00454 0.02398
In2 0.00035 -0.00141 0.00417
In3 0.00027 0.00174 0.00648

N1 moved by -0.00243 0.01480 0.00000
N1 0.21021 -1.12723 0.01727
N2 0.00146 0.03252 0.00583
N3 0.00233 -0.00199 -0.00999
N4 0.00338 0.03365 0.00327
O1 -0.00786 -0.00318 0.01530
O2 -0.00083 0.00116 -0.00357
O3 -0.00407 -0.01145 0.00162
O4 0.00134 0.01138 0.00127
O5 -0.11031 0.53765 0.01303
O6 -0.00615 -0.01458 -0.00332
O7 -0.00318 -0.04723 -0.01968
O8 0.00807 0.00446 0.00074
O9 0.00171 0.00114 0.00315
O10 -0.00115 0.00791 0.00881
O11 0.00196 -0.00420 0.00424
O12 -0.14864 0.25683 0.13094
O13 0.00300 -0.02132 -0.01136
O14 -0.00057 -0.01084 0.01506
O15 -0.00320 0.00582 0.00818
O16 0.05016 0.27377 -0.12582
Ag1 -0.00554 0.03914 -0.00243
Ag2 0.00104 0.00439 0.00901
Ag3 0.00683 0.02753 -0.03142
In1 -0.00130 -0.00209 -0.03547
In2 0.00061 0.01211 -0.00252
In3 0.00069 -0.00535 0.00790

N1 moved by 0.00243 -0.01480 0.00000
N1 -0.19969 1.07230 -0.01291
N2 -0.01471 -0.02834 0.00595
N3 -0.01166 0.00261 0.01763
N4 0.00109 -0.03270 -0.00669
O1 -0.00461 0.00935 0.01410
O2 -0.00063 0.00305 0.00166
O3 -0.00216 0.00681 0.00674
O4 -0.00008 -0.01334 -0.00172
O5 0.11345 -0.53493 -0.01925
O6 0.00720 0.02251 0.00341
O7 -0.00019 -0.01091 -0.00221
O8 0.01889 0.03668 -0.01319
O9 -0.00054 -0.00612 -0.00121
O10 0.00402 -0.00010 -0.01427
O11 0.00216 0.00231 -0.00396
O12 0.11557 -0.22812 -0.09527
O13 -0.00367 0.01610 0.01051
O14 -0.00091 0.01110 -0.01161
O15 0.00574 -0.00767 -0.00889
O16 -0.03329 -0.24308 0.08824
Ag1 0.01003 -0.04130 0.00512
Ag2 0.00159 -0.00387 -0.01132
Ag3 -0.00804 -0.02447 0.03222
In1 0.00005 0.00176 0.03218
In2 0.00030 -0.01173 -0.00478
In3 0.00011 0.00212 -0.01046

N1 moved by -0.00244 -0.00128 0.01475
N1 0.36532 0.16200 -0.84544
N2 -0.00745 0.00981 0.01151
N3 -0.01739 -0.00580 0.02569
N4 0.00419 -0.00692 -0.00693
O1 -0.00649 0.00203 0.01039
O2 -0.00078 -0.00018 -0.00356
O3 -0.00405 -0.00119 0.00687
O4 0.00089 -0.00924 -0.01330
O5 -0.03019 -0.07301 0.15397
O6 0.00049 0.00791 0.00258
O7 -0.00115 -0.03755 -0.01252
O8 0.01311 0.01460 -0.00460
O9 0.00462 0.00547 -0.00701
O10 0.00675 0.00938 -0.01560
O11 0.00202 0.00028 -0.01153
O12 -0.19624 0.07701 0.35867
O13 -0.00181 0.00305 0.00246
O14 -0.00324 0.01043 -0.01611
O15 0.00408 -0.00608 -0.01240
O16 -0.12985 -0.13996 0.32055
Ag1 0.00198 -0.00722 -0.02135
Ag2 0.00004 0.00960 0.01988
Ag3 -0.00285 -0.01553 0.00024
In1 -0.00263 -0.00928 0.04207
In2 0.00035 -0.00533 0.00678
In3 0.00028 0.00574 0.00872

N1 moved by 0.00244 0.00128 -0.01475
N1 -0.37791 -0.11236 0.85203
N2 -0.00595 -0.00577 0.00037
N3 0.00811 0.00657 -0.01806
N4 0.00032 0.00733 0.00331
O1 -0.00590 0.00413 0.01884
O2 -0.00068 0.00430 0.00173
O3 -0.00224 -0.00334 0.00167
O4 0.00037 0.00696 0.01275
O5 0.05071 -0.00115 -0.16154
O6 0.00062 0.00045 -0.00227
O7 -0.00214 -0.02052 -0.00966
O8 0.01398 0.02678 -0.00798
O9 -0.00352 -0.01064 0.00898
O10 -0.00392 -0.00173 0.01020
O11 0.00209 -0.00205 0.01183
O12 0.18147 -0.06036 -0.33837
O13 0.00114 -0.00802 -0.00305
O14 0.00172 -0.00979 0.01974
O15 -0.00152 0.00420 0.01168
O16 0.13460 0.15478 -0.34458
Ag1 0.00215 0.00591 0.02359
Ag2 0.00260 -0.00940 -0.02213
Ag3 0.00152 0.01830 0.00139
In1 0.00132 0.00858 -0.04469
In2 0.00056 0.00550 -0.01420
In3 0.00051 -0.00865 -0.01157

N2 moved by 0.01500 0.00002 -0.00002
N1 -0.00291 0.00986 0.00390
N2 -0.59453 -0.13521 0.33302
N3 -0.00860 0.00293 0.01195
N4 0.01209 0.00005 -0.01818
O1 0.23041 -0.00922 -0.18803
O2 -0.00105 0.00832 0.00933
O3 -0.00489 -0.00181 0.01775
O4 0.00059 0.00056 0.00089
O5 0.01023 -0.04305 -0.00361
O6 -0.00127 0.00055 0.00568
O7 0.13168 -0.03133 -0.04985
O8 0.22732 0.15341 -0.08926
O9 0.00006 -0.00288 -0.00232
O10 0.00430 0.00224 -0.00780
O11 0.00233 -0.00723 0.00936
O12 -0.01868 0.01545 0.02289
O13 -0.00363 0.00329 0.00866
O14 -0.00055 -0.00078 0.00817
O15 0.00347 -0.00476 -0.00475
O16 0.01155 0.01734 -0.02306
Ag1 0.00203 -0.00551 -0.00139
Ag2 0.00614 0.01039 0.00324
Ag3 -0.00712 0.01488 -0.00351
In1 -0.00053 0.00463 -0.00672
In2 0.00115 0.00524 -0.02937
In3 0.00043 -0.00736 -0.00698

N2 moved by -0.01500 -0.00002 0.00002
N1 -0.00061 -0.00625 0.00440
N2 0.57965 0.15291 -0.31119
N3 -0.00071 -0.00229 -0.00418
N4 -0.00766 0.00047 0.01471
O1 -0.23811 0.01521 0.19889
O2 -0.00045 -0.00425 -0.01128
O3 -0.00136 -0.00277 -0.00931
O4 0.00069 -0.00275 -0.00129
O5 0.00989 -0.02962 -0.00419
O6 0.00237 0.00778 -0.00550
O7 -0.13483 -0.02674 0.02812
O8 -0.20378 -0.12583 0.08486
O9 0.00108 -0.00222 0.00428
O10 -0.00146 0.00554 0.00229
O11 0.00178 0.00549 -0.00907
O12 -0.02437 0.01804 0.02473
O13 0.00299 -0.00835 -0.00937
O14 -0.00087 0.00129 -0.00472
O15 -0.00093 0.00294 0.00409
O16 0.01288 0.02509 -0.02931
Ag1 0.00217 0.00399 0.00378
Ag2 -0.00342 -0.01000 -0.00556
Ag3 0.00563 -0.01190 0.00483
In1 -0.00071 -0.00495 0.00365
In2 -0.00023 -0.00512 0.02221
In3 0.00037 0.00428 0.00414

N2 moved by -0.00243 0.01480 0.00000
N1 -0.01378 0.02887 0.01246
N2 -0.04162 -0.95129 -0.05788
N3 -0.00240 0.02149 0.00249
N4 0.00763 -0.00282 -0.01169
O1 -0.05201 0.19097 0.06750
O2 0.00017 0.00158 -0.00302
O3 -0.00284 0.00286 0.01343
O4 0.00061 -0.00499 -0.00219
O5 0.01521 -0.05526 -0.00399
O6 0.00033 0.00352 0.00154
O7 -0.02192 0.31724 0.09824
O8 0.11879 0.40057 -0.09993
O9 -0.00303 -0.01571 0.00151
O10 0.00064 -0.00435 -0.00115
O11 0.00246 0.00695 0.00392
O12 -0.01376 0.00190 0.01234
O13 -0.00467 0.00480 0.00556
O14 -0.00022 0.00072 -0.00215
O15 0.00355 -0.00976 -0.00411
O16 0.01086 0.01158 -0.02780
Ag1 -0.00573 -0.00786 0.02463
Ag2 0.00316 0.02817 -0.02754
Ag3 -0.00280 0.03552 -0.01260
In1 -0.00047 0.00336 0.00411
In2 0.00114 -0.01126 0.00395
In3 0.00069 0.00317 0.00237

N2 moved by 0.00243 -0.01480 0.00000
N1 0.01027 -0.02538 -0.00415
N2 0.04970 0.94361 0.03112
N3 -0.00684 -0.02092 0.00510
N4 -0.00325 0.00335 0.00842
O1 0.03879 -0.18406 -0.03790
O2 -0.00164 0.00246 0.00106
O3 -0.00343 -0.00744 -0.00521
O4 0.00067 0.00278 0.00180
O5 0.00491 -0.01722 -0.00386
O6 0.00074 0.00474 -0.00136
O7 0.01850 -0.33585 -0.09744
O8 -0.11250 -0.38760 0.10290
O9 0.00417 0.01069 0.00054
O10 0.00210 0.01211 -0.00426
O11 0.00168 -0.00856 -0.00367
O12 -0.02923 0.03157 0.03524
O13 0.00403 -0.00988 -0.00633
O14 -0.00121 -0.00018 0.00557
O15 -0.00103 0.00799 0.00355
O16 0.01356 0.03091 -0.02460
Ag1 0.00985 0.00619 -0.02227
Ag2 -0.00053 -0.02760 0.02492
Ag3 0.00156 -0.03318 0.01424
In1 -0.00077 -0.00376 -0.00718
In2 -0.00022 0.01134 -0.01104
In3 0.00011 -0.00614 -0.00522

N2 moved by -0.00244 -0.00128 0.01475
N1 -0.00495 -0.00271 0.00811
N2 0.40506 0.12382 -0.93537
N3 0.00272 0.00538 -0.00946
N4 -0.01276 -0.00101 0.02331
O1 -0.21610 0.02914 0.48033
O2 0.00045 -0.00514 -0.01602
O3 0.00200 -0.00071 -0.01207
O4 0.00070 -0.00446 -0.00274
O5 0.01082 -0.03353 -0.00495
O6 0.00450 0.01086 -0.00892
O7 -0.05634 0.03497 0.20776
O8 -0.13114 -0.16374 0.23514
O9 -0.00006 -0.00739 0.00722
O10 -0.00348 0.00218 0.00678
O11 0.00186 0.01305 -0.01304
O12 -0.02056 0.01490 0.01949
O13 0.00335 -0.00961 -0.01339
O14 -0.00083 0.00174 -0.00930
O15 -0.00133 0.00099 0.00504
O16 0.01376 0.02436 -0.03135
Ag1 0.00094 0.00807 0.01717
Ag2 -0.00144 -0.01774 -0.01800
Ag3 0.00400 -0.01585 0.00443
In1 -0.00069 -0.00628 0.00844
In2 -0.00097 -0.01108 0.03984
In3 0.00046 0.00976 0.01157

N2 moved by 0.00244 0.00128 -0.01475
N1 0.00164 0.00640 -0.00005
N2 -0.44281 -0.10521 0.99406
N3 -0.01214 -0.00486 0.01738
N4 0.01722 0.00150 -0.02674
O1 0.24265 -0.02815 -0.50948
O2 -0.00192 0.00942 0.01446
O3 -0.00826 -0.00384 0.02045
O4 0.00058 0.00242 0.00234
O5 0.00927 -0.03909 -0.00279
O6 -0.00339 -0.00251 0.00916
O7 0.05118 -0.08432 -0.22550
O8 0.14531 0.18670 -0.24039
O9 0.00123 0.00243 -0.00536
O10 0.00637 0.00562 -0.01243
O11 0.00231 -0.01500 0.01319
O12 -0.02259 0.01861 0.02835
O13 -0.00401 0.00455 0.01273
O14 -0.00059 -0.00129 0.01279
O15 0.00389 -0.00284 -0.00582
O16 0.01056 0.01796 -0.02088
Ag1 0.00307 -0.00937 -0.01461
Ag2 0.00416 0.01779 0.01592
Ag3 -0.00541 0.01854 -0.00323
In1 -0.00055 0.00599 -0.01155
In2 0.00191 0.01171 -0.04759
In3 0.00033 -0.01316 -0.01440

N3 moved by 0.01500 0.00002 -0.00002
N1 0.00424 0.00996 -0.00718
N2 -0.01061 0.00364 0.01297
N3 -0.50690 -0.06691 0.27096
N4 0.00585 0.00077 -0.00736
O1 -0.00401 0.00238 0.00976
O2 0.00051 -0.00232 0.00002
O3 -0.00520 -0.00261 0.00822
O4 0.00397 -0.00355 0.00867
O5 0.01131 -0.04057 0.00049
O6 0.00010 0.00196 0.00337
O7 0.00001 -0.03107 -0.01254
O8 0.01385 0.02197 -0.00822
O9 0.13831 0.06932 -0.03647
O10 0.19824 0.05047 -0.14410
O11 0.00577 0.00138 -0.00295
O12 -0.02385 0.01654 0.03015
O13 -0.00132 -0.00073 0.00311
O14 -0.00126 0.00368 0.00685
O15 0.15320 -0.04902 -0.08216
O16 0.00884 0.01557 -0.01801
Ag1 0.00174 0.00070 -0.00181
Ag2 0.00708 0.00559 0.00688
Ag3 0.00388 -0.01006 -0.00949
In1 -0.00513 -0.00894 -0.01445
In2 0.00036 -0.00008 -0.00353
In3 0.00099 0.01191 -0.01314

N3 moved by -0.01500 -0.00002 0.00002
N1 -0.00777 -0.00621 0.01544
N2 -0.00272 0.00036 -0.00118
N3 0.50303 0.07391 -0.27259
N4 -0.00148 -0.00023 0.00396
O1 -0.00846 0.00384 0.01967
O2 -0.00200 0.00664 -0.00194
O3 -0.00106 -0.00197 0.00017
O4 -0.00273 0.00137 -0.00908
O5 0.00888 -0.03214 -0.00823
O6 0.00100 0.00639 -0.00321
O7 -0.00341 -0.02701 -0.00946
O8 0.01323 0.01939 -0.00433
O9 -0.13860 -0.07293 0.03739
O10 -0.19838 -0.04745 0.15258
O11 -0.00168 -0.00326 0.00335
O12 -0.01924 0.01685 0.01747
O13 0.00069 -0.00438 -0.00388
O14 -0.00016 -0.00329 -0.00352
O15 -0.15151 0.04410 0.07761
O16 0.01555 0.02683 -0.03436
Ag1 0.00239 -0.00226 0.00432
Ag2 -0.00459 -0.00497 -0.00936
Ag3 -0.00517 0.01257 0.01071
In1 0.00396 0.00862 0.01155
In2 0.00056 0.00032 -0.00388
In3 -0.00032 -0.01509 0.01084

N3 moved by -0.00243 0.01480 0.00000
N1 0.00217 -0.00091 0.00036
N2 -0.00353 0.02345 0.01231
N3 -0.00180 -1.08883 -0.02754
N4 0.00336 0.00480 -0.00180
O1 -0.00600 -0.00348 0.01259
O2 -0.00085 -0.01488 0.00883
O3 -0.00411 -0.00382 0.00369
O4 0.00094 0.03396 0.00712
O5 0.00989 -0.03385 -0.00158
O6 -0.00014 0.00114 0.00254
O7 -0.00157 -0.04167 -0.01475
O8 0.00886 0.01030 -0.00592
O9 0.05659 0.53107 -0.03239
O10 0.01977 0.21444 -0.05958
O11 0.00130 -0.01887 -0.00681
O12 -0.02235 0.01639 0.02614
O13 -0.00011 -0.00607 -0.00048
O14 -0.00094 -0.00365 -0.00564
O15 -0.07438 0.30920 0.14547
O16 0.01132 0.02183 -0.02544
Ag1 0.00211 0.00196 0.00319
Ag2 -0.00404 0.02334 -0.01436
Ag3 -0.00139 -0.00801 0.00946
In1 0.00060 0.00105 0.03933
In2 0.00072 0.02603 0.00128
In3 0.00358 0.00507 -0.07599

N3 moved by 0.00243 -0.01480 0.00000
N1 -0.00558 0.00471 0.00777
N2 -0.00990 -0.01928 -0.00028
N3 -0.02972 1.05269 0.06961
N4 0.00109 -0.00423 -0.00174
O1 -0.00639 0.00958 0.01667
O2 -0.00059 0.01910 -0.01059
O3 -0.00218 -0.00076 0.00478
O4 0.00030 -0.03592 -0.00740
O5 0.01028 -0.03889 -0.00613
O6 0.00124 0.00716 -0.00226
O7 -0.00177 -0.01650 -0.00734
O8 0.01818 0.03106 -0.00670
O9 -0.04063 -0.47338 0.02578
O10 -0.01864 -0.20664 0.05553
O11 0.00283 0.01701 0.00727
O12 -0.02076 0.01698 0.02161
O13 -0.00053 0.00098 -0.00021
O14 -0.00048 0.00399 0.00902
O15 0.08582 -0.33694 -0.17321
O16 0.01302 0.02050 -0.02683
Ag1 0.00200 -0.00349 -0.00070
Ag2 0.00674 -0.02319 0.01225
Ag3 -0.00001 0.01047 -0.00816
In1 -0.00182 -0.00140 -0.04231
In2 0.00020 -0.02568 -0.00877
In3 -0.00270 -0.00793 0.07235

N3 moved by -0.00244 -0.00128 0.01475
N1 -0.01318 -0.01490 0.02539
N2 0.00171 -0.00011 -0.00807
N3 0.36040 0.11827 -0.98739
N4 -0.00468 0.00042 0.00916
O1 -0.01028 0.00387 0.02484
O2 -0.00103 0.00653 -0.00098
O3 0.00076 -0.00184 -0.00352
O4 -0.00053 0.00882 -0.01846
O5 0.00863 -0.02728 -0.01194
O6 0.00140 0.00780 -0.00594
O7 -0.00498 -0.02612 -0.00813
O8 0.01284 0.01708 -0.00079
O9 -0.06063 -0.11220 0.19878
O10 -0.19680 -0.11016 0.46415
O11 0.00122 -0.01273 0.00163
O12 -0.01770 0.01855 0.01091
O13 0.00167 -0.00683 -0.00747
O14 -0.00053 -0.00427 -0.00802
O15 -0.08645 0.11087 0.29503
O16 0.01868 0.03239 -0.04228
Ag1 0.00271 -0.00342 0.00704
Ag2 -0.00651 -0.01752 -0.01973
Ag3 -0.00791 0.02528 0.02515
In1 0.00289 0.02138 0.04126
In2 0.00035 0.00542 -0.00064
In3 -0.00207 -0.03928 0.02003

N3 moved by 0.00244 0.00128 -0.01475
N1 0.00974 0.01829 -0.01698
N2 -0.01497 0.00414 0.01973
N3 -0.34920 -0.08187 0.96229
N4 0.00906 0.00019 -0.01256
O1 -0.00223 0.00235 0.00465
O2 -0.00042 -0.00235 -0.00100
O3 -0.00699 -0.00275 0.01190
O4 0.00174 -0.01107 0.01797
O5 0.01142 -0.04518 0.00405
O6 -0.00030 0.00050 0.00611
O7 0.00158 -0.03196 -0.01380
O8 0.01421 0.02423 -0.01170
O9 0.06334 0.11107 -0.19618
O10 0.16770 0.09886 -0.41881
O11 0.00301 0.01067 -0.00151
O12 -0.02535 0.01496 0.03679
O13 -0.00230 0.00170 0.00667
O14 -0.00089 0.00481 0.01129
O15 0.09920 -0.13400 -0.31413
O16 0.00571 0.01009 -0.01014
Ag1 0.00143 0.00182 -0.00455
Ag2 0.00894 0.01819 0.01705
Ag3 0.00632 -0.02232 -0.02354
In1 -0.00425 -0.02200 -0.04414
In2 0.00055 -0.00515 -0.00660
In3 0.00293 0.03675 -0.02282

N4 moved by 0.01500 0.00002 -0.00002
N1 -0.00409 0.00265 0.00579
N2 0.00320 0.00919 -0.00709
N3 -0.00097 0.00208 -0.00239
N4 -0.53296 -0.13138 0.28318
O1 -0.01036 0.00205 0.02326
O2 0.00253 0.00239 0.00883
O3 0.21974 0.04153 -0.17249
O4 0.00200 -0.00746 0.00161
O5 0.01101 -0.03684 -0.00589
O6 0.15709 0.11067 -0.04129
O7 -0.00305 -0.03144 -0.00684
O8 0.01224 0.01274 0.00136
O9 0.00007 -0.00540 0.00465
O10 -0.00066 0.00266 0.00124
O11 0.00101 0.00260 0.00508
O12 -0.02012 0.01548 0.02269
O13 0.14466 -0.02766 -0.06012
O14 0.00370 0.00122 -0.00196
O15 0.00016 0.00068 0.00361
O16 0.01352 0.02197 -0.02942
Ag1 0.00862 0.01318 0.00711
Ag2 0.00175 0.00213 -0.00489
Ag3 -0.00510 -0.00747 -0.00125
In1 -0.00077 0.00215 -0.00019
In2 -0.00445 -0.00959 -0.01307
In3 0.00124 0.01188 -0.02152

N4 moved by -0.01500 -0.00002 0.00002
N1 0.00062 0.00100 0.00251
N2 -0.01654 -0.00509 0.01895
N3 -0.00830 -0.00144 0.01008
N4 0.53110 0.13172 -0.27410
O1 -0.00211 0.00412 0.00611
O2 -0.00398 0.00181 -0.01071
O3 -0.22167 -0.04197 0.16422
O4 -0.00071 0.00520 -0.00195
O5 0.00914 -0.03578 -0.00189
O6 -0.15494 -0.10797 0.04372
O7 -0.00032 -0.02669 -0.01516
O8 0.01483 0.02860 -0.01392
O9 0.00106 0.00029 -0.00267
O10 0.00346 0.00512 -0.00673
O11 0.00311 -0.00434 -0.00466
O12 -0.02295 0.01796 0.02496
O13 -0.14454 0.02409 0.06144
O14 -0.00510 -0.00069 0.00532
O15 0.00236 -0.00248 -0.00424
O16 0.01089 0.02044 -0.02298
Ag1 -0.00450 -0.01482 -0.00463
Ag2 0.00082 -0.00177 0.00248
Ag3 0.00378 0.01031 0.00277
In1 -0.00047 -0.00248 -0.00284
In2 0.00530 0.00990 0.00559
In3 -0.00034 -0.01504 0.01833

N4 moved by -0.00243 0.01480 0.00000
N1 -0.00621 0.03397 -0.00133
N2 -0.00855 -0.00236 0.00652
N3 -0.00477 0.00461 0.00551
N4 -0.02637 -1.02906 -0.07459
O1 -0.00612 0.00422 0.01450
O2 -0.00196 0.03910 0.00703
O3 0.01009 0.19425 -0.02783
O4 0.00069 -0.01629 0.00858
O5 0.01178 -0.05787 -0.00516
O6 0.07958 0.45842 -0.03950
O7 -0.00140 -0.02710 -0.00959
O8 0.01545 0.02160 -0.00724
O9 0.00022 -0.00533 0.00243
O10 0.00132 0.00302 -0.00386
O11 0.00201 -0.00592 -0.00960
O12 -0.01702 0.00789 0.02090
O13 -0.06311 0.33899 0.15542
O14 -0.00206 -0.02060 -0.00305
O15 0.00189 -0.00471 -0.00139
O16 0.01045 0.00898 -0.01799
Ag1 0.00224 0.01766 -0.01417
Ag2 0.00082 0.00275 0.00184
Ag3 -0.00187 -0.00194 0.01672
In1 -0.00043 0.02608 0.00147
In2 0.00144 0.00243 0.04459
In3 0.00191 0.00724 -0.07021

N4 moved by 0.00243 -0.01480 0.00000
N1 0.00280 -0.03052 0.00953
N2 -0.00495 0.00619 0.00543
N3 -0.00456 -0.00401 0.00230
N4 0.05792 1.05441 0.03207
O1 -0.00628 0.00201 0.01479
O2 0.00053 -0.03509 -0.00905
O3 -0.01624 -0.19966 0.03718
O4 0.00054 0.01411 -0.00907
O5 0.00831 -0.01456 -0.00248
O6 -0.09910 -0.50453 0.04989
O7 -0.00194 -0.03093 -0.01241
O8 0.01166 0.01993 -0.00552
O9 0.00092 0.00027 -0.00054
O10 0.00153 0.00478 -0.00170
O11 0.00212 0.00426 0.01001
O12 -0.02608 0.02563 0.02679
O13 0.05593 -0.31380 -0.12839
O14 0.00067 0.02113 0.00631
O15 0.00064 0.00290 0.00068
O16 0.01389 0.03340 -0.03432
Ag1 0.00203 -0.01911 0.01639
Ag2 0.00175 -0.00243 -0.00422
Ag3 0.00050 0.00483 -0.01544
In1 -0.00082 -0.02650 -0.00441
In2 -0.00060 -0.00208 -0.05198
In3 -0.00117 -0.01064 0.06818

N4 moved by -0.00244 -0.00128 0.01475
N1 0.00318 0.00459 0.00039
N2 -0.02431 -0.01136 0.02932
N3 -0.01082 -0.00133 0.01465
N4 0.36043 0.09221 -0.96745
O1 0.00153 0.00542 -0.00099
O2 -0.00178 0.01162 -0.01896
O3 -0.19525 -0.07080 0.44457
O4 -0.00035 0.00415 -0.00072
O5 0.01032 -0.03699 0.00067
O6 -0.07395 -0.13046 0.20206
O7 0.00074 -0.02407 -0.01876
O8 0.01763 0.03425 -0.02055
O9 0.00142 0.00145 -0.00485
O10 0.00471 0.00589 -0.00948
O11 0.00295 -0.00573 -0.00916
O12 -0.02416 0.01754 0.02610
O13 -0.08346 0.11963 0.28688
O14 -0.00144 -0.01143 0.00422
O15 0.00322 -0.00465 -0.00737
O16 0.00945 0.01740 -0.01915
Ag1 -0.00594 -0.02907 -0.01363
Ag2 0.00037 -0.00282 0.00561
Ag3 0.00527 0.02398 0.01645
In1 -0.00062 0.00442 -0.00036
In2 0.00403 0.02380 0.03744
In3 -0.00316 -0.03765 0.02305

N4 moved by 0.00244 0.00128 -0.01475
N1 -0.00677 -0.00087 0.00792
N2 0.01112 0.01576 -0.01769
N3 0.00157 0.00191 -0.00699
N4 -0.38188 -0.11724 1.00358
O1 -0.01402 0.00069 0.03044
O2 0.00038 -0.00736 0.01722
O3 0.22494 0.07969 -0.49012
O4 0.00160 -0.00629 0.00044
O5 0.00983 -0.03568 -0.00851
O6 0.07185 0.13237 -0.20200
O7 -0.00414 -0.03414 -0.00327
O8 0.00942 0.00685 0.00816
O9 -0.00029 -0.00653 0.00684
O10 -0.00191 0.00189 0.00400
O11 0.00117 0.00386 0.00962
O12 -0.01883 0.01585 0.02147
O13 0.07582 -0.10579 -0.27340
O14 -0.00006 0.01216 -0.00067
O15 -0.00071 0.00287 0.00677
O16 0.01497 0.02504 -0.03325
Ag1 0.01023 0.02745 0.01642
Ag2 0.00221 0.00321 -0.00802
Ag3 -0.00678 -0.02167 -0.01525
In1 -0.00062 -0.00478 -0.00281
In2 -0.00301 -0.02325 -0.04502
In3 0.00389 0.03397 -0.02583

O1 moved by 0.01500 0.00002 -0.00002
N1 -0.00106 0.00032 0.00381
N2 0.22527 -0.00495 -0.18101
N3 -0.00242 0.00087 0.00019
N4 -0.00192 -0.00034 0.00546
O1 -0.25397 0.00792 0.32922
O2 -0.00255 -0.00040 -0.00443
O3 -0.00148 -0.00132 -0.00153
O4 0.00069 -0.00157 -0.00113
O5 0.01001 -0.03478 -0.00396
O6 0.00156 0.00617 -0.00252
O7 -0.02191 -0.06322 -0.05396
O8 0.04712 0.06270 -0.08944
O9 0.00045 -0.00399 0.00238
O10 0.00030 0.00337 -0.00055
O11 0.00498 0.00311 -0.00785
O12 -0.02169 0.01664 0.02449
O13 0.00081 -0.00484 -0.00454
O14 -0.00043 0.00064 -0.00227
O15 0.00045 -0.00036 0.00086
O16 0.01186 0.02142 -0.02736
Ag1 0.00113 0.00095 0.00350
Ag2 0.00160 -0.00305 -0.00302
Ag3 0.00037 -0.00127 0.00014
In1 -0.00052 -0.00240 0.00214
In2 0.00109 -0.00193 0.00881
In3 0.00027 0.00032 0.00258

O1 moved by -0.01500 -0.00002 0.00002
N1 -0.00243 0.00341 0.00445
N2 -0.24328 0.00958 0.20898
N3 -0.00686 -0.00023 0.00756
N4 0.00634 0.00086 -0.00893
O1 0.24413 -0.00109 -0.31826
O2 0.00106 0.00454 0.00254
O3 -0.00476 -0.00324 0.00997
O4 0.00058 -0.00061 0.00073
O5 0.01014 -0.03792 -0.00383
O6 -0.00046 0.00219 0.00269
O7 0.01983 0.00490 0.03190
O8 -0.01935 -0.02235 0.07917
O9 0.00067 -0.00114 -0.00041
O10 0.00253 0.00439 -0.00497
O11 -0.00082 -0.00484 0.00804
O12 -0.02135 0.01678 0.02314
O13 -0.00145 -0.00024 0.00380
O14 -0.00099 -0.00012 0.00569
O15 0.00208 -0.00147 -0.00152
O16 0.01253 0.02097 -0.02502
Ag1 0.00297 -0.00253 -0.00099
Ag2 0.00096 0.00340 0.00062
Ag3 -0.00177 0.00402 0.00121
In1 -0.00072 0.00206 -0.00517
In2 -0.00011 0.00209 -0.01602
In3 0.00052 -0.00340 -0.00535

O1 moved by -0.00243 0.01480 0.00000
N1 0.00017 -0.00386 0.00296
N2 -0.05616 0.18813 0.07913
N3 -0.00569 -0.00639 0.00451
N4 0.00182 0.00129 -0.00056
O1 0.03851 -0.18477 -0.09211
O2 -0.00065 0.00175 0.00261
O3 -0.00298 -0.00339 0.00304
O4 0.00064 -0.00007 0.00055
O5 0.00909 -0.03229 -0.00410
O6 0.00043 0.00385 0.00007
O7 -0.04423 -0.01535 0.09803
O8 0.05873 0.00170 -0.07709
O9 0.00093 0.00259 0.00050
O10 0.00155 0.00546 -0.00348
O11 0.00237 -0.00289 -0.00438
O12 -0.02300 0.01937 0.02517
O13 0.00042 -0.00402 -0.00137
O14 -0.00080 0.00061 0.00205
O15 0.00081 0.00216 0.00117
O16 0.01294 0.02347 -0.02614
Ag1 0.00444 0.00091 -0.00284
Ag2 0.00232 0.00554 0.00463
Ag3 -0.00004 -0.00429 0.00366
In1 -0.00067 -0.00217 -0.00294
In2 -0.00118 0.00533 -0.00916
In3 0.00023 -0.00266 -0.00390

O1 moved by 0.00243 -0.01480 0.00000
N1 -0.00366 0.00750 0.00532
N2 0.04440 -0.18532 -0.06919
N3 -0.00356 0.00708 0.00317
N4 0.00253 -0.00078 -0.00281
O1 -0.05158 0.19165 0.12043
O2 -0.00085 0.00230 -0.00459
O3 -0.00327 -0.00119 0.00530
O4 0.00064 -0.00213 -0.00097
O5 0.01106 -0.04035 -0.00369
O6 0.00069 0.00452 0.00008
O7 0.04004 -0.04281 -0.11709
O8 -0.03207 0.04031 0.06458
O9 0.00022 -0.00781 0.00148
O10 0.00125 0.00229 -0.00201
O11 0.00175 0.00115 0.00456
O12 -0.02006 0.01407 0.02244
O13 -0.00103 -0.00110 0.00058
O14 -0.00062 -0.00009 0.00136
O15 0.00170 -0.00398 -0.00181
O16 0.01147 0.01897 -0.02626
Ag1 -0.00028 -0.00247 0.00529
Ag2 0.00042 -0.00480 -0.00694
Ag3 -0.00132 0.00691 -0.00229
In1 -0.00057 0.00182 -0.00008
In2 0.00212 -0.00537 0.00202
In3 0.00057 -0.00038 0.00114

O1 moved by -0.00244 -0.00128 0.01475
N1 0.00077 0.00366 0.00060
N2 -0.25262 0.01115 0.52899
N3 -0.00983 -0.00207 0.01355
N4 0.01142 0.00154 -0.01737
O1 0.37368 -0.03845 -0.69408
O2 -0.00003 0.01264 0.01869
O3 -0.00764 -0.00443 0.01563
O4 0.00054 0.00228 0.00168
O5 0.00909 -0.03722 -0.00293
O6 -0.00188 -0.00033 0.00678
O7 -0.04491 0.05762 0.06860
O8 -0.07695 -0.04280 0.08846
O9 0.00134 0.00048 -0.00305
O10 0.00469 0.00514 -0.00915
O11 0.00109 -0.01520 0.01200
O12 -0.02374 0.01876 0.02634
O13 -0.00273 0.00214 0.00925
O14 -0.00093 -0.00140 0.01138
O15 0.00312 -0.00319 -0.00482
O16 0.01189 0.02008 -0.02162
Ag1 0.00408 -0.00292 -0.00838
Ag2 0.00012 0.00526 0.00981
Ag3 -0.00238 0.00697 -0.00003
In1 -0.00064 0.00530 -0.01020
In2 0.00222 0.00573 -0.03137
In3 0.00023 -0.01075 -0.00876

O1 moved by 0.00244 0.00128 -0.01475
N1 -0.00423 0.00004 0.00762
N2 0.20215 -0.00228 -0.45766
N3 0.00049 0.00262 -0.00573
N4 -0.00693 -0.00097 0.01378
O1 -0.34314 0.03837 0.65933
O2 -0.00143 -0.00867 -0.02075
O3 0.00136 -0.00016 -0.00711
O4 0.00073 -0.00440 -0.00206
O5 0.01105 -0.03545 -0.00485
O6 0.00296 0.00862 -0.00653
O7 0.03961 -0.11271 -0.08842
O8 0.10002 0.08218 -0.09799
O9 -0.00020 -0.00552 0.00498
O10 -0.00183 0.00265 0.00357
O11 0.00310 0.01359 -0.01182
O12 -0.01935 0.01471 0.02134
O13 0.00207 -0.00719 -0.00988
O14 -0.00049 0.00190 -0.00792
O15 -0.00058 0.00139 0.00415
O16 0.01250 0.02232 -0.03071
Ag1 0.00007 0.00136 0.01076
Ag2 0.00253 -0.00497 -0.01213
Ag3 0.00096 -0.00417 0.00137
In1 -0.00060 -0.00565 0.00711
In2 -0.00139 -0.00515 0.02373
In3 0.00056 0.00752 0.00587

O2 moved by 0.01500 0.00002 -0.00002
N1 -0.00165 0.00179 0.00406
N2 -0.00702 0.00290 0.00719
N3 -0.00339 0.00049 0.00385
N4 0.00539 -0.00056 -0.00235
O1 -0.00803 0.00289 0.01500
O2 -0.12630 -0.00593 -0.00247
O3 -0.00487 -0.00217 0.00348
O4 -0.01809 -0.00033 0.00004
O5 0.01008 -0.03629 -0.00388
O6 0.00737 0.00259 -0.00107
O7 -0.00171 -0.02921 -0.01065
O8 0.01337 0.02068 -0.00615
O9 0.00202 -0.00321 0.00190
O10 0.00110 0.00412 -0.00283
O11 0.01157 -0.00047 0.00024
O12 -0.02157 0.01676 0.02385
O13 0.00999 -0.00135 0.00171
O14 -0.00138 0.00057 0.00176
O15 0.00127 -0.00109 -0.00049
O16 0.01222 0.02122 -0.02614
Ag1 0.00203 -0.00069 0.00128
Ag2 0.00135 0.00005 -0.00136
Ag3 -0.00067 0.00126 0.00067
In1 -0.00121 -0.00079 -0.00126
In2 0.00022 0.01049 -0.00402
In3 0.11791 -0.00370 -0.00234

O2 moved by -0.01500 -0.00002 0.00002
N1 -0.00181 0.00196 0.00416
N2 -0.00643 0.00116 0.00472
N3 -0.00589 0.00041 0.00403
N4 -0.00110 0.00079 -0.00118
O1 -0.00442 0.00329 0.01422
O2 0.12517 0.01942 0.00276
O3 -0.00129 -0.00233 0.00491
O4 0.01936 -0.00134 -0.00035
O5 0.01007 -0.03642 -0.00390
O6 -0.00629 0.00595 0.00075
O7 -0.00163 -0.02894 -0.01139
O8 0.01373 0.02071 -0.00644
O9 -0.00091 -0.00221 0.00022
O10 0.00170 0.00357 -0.00269
O11 -0.00737 -0.00147 -0.00003
O12 -0.02151 0.01667 0.02382
O13 -0.01064 -0.00342 -0.00261
O14 -0.00004 -0.00007 0.00173
O15 0.00128 -0.00082 -0.00027
O16 0.01216 0.02115 -0.02618
Ag1 0.00209 -0.00090 0.00117
Ag2 0.00121 0.00034 -0.00097
Ag3 -0.00070 0.00140 0.00068
In1 -0.00003 0.00047 -0.00181
In2 0.00044 -0.01194 -0.00335
In3 -0.11714 -0.00743 -0.00199

O2 moved by -0.00243 0.01480 0.00000
N1 0.00003 0.00117 0.00213
N2 -0.00043 0.00250 -0.00048
N3 -0.00925 -0.01750 0.00606
N4 0.00196 0.03778 0.01109
O1 -0.00836 0.00242 0.02487
O2 0.00573 -0.37159 -0.02811
O3 -0.00297 -0.00932 0.00141
O4 0.00297 0.06047 0.01212
O5 0.00961 -0.03527 -0.00352
O6 -0.00273 -0.01414 0.01225
O7 -0.00281 -0.02808 -0.00930
O8 0.01131 0.01800 -0.00408
O9 0.00183 0.01519 -0.00775
O10 0.00541 0.00904 -0.00741
O11 -0.00188 0.02536 0.00259
O12 -0.02265 0.01738 0.02433
O13 -0.00106 -0.01338 -0.02486
O14 -0.00081 0.01512 -0.00142
O15 0.00101 0.00541 -0.00098
O16 0.01202 0.02216 -0.02367
Ag1 0.00229 -0.00272 0.00183
Ag2 0.00184 -0.00367 -0.00537
Ag3 -0.00093 0.00353 0.00183
In1 -0.00079 -0.03173 0.00271
In2 0.01472 0.20332 0.00537
In3 -0.01609 0.08854 0.00839

O2 moved by 0.00243 -0.01480 0.00000
N1 -0.00351 0.00244 0.00613
N2 -0.01291 0.00162 0.01237
N3 -0.00005 0.01794 0.00164
N4 0.00255 -0.03671 -0.01466
O1 -0.00410 0.00371 0.00452
O2 -0.01119 0.36259 0.02712
O3 -0.00331 0.00465 0.00703
O4 -0.00187 -0.06379 -0.01288
O5 0.01053 -0.03736 -0.00426
O6 0.00377 0.02226 -0.01179
O7 -0.00054 -0.03009 -0.01274
O8 0.01573 0.02331 -0.00847
O9 -0.00066 -0.02018 0.00976
O10 -0.00257 -0.00122 0.00189
O11 0.00585 -0.02668 -0.00209
O12 -0.02042 0.01607 0.02332
O13 0.00035 0.00805 0.02383
O14 -0.00060 -0.01460 0.00480
O15 0.00151 -0.00714 0.00038
O16 0.01238 0.02027 -0.02875
Ag1 0.00184 0.00119 0.00066
Ag2 0.00073 0.00404 0.00291
Ag3 -0.00045 -0.00088 -0.00051
In1 -0.00047 0.03123 -0.00572
In2 -0.01206 -0.18600 -0.01232
In3 0.01948 -0.09471 -0.01215

O2 moved by -0.00244 -0.00128 0.01475
N1 0.00048 -0.00028 0.00185
N2 0.00297 0.00148 -0.00734
N3 -0.00354 0.01168 0.00476
N4 0.01120 0.00673 -0.01842
O1 -0.00910 0.00626 0.03331
O2 0.01794 0.00826 -0.05649
O3 -0.00609 -0.00469 0.01197
O4 0.00378 0.00487 -0.00627
O5 0.00950 -0.03463 -0.00311
O6 -0.00523 -0.00040 0.01326
O7 -0.00459 -0.02442 -0.00551
O8 0.01153 0.01751 -0.00186
O9 -0.00007 -0.01268 0.00276
O10 0.00036 0.00091 -0.00066
O11 0.00073 0.00240 -0.00438
O12 -0.02273 0.01791 0.02606
O13 -0.00319 -0.00688 0.01183
O14 -0.00065 -0.00290 -0.00121
O15 0.00149 -0.00454 -0.00344
O16 0.01152 0.02090 -0.02534
Ag1 0.00285 0.00177 -0.00140
Ag2 0.00102 -0.00047 -0.00149
Ag3 -0.00103 0.00107 -0.00379
In1 -0.00048 -0.00030 0.00295
In2 -0.00077 -0.01518 0.00760
In3 -0.01791 0.00564 0.02436

O2 moved by 0.00244 0.00128 -0.01475
N1 -0.00394 0.00401 0.00637
N2 -0.01628 0.00260 0.01918
N3 -0.00578 -0.01101 0.00307
N4 -0.00686 -0.00628 0.01493
O1 -0.00328 0.00003 -0.00363
O2 -0.01981 -0.00345 0.05419
O3 -0.00017 0.00014 -0.00356
O4 -0.00251 -0.00681 0.00594
O5 0.01065 -0.03807 -0.00466
O6 0.00644 0.00873 -0.01333
O7 0.00119 -0.03365 -0.01648
O8 0.01553 0.02382 -0.01070
O9 0.00120 0.00752 -0.00079
O10 0.00249 0.00686 -0.00490
O11 0.00341 -0.00429 0.00464
O12 -0.02035 0.01553 0.02160
O13 0.00261 0.00195 -0.01268
O14 -0.00077 0.00343 0.00470
O15 0.00105 0.00268 0.00270
O16 0.01286 0.02149 -0.02699
Ag1 0.00128 -0.00337 0.00384
Ag2 0.00154 0.00082 -0.00083
Ag3 -0.00034 0.00162 0.00515
In1 -0.00076 -0.00009 -0.00604
In2 0.00156 0.01417 -0.01483
In3 0.01906 -0.00838 -0.02687

O3 moved by 0.01500 0.00002 -0.00002
N1 -0.00101 0.00100 0.00325
N2 -0.00845 0.00209 0.01089
N3 -0.00672 -0.00100 0.00738
N4 0.22077 0.04842 -0.16740
O1 -0.00459 0.00349 0.01039
O2 -0.00251 0.00197 -0.00425
O3 -0.23964 -0.08532 0.29615
O4 0.00053 0.00299 -0.00092
O5 0.01014 -0.03526 -0.00358
O6 0.01268 0.06731 -0.06202
O7 -0.00034 -0.02956 -0.01586
O8 0.02087 0.02128 -0.00988
O9 0.00082 -0.00092 -0.00097
O10 0.00268 0.00408 -0.00559
O11 0.00235 -0.00343 -0.00212
O12 -0.02204 0.01675 0.02455
O13 -0.00251 -0.03512 -0.07046
O14 -0.00072 0.00124 0.00607
O15 0.00195 -0.00160 -0.00241
O16 0.01190 0.02060 -0.02484
Ag1 0.00107 -0.00372 -0.00041
Ag2 0.00104 -0.00083 0.00086
Ag3 0.00122 0.00890 0.00457
In1 -0.00062 -0.00221 -0.00312
In2 0.00110 0.00599 0.00148
In3 0.00003 -0.00712 0.00827

O3 moved by -0.01500 -0.00002 0.00002
N1 -0.00247 0.00272 0.00499
N2 -0.00491 0.00207 0.00100
N3 -0.00258 0.00164 0.00039
N4 -0.22067 -0.05163 0.17832
O1 -0.00787 0.00267 0.01897
O2 0.00107 0.00224 0.00241
O3 0.23545 0.08531 -0.30407
O4 0.00075 -0.00517 0.00054
O5 0.01000 -0.03744 -0.00420
O6 -0.01049 -0.05989 0.06358
O7 -0.00301 -0.02857 -0.00618
O8 0.00619 0.02009 -0.00291
O9 0.00031 -0.00420 0.00292
O10 0.00016 0.00370 0.00005
O11 0.00177 0.00159 0.00241
O12 -0.02103 0.01669 0.02311
O13 0.00300 0.03019 0.07063
O14 -0.00069 -0.00074 -0.00261
O15 0.00058 -0.00022 0.00173
O16 0.01250 0.02178 -0.02751
Ag1 0.00307 0.00214 0.00286
Ag2 0.00153 0.00118 -0.00322
Ag3 -0.00259 -0.00630 -0.00325
In1 -0.00062 0.00189 0.00006
In2 -0.00023 -0.00572 -0.00887
In3 0.00080 0.00396 -0.01113

O3 moved by -0.00243 0.01480 0.00000
N1 -0.00124 -0.00704 0.00466
N2 -0.00598 0.00713 0.00728
N3 -0.00463 -0.00104 0.00358
N4 0.00785 0.19656 -0.02602
O1 -0.00552 0.00211 0.01327
O2 -0.00037 -0.00484 -0.00341
O3 -0.04817 -0.23753 0.03606
O4 0.00106 0.00286 -0.00227
O5 0.00837 -0.02857 -0.00413
O6 0.06890 0.04454 -0.10307
O7 -0.00115 -0.03072 -0.01640
O8 0.01244 0.01812 -0.00603
O9 0.00070 -0.00170 0.00051
O10 0.00197 0.00371 -0.00302
O11 0.00230 -0.00016 0.00165
O12 -0.02231 0.01883 0.02548
O13 -0.03631 -0.02450 0.08909
O14 -0.00052 0.00478 0.00493
O15 0.00113 0.00015 -0.00016
O16 0.01221 0.02513 -0.02806
Ag1 0.00518 0.01200 0.00304
Ag2 0.00131 -0.00108 -0.00127
Ag3 0.00041 0.00870 0.00236
In1 -0.00062 -0.00644 -0.00214
In2 0.00137 0.00163 -0.00901
In3 0.00162 -0.00262 0.01309

O3 moved by 0.00243 -0.01480 0.00000
N1 -0.00221 0.01074 0.00358
N2 -0.00748 -0.00333 0.00468
N3 -0.00468 0.00169 0.00418
N4 -0.00215 -0.19467 0.01977
O1 -0.00688 0.00413 0.01602
O2 -0.00112 0.00907 0.00154
O3 0.04222 0.23213 -0.02769
O4 0.00021 -0.00504 0.00186
O5 0.01179 -0.04417 -0.00364
O6 -0.06977 -0.03694 0.10550
O7 -0.00221 -0.02732 -0.00566
O8 0.01474 0.02336 -0.00671
O9 0.00042 -0.00342 0.00143
O10 0.00086 0.00407 -0.00252
O11 0.00183 -0.00167 -0.00142
O12 -0.02075 0.01459 0.02221
O13 0.03566 0.01875 -0.08898
O14 -0.00089 -0.00429 -0.00145
O15 0.00141 -0.00198 -0.00052
O16 0.01214 0.01726 -0.02428
Ag1 -0.00055 -0.01256 -0.00059
Ag2 0.00125 0.00141 -0.00107
Ag3 -0.00192 -0.00607 -0.00126
In1 -0.00062 0.00613 -0.00088
In2 -0.00046 -0.00137 0.00178
In3 -0.00084 -0.00051 -0.01585

O3 moved by -0.00244 -0.00128 0.01475
N1 -0.00501 -0.00028 0.00607
N2 0.00688 0.01323 -0.00823
N3 -0.00031 0.00078 -0.00381
N4 -0.22018 -0.09225 0.49304
O1 -0.01225 0.00101 0.02591
O2 -0.00113 -0.00024 0.00733
O3 0.35806 0.12062 -0.67525
O4 0.00061 -0.00690 0.00184
O5 0.00907 -0.03466 -0.00627
O6 -0.06419 -0.08750 0.05519
O7 -0.00323 -0.03271 -0.00550
O8 0.00783 0.00591 0.01673
O9 -0.00004 -0.00496 0.00507
O10 -0.00048 0.00251 0.00164
O11 0.00173 0.00285 0.00713
O12 -0.01979 0.01582 0.02254
O13 -0.07495 0.05924 0.12590
O14 -0.00139 0.00485 -0.00061
O15 -0.00018 0.00183 0.00483
O16 0.01387 0.02371 -0.03099
Ag1 0.00471 0.00915 0.00803
Ag2 0.00198 0.00256 -0.00595
Ag3 -0.00270 -0.00433 0.00001
In1 -0.00058 0.00007 -0.00069
In2 0.00189 -0.00965 -0.02406
In3 -0.00022 0.00934 -0.01989

O3 moved by 0.00244 0.00128 -0.01475
N1 0.00149 0.00400 0.00220
N2 -0.02016 -0.00879 0.01987
N3 -0.00893 -0.00013 0.01147
N4 0.18969 0.07864 -0.44160
O1 -0.00028 0.00509 0.00363
O2 -0.00033 0.00435 -0.00907
O3 -0.32333 -0.11067 0.62320
O4 0.00066 0.00464 -0.00219
O5 0.01109 -0.03804 -0.00155
O6 0.06291 0.09316 -0.05358
O7 -0.00019 -0.02547 -0.01647
O8 0.01917 0.03528 -0.02962
O9 0.00117 -0.00017 -0.00306
O10 0.00328 0.00525 -0.00711
O11 0.00239 -0.00460 -0.00670
O12 -0.02325 0.01761 0.02507
O13 0.07064 -0.06194 -0.12154
O14 -0.00007 -0.00423 0.00393
O15 0.00270 -0.00362 -0.00544
O16 0.01053 0.01868 -0.02141
Ag1 -0.00048 -0.01058 -0.00546
Ag2 0.00060 -0.00216 0.00351
Ag3 0.00127 0.00671 0.00123
In1 -0.00066 -0.00039 -0.00235
In2 -0.00092 0.00975 0.01625
In3 0.00100 -0.01235 0.01681

O4 moved by 0.01500 0.00002 -0.00002
N1 -0.00193 0.00261 0.00438
N2 -0.00673 0.00199 0.00599
N3 -0.00127 0.00136 0.00341
N4 0.00352 0.00040 -0.00253
O1 -0.00617 0.00311 0.01460
O2 -0.01945 0.00131 -0.00089
O3 -0.00321 -0.00183 0.00420
O4 -0.11853 -0.01277 -0.00366
O5 0.00988 -0.03667 -0.00374
O6 0.00181 0.00427 0.00105
O7 -0.00165 -0.02906 -0.01103
O8 0.01357 0.02074 -0.00632
O9 0.00578 -0.00382 0.00227
O10 -0.00057 0.00334 -0.00347
O11 0.00149 -0.00089 0.00007
O12 -0.02154 0.01649 0.02420
O13 -0.00041 -0.00273 -0.00040
O14 0.00910 0.00040 0.00186
O15 0.01240 0.00018 0.00083
O16 0.01092 0.02135 -0.02570
Ag1 0.00212 -0.00079 0.00115
Ag2 0.00125 0.00035 -0.00108
Ag3 -0.00071 0.00125 0.00057
In1 -0.00146 0.00491 -0.00172
In2 -0.00009 0.00021 -0.00354
In3 0.11190 0.00428 -0.00048

O4 moved by -0.01500 -0.00002 0.00002
N1 -0.00147 0.00121 0.00380
N2 -0.00664 0.00207 0.00590
N3 -0.00794 -0.00048 0.00438
N4 0.00083 -0.00012 -0.00106
O1 -0.00628 0.00308 0.01476
O2 0.01799 0.00239 -0.00105
O3 -0.00300 -0.00268 0.00423
O4 0.11961 0.00169 0.00083
O5 0.01027 -0.03607 -0.00402
O6 -0.00069 0.00439 -0.00102
O7 -0.00171 -0.02907 -0.01100
O8 0.01351 0.02063 -0.00626
O9 -0.00466 -0.00145 0.00010
O10 0.00331 0.00437 -0.00202
O11 0.00263 -0.00094 0.00016
O12 -0.02157 0.01693 0.02349
O13 -0.00023 -0.00226 -0.00023
O14 -0.01054 0.00022 0.00165
O15 -0.00983 -0.00232 -0.00125
O16 0.01347 0.02101 -0.02650
Ag1 0.00200 -0.00081 0.00128
Ag2 0.00131 0.00004 -0.00126
Ag3 -0.00066 0.00142 0.00076
In1 0.00032 -0.00351 -0.00132
In2 0.00100 0.00004 -0.00384
In3 -0.11104 0.00020 -0.00050

O4 moved by -0.00243 0.01480 0.00000
N1 0.00217 0.01465 -0.00229
N2 -0.00502 -0.00155 0.00241
N3 -0.00769 0.03449 0.01657
N4 -0.00421 -0.01589 0.00121
O1 -0.00671 0.00403 0.01808
O2 0.00280 0.06497 0.01056
O3 0.00089 0.00223 -0.00052
O4 0.01497 -0.35788 -0.03649
O5 0.01016 -0.04191 -0.00389
O6 0.00264 0.02141 -0.00877
O7 -0.00227 -0.02597 -0.00950
O8 0.01343 0.02148 -0.00608
O9 -0.00134 -0.01895 0.01158
O10 0.00230 -0.00214 -0.00568
O11 0.00184 0.01419 -0.00317
O12 -0.02332 0.01526 0.02646
O13 0.00018 0.00389 -0.00114
O14 -0.00296 0.02529 0.00306
O15 0.00161 -0.01091 -0.02341
O16 0.01049 0.01658 -0.01382
Ag1 0.00160 -0.00504 -0.00213
Ag2 0.00121 -0.00171 -0.00050
Ag3 -0.00037 0.00343 0.00173
In1 0.00432 0.18387 0.01184
In2 0.00022 -0.03085 0.00079
In3 -0.01691 0.08703 0.01311

O4 moved by 0.00243 -0.01480 0.00000
N1 -0.00566 -0.01112 0.01053
N2 -0.00830 0.00566 0.00942
N3 -0.00166 -0.03429 -0.00872
N4 0.00867 0.01665 -0.00464
O1 -0.00576 0.00213 0.01134
O2 -0.00409 -0.05963 -0.01207
O3 -0.00717 -0.00686 0.00894
O4 -0.01053 0.36906 0.03589
O5 0.00998 -0.03069 -0.00386
O6 -0.00159 -0.01319 0.00894
O7 -0.00111 -0.03217 -0.01252
O8 0.01362 0.01984 -0.00647
O9 0.00248 0.01405 -0.00982
O10 0.00055 0.00999 0.00013
O11 0.00228 -0.01607 0.00355
O12 -0.01974 0.01820 0.02117
O13 -0.00081 -0.00908 0.00032
O14 0.00166 -0.02533 0.00019
O15 0.00100 0.00931 0.02295
O16 0.01390 0.02592 -0.03871
Ag1 0.00254 0.00346 0.00466
Ag2 0.00137 0.00204 -0.00190
Ag3 -0.00100 -0.00075 -0.00037
In1 -0.00659 -0.20120 -0.01602
In2 0.00071 0.03130 -0.00819
In3 0.01523 -0.08725 -0.01473

O4 moved by -0.00244 -0.00128 0.01475
N1 0.00581 0.00342 -0.00685
N2 -0.00574 0.00055 0.00372
N3 0.00375 0.00590 -0.01315
N4 0.00427 0.01068 -0.00140
O1 -0.00711 0.00361 0.01617
O2 0.00245 0.00921 -0.00694
O3 -0.00417 -0.00492 0.00635
O4 0.01857 -0.00534 -0.05159
O5 0.00947 -0.03598 -0.00008
O6 -0.00085 -0.00532 0.00177
O7 -0.00177 -0.02806 -0.00933
O8 0.01329 0.02097 -0.00543
O9 -0.00195 -0.00756 0.01130
O10 -0.00213 0.00165 0.00533
O11 0.00226 -0.00345 -0.00316
O12 -0.02554 0.01793 0.02914
O13 -0.00054 -0.00607 -0.00352
O14 -0.00244 0.00423 -0.00275
O15 -0.00360 -0.00566 0.01429
O16 0.01001 0.02225 -0.01486
Ag1 0.00247 -0.00177 0.00037
Ag2 0.00107 0.00275 -0.00323
Ag3 -0.00002 0.00107 -0.00431
In1 -0.00075 -0.00725 0.01068
In2 0.00056 -0.00102 0.00123
In3 -0.01736 0.00817 0.02629

O4 moved by 0.00244 0.00128 -0.01475
N1 -0.00931 0.00033 0.01511
N2 -0.00762 0.00354 0.00817
N3 -0.01298 -0.00518 0.02090
N4 0.00017 -0.01017 -0.00215
O1 -0.00535 0.00257 0.01318
O2 -0.00390 -0.00522 0.00502
O3 -0.00209 0.00036 0.00211
O4 -0.01685 0.00241 0.05141
O5 0.01068 -0.03672 -0.00774
O6 0.00195 0.01372 -0.00160
O7 -0.00159 -0.03008 -0.01269
O8 0.01378 0.02038 -0.00714
O9 0.00306 0.00243 -0.00916
O10 0.00496 0.00611 -0.01083
O11 0.00187 0.00159 0.00340
O12 -0.01751 0.01549 0.01851
O13 -0.00010 0.00102 0.00285
O14 0.00102 -0.00369 0.00622
O15 0.00602 0.00366 -0.01480
O16 0.01436 0.02004 -0.03760
Ag1 0.00165 0.00021 0.00207
Ag2 0.00149 -0.00235 0.00088
Ag3 -0.00135 0.00157 0.00564
In1 -0.00044 0.00827 -0.01374
In2 0.00036 0.00134 -0.00858
In3 0.01772 -0.01161 -0.02943

O5 moved by 0.01500 0.00002 -0.00002
N1 0.15075 -0.08466 -0.01981
N2 -0.00652 0.00722 0.00719
N3 -0.00348 0.00030 0.00274
N4 0.00315 0.00204 -0.00121
O1 -0.00630 0.00210 0.01360
O2 -0.00073 0.00164 -0.00154
O3 -0.00306 -0.00393 0.00309
O4 0.00044 -0.00106 -0.00085
O5 -0.13183 0.10025 0.06234
O6 0.00435 0.00368 0.00129
O7 -0.00156 -0.03298 -0.01252
O8 0.01327 0.01943 -0.00616
O9 0.00078 -0.00202 0.00089
O10 0.00221 0.00554 0.00116
O11 0.00199 -0.00081 -0.00115
O12 -0.01278 -0.06841 -0.01078
O13 -0.00024 -0.00366 -0.00143
O14 -0.00144 0.00121 0.00079
O15 0.00025 -0.00017 -0.00008
O16 -0.02448 0.05418 -0.03441
Ag1 0.00192 -0.00059 -0.00232
Ag2 0.00105 0.00017 0.00152
Ag3 0.01226 0.00195 -0.00150
In1 -0.00073 -0.00078 0.00099
In2 0.00045 0.00033 -0.00187
In3 0.00029 -0.00096 0.00004

O5 moved by -0.01500 -0.00002 0.00002
N1 -0.15553 0.08918 0.02729
N2 -0.00682 -0.00320 0.00464
N3 -0.00590 0.00030 0.00513
N4 0.00129 -0.00170 -0.00232
O1 -0.00617 0.00410 0.01580
O2 -0.00073 0.00257 -0.00029
O3 -0.00321 -0.00052 0.00540
O4 0.00083 -0.00115 0.00045
O5 0.15375 -0.17390 -0.06765
O6 -0.00315 0.00493 -0.00098
O7 -0.00182 -0.02512 -0.00948
O8 0.01384 0.02188 -0.00640
O9 0.00035 -0.00309 0.00105
O10 0.00069 0.00218 -0.00692
O11 0.00213 -0.00102 0.00141
O12 -0.03130 0.10011 0.05749
O13 -0.00043 -0.00129 0.00080
O14 0.00001 -0.00067 0.00258
O15 0.00232 -0.00169 -0.00067
O16 0.04914 -0.01073 -0.01811
Ag1 0.00223 -0.00107 0.00478
Ag2 0.00151 0.00023 -0.00384
Ag3 -0.01349 0.00145 0.00218
In1 -0.00051 0.00053 -0.00388
In2 0.00046 -0.00015 -0.00553
In3 0.00050 -0.00217 -0.00289

O5 moved by -0.00243 0.01480 0.00000
N1 -0.09705 0.50161 0.00345
N2 -0.01325 -0.01874 0.00569
N3 -0.00896 0.00216 0.01244
N4 0.00159 -0.02163 -0.00441
O1 -0.00468 0.00750 0.01459
O2 -0.00067 0.00321 0.00099
O3 -0.00206 0.00595 0.00695
O4 0.00038 -0.00669 -0.00028
O5 0.16079 -0.75418 -0.01761
O6 0.00537 0.02175 0.00860
O7 -0.00063 -0.01528 -0.00492
O8 0.01721 0.03232 -0.01177
O9 0.00003 -0.00467 -0.00046
O10 0.00395 0.00070 -0.01306
O11 0.00203 0.00113 -0.00172
O12 -0.09119 0.10857 0.09042
O13 -0.00310 0.01024 0.00715
O14 -0.00139 0.00402 -0.00701
O15 0.00437 -0.00564 -0.00595
O16 0.02787 0.14316 -0.08766
Ag1 0.00378 -0.01320 0.00314
Ag2 0.00103 0.00031 -0.00559
Ag3 -0.00513 -0.00012 0.00486
In1 -0.00083 0.00487 0.01446
In2 0.00031 -0.00784 -0.00556
In3 0.00022 0.00045 -0.00672

O5 moved by 0.00243 -0.01480 0.00000
N1 0.11019 -0.57365 0.00349
N2 -0.00001 0.02316 0.00618
N3 -0.00026 -0.00152 -0.00486
N4 0.00286 0.02246 0.00101
O1 -0.00778 -0.00139 0.01476
O2 -0.00080 0.00095 -0.00287
O3 -0.00417 -0.01056 0.00145
O4 0.00089 0.00465 -0.00017
O5 -0.15934 0.76549 0.01150
O6 -0.00432 -0.01357 -0.00828
O7 -0.00275 -0.04307 -0.01718
O8 0.00975 0.00881 -0.00071
O9 0.00110 -0.00040 0.00245
O10 -0.00114 0.00709 0.00768
O11 0.00208 -0.00300 0.00206
O12 0.05087 -0.07851 -0.04553
O13 0.00245 -0.01545 -0.00794
O14 -0.00003 -0.00360 0.01065
O15 -0.00188 0.00388 0.00536
O16 -0.00421 -0.10626 0.03797
Ag1 0.00042 0.01184 -0.00065
Ag2 0.00154 0.00008 0.00339
Ag3 0.00374 0.00324 -0.00408
In1 -0.00040 -0.00535 -0.01789
In2 0.00060 0.00822 -0.00182
In3 0.00058 -0.00354 0.00406

O5 moved by -0.00244 -0.00128 0.01475
N1 -0.04765 -0.01535 0.16265
N2 -0.00587 0.00284 0.00469
N3 -0.00025 0.00312 -0.00363
N4 0.00017 0.00012 0.00245
O1 -0.00641 0.00268 0.01582
O2 -0.00073 0.00246 -0.00017
O3 -0.00295 -0.00284 0.00189
O4 0.00083 -0.00062 0.00379
O5 0.08529 -0.00023 -0.16907
O6 0.00168 0.00955 0.00020
O7 -0.00207 -0.02911 -0.01140
O8 0.01263 0.02019 -0.00566
O9 -0.00009 -0.00429 0.00306
O10 -0.00110 0.00444 0.00662
O11 0.00197 -0.00108 0.00252
O12 -0.05578 0.10814 0.01534
O13 0.00038 -0.00265 -0.00083
O14 -0.00072 -0.00097 0.00533
O15 -0.00045 0.00091 0.00415
O16 0.01766 -0.08525 -0.03013
Ag1 0.00225 -0.00019 0.00521
Ag2 0.00126 -0.00141 -0.00450
Ag3 -0.00022 -0.00934 0.01289
In1 -0.00068 0.00088 -0.00987
In2 0.00043 0.00116 -0.00600
In3 0.00039 -0.00317 -0.00533

O5 moved by 0.00244 0.00128 -0.01475
N1 0.04338 0.02306 -0.15410
N2 -0.00752 0.00112 0.00716
N3 -0.00912 -0.00249 0.01149
N4 0.00430 0.00030 -0.00606
O1 -0.00604 0.00352 0.01356
O2 -0.00073 0.00175 -0.00167
O3 -0.00335 -0.00164 0.00661
O4 0.00044 -0.00159 -0.00415
O5 -0.06514 -0.07424 0.16086
O6 -0.00050 -0.00111 0.00009
O7 -0.00128 -0.02893 -0.01060
O8 0.01445 0.02123 -0.00693
O9 0.00121 -0.00084 -0.00111
O10 0.00394 0.00327 -0.01239
O11 0.00216 -0.00075 -0.00225
O12 0.01320 -0.07570 0.03306
O13 -0.00106 -0.00235 0.00018
O14 -0.00070 0.00152 -0.00191
O15 0.00302 -0.00277 -0.00488
O16 0.00654 0.12585 -0.02281
Ag1 0.00190 -0.00142 -0.00274
Ag2 0.00129 0.00177 0.00212
Ag3 -0.00071 0.01250 -0.01152
In1 -0.00056 -0.00117 0.00692
In2 0.00048 -0.00096 -0.00140
In3 0.00040 0.00005 0.00251

O6 moved by 0.01500 0.00002 -0.00002
N1 0.00182 -0.00431 0.00408
N2 -0.00851 0.00152 0.00961
N3 -0.00510 -0.00044 0.00462
N4 0.15759 0.11824 -0.04102
O1 -0.00522 0.00313 0.01239
O2 0.00610 -0.00004 -0.00581
O3 0.00795 0.07078 -0.05296
O4 0.00188 0.00125 -0.00120
O5 0.01380 -0.03091 -0.00174
O6 -0.13935 -0.18512 0.09238
O7 -0.00144 -0.02922 -0.01305
O8 0.01441 0.02142 -0.00800
O9 0.00086 -0.00181 0.00033
O10 0.00173 0.00413 -0.00339
O11 0.00229 -0.00152 -0.00019
O12 -0.02287 0.01808 0.02478
O13 -0.03907 -0.00256 0.00526
O14 -0.00192 0.00165 0.00317
O15 0.00148 -0.00077 -0.00082
O16 0.01211 0.02358 -0.02740
Ag1 0.00083 -0.00538 -0.00019
Ag2 0.00119 -0.00070 -0.00053
Ag3 0.00029 0.00359 -0.00120
In1 -0.00040 -0.00295 -0.00198
In2 0.00080 0.00326 -0.00357
In3 -0.00124 -0.00488 0.00646

O6 moved by -0.01500 -0.00002 0.00002
N1 -0.00533 0.00810 0.00410
N2 -0.00485 0.00254 0.00224
N3 -0.00419 0.00112 0.00315
N4 -0.15449 -0.11488 0.03632
O1 -0.00725 0.00306 0.01700
O2 -0.00755 0.00439 0.00424
O3 -0.01520 -0.07390 0.06038
O4 -0.00061 -0.00353 0.00086
O5 0.00632 -0.04201 -0.00617
O6 0.14318 0.19035 -0.08929
O7 -0.00192 -0.02889 -0.00895
O8 0.01266 0.01994 -0.00456
O9 0.00027 -0.00333 0.00163
O10 0.00111 0.00363 -0.00216
O11 0.00184 -0.00032 0.00042
O12 -0.02016 0.01532 0.02287
O13 0.03807 -0.00355 -0.00622
O14 0.00049 -0.00125 0.00025
O15 0.00105 -0.00107 0.00014
O16 0.01228 0.01876 -0.02491
Ag1 0.00331 0.00382 0.00261
Ag2 0.00137 0.00107 -0.00182
Ag3 -0.00169 -0.00093 0.00258
In1 -0.00084 0.00277 -0.00105
In2 0.00012 -0.00308 -0.00367
In3 0.00202 0.00186 -0.00997

O6 moved by -0.00243 0.01480 0.00000
N1 0.00128 -0.01519 0.00690
N2 -0.00996 0.00093 0.01138
N3 -0.00676 -0.00297 0.00678
N4 0.09419 0.50745 -0.07276
O1 -0.00443 0.00307 0.01087
O2 -0.00346 -0.01616 -0.00673
O3 0.05847 0.03710 -0.06311
O4 0.00035 0.01580 -0.00807
O5 0.00884 -0.01967 0.00246
O6 -0.17260 -0.69408 0.09781
O7 -0.00115 -0.02928 -0.01415
O8 0.01463 0.02275 -0.00987
O9 0.00109 0.00071 -0.00200
O10 0.00286 0.00510 -0.00454
O11 0.00209 -0.00071 0.00320
O12 -0.02483 0.02231 0.02599
O13 0.02397 0.14110 0.04742
O14 0.00009 0.01299 0.00727
O15 0.00153 0.00047 -0.00227
O16 0.01273 0.02688 -0.02923
Ag1 0.00117 -0.01006 0.00400
Ag2 0.00132 -0.00224 -0.00093
Ag3 0.00023 0.00702 -0.00182
In1 -0.00070 -0.01934 -0.00575
In2 -0.00053 0.00673 -0.02132
In3 -0.00044 -0.00071 0.01849

O6 moved by 0.00243 -0.01480 0.00000
N1 -0.00475 0.01870 0.00133
N2 -0.00343 0.00315 0.00053
N3 -0.00255 0.00352 0.00099
N4 -0.07014 -0.45315 0.05746
O1 -0.00801 0.00311 0.01846
O2 0.00202 0.02008 0.00456
O3 -0.06301 -0.04153 0.07033
O4 0.00094 -0.01802 0.00775
O5 0.01134 -0.05299 -0.01035
O6 0.15065 0.64247 -0.08628
O7 -0.00221 -0.02886 -0.00789
O8 0.01244 0.01863 -0.00274
O9 0.00005 -0.00576 0.00389
O10 -0.00001 0.00269 -0.00101
O11 0.00202 -0.00114 -0.00284
O12 -0.01824 0.01115 0.02165
O13 -0.02298 -0.13949 -0.04634
O14 -0.00150 -0.01231 -0.00378
O15 0.00100 -0.00225 0.00161
O16 0.01167 0.01558 -0.02315
Ag1 0.00301 0.00841 -0.00146
Ag2 0.00125 0.00258 -0.00144
Ag3 -0.00158 -0.00429 0.00315
In1 -0.00054 0.01880 0.00262
In2 0.00138 -0.00625 0.01354
In3 0.00119 -0.00284 -0.02058

O6 moved by -0.00244 -0.00128 0.01475
N1 -0.00334 0.00095 0.00591
N2 -0.00057 0.00459 -0.00313
N3 -0.00115 0.00368 -0.00176
N4 -0.07306 -0.11067 0.20163
O1 -0.00912 0.00266 0.02164
O2 -0.00264 0.01608 0.01484
O3 -0.07059 -0.13031 0.05379
O4 0.00150 -0.01173 0.00184
O5 0.01061 -0.03021 -0.00386
O6 0.12611 0.19800 -0.27709
O7 -0.00301 -0.02913 -0.00686
O8 0.01074 0.01709 -0.00133
O9 -0.00028 -0.00627 0.00523
O10 -0.00066 0.00215 0.00089
O11 0.00181 0.00176 0.00115
O12 -0.02061 0.01685 0.02407
O13 0.01415 0.03671 -0.04628
O14 -0.00097 -0.00271 -0.00268
O15 0.00045 -0.00057 0.00290
O16 0.01272 0.02193 -0.02899
Ag1 0.00450 0.00817 0.00401
Ag2 0.00150 0.00163 -0.00379
Ag3 -0.00217 -0.00312 -0.00123
In1 -0.00059 0.00727 0.00185
In2 0.00063 -0.01085 -0.00056
In3 0.00405 -0.00396 0.03784

O6 moved by 0.00244 0.00128 -0.01475
N1 -0.00014 0.00278 0.00238
N2 -0.01274 -0.00047 0.01496
N3 -0.00812 -0.00299 0.00947
N4 0.07907 0.11513 -0.20461
O1 -0.00335 0.00352 0.00777
O2 0.00110 -0.01146 -0.01624
O3 0.06697 0.13000 -0.04637
O4 -0.00018 0.00933 -0.00210
O5 0.00951 -0.04257 -0.00394
O6 -0.12918 -0.19525 0.27413
O7 -0.00036 -0.02900 -0.01516
O8 0.01631 0.02422 -0.01121
O9 0.00140 0.00113 -0.00325
O10 0.00348 0.00562 -0.00639
O11 0.00232 -0.00358 -0.00092
O12 -0.02245 0.01658 0.02360
O13 -0.01509 -0.04296 0.04496
O14 -0.00046 0.00306 0.00607
O15 0.00208 -0.00127 -0.00355
O16 0.01167 0.02045 -0.02339
Ag1 -0.00039 -0.00981 -0.00161
Ag2 0.00106 -0.00125 0.00143
Ag3 0.00079 0.00576 0.00234
In1 -0.00065 -0.00737 -0.00486
In2 0.00029 0.01096 -0.00653
In3 -0.00295 -0.00055 -0.03697

O7 moved by 0.01500 0.00002 -0.00002
N1 -0.00103 0.00031 0.00457
N2 0.12656 0.00514 -0.02617
N3 -0.00296 0.00064 0.00089
N4 0.00086 0.00032 0.00051
O1 -0.02768 -0.04323 -0.03587
O2 -0.00077 0.00094 -0.00394
O3 -0.00182 -0.00158 0.00297
O4 0.00067 -0.00164 -0.00033
O5 0.01017 -0.03515 -0.00418
O6 0.00078 0.00474 -0.00115
O7 -0.09606 -0.04039 0.06877
O8 -0.01577 0.07823 0.00105
O9 0.00025 -0.00342 0.00230
O10 -0.00037 0.00294 -0.00113
O11 0.00304 0.00093 0.00138
O12 -0.02016 0.01752 0.02618
O13 0.00004 -0.00321 -0.00182
O14 -0.00052 0.00079 0.00235
O15 0.00061 0.00019 0.00054
O16 0.01157 0.02192 -0.02683
Ag1 0.00568 -0.00011 -0.00713
Ag2 0.00629 -0.00268 -0.00383
Ag3 0.00036 -0.00066 0.00224
In1 -0.00060 -0.00083 -0.00104
In2 0.00042 -0.00215 0.00006
In3 0.00043 0.00044 -0.00035

O7 moved by -0.01500 -0.00002 0.00002
N1 -0.00235 0.00316 0.00361
N2 -0.14001 0.00141 0.03900
N3 -0.00637 -0.00009 0.00694
N4 0.00360 0.00022 -0.00404
O1 0.01403 0.04919 0.06486
O2 -0.00069 0.00326 0.00215
O3 -0.00449 -0.00310 0.00551
O4 0.00061 -0.00048 -0.00005
O5 0.00993 -0.03737 -0.00361
O6 0.00030 0.00359 0.00137
O7 0.09304 -0.02069 -0.09149
O8 0.04368 -0.03663 -0.01339
O9 0.00090 -0.00162 -0.00036
O10 0.00322 0.00489 -0.00446
O11 0.00108 -0.00279 -0.00119
O12 -0.02300 0.01611 0.02162
O13 -0.00067 -0.00190 0.00111
O14 -0.00090 -0.00029 0.00112
O15 0.00194 -0.00200 -0.00119
O16 0.01281 0.02055 -0.02549
Ag1 -0.00157 -0.00139 0.00984
Ag2 -0.00359 0.00336 0.00102
Ag3 -0.00173 0.00326 -0.00081
In1 -0.00064 0.00047 -0.00208
In2 0.00049 0.00251 -0.00752
In3 0.00037 -0.00361 -0.00249

O7 moved by -0.00243 0.01480 0.00000
N1 0.00961 -0.01409 -0.00401
N2 -0.03029 0.30866 0.08827
N3 -0.00691 -0.01258 0.00588
N4 0.00007 0.00175 0.00272
O1 -0.03623 0.01890 0.10248
O2 -0.00085 0.00326 0.00423
O3 -0.00379 -0.00412 0.00053
O4 0.00063 0.00210 0.00109
O5 0.00615 -0.02330 -0.00344
O6 0.00037 0.00388 0.00017
O7 0.00494 -0.51432 -0.19246
O8 0.05661 0.16558 0.00481
O9 0.00311 0.00619 0.00011
O10 0.00233 0.01005 -0.00481
O11 0.00260 -0.00614 -0.00419
O12 -0.02860 0.03254 0.03892
O13 0.00141 -0.00567 -0.00223
O14 -0.00089 -0.00034 0.00404
O15 0.00006 0.00445 0.00138
O16 0.01253 0.02703 -0.02335
Ag1 0.00389 0.00302 -0.00703
Ag2 0.00131 0.00212 -0.00028
Ag3 0.00168 -0.01047 0.00733
In1 -0.00067 -0.00226 -0.00501
In2 0.00059 0.01085 -0.01044
In3 0.00035 -0.00707 -0.00472

O7 moved by 0.00243 -0.01480 0.00000
N1 -0.01310 0.01799 0.01228
N2 0.01841 -0.34309 -0.09836
N3 -0.00241 0.01336 0.00192
N4 0.00431 -0.00130 -0.00614
O1 0.02408 -0.01248 -0.07515
O2 -0.00061 0.00092 -0.00615
O3 -0.00238 -0.00032 0.00786
O4 0.00064 -0.00428 -0.00152
O5 0.01399 -0.04945 -0.00435
O6 0.00077 0.00454 -0.00001
O7 -0.00752 0.50031 0.19581
O8 -0.03190 -0.13088 -0.01850
O9 -0.00200 -0.01135 0.00182
O10 0.00053 -0.00229 -0.00074
O11 0.00152 0.00436 0.00442
O12 -0.01445 0.00102 0.00884
O13 -0.00208 0.00063 0.00148
O14 -0.00052 0.00084 -0.00062
O15 0.00251 -0.00636 -0.00211
O16 0.01182 0.01527 -0.02895
Ag1 0.00022 -0.00449 0.00953
Ag2 0.00111 -0.00155 -0.00252
Ag3 -0.00313 0.01336 -0.00613
In1 -0.00057 0.00196 0.00202
In2 0.00032 -0.01067 0.00323
In3 0.00044 0.00395 0.00202

O7 moved by -0.00244 -0.00128 0.01475
N1 0.00004 -0.00483 0.00300
N2 -0.06603 0.06110 0.22028
N3 -0.00625 -0.00255 0.00648
N4 0.00673 0.00221 -0.00944
O1 -0.04137 0.10790 0.09477
O2 -0.00035 0.00397 0.00486
O3 -0.00809 -0.00846 0.00896
O4 0.00062 0.00025 0.00153
O5 0.00887 -0.03175 -0.00402
O6 -0.00149 0.00063 0.00385
O7 0.09218 -0.15896 -0.28403
O8 0.02118 -0.00930 -0.05637
O9 0.00084 -0.00037 0.00007
O10 0.00258 0.00505 -0.00490
O11 0.00082 -0.00321 0.00744
O12 -0.02306 0.02454 0.02354
O13 0.00010 -0.00210 0.00333
O14 -0.00142 -0.00056 0.00555
O15 0.00173 -0.00055 -0.00028
O16 0.01546 0.02615 -0.02576
Ag1 -0.00411 -0.00351 0.01338
Ag2 0.00228 -0.00666 0.01519
Ag3 -0.00132 0.00103 0.00347
In1 -0.00067 0.00085 -0.00752
In2 0.00031 0.00366 -0.01614
In3 0.00042 -0.00455 -0.00726

O7 moved by 0.00244 0.00128 -0.01475
N1 -0.00345 0.00837 0.00512
N2 0.05333 -0.06377 -0.21151
N3 -0.00303 0.00322 0.00126
N4 -0.00227 -0.00167 0.00589
O1 0.03066 -0.10612 -0.06811
O2 -0.00112 0.00022 -0.00672
O3 0.00175 0.00374 -0.00047
O4 0.00066 -0.00242 -0.00191
O5 0.01124 -0.04082 -0.00376
O6 0.00256 0.00767 -0.00362
O7 -0.09771 0.11044 0.26677
O8 0.00595 0.05184 0.04386
O9 0.00029 -0.00477 0.00192
O10 0.00024 0.00271 -0.00063
O11 0.00331 0.00138 -0.00716
O12 -0.02002 0.00906 0.02415
O13 -0.00072 -0.00299 -0.00405
O14 -0.00002 0.00106 -0.00211
O15 0.00080 -0.00127 -0.00039
O16 0.00897 0.01630 -0.02658
Ag1 0.00753 0.00198 -0.00980
Ag2 0.00069 0.00745 -0.01771
Ag3 -0.00003 0.00158 -0.00205
In1 -0.00058 -0.00117 0.00441
In2 0.00060 -0.00347 0.00876
In3 0.00038 0.00146 0.00445

O8 moved by 0.01500 0.00002 -0.00002
N1 -0.00041 -0.00341 0.00346
N2 0.21041 0.16085 -0.08970
N3 -0.00433 -0.00434 0.00282
N4 0.00092 0.00195 0.00239
O1 0.02660 0.05541 -0.06652
O2 -0.00091 -0.00019 -0.00320
O3 0.00421 -0.00224 -0.00022
O4 0.00067 -0.00118 -0.00045
O5 0.00979 -0.03261 -0.00454
O6 0.00142 0.00543 -0.00248
O7 -0.03190 0.01084 -0.00468
O8 -0.22602 -0.20900 0.16070
O9 0.00209 0.00054 0.00221
O10 0.00139 0.00439 -0.00223
O11 0.00213 0.00112 -0.00439
O12 -0.02246 0.01840 0.02545
O13 0.00047 -0.00475 -0.00421
O14 -0.00080 0.00081 -0.00080
O15 0.00014 0.00212 0.00139
O16 0.01236 0.02302 -0.02724
Ag1 0.00281 0.00168 0.00209
Ag2 0.00124 -0.00192 -0.00244
Ag3 0.00982 -0.02437 0.00665
In1 -0.00065 -0.00270 0.00038
In2 0.00065 0.00043 0.00582
In3 0.00038 -0.00028 -0.00024

O8 moved by -0.01500 -0.00002 0.00002
N1 -0.00312 0.00718 0.00483
N2 -0.22068 -0.14543 0.09464
N3 -0.00497 0.00503 0.00495
N4 0.00354 -0.00146 -0.00588
O1 -0.03985 -0.04763 0.09396
O2 -0.00055 0.00437 0.00133
O3 -0.01047 -0.00231 0.00898
O4 0.00061 -0.00100 0.00005
O5 0.01038 -0.04013 -0.00324
O6 -0.00033 0.00290 0.00270
O7 0.02750 -0.06951 -0.01732
O8 0.25193 0.23853 -0.16492
O9 -0.00097 -0.00570 -0.00027
O10 0.00145 0.00337 -0.00332
O11 0.00199 -0.00292 0.00470
O12 -0.02059 0.01499 0.02215
O13 -0.00113 -0.00030 0.00352
O14 -0.00062 -0.00030 0.00425
O15 0.00240 -0.00397 -0.00207
O16 0.01204 0.01936 -0.02513
Ag1 0.00129 -0.00328 0.00039
Ag2 0.00139 0.00231 0.00003
Ag3 -0.01132 0.02657 -0.00518
In1 -0.00059 0.00238 -0.00343
In2 0.00026 -0.00023 -0.01315
In3 0.00041 -0.00283 -0.00256

O8 moved by -0.00243 0.01480 0.00000
N1 0.00592 -0.01226 -0.00192
N2 0.10523 0.40775 -0.10449
N3 -0.00342 -0.00907 -0.00020
N4 -0.00541 -0.00046 0.01007
O1 0.03034 -0.01843 -0.02902
O2 -0.00072 -0.00018 -0.00397
O3 -0.00372 -0.00480 -0.01000
O4 0.00068 -0.00023 0.00021
O5 0.00883 -0.02530 -0.00353
O6 0.00115 0.00617 -0.00278
O7 0.06139 0.12550 -0.01983
O8 -0.17991 -0.54025 0.16506
O9 0.00268 0.00359 0.00362
O10 -0.00107 0.01014 0.00010
O11 0.00234 0.00009 -0.00543
O12 -0.02494 0.02362 0.03113
O13 0.00361 -0.00846 -0.00767
O14 -0.00081 0.00046 0.00039
O15 -0.00075 0.00467 0.00367
O16 0.01222 0.02573 -0.02634
Ag1 0.00443 0.00313 -0.00563
Ag2 -0.00115 -0.00910 0.00540
Ag3 -0.01700 0.01973 -0.00258
In1 -0.00069 -0.00384 -0.00164
In2 0.00046 0.00240 0.00561
In3 0.00034 -0.00061 -0.00023

O8 moved by 0.00243 -0.01480 0.00000
N1 -0.00927 0.01567 0.01006
N2 -0.09934 -0.37605 0.10028
N3 -0.00589 0.00975 0.00797
N4 0.00979 0.00100 -0.01343
O1 -0.04275 0.02309 0.05870
O2 -0.00075 0.00439 0.00210
O3 -0.00250 0.00025 0.01826
O4 0.00059 -0.00192 -0.00063
O5 0.01120 -0.04719 -0.00428
O6 -0.00001 0.00221 0.00293
O7 -0.06114 -0.17655 -0.00236
O8 0.18251 0.55067 -0.16261
O9 -0.00155 -0.00872 -0.00171
O10 0.00395 -0.00244 -0.00568
O11 0.00178 -0.00198 0.00569
O12 -0.01816 0.00995 0.01667
O13 -0.00425 0.00336 0.00691
O14 -0.00061 0.00003 0.00306
O15 0.00328 -0.00652 -0.00438
O16 0.01216 0.01671 -0.02601
Ag1 -0.00030 -0.00455 0.00806
Ag2 0.00372 0.00944 -0.00759
Ag3 0.01718 -0.01950 0.00490
In1 -0.00055 0.00352 -0.00140
In2 0.00045 -0.00211 -0.01300
In3 0.00046 -0.00255 -0.00249

O8 moved by -0.00244 -0.00128 0.01475
N1 -0.00528 0.01053 0.00662
N2 -0.13348 -0.16482 0.24139
N3 -0.00671 0.00202 0.00955
N4 0.01062 0.00037 -0.01657
O1 -0.09585 -0.08642 0.10339
O2 -0.00056 0.00489 0.00437
O3 -0.00787 -0.00229 0.02912
O4 0.00060 -0.00095 0.00068
O5 0.01036 -0.04348 -0.00362
O6 -0.00135 -0.00008 0.00515
O7 0.00507 -0.03717 -0.05894
O8 0.22390 0.28644 -0.29420
O9 0.00102 -0.00238 -0.00084
O10 0.00327 0.00259 -0.00546
O11 0.00140 -0.00476 0.00686
O12 -0.01981 0.01349 0.02080
O13 -0.00364 0.00315 0.00778
O14 -0.00066 0.00005 0.00552
O15 0.00247 -0.00311 -0.00286
O16 0.01204 0.01799 -0.02482
Ag1 0.00113 -0.00505 0.00147
Ag2 0.00259 0.00681 0.00028
Ag3 0.00103 0.00191 -0.00429
In1 -0.00060 0.00301 -0.00477
In2 -0.00003 0.00094 -0.01989
In3 0.00035 -0.00369 -0.00669

O8 moved by 0.00244 0.00128 -0.01475
N1 0.00174 -0.00675 0.00171
N2 0.13059 0.18645 -0.23613
N3 -0.00257 -0.00140 -0.00182
N4 -0.00615 0.00010 0.01305
O1 0.08752 0.09655 -0.07700
O2 -0.00091 -0.00073 -0.00623
O3 0.00143 -0.00227 -0.02012
O4 0.00067 -0.00122 -0.00107
O5 0.00979 -0.02930 -0.00415
O6 0.00243 0.00836 -0.00491
O7 -0.00894 -0.02254 0.03747
O8 -0.21066 -0.26498 0.29011
O9 0.00011 -0.00273 0.00283
O10 -0.00046 0.00520 -0.00001
O11 0.00273 0.00301 -0.00660
O12 -0.02322 0.01989 0.02676
O13 0.00298 -0.00819 -0.00847
O14 -0.00076 0.00048 -0.00208
O15 0.00006 0.00131 0.00222
O16 0.01236 0.02439 -0.02756
Ag1 0.00299 0.00345 0.00106
Ag2 0.00001 -0.00648 -0.00275
Ag3 -0.00250 0.00088 0.00551
In1 -0.00064 -0.00336 0.00171
In2 0.00096 -0.00073 0.01263
In3 0.00045 0.00062 0.00385

O9 moved by 0.01500 0.00002 -0.00002
N1 -0.00436 0.00259 0.00793
N2 -0.00719 -0.00178 0.00484
N3 0.13457 0.07369 -0.03019
N4 0.00170 -0.00019 -0.00098
O1 -0.00635 0.00345 0.01550
O2 0.00071 0.00371 -0.00126
O3 -0.00287 -0.00210 0.00366
O4 0.00586 -0.00227 -0.00213
O5 0.01029 -0.03687 -0.00457
O6 0.00085 0.00477 -0.00067
O7 -0.00202 -0.02647 -0.01055
O8 0.01508 0.02313 -0.00535
O9 -0.09850 -0.12448 0.07594
O10 -0.00432 0.07011 -0.04473
O11 0.00067 -0.00039 0.00188
O12 -0.02037 0.01596 0.02051
O13 -0.00008 -0.00253 -0.00084
O14 -0.00058 -0.00043 0.00121
O15 -0.03912 -0.01845 0.00086
O16 0.01322 0.02202 -0.02828
Ag1 0.00213 -0.00142 0.00180
Ag2 0.00149 -0.00289 -0.00297
Ag3 -0.00146 0.00408 0.00114
In1 -0.00021 0.00225 0.00007
In2 0.00074 -0.00154 -0.00420
In3 0.00012 -0.00397 0.00138

O9 moved by -0.01500 -0.00002 0.00002
N1 0.00084 0.00116 0.00035
N2 -0.00620 0.00572 0.00699
N3 -0.14241 -0.07130 0.03832
N4 0.00271 0.00069 -0.00251
O1 -0.00611 0.00276 0.01389
O2 -0.00220 0.00064 -0.00068
O3 -0.00339 -0.00247 0.00478
O4 -0.00458 -0.00004 0.00147
O5 0.00986 -0.03585 -0.00322
O6 0.00026 0.00360 0.00086
O7 -0.00135 -0.03157 -0.01145
O8 0.01202 0.01832 -0.00720
O9 0.09728 0.11754 -0.07533
O10 0.00834 -0.06320 0.03973
O11 0.00345 -0.00135 -0.00153
O12 -0.02268 0.01745 0.02709
O13 -0.00056 -0.00254 0.00011
O14 -0.00084 0.00092 0.00229
O15 0.04155 0.01757 -0.00138
O16 0.01119 0.02037 -0.02410
Ag1 0.00200 -0.00017 0.00065
Ag2 0.00108 0.00324 0.00062
Ag3 0.00006 -0.00140 0.00016
In1 -0.00104 -0.00248 -0.00324
In2 0.00017 0.00163 -0.00322
In3 0.00057 0.00076 -0.00344

O9 moved by -0.00243 0.01480 0.00000
N1 -0.00713 0.00439 0.01081
N2 -0.00690 -0.01055 0.00002
N3 0.03557 0.47112 -0.04206
N4 -0.00050 -0.00288 0.00138
O1 -0.00763 0.00801 0.01775
O2 -0.00152 0.01946 -0.00962
O3 -0.00157 -0.00120 0.00228
O4 -0.00136 -0.01744 -0.00642
O5 0.01057 -0.03829 -0.00559
O6 0.00124 0.00740 -0.00305
O7 -0.00253 -0.02089 -0.00829
O8 0.01634 0.02693 -0.00516
O9 -0.09385 -0.67053 0.07023
O10 0.05736 0.06066 -0.07113
O11 0.00198 0.01082 0.00701
O12 -0.01886 0.01509 0.01780
O13 0.00007 -0.00103 -0.00216
O14 -0.00075 0.00035 0.00456
O15 0.00430 0.13185 0.05082
O16 0.01421 0.02218 -0.02987
Ag1 0.00211 -0.00302 0.00139
Ag2 0.00171 -0.00820 0.00037
Ag3 -0.00145 0.00799 -0.00053
In1 -0.00153 0.00656 -0.01604
In2 0.00023 -0.01872 -0.00839
In3 -0.00012 -0.00007 0.02388

O9 moved by 0.00243 -0.01480 0.00000
N1 0.00373 -0.00072 -0.00266
N2 -0.00644 0.01474 0.01192
N3 -0.05889 -0.53287 0.05986
N4 0.00494 0.00350 -0.00489
O1 -0.00484 -0.00181 0.01159
O2 0.00001 -0.01525 0.00770
O3 -0.00471 -0.00340 0.00618
O4 0.00263 0.01559 0.00630
O5 0.00957 -0.03436 -0.00216
O6 -0.00014 0.00087 0.00332
O7 -0.00084 -0.03731 -0.01376
O8 0.01070 0.01439 -0.00738
O9 0.11154 0.73495 -0.07790
O10 -0.05650 -0.05414 0.06733
O11 0.00215 -0.01285 -0.00679
O12 -0.02425 0.01835 0.02993
O13 -0.00070 -0.00410 0.00142
O14 -0.00066 0.00016 -0.00118
O15 -0.00241 -0.14025 -0.05355
O16 0.01015 0.02021 -0.02244
Ag1 0.00202 0.00147 0.00108
Ag2 0.00085 0.00875 -0.00282
Ag3 0.00011 -0.00542 0.00183
In1 0.00034 -0.00709 0.01337
In2 0.00068 0.01923 0.00109
In3 0.00096 -0.00265 -0.02735

O9 moved by -0.00244 -0.00128 0.01475
N1 0.00385 0.00444 -0.00407
N2 -0.00979 0.00373 0.01232
N3 -0.06938 -0.09086 0.20236
N4 0.00611 0.00267 -0.00720
O1 -0.00473 0.00235 0.01051
O2 -0.00010 -0.00813 0.00097
O3 -0.00521 -0.00318 0.00816
O4 0.00094 0.01117 0.01181
O5 0.00992 -0.03754 -0.00169
O6 -0.00018 0.00077 0.00437
O7 -0.00025 -0.03084 -0.01207
O8 0.01422 0.02257 -0.00792
O9 0.10168 0.16666 -0.24969
O10 -0.04960 -0.12868 0.03480
O11 0.00226 -0.00324 -0.00421
O12 -0.02475 0.01750 0.03005
O13 -0.00118 -0.00206 0.00263
O14 -0.00074 0.00249 0.00291
O15 0.01213 0.05251 -0.03940
O16 0.00956 0.01800 -0.01952
Ag1 0.00200 0.00045 -0.00100
Ag2 0.00326 0.00610 0.00295
Ag3 0.00087 -0.00377 -0.00484
In1 -0.00038 -0.00958 -0.00111
In2 0.00060 0.00667 -0.00114
In3 -0.00113 -0.00018 0.03002

O9 moved by 0.00244 0.00128 -0.01475
N1 -0.00736 -0.00075 0.01236
N2 -0.00353 0.00033 -0.00058
N3 0.05967 0.09019 -0.19544
N4 -0.00172 -0.00218 0.00375
O1 -0.00775 0.00384 0.01894
O2 -0.00140 0.01257 -0.00296
O3 -0.00104 -0.00138 0.00025
O4 0.00032 -0.01373 -0.01260
O5 0.01023 -0.03513 -0.00612
O6 0.00129 0.00760 -0.00420
O7 -0.00313 -0.02725 -0.00992
O8 0.01282 0.01878 -0.00462
O9 -0.09840 -0.16820 0.25519
O10 0.05057 0.13241 -0.03975
O11 0.00186 0.00154 0.00456
O12 -0.01830 0.01594 0.01758
O13 0.00055 -0.00301 -0.00337
O14 -0.00068 -0.00201 0.00059
O15 -0.00948 -0.05361 0.03940
O16 0.01484 0.02441 -0.03287
Ag1 0.00212 -0.00203 0.00346
Ag2 -0.00065 -0.00570 -0.00528
Ag3 -0.00227 0.00646 0.00630
In1 -0.00088 0.00940 -0.00219
In2 0.00031 -0.00662 -0.00628
In3 0.00200 -0.00187 -0.03621

O10 moved by 0.01500 0.00002 -0.00002
N1 -0.00534 -0.00134 0.00868
N2 -0.00381 0.00177 0.00136
N3 0.19517 0.05477 -0.14996
N4 0.00015 -0.00018 0.00125
O1 -0.00734 0.00307 0.01782
O2 -0.00105 0.00610 -0.00173
O3 -0.00187 -0.00152 0.00258
O4 -0.00132 -0.00051 -0.00409
O5 0.01081 -0.03364 -0.00610
O6 0.00086 0.00568 -0.00183
O7 -0.00348 -0.02844 -0.01007
O8 0.01351 0.01813 -0.00462
O9 -0.00635 0.05448 -0.04664
O10 -0.19870 -0.08239 0.28177
O11 0.00158 0.00001 0.00418
O12 -0.01626 0.01782 0.01667
O13 0.00018 -0.00338 -0.00224
O14 -0.00071 -0.00205 -0.00069
O15 0.00773 -0.02561 -0.08275
O16 0.01431 0.02431 -0.03146
Ag1 0.00220 -0.00182 0.00309
Ag2 0.00075 -0.00163 -0.00363
Ag3 -0.00073 -0.00064 -0.00005
In1 -0.00011 0.00604 0.00586
In2 0.00040 -0.00151 -0.00479
In3 -0.00058 -0.00752 0.00741

O10 moved by -0.01500 -0.00002 0.00002
N1 0.00188 0.00509 -0.00046
N2 -0.00956 0.00233 0.01051
N3 -0.20151 -0.05027 0.14624
N4 0.00427 0.00072 -0.00474
O1 -0.00511 0.00312 0.01155
O2 -0.00043 -0.00190 -0.00014
O3 -0.00440 -0.00306 0.00587
O4 0.00257 -0.00163 0.00369
O5 0.00931 -0.03905 -0.00167
O6 0.00025 0.00266 0.00204
O7 0.00012 -0.02969 -0.01196
O8 0.01356 0.02322 -0.00797
O9 0.00630 -0.05915 0.04801
O10 0.20093 0.08611 -0.27408
O11 0.00254 -0.00188 -0.00390
O12 -0.02683 0.01556 0.03113
O13 -0.00082 -0.00171 0.00151
O14 -0.00070 0.00254 0.00414
O15 -0.00638 0.02368 0.08077
O16 0.01007 0.01804 -0.02086
Ag1 0.00193 0.00026 -0.00063
Ag2 0.00179 0.00201 0.00122
Ag3 -0.00055 0.00316 0.00141
In1 -0.00109 -0.00638 -0.00890
In2 0.00051 0.00178 -0.00259
In3 0.00134 0.00442 -0.01017

O10 moved by -0.00243 0.01480 0.00000
N1 -0.00607 0.00550 0.00828
N2 -0.00877 -0.00638 0.00396
N3 0.01126 0.20973 -0.04975
N4 0.00133 -0.00074 -0.00051
O1 -0.00655 0.00460 0.01547
O2 -0.00042 0.00665 -0.00331
O3 -0.00315 -0.00256 0.00313
O4 0.00046 -0.00735 -0.00243
O5 0.01161 -0.03965 -0.00292
O6 0.00075 0.00518 -0.00118
O7 -0.00235 -0.02318 -0.00963
O8 0.01401 0.02747 -0.00725
O9 0.06830 0.05727 -0.10718
O10 -0.04967 -0.26040 0.06151
O11 0.00172 0.00256 0.00408
O12 -0.01834 0.01658 0.01524
O13 -0.00009 -0.00202 -0.00086
O14 -0.00059 0.00051 0.00276
O15 -0.02816 -0.03461 0.07493
O16 0.01318 0.02103 -0.02770
Ag1 0.00209 -0.00166 0.00132
Ag2 0.00444 0.00424 0.00137
Ag3 -0.00643 0.02384 0.01622
In1 0.00001 0.00169 -0.00552
In2 0.00046 -0.00597 -0.00477
In3 0.00098 -0.00234 0.01475

O10 moved by 0.00243 -0.01480 0.00000
N1 0.00278 -0.00190 -0.00028
N2 -0.00460 0.01052 0.00794
N3 -0.02011 -0.21019 0.05767
N4 0.00308 0.00127 -0.00296
O1 -0.00590 0.00158 0.01389
O2 -0.00104 -0.00240 0.00143
O3 -0.00312 -0.00202 0.00531
O4 0.00083 0.00513 0.00202
O5 0.00853 -0.03293 -0.00485
O6 0.00036 0.00318 0.00138
O7 -0.00099 -0.03500 -0.01240
O8 0.01302 0.01390 -0.00535
O9 -0.06490 -0.06072 0.10611
O10 0.05070 0.26669 -0.06516
O11 0.00240 -0.00437 -0.00384
O12 -0.02490 0.01677 0.03274
O13 -0.00054 -0.00307 0.00013
O14 -0.00083 0.00000 0.00074
O15 0.03040 0.03339 -0.07582
O16 0.01116 0.02135 -0.02457
Ag1 0.00203 0.00012 0.00112
Ag2 -0.00214 -0.00413 -0.00376
Ag3 0.00472 -0.02052 -0.01372
In1 -0.00125 -0.00203 0.00230
In2 0.00045 0.00619 -0.00263
In3 -0.00017 -0.00078 -0.01744

O10 moved by -0.00244 -0.00128 0.01475
N1 0.00560 0.01468 -0.00763
N2 -0.01190 0.00353 0.01567
N3 -0.17142 -0.09873 0.41922
N4 0.00651 0.00001 -0.00843
O1 -0.00387 0.00260 0.00810
O2 -0.00076 -0.00358 0.00110
O3 -0.00611 -0.00311 0.00840
O4 0.00029 -0.00359 0.00831
O5 0.01383 -0.04622 0.00579
O6 -0.00012 0.00198 0.00389
O7 0.00031 -0.03141 -0.01330
O8 0.01402 0.02350 -0.00884
O9 -0.04461 -0.09216 0.04197
O10 0.29585 0.13909 -0.60572
O11 0.00208 0.00246 -0.00173
O12 -0.02826 0.01141 0.03954
O13 -0.00144 0.00008 0.00444
O14 -0.00055 0.00329 0.00818
O15 -0.07905 0.04358 0.13316
O16 0.00694 0.01247 -0.01456
Ag1 0.00159 0.00174 -0.00259
Ag2 0.00433 0.00923 0.00673
Ag3 -0.00438 0.00909 0.00350
In1 0.00032 -0.01008 -0.02261
In2 0.00057 0.00082 -0.00405
In3 0.00021 0.00934 -0.01853

O10 moved by 0.00244 0.00128 -0.01475
N1 -0.00926 -0.01091 0.01622
N2 -0.00134 0.00051 -0.00398
N3 0.19291 0.11921 -0.46300
N4 -0.00218 0.00054 0.00510
O1 -0.00865 0.00360 0.02140
O2 -0.00070 0.00789 -0.00300
O3 -0.00013 -0.00147 -0.00008
O4 0.00097 0.00155 -0.00886
O5 0.00638 -0.02650 -0.01348
O6 0.00122 0.00640 -0.00377
O7 -0.00372 -0.02666 -0.00869
O8 0.01304 0.01783 -0.00365
O9 0.04733 0.08955 -0.04080
O10 -0.32930 -0.15253 0.65733
O11 0.00206 -0.00441 0.00212
O12 -0.01473 0.02185 0.00815
O13 0.00083 -0.00522 -0.00525
O14 -0.00088 -0.00289 -0.00488
O15 0.08590 -0.04727 -0.13991
O16 0.01750 0.02997 -0.03797
Ag1 0.00255 -0.00333 0.00513
Ag2 -0.00181 -0.00894 -0.00923
Ag3 0.00269 -0.00553 -0.00164
In1 -0.00162 0.00996 0.02006
In2 0.00034 -0.00056 -0.00333
In3 0.00060 -0.01263 0.01604

O11 moved by 0.01500 0.00002 -0.00002
N1 -0.00127 0.00181 0.00417
N2 -0.00638 0.00247 0.00577
N3 -0.00090 0.00017 0.00353
N4 0.00118 0.00001 -0.00105
O1 -0.00333 0.00385 0.01428
O2 0.00874 -0.00025 -0.00096
O3 -0.00286 -0.00200 0.00397
O4 0.00007 -0.00139 -0.00012
O5 0.01000 -0.03637 -0.00400
O6 0.00077 0.00425 -0.00011
O7 -0.00072 -0.02835 -0.01206
O8 0.01360 0.02097 -0.00692
O9 -0.00083 -0.00284 0.00093
O10 0.00093 0.00345 -0.00287
O11 -0.23068 0.00395 0.01069
O12 -0.02190 0.01719 0.02449
O13 -0.00006 -0.00256 -0.00118
O14 0.02810 -0.00007 0.00255
O15 0.00801 -0.00032 0.00199
O16 0.01256 0.02132 -0.02619
Ag1 0.00225 -0.00081 0.00167
Ag2 0.00233 -0.00284 -0.01043
Ag3 -0.00068 0.00130 0.00094
In1 0.00617 -0.00123 -0.00142
In2 0.17529 -0.00071 -0.00595
In3 -0.00040 -0.00101 -0.00172

O11 moved by -0.01500 -0.00002 0.00002
N1 -0.00218 0.00188 0.00406
N2 -0.00690 0.00157 0.00599
N3 -0.00836 0.00054 0.00420
N4 0.00328 0.00047 -0.00248
O1 -0.00915 0.00227 0.01529
O2 -0.01022 0.00438 -0.00099
O3 -0.00343 -0.00257 0.00450
O4 0.00121 -0.00080 -0.00027
O5 0.01014 -0.03630 -0.00378
O6 0.00033 0.00411 0.00032
O7 -0.00268 -0.02976 -0.00995
O8 0.01344 0.02036 -0.00562
O9 0.00195 -0.00223 0.00104
O10 0.00189 0.00429 -0.00268
O11 0.23473 0.00331 -0.00320
O12 -0.02119 0.01626 0.02318
O13 -0.00059 -0.00246 0.00051
O14 -0.02946 0.00105 0.00005
O15 -0.00550 -0.00132 -0.00258
O16 0.01183 0.02109 -0.02616
Ag1 0.00188 -0.00075 0.00079
Ag2 0.00034 0.00315 0.00788
Ag3 -0.00070 0.00137 0.00040
In1 -0.00741 0.00071 -0.00160
In2 -0.17445 -0.00851 -0.00783
In3 0.00119 -0.00211 -0.00105

O11 moved by -0.00243 0.01480 0.00000
N1 -0.00218 -0.00143 0.00492
N2 -0.01300 0.00865 0.01955
N3 -0.00294 -0.01724 -0.00903
N4 0.00579 -0.00425 -0.00650
O1 -0.00279 0.00159 0.00088
O2 -0.00179 0.02842 0.00473
O3 -0.00564 -0.00198 0.00762
O4 0.00073 0.01412 -0.00147
O5 0.01019 -0.03427 -0.00384
O6 -0.00007 0.00430 0.00271
O7 -0.00001 -0.03408 -0.01327
O8 0.01551 0.02200 -0.00963
O9 0.00124 0.00944 -0.00030
O10 0.00241 0.00756 0.00121
O11 0.03894 -0.14228 -0.02746
O12 -0.02136 0.01665 0.02343
O13 -0.00103 0.00218 0.00698
O14 -0.00676 -0.01609 -0.01681
O15 -0.00224 0.02075 0.01210
O16 0.01232 0.02282 -0.02821
Ag1 0.00229 0.00218 0.00372
Ag2 -0.00166 0.00810 0.00908
Ag3 -0.00048 -0.00141 -0.00098
In1 -0.00173 0.02270 -0.00732
In2 -0.02601 0.08529 0.02907
In3 0.00026 -0.02371 -0.00118

O11 moved by 0.00243 -0.01480 0.00000
N1 -0.00128 0.00518 0.00329
N2 -0.00037 -0.00466 -0.00775
N3 -0.00634 0.01783 0.01664
N4 -0.00140 0.00473 0.00301
O1 -0.00967 0.00460 0.02857
O2 0.00038 -0.02454 -0.00665
O3 -0.00060 -0.00258 0.00081
O4 0.00055 -0.01625 0.00099
O5 0.00996 -0.03845 -0.00394
O6 0.00118 0.00409 -0.00254
O7 -0.00337 -0.02395 -0.00875
O8 0.01156 0.01937 -0.00294
O9 -0.00011 -0.01449 0.00228
O10 0.00040 0.00019 -0.00666
O11 -0.03762 0.13884 0.03161
O12 -0.02172 0.01679 0.02427
O13 0.00038 -0.00725 -0.00778
O14 0.00526 0.01626 0.02022
O15 0.00468 -0.02219 -0.01256
O16 0.01206 0.01954 -0.02412
Ag1 0.00183 -0.00377 -0.00127
Ag2 0.00422 -0.00784 -0.01145
Ag3 -0.00089 0.00407 0.00231
In1 0.00057 -0.02062 0.00227
In2 0.02980 -0.08553 -0.03832
In3 0.00054 0.02062 -0.00153

O11 moved by -0.00244 -0.00128 0.01475
N1 0.00489 0.00732 -0.00605
N2 0.00288 0.00666 -0.00638
N3 -0.00856 -0.00564 0.00548
N4 0.00687 -0.00826 -0.01085
O1 -0.01487 -0.00271 0.02613
O2 -0.00217 0.00263 -0.00568
O3 -0.00518 -0.00121 0.01062
O4 0.00069 -0.00566 -0.00368
O5 0.00883 -0.03860 -0.00188
O6 0.00026 0.00708 0.00117
O7 -0.00072 -0.03285 -0.00343
O8 0.00888 0.01422 -0.00042
O9 0.00242 0.00363 -0.00240
O10 0.00539 0.00825 -0.00396
O11 0.04593 -0.01854 -0.16704
O12 -0.02422 0.01637 0.02726
O13 -0.00239 0.00855 0.00877
O14 -0.00323 -0.01719 0.03344
O15 -0.00262 0.00414 -0.00604
O16 0.00907 0.01446 -0.01634
Ag1 0.00241 -0.00238 -0.00938
Ag2 -0.00539 0.00921 0.04053
Ag3 -0.00081 0.00241 -0.00343
In1 -0.00188 -0.00484 0.03420
In2 -0.02689 0.03361 0.05315
In3 0.00041 -0.00064 0.00624

O11 moved by 0.00244 0.00128 -0.01475
N1 -0.00844 -0.00362 0.01434
N2 -0.01619 -0.00257 0.01824
N3 -0.00078 0.00632 0.00234
N4 -0.00246 0.00883 0.00732
O1 0.00232 0.00877 0.00332
O2 0.00074 0.00166 0.00387
O3 -0.00107 -0.00338 -0.00219
O4 0.00058 0.00355 0.00329
O5 0.01133 -0.03407 -0.00591
O6 0.00084 0.00121 -0.00094
O7 -0.00264 -0.02531 -0.01850
O8 0.01815 0.02709 -0.01212
O9 -0.00128 -0.00872 0.00434
O10 -0.00253 -0.00046 -0.00158
O11 -0.04308 0.01404 0.16527
O12 -0.01881 0.01700 0.02024
O13 0.00174 -0.01374 -0.00960
O14 0.00206 0.01806 -0.03066
O15 0.00513 -0.00603 0.00527
O16 0.01535 0.02795 -0.03605
Ag1 0.00173 0.00082 0.01188
Ag2 0.00722 -0.00775 -0.03940
Ag3 -0.00056 0.00027 0.00479
In1 0.00062 0.00663 -0.03877
In2 0.02965 -0.03400 -0.05973
In3 0.00039 -0.00257 -0.00906

O12 moved by 0.01500 0.00002 -0.00002
N1 0.24848 -0.08471 -0.14431
N2 -0.00382 0.01035 0.00814
N3 -0.00695 -0.00086 0.00726
N4 0.00360 0.00506 -0.00379
O1 -0.00641 0.00157 0.01230
O2 -0.00076 0.00097 -0.00224
O3 -0.00363 -0.00316 0.00581
O4 0.00064 -0.00289 -0.00445
O5 0.01985 -0.10621 -0.04289
O6 -0.00078 0.00063 0.00050
O7 -0.00023 -0.03607 -0.01289
O8 0.01260 0.01707 -0.00500
O9 0.00172 0.00038 -0.00187
O10 0.00671 0.00814 -0.00848
O11 0.00170 -0.00080 -0.00267
O12 -0.33003 0.15016 0.30627
O13 -0.00041 -0.00390 -0.00088
O14 -0.00067 0.00342 -0.00044
O15 0.00193 -0.00170 -0.00332
O16 0.05333 0.04056 -0.12174
Ag1 0.00160 0.00199 -0.00426
Ag2 0.00100 0.00409 0.00924
Ag3 0.00009 -0.00030 -0.00273
In1 -0.00044 -0.00382 0.00975
In2 0.00050 -0.00020 -0.00004
In3 0.00040 0.00022 0.00275

O12 moved by -0.01500 -0.00002 0.00002
N1 -0.26287 0.09854 0.17125
N2 -0.00949 -0.00624 0.00370
N3 -0.00234 0.00151 0.00043
N4 0.00080 -0.00456 0.00033
O1 -0.00607 0.00460 0.01708
O2 -0.00070 0.00324 0.00038
O3 -0.00263 -0.00141 0.00260
O4 0.00062 0.00076 0.00405
O5 0.00140 0.03451 0.03608
O6 0.00191 0.00774 -0.00032
O7 -0.00309 -0.02222 -0.00910
O8 0.01445 0.02424 -0.00754
O9 -0.00059 -0.00547 0.00381
O10 -0.00385 -0.00026 0.00287
O11 0.00242 -0.00105 0.00293
O12 0.29580 -0.12787 -0.28091
O13 -0.00023 -0.00118 0.00014
O14 -0.00074 -0.00296 0.00388
O15 0.00060 -0.00011 0.00265
O16 -0.02833 0.00180 0.07208
Ag1 0.00261 -0.00353 0.00671
Ag2 0.00173 -0.00366 -0.01141
Ag3 -0.00142 0.00295 0.00408
In1 -0.00079 0.00352 -0.01290
In2 0.00042 0.00048 -0.00732
In3 0.00040 -0.00336 -0.00552

O12 moved by -0.00243 0.01480 0.00000
N1 -0.12357 0.24898 0.11129
N2 -0.00840 -0.01423 0.00224
N3 -0.00445 0.00019 0.00509
N4 0.00078 -0.00963 -0.00157
O1 -0.00626 0.00596 0.01729
O2 -0.00068 0.00294 0.00054
O3 -0.00302 0.00000 0.00327
O4 0.00042 -0.00233 0.00152
O5 -0.07662 0.05681 0.08997
O6 0.00212 0.01057 0.00090
O7 -0.00122 -0.01226 -0.00155
O8 0.01534 0.02830 -0.00879
O9 -0.00035 -0.00478 0.00194
O10 0.00171 0.00331 -0.00692
O11 0.00257 -0.00091 0.00033
O12 0.17246 -0.27508 -0.17035
O13 -0.00079 0.00175 0.00223
O14 -0.00032 0.00002 0.00098
O15 0.00239 -0.00226 -0.00153
O16 0.02548 -0.03331 -0.04437
Ag1 0.00255 0.00086 0.00141
Ag2 0.00154 -0.00084 0.00186
Ag3 -0.00227 -0.00281 0.00829
In1 -0.00020 0.00216 -0.00209
In2 0.00042 -0.00141 -0.00652
In3 0.00038 -0.00198 -0.00543

O12 moved by 0.00243 -0.01480 0.00000
N1 0.11111 -0.24083 -0.09194
N2 -0.00497 0.01855 0.00971
N3 -0.00489 0.00044 0.00270
N4 0.00366 0.01007 -0.00196
O1 -0.00617 0.00019 0.01201
O2 -0.00078 0.00124 -0.00241
O3 -0.00323 -0.00454 0.00521
O4 0.00085 0.00010 -0.00197
O5 0.09284 -0.12579 -0.09381
O6 -0.00103 -0.00220 -0.00069
O7 -0.00212 -0.04625 -0.02069
O8 0.01170 0.01291 -0.00374
O9 0.00148 -0.00032 0.00000
O10 0.00120 0.00450 0.00135
O11 0.00153 -0.00089 -0.00009
O12 -0.20392 0.30063 0.20398
O13 0.00014 -0.00676 -0.00291
O14 -0.00109 0.00058 0.00242
O15 0.00012 0.00045 0.00084
O16 -0.00001 0.07587 -0.00953
Ag1 0.00161 -0.00293 0.00128
Ag2 0.00111 0.00131 -0.00404
Ag3 0.00096 0.00569 -0.00687
In1 -0.00103 -0.00254 -0.00069
In2 0.00049 0.00161 -0.00079
In3 0.00042 -0.00109 0.00265

O12 moved by -0.00244 -0.00128 0.01475
N1 -0.21203 0.09177 0.36640
N2 -0.00790 -0.00962 0.00027
N3 0.00196 0.00382 -0.00847
N4 0.00096 -0.00285 0.00048
O1 -0.00554 0.00459 0.01763
O2 -0.00071 0.00275 0.00145
O3 -0.00234 -0.00057 0.00301
O4 0.00101 0.00208 0.00602
O5 -0.01800 0.03065 -0.01445
O6 0.00160 0.00657 0.00054
O7 0.00023 -0.01395 -0.01004
O8 0.01514 0.02812 -0.00835
O9 -0.00277 -0.00943 0.00653
O10 -0.00653 -0.00656 0.01213
O11 0.00271 -0.00126 0.00429
O12 0.32214 -0.13050 -0.47731
O13 -0.00011 -0.00186 0.00005
O14 -0.00099 -0.00467 0.01048
O15 0.00056 0.00158 0.00601
O16 -0.09022 0.00934 0.09960
Ag1 0.00096 -0.00635 0.01349
Ag2 0.00274 0.00107 0.00567
Ag3 -0.00225 0.00386 0.00721
In1 -0.00148 0.00184 -0.02258
In2 0.00038 0.00236 -0.01081
In3 0.00046 -0.00277 -0.00923

O12 moved by 0.00244 0.00128 -0.01475
N1 0.18196 -0.07113 -0.33017
N2 -0.00541 0.01359 0.01158
N3 -0.01125 -0.00317 0.01619
N4 0.00343 0.00338 -0.00393
O1 -0.00694 0.00161 0.01176
O2 -0.00075 0.00149 -0.00330
O3 -0.00391 -0.00399 0.00540
O4 0.00027 -0.00416 -0.00638
O5 0.03799 -0.10279 0.00550
O6 -0.00048 0.00179 -0.00036
O7 -0.00362 -0.04416 -0.01185
O8 0.01192 0.01324 -0.00421
O9 0.00391 0.00436 -0.00458
O10 0.00954 0.01457 -0.01792
O11 0.00138 -0.00060 -0.00385
O12 -0.33312 0.14757 0.49386
O13 -0.00053 -0.00325 -0.00080
O14 -0.00046 0.00502 -0.00692
O15 0.00199 -0.00345 -0.00673
O16 0.10896 0.03251 -0.14675
Ag1 0.00330 0.00454 -0.01080
Ag2 -0.00015 -0.00114 -0.00894
Ag3 0.00088 -0.00126 -0.00585
In1 0.00021 -0.00206 0.01921
In2 0.00053 -0.00209 0.00337
In3 0.00033 -0.00044 0.00647

O13 moved by 0.01500 0.00002 -0.00002
N1 -0.00160 0.00512 0.00296
N2 -0.00993 -0.00286 0.00866
N3 -0.00564 0.00036 0.00571
N4 0.14640 -0.03544 -0.06185
O1 -0.00512 0.00400 0.01255
O2 0.00959 0.00288 -0.00196
O3 -0.00658 -0.03958 -0.07402
O4 0.00054 -0.00056 -0.00043
O5 0.01016 -0.03905 -0.00338
O6 -0.03798 0.02222 0.01040
O7 -0.00133 -0.02725 -0.01037
O8 0.01431 0.02475 -0.00914
O9 0.00080 -0.00213 0.00018
O10 0.00191 0.00420 -0.00380
O11 0.00233 -0.00156 -0.00190
O12 -0.02163 0.01626 0.02400
O13 -0.12473 0.04944 0.12660
O14 0.00692 -0.00080 0.00112
O15 0.00156 -0.00165 -0.00160
O16 0.01124 0.01941 -0.02433
Ag1 0.00148 -0.00192 -0.00144
Ag2 0.00114 -0.00007 -0.00031
Ag3 0.00034 0.00384 0.00243
In1 -0.00145 0.00193 -0.00054
In2 0.00701 0.00241 0.00064
In3 0.00026 -0.00397 -0.00017

O13 moved by -0.01500 -0.00002 0.00002
N1 -0.00185 -0.00163 0.00532
N2 -0.00334 0.00703 0.00311
N3 -0.00363 0.00028 0.00200
N4 -0.14288 0.03659 0.05863
O1 -0.00738 0.00216 0.01690
O2 -0.01103 0.00090 0.00039
O3 -0.00107 0.03452 0.08141
O4 0.00073 -0.00156 -0.00003
O5 0.00996 -0.03348 -0.00440
O6 0.03920 -0.01301 -0.00986
O7 -0.00204 -0.03090 -0.01163
O8 0.01272 0.01653 -0.00338
O9 0.00032 -0.00300 0.00180
O10 0.00091 0.00357 -0.00170
O11 0.00180 -0.00022 0.00231
O12 -0.02146 0.01722 0.02368
O13 0.12622 -0.05561 -0.12812
O14 -0.00843 0.00169 0.00245
O15 0.00095 -0.00014 0.00096
O16 0.01317 0.02306 -0.02811
Ag1 0.00274 0.00034 0.00394
Ag2 0.00143 0.00043 -0.00210
Ag3 -0.00171 -0.00115 -0.00115
In1 0.00019 -0.00243 -0.00252
In2 -0.00607 -0.00208 -0.00756
In3 0.00053 0.00089 -0.00233

O13 moved by -0.00243 0.01480 0.00000
N1 -0.00081 -0.01716 0.00842
N2 -0.00044 0.01113 0.00008
N3 -0.00269 -0.00295 -0.00066
N4 -0.04352 0.31396 0.13176
O1 -0.00867 0.00111 0.01916
O2 -0.00136 -0.00843 -0.00601
O3 -0.03487 -0.02262 0.06988
O4 0.00041 0.00530 -0.00317
O5 0.00887 -0.02328 -0.00324
O6 0.00683 0.13848 0.04899
O7 -0.00237 -0.03263 -0.01108
O8 0.01123 0.01374 -0.00104
O9 0.00053 -0.00107 0.00170
O10 0.00052 0.00424 -0.00006
O11 0.00198 0.00391 0.01216
O12 -0.02285 0.02080 0.02461
O13 0.06906 -0.45019 -0.25579
O14 -0.00091 0.02765 0.00863
O15 0.00022 0.00291 0.00297
O16 0.01400 0.02928 -0.03323
Ag1 0.00396 0.00157 0.00712
Ag2 0.00192 -0.00028 -0.00514
Ag3 -0.00144 -0.00093 -0.00658
In1 -0.00055 -0.01378 -0.00346
In2 0.00055 0.00282 -0.02569
In3 0.00041 -0.00360 0.01969

O13 moved by 0.00243 -0.01480 0.00000
N1 -0.00272 0.02103 -0.00018
N2 -0.01296 -0.00703 0.01186
N3 -0.00663 0.00353 0.00846
N4 0.05552 -0.34215 -0.16170
O1 -0.00377 0.00507 0.01015
O2 -0.00008 0.01298 0.00397
O3 0.02846 0.01924 -0.06160
O4 0.00087 -0.00743 0.00286
O5 0.01127 -0.04949 -0.00457
O6 -0.00633 -0.13656 -0.05221
O7 -0.00098 -0.02552 -0.01099
O8 0.01585 0.02761 -0.01155
O9 0.00060 -0.00399 0.00023
O10 0.00233 0.00356 -0.00551
O11 0.00216 -0.00572 -0.01171
O12 -0.02018 0.01258 0.02301
O13 -0.07653 0.47785 0.28510
O14 -0.00051 -0.02667 -0.00497
O15 0.00232 -0.00473 -0.00366
O16 0.01040 0.01308 -0.01908
Ag1 0.00014 -0.00318 -0.00476
Ag2 0.00065 0.00065 0.00280
Ag3 0.00006 0.00360 0.00805
In1 -0.00069 0.01364 0.00041
In2 0.00034 -0.00208 0.01851
In3 0.00040 0.00012 -0.02290

O13 moved by -0.00244 -0.00128 0.01475
N1 -0.00174 -0.00801 0.00577
N2 0.00221 0.00945 -0.00503
N3 -0.00121 0.00105 -0.00253
N4 -0.07625 0.10094 0.27115
O1 -0.01031 0.00147 0.02344
O2 -0.00034 -0.02134 0.01037
O3 -0.06769 0.08130 0.12871
O4 0.00059 -0.00248 -0.00320
O5 0.00905 -0.02962 -0.00408
O6 0.01225 0.03748 -0.04610
O7 -0.00312 -0.03113 -0.00781
O8 0.00981 0.01269 0.00058
O9 0.00006 -0.00464 0.00383
O10 -0.00044 0.00300 0.00167
O11 0.00118 0.00610 0.00927
O12 -0.02192 0.01893 0.02430
O13 0.13697 -0.21036 -0.37479
O14 -0.00044 0.01333 -0.00359
O15 -0.00003 0.00181 0.00344
O16 0.01326 0.02519 -0.03144
Ag1 0.00452 0.00489 0.01022
Ag2 0.00196 0.00079 -0.00631
Ag3 -0.00290 -0.00484 -0.00632
In1 -0.00063 -0.00822 -0.00050
In2 -0.00530 -0.00885 -0.01329
In3 0.00046 0.01107 0.01226

O13 moved by 0.00244 0.00128 -0.01475
N1 -0.00169 0.01165 0.00245
N2 -0.01555 -0.00547 0.01684
N3 -0.00808 -0.00036 0.01028
N4 0.08578 -0.11799 -0.28814
O1 -0.00216 0.00473 0.00596
O2 -0.00115 0.02496 -0.01200
O3 0.06463 -0.09002 -0.12528
O4 0.00068 0.00028 0.00274
O5 0.01110 -0.04301 -0.00367
O6 -0.01129 -0.02782 0.04733
O7 -0.00025 -0.02693 -0.01414
O8 0.01725 0.02871 -0.01316
O9 0.00106 -0.00051 -0.00185
O10 0.00326 0.00476 -0.00718
O11 0.00292 -0.00774 -0.00876
O12 -0.02117 0.01452 0.02338
O13 -0.14540 0.22554 0.39092
O14 -0.00111 -0.01268 0.00678
O15 0.00257 -0.00364 -0.00413
O16 0.01111 0.01719 -0.02093
Ag1 -0.00033 -0.00633 -0.00793
Ag2 0.00061 -0.00044 0.00390
Ag3 0.00158 0.00762 0.00765
In1 -0.00062 0.00779 -0.00250
In2 0.00589 0.00924 0.00621
In3 0.00035 -0.01406 -0.01475

O14 moved by 0.01500 0.00002 -0.00002
N1 0.00211 0.00262 0.00234
N2 -0.00652 0.00258 0.00590
N3 -0.00522 0.00001 0.00397
N4 0.00660 -0.00048 -0.00178
O1 -0.00595 0.00304 0.01450
O2 -0.00140 0.00192 -0.00101
O3 -0.00314 -0.00208 0.00358
O4 0.01046 -0.00176 -0.00035
O5 0.00936 -0.03711 -0.00410
O6 -0.00066 0.00477 -0.00032
O7 -0.00149 -0.02923 -0.01172
O8 0.01344 0.02055 -0.00626
O9 0.00070 -0.00259 0.00096
O10 0.00143 0.00401 -0.00262
O11 0.03082 -0.00253 0.00245
O12 -0.02147 0.01711 0.02357
O13 0.00737 -0.00156 0.00131
O14 -0.26179 -0.00709 -0.00291
O15 0.00142 -0.00061 -0.00075
O16 0.01791 0.02130 -0.02376
Ag1 0.00340 -0.00076 0.00225
Ag2 0.00157 0.00009 -0.00113
Ag3 -0.00066 0.00144 0.00061
In1 0.19585 0.00635 0.00101
In2 0.00633 0.00147 -0.00434
In3 -0.00046 -0.00145 -0.00140

O14 moved by -0.01500 -0.00002 0.00002
N1 -0.00569 0.00106 0.00588
N2 -0.00682 0.00152 0.00596
N3 -0.00412 0.00065 0.00384
N4 -0.00222 0.00090 -0.00168
O1 -0.00652 0.00312 0.01488
O2 -0.00007 0.00229 -0.00087
O3 -0.00311 -0.00246 0.00487
O4 -0.00918 -0.00039 0.00001
O5 0.01080 -0.03552 -0.00370
O6 0.00176 0.00353 0.00050
O7 -0.00186 -0.02891 -0.01032
O8 0.01362 0.02079 -0.00630
O9 0.00044 -0.00253 0.00098
O10 0.00144 0.00377 -0.00296
O11 -0.02674 0.00021 -0.00133
O12 -0.02156 0.01632 0.02406
O13 -0.00797 -0.00375 -0.00215
O14 0.26033 -0.00308 -0.00028
O15 0.00113 -0.00125 0.00003
O16 0.00656 0.02129 -0.02895
Ag1 0.00072 -0.00072 0.00038
Ag2 0.00100 0.00026 -0.00124
Ag3 -0.00072 0.00122 0.00074
In1 -0.19708 0.00415 0.00229
In2 -0.00540 -0.00078 -0.00326
In3 0.00126 -0.00167 -0.00139

O14 moved by -0.00243 0.01480 0.00000
N1 -0.00805 -0.01017 0.01259
N2 -0.00773 0.00221 0.00732
N3 -0.00111 -0.00286 -0.00040
N4 0.00246 -0.02029 -0.01514
O1 -0.00590 0.00351 0.01315
O2 -0.00034 0.01705 -0.00272
O3 -0.00214 0.00238 0.00939
O4 -0.00093 0.02453 0.00604
O5 0.01111 -0.03228 -0.00461
O6 0.00215 0.01692 -0.00139
O7 -0.00117 -0.02952 -0.01167
O8 0.01410 0.02101 -0.00640
O9 -0.00012 -0.00259 0.00315
O10 -0.00085 0.00374 -0.00007
O11 -0.00311 -0.01680 -0.01936
O12 -0.01838 0.01687 0.01953
O13 -0.00277 0.02400 0.01442
O14 0.04165 -0.17201 -0.00226
O15 0.00063 0.00297 0.00618
O16 0.01375 0.03180 -0.04484
Ag1 0.00051 0.00649 0.00471
Ag2 0.00061 0.00331 0.00178
Ag3 -0.00105 -0.00163 -0.00051
In1 -0.03368 0.09493 0.03637
In2 -0.00014 0.03999 -0.02366
In3 0.00051 -0.02359 -0.00158

O14 moved by 0.00243 -0.01480 0.00000
N1 0.00456 0.01390 -0.00434
N2 -0.00565 0.00182 0.00456
N3 -0.00817 0.00355 0.00817
N4 0.00196 0.02090 0.01180
O1 -0.00655 0.00268 0.01621
O2 -0.00113 -0.01284 0.00094
O3 -0.00409 -0.00695 -0.00107
O4 0.00215 -0.02634 -0.00637
O5 0.00904 -0.04045 -0.00316
O6 -0.00106 -0.00865 0.00157
O7 -0.00218 -0.02857 -0.01036
O8 0.01298 0.02037 -0.00619
O9 0.00124 -0.00257 -0.00116
O10 0.00367 0.00401 -0.00545
O11 0.00732 0.01529 0.01966
O12 -0.02466 0.01653 0.02811
O13 0.00224 -0.02956 -0.01539
O14 -0.03968 0.17520 0.00083
O15 0.00192 -0.00479 -0.00680
O16 0.01058 0.01052 -0.00762
Ag1 0.00359 -0.00804 -0.00226
Ag2 0.00195 -0.00292 -0.00411
Ag3 -0.00032 0.00430 0.00188
In1 0.02912 -0.09453 -0.03749
In2 0.00087 -0.04326 0.01934
In3 0.00029 0.02041 -0.00127

O14 moved by -0.00244 -0.00128 0.01475
N1 0.00593 0.01728 -0.01165
N2 -0.00027 -0.00088 -0.00444
N3 0.00024 -0.00582 -0.00510
N4 -0.00214 -0.00310 0.00079
O1 -0.01022 0.00277 0.02384
O2 -0.00063 -0.00227 -0.00398
O3 0.00103 0.00115 0.00266
O4 -0.00089 -0.00175 -0.00507
O5 0.00924 -0.04544 -0.00109
O6 0.00205 0.00870 -0.00333
O7 -0.00118 -0.02658 -0.00666
O8 0.01102 0.01892 -0.00303
O9 0.00007 0.00025 0.00209
O10 -0.00075 0.00450 0.00315
O11 -0.00140 -0.01771 0.03249
O12 -0.02391 0.01557 0.03245
O13 -0.00212 0.00166 -0.00662
O14 0.04133 0.01535 -0.15155
O15 -0.00150 0.00815 0.00791
O16 0.00601 -0.00092 -0.00607
Ag1 -0.00048 0.00074 0.01468
Ag2 0.00248 -0.00138 -0.01157
Ag3 -0.00007 0.00239 -0.00328
In1 -0.03323 0.03413 0.04929
In2 -0.00113 -0.02581 0.04890
In3 0.00052 0.00010 0.00522

O14 moved by 0.00244 0.00128 -0.01475
N1 -0.00939 -0.01363 0.01992
N2 -0.01306 0.00494 0.01625
N3 -0.00954 0.00643 0.01292
N4 0.00660 0.00360 -0.00434
O1 -0.00226 0.00341 0.00556
O2 -0.00083 0.00642 0.00211
O3 -0.00733 -0.00574 0.00578
O4 0.00213 -0.00051 0.00462
O5 0.01089 -0.02715 -0.00670
O6 -0.00095 -0.00036 0.00355
O7 -0.00223 -0.03155 -0.01530
O8 0.01603 0.02242 -0.00952
O9 0.00106 -0.00530 -0.00017
O10 0.00360 0.00329 -0.00870
O11 0.00529 0.01551 -0.03155
O12 -0.01913 0.01786 0.01511
O13 0.00150 -0.00667 0.00598
O14 -0.04094 -0.01164 0.15563
O15 0.00404 -0.00991 -0.00852
O16 0.01848 0.04363 -0.04652
Ag1 0.00462 -0.00283 -0.01408
Ag2 0.00008 0.00175 0.00916
Ag3 -0.00131 0.00025 0.00463
In1 0.03027 -0.03419 -0.05338
In2 0.00210 0.02312 -0.05447
In3 0.00027 -0.00315 -0.00796

O15 moved by 0.01500 0.00002 -0.00002
N1 -0.00221 -0.00280 0.00652
N2 -0.00446 0.00476 0.00385
N3 0.14819 -0.05484 -0.06944
N4 0.00110 0.00072 0.00014
O1 -0.00705 0.00249 0.01640
O2 -0.00073 0.00184 -0.00071
O3 -0.00244 -0.00232 0.00285
O4 0.01173 0.00124 -0.00325
O5 0.00903 -0.03331 -0.00558
O6 0.00077 0.00449 -0.00068
O7 -0.00235 -0.03043 -0.01077
O8 0.01240 0.01842 -0.00543
O9 -0.03963 -0.00607 0.00496
O10 0.00912 -0.02451 -0.08738
O11 0.00886 -0.00345 -0.00293
O12 -0.02087 0.01799 0.02331
O13 -0.00001 -0.00357 -0.00174
O14 -0.00058 -0.00040 -0.00117
O15 -0.13753 0.08366 0.15839
O16 0.01301 0.02329 -0.02864
Ag1 0.00222 -0.00103 0.00212
Ag2 -0.00091 -0.00065 -0.00212
Ag3 -0.00200 0.00431 0.00396
In1 0.00395 0.00141 0.00267
In2 -0.00021 0.00307 -0.00229
In3 0.00063 -0.00432 -0.00305

O15 moved by -0.01500 -0.00002 0.00002
N1 -0.00127 0.00641 0.00176
N2 -0.00884 -0.00058 0.00799
N3 -0.15662 0.05635 0.07861
N4 0.00329 -0.00017 -0.00358
O1 -0.00542 0.00366 0.01301
O2 -0.00073 0.00232 -0.00111
O3 -0.00381 -0.00226 0.00555
O4 -0.01049 -0.00304 0.00253
O5 0.01111 -0.03931 -0.00222
O6 0.00034 0.00387 0.00086
O7 -0.00102 -0.02775 -0.01127
O8 0.01464 0.02286 -0.00712
O9 0.04108 0.00006 -0.00340
O10 -0.00500 0.03279 0.08311
O11 -0.00465 0.00130 0.00310
O12 -0.02219 0.01547 0.02433
O13 -0.00062 -0.00155 0.00098
O14 -0.00086 0.00085 0.00451
O15 0.13767 -0.08597 -0.16038
O16 0.01139 0.01915 -0.02377
Ag1 0.00191 -0.00053 0.00039
Ag2 0.00342 0.00108 -0.00029
Ag3 0.00063 -0.00168 -0.00256
In1 -0.00527 -0.00180 -0.00598
In2 0.00113 -0.00266 -0.00508
In3 0.00018 0.00114 0.00003

O15 moved by -0.00243 0.01480 0.00000
N1 -0.00020 0.00956 -0.00060
N2 -0.01081 -0.00794 0.00671
N3 -0.08062 0.33714 0.17143
N4 0.00396 -0.00332 -0.00588
O1 -0.00557 0.00636 0.01249
O2 -0.00089 0.00838 -0.00411
O3 -0.00393 -0.00134 0.00715
O4 0.00005 -0.01146 -0.00496
O5 0.01099 -0.04144 -0.00205
O6 0.00066 0.00548 0.00073
O7 -0.00052 -0.02323 -0.01001
O8 0.01672 0.02714 -0.00760
O9 -0.01099 0.13426 0.06414
O10 -0.02372 -0.03017 0.04902
O11 0.00145 0.02079 0.00758
O12 -0.02243 0.01504 0.02619
O13 -0.00112 0.00131 0.00278
O14 -0.00043 0.00425 0.01155
O15 0.11265 -0.45302 -0.28832
O16 0.01068 0.01695 -0.02144
Ag1 0.00175 -0.00122 -0.00198
Ag2 0.00208 0.00110 0.00248
Ag3 0.00029 -0.00004 -0.00540
In1 -0.00043 0.00065 -0.02324
In2 0.00058 -0.01275 -0.00700
In3 -0.00021 -0.00247 0.02036

O15 moved by 0.00243 -0.01480 0.00000
N1 -0.00323 -0.00590 0.00880
N2 -0.00253 0.01192 0.00509
N3 0.06177 -0.31195 -0.13790
N4 0.00048 0.00392 0.00238
O1 -0.00691 -0.00014 0.01691
O2 -0.00059 -0.00420 0.00217
O3 -0.00234 -0.00325 0.00131
O4 0.00117 0.00902 0.00476
O5 0.00914 -0.03120 -0.00574
O6 0.00043 0.00281 -0.00051
O7 -0.00288 -0.03484 -0.01198
O8 0.01036 0.01423 -0.00494
O9 0.01178 -0.13299 -0.05826
O10 0.02698 0.03655 -0.05514
O11 0.00271 -0.02307 -0.00749
O12 -0.02065 0.01842 0.02150
O13 0.00048 -0.00641 -0.00352
O14 -0.00102 -0.00382 -0.00829
O15 -0.10058 0.42262 0.25819
O16 0.01370 0.02545 -0.03089
Ag1 0.00239 -0.00036 0.00444
Ag2 0.00057 -0.00082 -0.00463
Ag3 -0.00168 0.00276 0.00672
In1 -0.00086 -0.00139 0.02017
In2 0.00033 0.01290 -0.00038
In3 0.00098 -0.00027 -0.02277

O15 moved by -0.00244 -0.00128 0.01475
N1 0.00389 0.01148 -0.00617
N2 -0.01105 -0.00212 0.01056
N3 -0.10806 0.13817 0.31670
N4 0.00609 0.00007 -0.00817
O1 -0.00497 0.00459 0.01043
O2 -0.00083 0.00093 -0.00381
O3 -0.00521 -0.00251 0.00897
O4 -0.00018 -0.02321 0.01333
O5 0.01048 -0.04204 0.00034
O6 0.00004 0.00201 0.00314
O7 -0.00082 -0.02743 -0.01079
O8 0.01515 0.02481 -0.00822
O9 0.00979 0.03809 -0.04033
O10 -0.07997 0.07553 0.13930
O11 0.00319 0.01021 -0.00404
O12 -0.02449 0.01495 0.02944
O13 -0.00156 0.00040 0.00346
O14 -0.00114 0.00632 0.00999
O15 0.17880 -0.23597 -0.43635
O16 0.00877 0.01480 -0.01704
Ag1 0.00175 -0.00017 -0.00325
Ag2 0.00429 0.00094 0.01119
Ag3 0.00141 -0.00589 -0.00932
In1 -0.00570 -0.00973 -0.01707
In2 0.00044 -0.00762 -0.00426
In3 -0.00012 0.01340 0.01198

O15 moved by 0.00244 0.00128 -0.01475
N1 -0.00739 -0.00770 0.01442
N2 -0.00233 0.00617 0.00133
N3 0.09062 -0.11707 -0.29122
N4 -0.00169 0.00041 0.00470
O1 -0.00747 0.00159 0.01894
O2 -0.00063 0.00331 0.00201
O3 -0.00105 -0.00205 -0.00056
O4 0.00150 0.02161 -0.01401
O5 0.00968 -0.03070 -0.00810
O6 0.00107 0.00637 -0.00297
O7 -0.00254 -0.03067 -0.01125
O8 0.01192 0.01656 -0.00437
O9 -0.00838 -0.04425 0.04111
O10 0.07889 -0.06412 -0.13902
O11 0.00102 -0.01215 0.00458
O12 -0.01856 0.01843 0.01818
O13 0.00093 -0.00547 -0.00417
O14 -0.00026 -0.00600 -0.00672
O15 -0.16501 0.21132 0.41374
O16 0.01562 0.02757 -0.03531
Ag1 0.00237 -0.00138 0.00576
Ag2 -0.00160 -0.00075 -0.01340
Ag3 -0.00275 0.00836 0.01058
In1 0.00468 0.00934 0.01391
In2 0.00047 0.00794 -0.00317
In3 0.00092 -0.01668 -0.01499

O16 moved by 0.01500 0.00002 -0.00002
N1 0.16497 0.07405 -0.10020
N2 -0.00731 0.00060 0.00731
N3 -0.00800 -0.00110 0.00979
N4 0.00351 -0.00125 -0.00443
O1 -0.00658 0.00377 0.01439
O2 -0.00070 0.00193 -0.00162
O3 -0.00341 -0.00228 0.00585
O4 -0.00065 -0.00300 -0.00279
O5 -0.02701 -0.02634 -0.00328
O6 0.00046 0.00470 0.00065
O7 -0.00229 -0.02883 -0.00781
O8 0.01368 0.02071 -0.00640
O9 0.00158 -0.00032 -0.00135
O10 0.00354 0.00526 -0.00767
O11 0.00242 -0.00074 -0.00297
O12 0.01895 0.03665 -0.07064
O13 -0.00128 -0.00089 0.00070
O14 0.00489 0.00274 -0.00335
O15 0.00207 -0.00231 -0.00380
O16 -0.16479 -0.08283 0.16717
Ag1 0.00600 -0.00214 -0.00279
Ag2 0.00132 0.00284 0.00126
Ag3 -0.00089 0.00047 -0.00115
In1 -0.00152 0.00028 0.01236
In2 0.00065 -0.00155 -0.00079
In3 0.00037 -0.00041 0.00157

O16 moved by -0.01500 -0.00002 0.00002
N1 -0.16742 -0.06612 0.10230
N2 -0.00598 0.00358 0.00451
N3 -0.00127 0.00173 -0.00210
N4 0.00086 0.00185 0.00105
O1 -0.00591 0.00239 0.01502
O2 -0.00076 0.00228 -0.00024
O3 -0.00281 -0.00226 0.00253
O4 0.00191 0.00092 0.00241
O5 0.04652 -0.04729 -0.00390
O6 0.00063 0.00362 -0.00050
O7 -0.00107 -0.02936 -0.01427
O8 0.01336 0.02058 -0.00613
O9 -0.00045 -0.00478 0.00333
O10 -0.00071 0.00252 0.00218
O11 0.00170 -0.00113 0.00331
O12 -0.06272 -0.00246 0.11530
O13 0.00067 -0.00426 -0.00149
O14 -0.00643 -0.00241 0.00713
O15 0.00045 0.00052 0.00318
O16 0.18946 0.12160 -0.21079
Ag1 -0.00174 0.00018 0.00514
Ag2 0.00124 -0.00243 -0.00358
Ag3 -0.00042 0.00224 0.00244
In1 0.00018 -0.00061 -0.01586
In2 0.00026 0.00188 -0.00661
In3 0.00043 -0.00278 -0.00435

O16 moved by -0.00243 0.01480 0.00000
N1 0.02360 0.26192 -0.10264
N2 -0.01039 -0.00803 0.00740
N3 -0.00966 0.00031 0.01319
N4 0.00279 -0.01157 -0.00608
O1 -0.00594 0.00527 0.01383
O2 -0.00070 0.00305 -0.00102
O3 -0.00368 0.00155 0.00673
O4 0.00102 -0.00544 0.00090
O5 0.04859 0.09471 -0.09554
O6 0.00294 0.01011 0.00168
O7 -0.00090 -0.02311 -0.00598
O8 0.01531 0.02550 -0.00877
O9 0.00121 -0.00181 -0.00164
O10 0.00416 0.00400 -0.01023
O11 0.00211 0.00071 -0.00594
O12 -0.00929 -0.03827 0.02667
O13 -0.00198 0.00499 0.00387
O14 -0.00167 0.01040 -0.01867
O15 0.00319 -0.00460 -0.00620
O16 -0.06341 -0.32609 0.16564
Ag1 0.00453 0.00476 0.00166
Ag2 0.00106 0.00182 0.00007
Ag3 -0.00389 -0.00545 0.00699
In1 0.00025 0.00358 0.01560
In2 0.00043 -0.00681 -0.00003
In3 0.00033 -0.00148 -0.00149

O16 moved by 0.00243 -0.01480 0.00000
N1 -0.01977 -0.24835 0.09765
N2 -0.00301 0.01206 0.00446
N3 0.00034 0.00035 -0.00540
N4 0.00168 0.01210 0.00255
O1 -0.00649 0.00092 0.01551
O2 -0.00076 0.00109 -0.00083
O3 -0.00259 -0.00613 0.00175
O4 0.00024 0.00321 -0.00142
O5 -0.02682 -0.16185 0.08358
O6 -0.00183 -0.00180 -0.00145
O7 -0.00245 -0.03500 -0.01609
O8 0.01177 0.01590 -0.00382
O9 -0.00009 -0.00332 0.00358
O10 -0.00132 0.00374 0.00466
O11 0.00202 -0.00255 0.00628
O12 -0.03446 0.07097 0.02234
O13 0.00132 -0.01008 -0.00456
O14 0.00023 -0.01004 0.02254
O15 -0.00063 0.00277 0.00550
O16 0.07950 0.35488 -0.20192
Ag1 -0.00030 -0.00680 0.00067
Ag2 0.00150 -0.00151 -0.00248
Ag3 0.00250 0.00810 -0.00552
In1 -0.00152 -0.00425 -0.01888
In2 0.00048 0.00710 -0.00739
In3 0.00047 -0.00152 -0.00128

O16 moved by -0.00244 -0.00128 0.01475
N1 -0.11556 -0.14066 0.32346
N2 -0.00316 0.00205 0.00072
N3 0.00438 0.00259 -0.01252
N4 -0.00126 0.00913 0.00632
O1 -0.00735 0.00266 0.01918
O2 -0.00073 0.00460 0.00025
O3 -0.00172 -0.00428 -0.00103
O4 0.00122 0.01223 0.01276
O5 0.00545 -0.11270 -0.00636
O6 -0.00085 0.00036 -0.00343
O7 -0.00231 -0.02693 -0.01145
O8 0.01231 0.01991 -0.00487
O9 -0.00170 -0.00703 0.00760
O10 -0.00438 0.00122 0.00937
O11 0.00200 -0.00313 0.01090
O12 -0.12242 -0.01414 0.14220
O13 0.00186 -0.01022 -0.00646
O14 0.00098 -0.01939 0.02358
O15 -0.00143 0.00396 0.00987
O16 0.22339 0.26749 -0.49085
Ag1 0.00401 0.00671 0.01442
Ag2 0.00135 -0.00421 -0.01013
Ag3 0.00226 0.00820 -0.00183
In1 0.00261 0.00212 -0.01529
In2 0.00053 0.00828 -0.01129
In3 0.00052 -0.00882 -0.00512

O16 moved by 0.00244 0.00128 -0.01475
N1 0.12951 0.17182 -0.34336
N2 -0.01016 0.00198 0.01110
N3 -0.01370 -0.00194 0.02030
N4 0.00564 -0.00867 -0.00975
O1 -0.00513 0.00353 0.01023
O2 -0.00074 -0.00036 -0.00211
O3 -0.00453 -0.00028 0.00942
O4 0.00007 -0.01413 -0.01298
O5 0.01478 0.04072 -0.00064
O6 0.00198 0.00803 0.00360
O7 -0.00106 -0.03118 -0.01050
O8 0.01474 0.02142 -0.00768
O9 0.00285 0.00196 -0.00565
O10 0.00723 0.00656 -0.01492
O11 0.00213 0.00129 -0.01061
O12 0.08441 0.04935 -0.09939
O13 -0.00249 0.00515 0.00571
O14 -0.00238 0.01950 -0.01997
O15 0.00396 -0.00580 -0.01059
O16 -0.22192 -0.25470 0.46852
Ag1 0.00022 -0.00838 -0.01186
Ag2 0.00122 0.00469 0.00788
Ag3 -0.00361 -0.00558 0.00319
In1 -0.00368 -0.00259 0.01376
In2 0.00039 -0.00805 0.00394
In3 0.00028 0.00564 0.00237

Ag1 moved by 0.01500 0.00002 -0.00002
N1 0.00151 -0.00534 0.00379
N2 -0.00673 -0.00593 0.00410
N3 -0.00496 0.00032 0.00446
N4 0.00880 0.00138 -0.00884
O1 -0.00716 0.00534 0.01678
O2 -0.00076 0.00232 -0.00011
O3 -0.00415 0.00043 0.00696
O4 0.00070 -0.00154 0.00018
O5 0.00991 -0.03470 -0.00356
O6 -0.00068 0.00303 0.00231
O7 0.00198 -0.02659 -0.01630
O8 0.01430 0.02321 -0.00689
O9 0.00063 -0.00251 0.00094
O10 0.00155 0.00394 -0.00322
O11 0.00225 -0.00067 0.00055
O12 -0.02209 0.01712 0.02260
O13 -0.00098 -0.00073 0.00220
O14 0.00064 -0.00108 -0.00079
O15 0.00142 -0.00120 -0.00064
O16 0.01604 0.02450 -0.02324
Ag1 -0.01417 -0.00249 0.00836
Ag2 0.00137 0.00160 -0.00129
Ag3 -0.00044 0.00079 0.00200
In1 0.00039 0.00115 -0.00242
In2 0.00027 -0.00103 -0.00519
In3 0.00036 -0.00133 -0.00271

Ag1 moved by -0.01500 -0.00002 0.00002
N1 -0.00474 0.00928 0.00417
N2 -0.00661 0.00995 0.00767
N3 -0.00433 0.00031 0.00330
N4 -0.00434 -0.00109 0.00529
O1 -0.00532 0.00085 0.01261
O2 -0.00070 0.00188 -0.00175
O3 -0.00215 -0.00506 0.00152
O4 0.00058 -0.00060 -0.00059
O5 0.01020 -0.03801 -0.00415
O6 0.00180 0.00534 -0.00207
O7 -0.00527 -0.03154 -0.00607
O8 0.01278 0.01814 -0.00568
O9 0.00050 -0.00261 0.00102
O10 0.00129 0.00384 -0.00232
O11 0.00188 -0.00120 -0.00026
O12 -0.02109 0.01632 0.02513
O13 0.00028 -0.00439 -0.00285
O14 -0.00204 0.00158 0.00421
O15 0.00111 -0.00061 -0.00003
O16 0.00831 0.01831 -0.02892
Ag1 0.01814 0.00063 -0.00568
Ag2 0.00120 -0.00124 -0.00107
Ag3 -0.00094 0.00187 -0.00066
In1 -0.00163 -0.00150 -0.00056
In2 0.00064 0.00135 -0.00218
In3 0.00043 -0.00181 -0.00006

Ag1 moved by -0.00243 0.01480 0.00000
N1 -0.00886 0.04259 -0.00009
N2 -0.01129 -0.00426 0.01353
N3 -0.00314 0.00328 0.00164
N4 0.01481 0.02057 -0.02472
O1 -0.00437 0.00466 0.01264
O2 -0.00062 0.00012 0.00135
O3 -0.00608 0.00847 0.01419
O4 0.00064 -0.00524 -0.00164
O5 0.01033 -0.04905 -0.00438
O6 -0.00377 -0.00563 0.00713
O7 -0.00166 -0.02565 -0.01254
O8 0.01583 0.02441 -0.00967
O9 -0.00006 -0.00491 0.00193
O10 0.00037 0.00282 -0.00041
O11 0.00200 0.00200 -0.00128
O12 -0.01879 0.01929 0.01899
O13 -0.00131 -0.00071 0.00488
O14 -0.00094 0.00773 0.00460
O15 0.00099 -0.00132 0.00025
O16 0.01034 0.02665 -0.01870
Ag1 0.00383 -0.06973 -0.00098
Ag2 0.00094 -0.00252 -0.00400
Ag3 0.00059 0.00807 0.00151
In1 -0.00074 -0.00005 0.00992
In2 0.00055 -0.00724 -0.00863
In3 0.00039 0.00565 -0.00550

Ag1 moved by 0.00243 -0.01480 0.00000
N1 0.00507 -0.03812 0.00837
N2 -0.00197 0.00875 -0.00167
N3 -0.00616 -0.00265 0.00610
N4 -0.01057 -0.02034 0.02160
O1 -0.00810 0.00144 0.01670
O2 -0.00085 0.00406 -0.00324
O3 -0.00061 -0.01425 -0.00583
O4 0.00063 0.00310 0.00121
O5 0.00977 -0.02356 -0.00345
O6 0.00486 0.01395 -0.00699
O7 -0.00173 -0.03257 -0.00956
O8 0.01120 0.01676 -0.00287
O9 0.00119 -0.00020 0.00003
O10 0.00247 0.00495 -0.00512
O11 0.00213 -0.00385 0.00156
O12 -0.02438 0.01473 0.02822
O13 0.00071 -0.00449 -0.00558
O14 -0.00044 -0.00723 -0.00102
O15 0.00153 -0.00048 -0.00091
O16 0.01389 0.01647 -0.03352
Ag1 0.00144 0.06768 0.00336
Ag2 0.00162 0.00283 0.00164
Ag3 -0.00197 -0.00540 -0.00020
In1 -0.00051 -0.00038 -0.01290
In2 0.00036 0.00758 0.00128
In3 0.00041 -0.00878 0.00276

Ag1 moved by -0.00244 -0.00128 0.01475
N1 0.01167 -0.00198 -0.01575
N2 -0.00879 0.02681 0.02290
N3 -0.00774 0.00152 0.00941
N4 0.00578 -0.01602 -0.01392
O1 -0.00400 -0.00111 0.00496
O2 -0.00069 0.00283 -0.00382
O3 -0.00435 -0.00213 0.00952
O4 0.00057 -0.00404 -0.00129
O5 0.00660 -0.03418 -0.00040
O6 -0.00026 0.00769 0.00194
O7 -0.01026 -0.03943 -0.00127
O8 0.01405 0.01325 -0.00612
O9 0.00117 -0.00212 -0.00122
O10 0.00331 0.00436 -0.00643
O11 0.00245 0.00134 -0.01016
O12 -0.02712 0.01580 0.03554
O13 -0.00280 0.00238 0.00800
O14 0.00005 0.00378 0.01781
O15 0.00212 -0.00389 -0.00498
O16 0.00779 0.02013 -0.01487
Ag1 0.01128 0.00396 -0.05906
Ag2 0.00073 -0.00397 0.00758
Ag3 -0.00157 0.00246 -0.00118
In1 -0.00084 0.01200 0.00968
In2 0.00049 -0.00797 0.01114
In3 0.00035 -0.00143 0.00200

Ag1 moved by 0.00244 0.00128 -0.01475
N1 -0.01519 0.00549 0.02423
N2 -0.00450 -0.02297 -0.01132
N3 -0.00158 -0.00085 -0.00160
N4 -0.00128 0.01647 0.01020
O1 -0.00842 0.00732 0.02438
O2 -0.00078 0.00139 0.00199
O3 -0.00197 -0.00230 -0.00103
O4 0.00071 0.00186 0.00091
O5 0.01356 -0.03841 -0.00741
O6 0.00131 0.00061 -0.00167
O7 0.00768 -0.01874 -0.02211
O8 0.01303 0.02816 -0.00646
O9 -0.00004 -0.00300 0.00317
O10 -0.00046 0.00341 0.00086
O11 0.00167 -0.00317 0.01041
O12 -0.01606 0.01796 0.01194
O13 0.00210 -0.00761 -0.00843
O14 -0.00138 -0.00267 -0.01230
O15 0.00043 0.00205 0.00427
O16 0.01662 0.02239 -0.03756
Ag1 -0.00791 -0.00630 0.06079
Ag2 0.00181 0.00440 -0.01000
Ag3 0.00020 0.00020 0.00258
In1 -0.00042 -0.01209 -0.01260
In2 0.00043 0.00808 -0.01839
In3 0.00044 -0.00169 -0.00484

Ag2 moved by 0.01500 0.00002 -0.00002
N1 -0.00101 0.00164 0.00288
N2 -0.00190 0.00456 0.00402
N3 0.00122 -0.00402 -0.00343
N4 0.00267 -0.00012 -0.00264
O1 -0.00595 0.00408 0.01365
O2 -0.00066 0.00265 -0.00113
O3 -0.00338 -0.00230 0.00488
O4 0.00060 -0.00117 -0.00041
O5 0.00983 -0.03662 -0.00396
O6 0.00046 0.00419 0.00031
O7 0.00319 -0.02834 -0.00906
O8 0.01348 0.01820 -0.00516
O9 0.00075 -0.00215 0.00306
O10 0.00090 0.00722 0.00057
O11 0.00301 -0.00372 -0.00637
O12 -0.02196 0.01689 0.02528
O13 -0.00046 -0.00193 0.00035
O14 -0.00042 -0.00036 0.00293
O15 -0.00088 -0.00048 0.00232
O16 0.01222 0.02099 -0.02611
Ag1 0.00214 -0.00111 0.00067
Ag2 -0.01375 0.00095 0.00307
Ag3 -0.00088 0.00207 0.00065
In1 -0.00076 0.00197 -0.00224
In2 0.00117 -0.00119 -0.00307
In3 0.00037 -0.00191 -0.00103

Ag2 moved by -0.01500 -0.00002 0.00002
N1 -0.00231 0.00200 0.00531
N2 -0.01147 -0.00091 0.00768
N3 -0.01045 0.00488 0.01114
N4 0.00174 0.00067 -0.00083
O1 -0.00657 0.00205 0.01583
O2 -0.00080 0.00150 -0.00072
O3 -0.00288 -0.00228 0.00355
O4 0.00067 -0.00099 0.00003
O5 0.01029 -0.03602 -0.00381
O6 0.00065 0.00416 -0.00012
O7 -0.00668 -0.03018 -0.01241
O8 0.01363 0.02320 -0.00734
O9 0.00034 -0.00305 -0.00107
O10 0.00194 0.00072 -0.00609
O11 0.00102 0.00191 0.00665
O12 -0.02122 0.01658 0.02244
O13 -0.00017 -0.00317 -0.00109
O14 -0.00099 0.00089 0.00050
O15 0.00345 -0.00129 -0.00300
O16 0.01214 0.02141 -0.02622
Ag1 0.00197 -0.00044 0.00182
Ag2 0.01652 -0.00017 -0.00605
Ag3 -0.00051 0.00059 0.00073
In1 -0.00049 -0.00238 -0.00083
In2 -0.00023 0.00151 -0.00428
In3 0.00043 -0.00118 -0.00180

Ag2 moved by -0.00243 0.01480 0.00000
N1 -0.00850 0.00486 0.01300
N2 0.00246 0.03101 -0.00721
N3 -0.00044 0.02538 -0.01002
N4 0.00405 0.00325 -0.00404
O1 -0.00950 0.00731 0.01981
O2 -0.00088 -0.00189 -0.00189
O3 -0.00408 -0.00369 0.00619
O4 0.00080 -0.00292 0.00228
O5 0.01006 -0.03614 -0.00547
O6 -0.00030 0.00161 0.00114
O7 -0.00537 -0.02801 -0.01859
O8 0.01146 0.01143 -0.00098
O9 -0.00249 -0.01159 0.00529
O10 -0.00020 0.00752 0.00591
O11 -0.00105 0.00707 0.00972
O12 -0.01768 0.01628 0.02545
O13 -0.00054 -0.00316 0.00004
O14 -0.00084 0.00347 0.00019
O15 0.00069 -0.00008 -0.00009
O16 0.01477 0.02332 -0.03004
Ag1 0.00345 -0.00316 -0.00286
Ag2 0.00443 -0.05847 -0.00458
Ag3 -0.00174 0.00784 0.00298
In1 -0.00044 -0.00807 -0.00624
In2 0.00142 0.00097 0.00573
In3 0.00048 0.00588 -0.00571

Ag2 moved by 0.00243 -0.01480 0.00000
N1 0.00514 -0.00124 -0.00477
N2 -0.01600 -0.02718 0.01945
N3 -0.00886 -0.02431 0.01759
N4 0.00036 -0.00269 0.00058
O1 -0.00304 -0.00166 0.00944
O2 -0.00058 0.00605 0.00005
O3 -0.00218 -0.00089 0.00224
O4 0.00048 0.00076 -0.00265
O5 0.01006 -0.03647 -0.00231
O6 0.00141 0.00673 -0.00095
O7 0.00221 -0.03040 -0.00312
O8 0.01557 0.02985 -0.01161
O9 0.00359 0.00649 -0.00334
O10 0.00321 0.00079 -0.01132
O11 0.00519 -0.00881 -0.00969
O12 -0.02546 0.01722 0.02251
O13 -0.00009 -0.00195 -0.00079
O14 -0.00057 -0.00293 0.00322
O15 0.00170 -0.00159 -0.00078
O16 0.00960 0.01907 -0.02231
Ag1 0.00067 0.00161 0.00533
Ag2 -0.00177 0.05860 0.00191
Ag3 0.00036 -0.00515 -0.00159
In1 -0.00080 0.00763 0.00317
In2 -0.00051 -0.00057 -0.01311
In3 0.00031 -0.00898 0.00289

Ag2 moved by -0.00244 -0.00128 0.01475
N1 -0.01549 0.00950 0.02300
N2 -0.00395 -0.02636 -0.01111
N3 0.00191 -0.01298 -0.01171
N4 -0.00164 0.00249 0.00502
O1 -0.00783 0.00800 0.02560
O2 -0.00091 -0.00180 -0.00153
O3 -0.00101 -0.00193 -0.00044
O4 0.00071 -0.00020 -0.00236
O5 0.01274 -0.04034 -0.00699
O6 0.00127 0.00475 -0.00250
O7 -0.00475 -0.02894 0.00567
O8 0.01247 0.02815 -0.00504
O9 -0.00094 -0.00051 0.00416
O10 -0.00074 0.00517 0.00368
O11 -0.00640 0.00708 0.03783
O12 -0.01159 0.02170 0.03346
O13 0.00060 -0.00639 -0.00580
O14 -0.00070 0.00302 -0.00844
O15 0.00072 0.00247 0.01149
O16 0.01432 0.02266 -0.03432
Ag1 0.00184 -0.00338 0.01024
Ag2 0.00794 0.00305 -0.09415
Ag3 0.00025 0.00139 -0.00014
In1 -0.00108 -0.00959 0.01379
In2 0.00180 0.01459 0.00997
In3 0.00045 -0.00159 0.00064

Ag2 moved by 0.00244 0.00128 -0.01475
N1 0.01198 -0.00561 -0.01454
N2 -0.00936 0.03042 0.02282
N3 -0.01128 0.01358 0.01953
N4 0.00607 -0.00198 -0.00855
O1 -0.00470 -0.00181 0.00381
O2 -0.00055 0.00603 -0.00033
O3 -0.00525 -0.00264 0.00890
O4 0.00056 -0.00197 0.00194
O5 0.00738 -0.03234 -0.00084
O6 -0.00017 0.00360 0.00271
O7 0.00108 -0.02985 -0.02731
O8 0.01454 0.01315 -0.00745
O9 0.00214 -0.00450 -0.00224
O10 0.00354 0.00257 -0.00921
O11 0.01138 -0.01008 -0.04127
O12 -0.03135 0.01244 0.01544
O13 -0.00125 0.00133 0.00509
O14 -0.00070 -0.00252 0.01193
O15 0.00164 -0.00405 -0.01239
O16 0.01004 0.01964 -0.01802
Ag1 0.00229 0.00174 -0.00772
Ag2 -0.00568 -0.00175 0.09413
Ag3 -0.00161 0.00129 0.00144
In1 -0.00015 0.00941 -0.01699
In2 -0.00093 -0.01455 -0.01752
In3 0.00034 -0.00156 -0.00336

Ag3 moved by 0.01500 0.00002 -0.00002
N1 -0.00207 0.00925 0.00246
N2 -0.01302 -0.00113 0.00934
N3 -0.00019 0.00025 -0.00259
N4 -0.00224 -0.00173 0.00346
O1 -0.00517 0.00390 0.01325
O2 -0.00071 0.00186 -0.00129
O3 -0.00121 -0.00073 0.00267
O4 0.00061 -0.00076 0.00050
O5 0.02298 -0.03906 -0.00131
O6 0.00156 0.00528 -0.00114
O7 -0.00064 -0.02649 -0.01127
O8 0.02412 0.00538 -0.00416
O9 -0.00018 -0.00345 0.00236
O10 0.00131 -0.00174 -0.00693
O11 0.00208 -0.00071 0.00003
O12 -0.02080 0.01521 0.02222
O13 0.00070 -0.00312 -0.00253
O14 -0.00068 -0.00011 0.00234
O15 -0.00003 -0.00012 0.00160
O16 0.01195 0.01794 -0.02350
Ag1 0.00231 0.00056 0.00049
Ag2 0.00110 -0.00090 -0.00036
Ag3 -0.02201 0.02186 0.00229
In1 -0.00060 -0.00055 -0.00336
In2 0.00044 0.00060 -0.00272
In3 0.00041 -0.00148 -0.00186

Ag3 moved by -0.01500 -0.00002 0.00002
N1 -0.00125 -0.00586 0.00579
N2 -0.00034 0.00522 0.00249
N3 -0.00921 0.00023 0.01035
N4 0.00665 0.00217 -0.00702
O1 -0.00730 0.00227 0.01614
O2 -0.00075 0.00234 -0.00056
O3 -0.00503 -0.00374 0.00584
O4 0.00066 -0.00140 -0.00091
O5 -0.00279 -0.03430 -0.00560
O6 -0.00043 0.00309 0.00136
O7 -0.00272 -0.03166 -0.01074
O8 0.00302 0.03645 -0.00856
O9 0.00133 -0.00164 -0.00042
O10 0.00148 0.00954 0.00125
O11 0.00205 -0.00113 0.00024
O12 -0.02232 0.01828 0.02543
O13 -0.00135 -0.00195 0.00180
O14 -0.00074 0.00062 0.00112
O15 0.00260 -0.00169 -0.00233
O16 0.01241 0.02453 -0.02886
Ag1 0.00182 -0.00214 0.00197
Ag2 0.00146 0.00128 -0.00200
Ag3 0.02055 -0.01874 -0.00147
In1 -0.00065 0.00022 0.00032
In2 0.00047 -0.00034 -0.00466
In3 0.00039 -0.00165 -0.00093

Ag3 moved by -0.00243 0.01480 0.00000
N1 0.00086 0.02701 -0.00969
N2 0.00743 0.03926 -0.00661
N3 -0.01649 -0.01070 0.02597
N4 -0.00580 -0.00425 0.01854
O1 -0.00896 -0.00309 0.01949
O2 -0.00081 0.00433 -0.00097
O3 0.00416 0.00622 0.00110
O4 0.00055 0.00094 -0.00041
O5 0.00837 -0.03768 -0.01507
O6 0.00261 0.01001 -0.00328
O7 -0.00376 -0.04165 -0.01255
O8 -0.01413 0.04000 -0.00947
O9 0.00336 0.00472 -0.00331
O10 -0.00028 0.02628 0.00623
O11 0.00203 -0.00370 0.00098
O12 -0.02323 0.01236 0.02596
O13 0.00196 -0.00429 -0.00602
O14 -0.00060 -0.00263 0.00246
O15 0.00445 -0.00199 -0.00743
O16 0.01136 0.01479 -0.02045
Ag1 0.00149 0.00565 0.00297
Ag2 0.00203 0.00695 -0.00058
Ag3 0.02331 -0.08752 -0.00291
In1 -0.00065 0.00332 -0.00226
In2 0.00040 0.00334 -0.00428
In3 0.00034 -0.00769 0.00161

Ag3 moved by 0.00243 -0.01480 0.00000
N1 -0.00445 -0.02341 0.01831
N2 -0.02092 -0.03480 0.01835
N3 0.00723 0.01144 -0.01831
N4 0.01025 0.00477 -0.02186
O1 -0.00343 0.00923 0.00975
O2 -0.00066 -0.00013 -0.00089
O3 -0.01019 -0.01053 0.00769
O4 0.00072 -0.00310 -0.00001
O5 0.01209 -0.03517 0.00776
O6 -0.00149 -0.00168 0.00346
O7 0.00041 -0.01634 -0.00933
O8 0.03968 0.00399 -0.00411
O9 -0.00227 -0.00987 0.00528
O10 0.00349 -0.01931 -0.01295
O11 0.00210 0.00186 -0.00072
O12 -0.01980 0.02088 0.02161
O13 -0.00263 -0.00076 0.00529
O14 -0.00082 0.00314 0.00098
O15 -0.00188 0.00010 0.00669
O16 0.01300 0.02756 -0.03193
Ag1 0.00265 -0.00721 -0.00051
Ag2 0.00053 -0.00663 -0.00180
Ag3 -0.02399 0.08815 0.00546
In1 -0.00059 -0.00364 -0.00076
In2 0.00051 -0.00310 -0.00307
In3 0.00045 0.00456 -0.00436

Ag3 moved by -0.00244 -0.00128 0.01475
N1 0.00430 -0.03227 0.00341
N2 -0.01088 -0.01460 0.00839
N3 -0.01431 0.00823 0.02633
N4 0.00177 0.01691 0.01254
O1 -0.00670 0.00635 0.01397
O2 -0.00074 0.00311 -0.00524
O3 -0.00024 -0.00076 0.00511
O4 0.00055 -0.00027 -0.00521
O5 0.00603 -0.03203 0.00917
O6 -0.00169 0.00067 -0.00158
O7 -0.00020 -0.02149 -0.00723
O8 0.01985 0.01907 -0.01052
O9 0.00095 -0.00408 -0.00453
O10 0.00100 0.01738 0.00062
O11 0.00233 -0.00232 -0.00412
O12 -0.02487 0.02432 0.03046
O13 0.00107 -0.00933 -0.00680
O14 -0.00079 -0.00064 -0.00250
O15 0.00445 -0.00648 -0.00999
O16 0.01050 0.02821 -0.02936
Ag1 0.00337 -0.00049 -0.00038
Ag2 0.00121 0.00206 -0.00196
Ag3 0.00275 0.00210 -0.04378
In1 -0.00060 0.00107 0.00733
In2 0.00048 0.00136 0.00356
In3 0.00043 -0.00609 0.01232

Ag3 moved by 0.00244 0.00128 -0.01475
N1 -0.00783 0.03605 0.00482
N2 -0.00254 0.01871 0.00357
N3 0.00508 -0.00796 -0.01879
N4 0.00278 -0.01594 -0.01590
O1 -0.00574 -0.00017 0.01537
O2 -0.00072 0.00108 0.00337
O3 -0.00601 -0.00365 0.00351
O4 0.00072 -0.00186 0.00481
O5 0.01388 -0.04139 -0.01657
O6 0.00273 0.00762 0.00206
O7 -0.00317 -0.03665 -0.01482
O8 0.00732 0.02218 -0.00184
O9 0.00021 -0.00095 0.00639
O10 0.00212 -0.01026 -0.00664
O11 0.00180 0.00046 0.00440
O12 -0.01819 0.00904 0.01711
O13 -0.00170 0.00416 0.00607
O14 -0.00063 0.00113 0.00598
O15 -0.00188 0.00465 0.00928
O16 0.01384 0.01407 -0.02286
Ag1 0.00075 -0.00104 0.00281
Ag2 0.00135 -0.00169 -0.00037
Ag3 -0.00434 0.00195 0.04468
In1 -0.00064 -0.00140 -0.01043
In2 0.00044 -0.00106 -0.01091
In3 0.00037 0.00293 -0.01508

In1 moved by 0.01500 0.00002 -0.00002
N1 0.00011 0.00145 0.00235
N2 -0.00656 0.00222 0.00586
N3 -0.00928 0.00086 0.00687
N4 0.00206 0.00048 -0.00174
O1 -0.00615 0.00305 0.01471
O2 -0.00132 0.00175 -0.00092
O3 -0.00313 -0.00229 0.00426
O4 -0.00032 0.00354 -0.00006
O5 0.00996 -0.03656 -0.00399
O6 0.00077 0.00410 0.00017
O7 -0.00166 -0.02912 -0.01105
O8 0.01349 0.02058 -0.00626
O9 0.00099 -0.00346 0.00120
O10 0.00197 0.00460 -0.00170
O11 0.00884 -0.00090 -0.00012
O12 -0.02135 0.01718 0.02303
O13 -0.00113 -0.00264 -0.00054
O14 0.19574 -0.00436 -0.00113
O15 0.00591 0.00007 -0.00462
O16 0.01137 0.02197 -0.02305
Ag1 0.00307 -0.00075 0.00116
Ag2 0.00116 0.00031 -0.00171
Ag3 -0.00067 0.00131 0.00070
In1 -0.21640 -0.00076 0.00162
In2 0.01083 -0.00058 -0.00341
In3 0.00171 -0.00204 -0.00163

In1 moved by -0.01500 -0.00002 0.00002
N1 -0.00371 0.00213 0.00592
N2 -0.00677 0.00189 0.00597
N3 -0.00019 -0.00001 0.00105
N4 0.00235 0.00005 -0.00173
O1 -0.00633 0.00312 0.01469
O2 -0.00014 0.00238 -0.00095
O3 -0.00313 -0.00228 0.00419
O4 0.00147 -0.00779 -0.00039
O5 0.01019 -0.03607 -0.00381
O6 0.00033 0.00423 0.00002
O7 -0.00170 -0.02902 -0.01097
O8 0.01356 0.02075 -0.00629
O9 0.00014 -0.00176 0.00073
O10 0.00098 0.00315 -0.00398
O11 -0.00473 -0.00087 0.00027
O12 -0.02166 0.01627 0.02457
O13 0.00051 -0.00246 -0.00021
O14 -0.19720 -0.00559 -0.00161
O15 -0.00330 -0.00193 0.00424
O16 0.01310 0.02048 -0.02932
Ag1 0.00104 -0.00084 0.00123
Ag2 0.00143 0.00001 -0.00068
Ag3 -0.00072 0.00136 0.00067
In1 0.21531 0.01323 0.00138
In2 -0.00993 0.00042 -0.00383
In3 -0.00090 -0.00086 -0.00115

In1 moved by -0.00243 0.01480 0.00000
N1 0.00226 0.00056 -0.00395
N2 -0.00197 0.00636 0.00094
N3 -0.01257 -0.00011 0.02378
N4 0.00454 0.02687 0.00546
O1 -0.00844 0.00074 0.01962
O2 -0.00121 -0.02940 -0.00387
O3 -0.00515 -0.00891 0.00357
O4 0.00512 0.19978 0.00993
O5 0.00944 -0.03123 -0.00251
O6 -0.00229 -0.01537 0.00531
O7 -0.00232 -0.03128 -0.01029
O8 0.01104 0.01658 -0.00384
O9 0.00282 0.00488 -0.00763
O10 0.00745 0.00665 -0.01172
O11 -0.00008 0.01937 -0.00282
O12 -0.02516 0.01840 0.02543
O13 0.00195 -0.01583 -0.00911
O14 -0.02990 0.09469 0.04343
O15 0.00210 0.00030 -0.00885
O16 0.01278 0.02514 -0.02391
Ag1 0.00323 -0.00036 0.01357
Ag2 0.00345 -0.00732 -0.01093
Ag3 -0.00108 0.00474 0.00213
In1 0.02590 -0.41885 -0.04850
In2 -0.00168 0.07368 -0.01198
In3 -0.00023 0.05992 0.00674

In1 moved by 0.00243 -0.01480 0.00000
N1 -0.00580 0.00285 0.01219
N2 -0.01137 -0.00225 0.01093
N3 0.00324 0.00043 -0.01592
N4 -0.00001 -0.02638 -0.00913
O1 -0.00402 0.00544 0.00976
O2 -0.00026 0.03366 0.00200
O3 -0.00113 0.00434 0.00494
O4 -0.00290 -0.18481 -0.00915
O5 0.01070 -0.04131 -0.00525
O6 0.00336 0.02368 -0.00506
O7 -0.00105 -0.02687 -0.01174
O8 0.01602 0.02474 -0.00871
O9 -0.00167 -0.00982 0.00949
O10 -0.00463 0.00115 0.00624
O11 0.00412 -0.02363 0.00526
O12 -0.01785 0.01505 0.02215
O13 -0.00265 0.01085 0.00852
O14 0.03193 -0.09493 -0.04185
O15 0.00045 -0.00194 0.00812
O16 0.01164 0.01742 -0.02845
Ag1 0.00091 -0.00111 -0.01112
Ag2 -0.00089 0.00773 0.00857
Ag3 -0.00030 -0.00210 -0.00081
In1 -0.03158 0.40462 0.04323
In2 0.00277 -0.07438 0.00515
In3 0.00097 -0.06243 -0.00934

In1 moved by -0.00244 -0.00128 0.01475
N1 -0.02743 -0.03557 0.04081
N2 -0.01216 0.00638 0.01587
N3 -0.01590 0.03904 0.04570
N4 0.00329 0.00111 -0.00056
O1 -0.00249 0.00247 0.00619
O2 -0.00032 0.00914 0.00425
O3 -0.00449 -0.00260 0.00470
O4 0.00020 -0.00547 0.01232
O5 0.01248 -0.02030 -0.01054
O6 0.00031 0.00162 0.00251
O7 -0.00113 -0.03225 -0.01721
O8 0.01561 0.02123 -0.00940
O9 0.00194 -0.01750 0.00128
O10 0.00800 0.00078 -0.02252
O11 0.00118 -0.00854 0.03753
O12 -0.01014 0.01758 0.00488
O13 0.00062 -0.00320 0.00136
O14 -0.03250 0.02842 0.05289
O15 0.00459 -0.02208 -0.01521
O16 0.02600 0.04020 -0.03805
Ag1 0.00088 0.01029 0.01215
Ag2 0.00045 -0.00404 0.01464
Ag3 -0.00245 0.00002 0.00903
In1 0.03439 -0.00737 -0.09792
In2 -0.00118 -0.01726 -0.03604
In3 0.00025 -0.00209 -0.01865

In1 moved by 0.00244 0.00128 -0.01475
N1 0.02418 0.03975 -0.03307
N2 -0.00113 -0.00239 -0.00413
N3 0.00673 -0.03795 -0.03768
N4 0.00103 -0.00052 -0.00273
O1 -0.01001 0.00372 0.02330
O2 -0.00115 -0.00487 -0.00606
O3 -0.00171 -0.00197 0.00361
O4 0.00098 0.00191 -0.01272
O5 0.00761 -0.05251 0.00282
O6 0.00080 0.00673 -0.00239
O7 -0.00225 -0.02580 -0.00475
O8 0.01144 0.02013 -0.00315
O9 -0.00083 0.01221 0.00076
O10 -0.00526 0.00691 0.01708
O11 0.00294 0.00465 -0.03542
O12 -0.03292 0.01578 0.04280
O13 -0.00123 -0.00199 -0.00223
O14 0.03281 -0.02840 -0.04849
O15 -0.00218 0.02030 0.01494
O16 -0.00187 0.00224 -0.01546
Ag1 0.00328 -0.01206 -0.00965
Ag2 0.00212 0.00432 -0.01694
Ag3 0.00110 0.00268 -0.00769
In1 -0.03706 0.01070 0.09327
In2 0.00204 0.01768 0.02829
In3 0.00055 -0.00123 0.01572

In2 moved by 0.01500 0.00002 -0.00002
N1 -0.00161 0.00201 0.00404
N2 -0.00589 0.00281 0.00454
N3 -0.00474 0.00060 0.00378
N4 -0.00260 0.00030 0.00096
O1 -0.00567 0.00154 0.01657
O2 -0.00070 0.01688 -0.00100
O3 -0.00252 -0.00122 0.00593
O4 0.00009 -0.00145 -0.00023
O5 0.01007 -0.03648 -0.00392
O6 0.00091 0.00337 0.00023
O7 -0.00173 -0.02890 -0.01112
O8 0.01370 0.02069 -0.00672
O9 0.00084 -0.00276 0.00117
O10 0.00136 0.00387 -0.00266
O11 0.17701 0.00425 0.00357
O12 -0.02150 0.01670 0.02376
O13 0.00620 -0.00132 -0.00512
O14 0.00515 0.00067 0.00112
O15 0.00059 -0.00091 -0.00046
O16 0.01239 0.02121 -0.02608
Ag1 0.00188 -0.00070 0.00122
Ag2 0.00196 0.00128 0.00044
Ag3 -0.00070 0.00127 0.00067
In1 0.00977 -0.00035 -0.00156
In2 -0.19603 -0.02064 -0.00759
In3 0.00178 -0.00272 -0.00155

In2 moved by -0.01500 -0.00002 0.00002
N1 -0.00186 0.00162 0.00422
N2 -0.00734 0.00125 0.00723
N3 -0.00454 0.00004 0.00396
N4 0.00716 -0.00007 -0.00461
O1 -0.00684 0.00466 0.01290
O2 -0.00048 -0.01079 -0.00091
O3 -0.00385 -0.00330 0.00266
O4 0.00118 -0.00066 -0.00017
O5 0.01007 -0.03616 -0.00386
O6 0.00022 0.00513 -0.00003
O7 -0.00165 -0.02920 -0.01087
O8 0.01333 0.02063 -0.00581
O9 0.00028 -0.00235 0.00080
O10 0.00147 0.00390 -0.00288
O11 -0.17275 0.00308 0.00314
O12 -0.02157 0.01675 0.02389
O13 -0.00687 -0.00373 0.00389
O14 -0.00658 -0.00041 0.00257
O15 0.00193 -0.00090 -0.00019
O16 0.01201 0.02123 -0.02632
Ag1 0.00226 -0.00081 0.00127
Ag2 0.00056 -0.00089 -0.00277
Ag3 -0.00068 0.00138 0.00065
In1 -0.01100 0.00047 -0.00166
In2 0.19654 0.00977 -0.00587
In3 -0.00100 -0.00062 -0.00121

In2 moved by -0.00243 0.01480 0.00000
N1 -0.00027 0.01398 0.00000
N2 -0.00164 -0.00857 -0.00537
N3 -0.00492 0.02609 0.01148
N4 -0.00657 0.00114 0.01985
O1 -0.00831 0.00837 0.01999
O2 0.00924 0.18774 0.00290
O3 0.00254 -0.00005 -0.00466
O4 0.00086 -0.03210 -0.00405
O5 0.01032 -0.04429 -0.00347
O6 0.00357 0.01122 -0.00969
O7 -0.00399 -0.01870 -0.00690
O8 0.01379 0.02295 -0.00510
O9 -0.00099 -0.02172 0.00568
O10 -0.00018 -0.00246 -0.00294
O11 -0.02408 0.08531 0.04302
O12 -0.02187 0.01516 0.02587
O13 0.00082 -0.00003 -0.00811
O14 -0.00055 0.04374 -0.02057
O15 0.00424 -0.01332 -0.00879
O16 0.01049 0.01397 -0.01890
Ag1 0.00092 -0.00841 -0.00768
Ag2 -0.00015 0.00051 0.01301
Ag3 -0.00023 0.00465 0.00226
In1 -0.00303 0.07433 -0.01305
In2 0.02022 -0.41942 -0.02990
In3 -0.00025 0.05990 0.00515

In2 moved by 0.00243 -0.01480 0.00000
N1 -0.00320 -0.01030 0.00824
N2 -0.01165 0.01261 0.01720
N3 -0.00448 -0.02545 -0.00356
N4 0.01105 -0.00014 -0.02341
O1 -0.00414 -0.00218 0.00944
O2 -0.01236 -0.20073 -0.00519
O3 -0.00878 -0.00460 0.01301
O4 0.00042 0.02990 0.00365
O5 0.00982 -0.02836 -0.00431
O6 -0.00253 -0.00308 0.01002
O7 0.00063 -0.03942 -0.01513
O8 0.01322 0.01835 -0.00744
O9 0.00215 0.01667 -0.00376
O10 0.00304 0.01024 -0.00266
O11 0.02519 -0.08659 -0.04094
O12 -0.02120 0.01828 0.02176
O13 -0.00145 -0.00527 0.00738
O14 -0.00069 -0.03971 0.02079
O15 -0.00166 0.01141 0.00798
O16 0.01390 0.02843 -0.03345
Ag1 0.00320 0.00681 0.01014
Ag2 0.00271 -0.00024 -0.01538
Ag3 -0.00115 -0.00196 -0.00089
In1 0.00160 -0.07370 0.00945
In2 -0.01476 0.43271 0.02514
In3 0.00113 -0.06370 -0.00806

In2 moved by -0.00244 -0.00128 0.01475
N1 -0.00963 0.00061 0.01372
N2 -0.03270 0.00615 0.04722
N3 -0.00440 0.00307 0.00661
N4 -0.00546 0.04656 0.03952
O1 0.00613 -0.00074 -0.01200
O2 -0.00189 -0.00755 0.01055
O3 0.00140 -0.00718 -0.01507
O4 0.00086 0.00613 0.00543
O5 0.01186 -0.03718 -0.00606
O6 0.00032 -0.01355 0.00238
O7 0.00227 -0.03622 -0.02375
O8 0.02280 0.03129 -0.02014
O9 0.00017 -0.00567 0.00265
O10 0.00046 0.00318 -0.00336
O11 -0.02665 0.02570 0.05562
O12 -0.01792 0.01458 0.01693
O13 0.00258 -0.02440 -0.01018
O14 -0.00221 -0.02345 0.05231
O15 0.00249 -0.00288 -0.00011
O16 0.01517 0.02597 -0.03366
Ag1 0.00073 -0.00527 0.01606
Ag2 0.00188 0.00952 0.01193
Ag3 0.00024 0.00059 0.00789
In1 -0.00204 -0.01501 -0.03325
In2 0.03340 0.00937 -0.11126
In3 0.00015 -0.00364 -0.01995

In2 moved by 0.00244 0.00128 -0.01475
N1 0.00610 0.00305 -0.00541
N2 0.01904 -0.00199 -0.03480
N3 -0.00481 -0.00245 0.00098
N4 0.00970 -0.04642 -0.04324
O1 -0.01839 0.00677 0.04122
O2 0.00059 0.01320 -0.01260
O3 -0.00755 0.00267 0.02339
O4 0.00042 -0.00834 -0.00588
O5 0.00830 -0.03547 -0.00173
O6 0.00081 0.02206 -0.00226
O7 -0.00559 -0.02199 0.00165
O8 0.00433 0.01010 0.00747
O9 0.00094 0.00055 -0.00062
O10 0.00233 0.00457 -0.00206
O11 0.02900 -0.02672 -0.05610
O12 -0.02511 0.01883 0.03066
O13 -0.00302 0.01917 0.00876
O14 0.00075 0.02688 -0.05098
O15 0.00001 0.00114 -0.00043
O16 0.00924 0.01645 -0.01879
Ag1 0.00338 0.00379 -0.01362
Ag2 0.00069 -0.00899 -0.01438
Ag3 -0.00161 0.00203 -0.00654
In1 0.00085 0.01455 0.03056
In2 -0.03106 -0.01409 0.10751
In3 0.00065 0.00067 0.01728

In3 moved by 0.01500 0.00002 -0.00002
N1 -0.00159 0.00216 0.00404
N2 -0.00667 0.00234 0.00605
N3 -0.00393 0.00383 0.00165
N4 0.00297 0.00192 -0.00512
O1 -0.00636 0.00290 0.01445
O2 0.11681 0.00783 0.00066
O3 -0.00351 -0.00109 0.00365
O4 0.11209 -0.00295 -0.00043
O5 0.00997 -0.03654 -0.00392
O6 -0.00108 0.00307 0.00339
O7 -0.00164 -0.02912 -0.01100
O8 0.01353 0.02062 -0.00635
O9 0.00036 -0.00318 -0.00086
O10 0.00041 0.00425 -0.00304
O11 0.00127 -0.00125 -0.00003
O12 -0.02155 0.01670 0.02391
O13 -0.00047 -0.00253 -0.00029
O14 -0.00157 0.00020 0.00172
O15 0.00150 -0.00156 -0.00090
O16 0.01216 0.02112 -0.02605
Ag1 0.00203 -0.00079 0.00117
Ag2 0.00125 0.00029 -0.00112
Ag3 -0.00067 0.00127 0.00068
In1 0.00068 -0.00044 -0.00147
In2 0.00185 -0.00027 -0.00374
In3 -0.22784 -0.00877 0.00297

In3 moved by -0.01500 -0.00002 0.00002
N1 -0.00185 0.00156 0.00417
N2 -0.00672 0.00174 0.00585
N3 -0.00530 -0.00294 0.00610
N4 0.00133 -0.00164 0.00164
O1 -0.00610 0.00328 0.01488
O2 -0.11825 0.00489 -0.00081
O3 -0.00269 -0.00341 0.00475
O4 -0.11087 -0.00735 -0.00195
O5 0.01018 -0.03616 -0.00385
O6 0.00220 0.00530 -0.00290
O7 -0.00171 -0.02903 -0.01104
O8 0.01356 0.02075 -0.00623
O9 0.00082 -0.00196 0.00257
O10 0.00237 0.00345 -0.00247
O11 0.00286 -0.00063 0.00028
O12 -0.02154 0.01674 0.02376
O13 -0.00018 -0.00244 -0.00036
O14 0.00015 0.00034 0.00177
O15 0.00106 -0.00038 0.00016
O16 0.01223 0.02127 -0.02625
Ag1 0.00210 -0.00080 0.00128
Ag2 0.00131 0.00009 -0.00123
Ag3 -0.00070 0.00140 0.00066
In1 -0.00193 0.00015 -0.00158
In2 -0.00092 0.00048 -0.00365
In3 0.22860 0.00529 -0.00553

In3 moved by -0.00243 0.01480 0.00000
N1 -0.00502 -0.00243 0.01042
N2 -0.01244 0.00568 0.01681
N3 0.00848 0.00878 -0.03072
N4 0.01532 0.01084 -0.03423
O1 -0.00437 0.00228 0.00575
O2 -0.01936 0.09517 0.01471
O3 -0.00849 -0.00436 0.01411
O4 -0.01439 0.08472 0.01694
O5 0.01068 -0.03423 -0.00522
O6 -0.00250 0.00491 -0.00268
O7 0.00032 -0.03423 -0.01415
O8 0.01479 0.02187 -0.00813
O9 -0.00175 -0.00161 0.00182
O10 -0.00433 0.00199 0.00720
O11 0.00277 -0.02295 -0.00068
O12 -0.01977 0.01656 0.02293
O13 -0.00270 -0.00473 0.01180
O14 -0.00042 -0.02173 0.00148
O15 -0.00141 -0.00243 0.01409
O16 0.01335 0.02141 -0.03322
Ag1 0.00229 0.00646 0.00202
Ag2 0.00092 0.00754 -0.00061
Ag3 -0.00060 -0.00476 -0.00438
In1 -0.00148 0.06078 0.00316
In2 -0.00094 0.06202 -0.00066
In3 0.03105 -0.27755 -0.00855

In3 moved by 0.00243 -0.01480 0.00000
N1 0.00156 0.00621 -0.00223
N2 -0.00094 -0.00164 -0.00490
N3 -0.01785 -0.00752 0.03900
N4 -0.01090 -0.01085 0.03028
O1 -0.00807 0.00390 0.02356
O2 0.01541 -0.08822 -0.01562
O3 0.00230 -0.00007 -0.00571
O4 0.01804 -0.08951 -0.01845
O5 0.00947 -0.03848 -0.00255
O6 0.00363 0.00352 0.00275
O7 -0.00368 -0.02388 -0.00788
O8 0.01228 0.01949 -0.00444
O9 0.00284 -0.00362 0.00015
O10 0.00712 0.00562 -0.01272
O11 0.00135 0.02111 0.00097
O12 -0.02330 0.01686 0.02473
O13 0.00202 -0.00022 -0.01223
O14 -0.00099 0.02221 0.00196
O15 0.00401 0.00047 -0.01513
O16 0.01102 0.02096 -0.01909
Ag1 0.00183 -0.00805 0.00042
Ag2 0.00165 -0.00716 -0.00172
Ag3 -0.00077 0.00743 0.00572
In1 0.00030 -0.06147 -0.00632
In2 0.00178 -0.06135 -0.00665
In3 -0.03011 0.27424 0.00611

In3 moved by -0.00244 -0.00128 0.01475
N1 -0.00923 0.00993 0.01317
N2 -0.01161 0.00459 0.01728
N3 -0.01756 -0.07717 0.02036
N4 -0.01849 -0.07269 0.01644
O1 -0.00248 0.00131 0.00870
O2 -0.02031 0.00393 0.02394
O3 0.00694 0.01363 -0.01196
O4 -0.01741 0.00509 0.02738
O5 0.01148 -0.04155 -0.00788
O6 0.00906 0.02571 0.03832
O7 -0.00082 -0.03181 -0.01670
O8 0.01454 0.02187 -0.01106
O9 0.00313 0.02287 0.03881
O10 0.01064 0.02145 -0.01789
O11 0.00181 0.00121 0.00790
O12 -0.01761 0.01339 0.01640
O13 0.00094 0.01892 0.01402
O14 -0.00058 0.00194 0.00828
O15 -0.00008 0.02067 0.01367
O16 0.01502 0.02160 -0.02888
Ag1 0.00077 -0.00573 0.00403
Ag2 0.00171 -0.00468 0.00042
Ag3 -0.00115 0.00477 0.01498
In1 -0.00104 0.00274 -0.01845
In2 0.00013 0.00128 -0.02202
In3 0.04219 0.01675 -0.14924

In3 moved by 0.00244 0.00128 -0.01475
N1 0.00573 -0.00645 -0.00485
N2 -0.00167 -0.00044 -0.00546
N3 0.00823 0.07698 -0.01229
N4 0.02296 0.07402 -0.02025
O1 -0.00999 0.00483 0.02075
O2 0.01851 -0.00018 -0.02612
O3 -0.01311 -0.01828 0.02034
O4 0.01911 -0.00688 -0.02741
O5 0.00866 -0.03099 0.00012
O6 -0.00823 -0.01609 -0.04211
O7 -0.00256 -0.02635 -0.00531
O8 0.01248 0.01942 -0.00147
O9 -0.00208 -0.02894 -0.03314
O10 -0.00788 -0.01361 0.01242
O11 0.00230 -0.00293 -0.00751
O12 -0.02544 0.02008 0.03121
O13 -0.00160 -0.02425 -0.01496
O14 -0.00084 -0.00155 -0.00492
O15 0.00260 -0.02226 -0.01414
O16 0.00939 0.02087 -0.02360
Ag1 0.00337 0.00417 -0.00152
Ag2 0.00086 0.00505 -0.00286
Ag3 -0.00023 -0.00210 -0.01364
In1 -0.00020 -0.00278 0.01545
In2 0.00078 -0.00133 0.01464
In3 -0.04115 -0.02002 0.14667
```

### The stretched cell

Its vectors, as rows in Å, are:

```
 3.3909  -0.0056   0.0190
-1.5673   9.2900   0.0016
-1.6169  -0.8590  10.2851
```

It returned this stress in GPa, positive in tension:

```
 0.6180   0.0011  -0.0249
 0.0011   0.6678  -0.0010
-0.0249  -0.0010   0.6336
```

So its pressure is -0.6406 GPa from the relaxed cell's 0.0009, at a volume +1.20% from it. The largest force left on an atom is 36.9 meV/Å. Its displaced cells returned these forces in eV/Å, with the shifts in Å:

```
at rest
N1 -0.00131 0.00122 0.00398
N2 -0.00547 0.00265 0.00483
N3 -0.00411 0.00040 0.00414
N4 0.00197 0.00055 -0.00192
O1 -0.00731 0.00268 0.01507
O2 -0.00095 0.00217 -0.00084
O3 -0.00260 -0.00218 0.00443
O4 0.00081 -0.00105 -0.00038
O5 0.00875 -0.03577 -0.00207
O6 0.00032 0.00420 -0.00017
O7 0.00089 -0.02977 -0.01097
O8 0.01141 0.02112 -0.00568
O9 0.00059 -0.00253 0.00110
O10 0.00090 0.00361 -0.00288
O11 0.00203 -0.00085 0.00020
O12 -0.02095 0.01956 0.02325
O13 -0.00048 -0.00269 -0.00035
O14 -0.00066 0.00013 0.00174
O15 0.00144 -0.00082 -0.00029
O16 0.01289 0.01868 -0.02756
Ag1 0.00163 -0.00084 0.00087
Ag2 0.00107 0.00017 -0.00099
Ag3 -0.00110 0.00106 0.00061
In1 -0.00078 -0.00014 -0.00125
In2 0.00058 0.00002 -0.00357
In3 0.00042 -0.00160 -0.00126

N1 moved by 0.01500 -0.00002 0.00008
N1 -0.58362 0.11969 0.28819
N2 -0.00592 -0.01003 0.00053
N3 0.00138 0.00482 -0.00604
N4 -0.00068 -0.00402 0.00278
O1 -0.00689 0.00488 0.01802
O2 -0.00089 0.00395 0.00139
O3 -0.00170 -0.00170 0.00092
O4 0.00054 0.00313 0.00728
O5 0.15835 -0.10334 -0.02384
O6 0.00331 0.00772 -0.00109
O7 0.00100 -0.01846 -0.00774
O8 0.01234 0.02896 -0.00838
O9 -0.00163 -0.00804 0.00584
O10 -0.00258 -0.00103 0.00347
O11 0.00235 -0.00144 0.00700
O12 0.23084 -0.06969 -0.14269
O13 -0.00019 -0.00211 -0.00072
O14 0.00266 -0.00575 0.00928
O15 0.00088 0.00063 0.00534
O16 0.18187 0.06123 -0.11917
Ag1 0.00614 -0.00763 0.01531
Ag2 0.00193 -0.00549 -0.01528
Ag3 -0.00190 0.00247 0.00627
In1 0.00111 0.00442 -0.02723
In2 0.00073 0.00185 -0.01089
In3 0.00058 -0.00502 -0.00856

N1 moved by -0.01500 0.00002 -0.00008
N1 0.57139 -0.10160 -0.27060
N2 -0.00498 0.01543 0.00911
N3 -0.00958 -0.00404 0.01424
N4 0.00457 0.00501 -0.00655
O1 -0.00774 0.00048 0.01212
O2 -0.00100 0.00043 -0.00307
O3 -0.00348 -0.00262 0.00786
O4 0.00107 -0.00515 -0.00799
O5 -0.13962 0.03299 0.02019
O6 -0.00263 0.00073 0.00072
O7 0.00077 -0.04120 -0.01417
O8 0.01044 0.01320 -0.00294
O9 0.00281 0.00303 -0.00364
O10 0.00438 0.00830 -0.00919
O11 0.00170 -0.00025 -0.00654
O12 -0.26271 0.09724 0.17000
O13 -0.00078 -0.00326 -0.00001
O14 -0.00399 0.00589 -0.00582
O15 0.00198 -0.00226 -0.00590
O16 -0.15774 -0.02923 0.07287
Ag1 -0.00286 0.00600 -0.01346
Ag2 0.00017 0.00593 0.01346
Ag3 -0.00019 -0.00037 -0.00490
In1 -0.00266 -0.00463 0.02441
In2 0.00044 -0.00182 0.00375
In3 0.00025 0.00177 0.00604

N1 moved by -0.00250 0.01479 0.00000
N1 0.20631 -1.12031 0.02085
N2 0.00122 0.03541 0.00464
N3 0.00284 -0.00141 -0.00934
N4 0.00200 0.03223 0.00355
O1 -0.00886 -0.00402 0.01594
O2 -0.00105 0.00140 -0.00333
O3 -0.00344 -0.01114 0.00124
O4 0.00153 0.01016 0.00190
O5 -0.09550 0.53206 -0.00461
O6 -0.00544 -0.01325 -0.00356
O7 0.00044 -0.04926 -0.01995
O8 0.00618 0.00354 0.00168
O9 0.00155 0.00105 0.00309
O10 -0.00119 0.00814 0.00922
O11 0.00189 -0.00389 0.00381
O12 -0.15458 0.27235 0.13655
O13 0.00307 -0.02066 -0.01097
O14 -0.00053 -0.00953 0.01369
O15 -0.00315 0.00574 0.00807
O16 0.04653 0.25632 -0.12046
Ag1 -0.00601 0.03872 -0.00490
Ag2 0.00083 0.00442 0.01053
Ag3 0.00535 0.02746 -0.03055
In1 -0.00141 -0.00095 -0.03172
In2 0.00079 0.01118 -0.00219
In3 0.00061 -0.00576 0.00684

N1 moved by 0.00250 -0.01479 0.00000
N1 -0.20092 1.06359 -0.00854
N2 -0.01207 -0.03001 0.00494
N3 -0.01105 0.00220 0.01745
N4 0.00195 -0.03072 -0.00730
O1 -0.00577 0.00938 0.01421
O2 -0.00085 0.00296 0.00160
O3 -0.00171 0.00672 0.00751
O4 0.00008 -0.01208 -0.00267
O5 0.09893 -0.52822 -0.00147
O6 0.00604 0.02127 0.00311
O7 0.00135 -0.01027 -0.00185
O8 0.01655 0.03848 -0.01292
O9 -0.00034 -0.00599 -0.00091
O10 0.00298 -0.00089 -0.01486
O11 0.00215 0.00215 -0.00340
O12 0.12467 -0.24057 -0.10458
O13 -0.00406 0.01514 0.01013
O14 -0.00084 0.00955 -0.01021
O15 0.00604 -0.00739 -0.00866
O16 -0.02714 -0.22756 0.07782
Ag1 0.00963 -0.04098 0.00691
Ag2 0.00136 -0.00394 -0.01246
Ag3 -0.00742 -0.02495 0.03128
In1 -0.00016 0.00072 0.02894
In2 0.00038 -0.01103 -0.00488
In3 0.00022 0.00244 -0.00917

N1 moved by -0.00232 -0.00123 0.01477
N1 0.35735 0.15873 -0.84885
N2 -0.00708 0.01084 0.01032
N3 -0.01602 -0.00524 0.02562
N4 0.00475 -0.00645 -0.00837
O1 -0.00700 0.00146 0.01025
O2 -0.00096 -0.00005 -0.00335
O3 -0.00385 -0.00111 0.00793
O4 0.00112 -0.00906 -0.01326
O5 -0.02803 -0.08768 0.15484
O6 0.00034 0.00731 0.00302
O7 0.00194 -0.03831 -0.01322
O8 0.01144 0.01535 -0.00411
O9 0.00425 0.00507 -0.00686
O10 0.00606 0.00883 -0.01563
O11 0.00209 0.00063 -0.01132
O12 -0.18513 0.08641 0.35256
O13 -0.00225 0.00310 0.00294
O14 -0.00279 0.01041 -0.01555
O15 0.00422 -0.00585 -0.01206
O16 -0.13458 -0.13212 0.33112
Ag1 -0.00035 -0.00709 -0.02304
Ag2 -0.00029 0.00814 0.01895
Ag3 -0.00295 -0.01423 0.00128
In1 -0.00291 -0.00911 0.04183
In2 0.00039 -0.00584 0.00639
In3 0.00024 0.00586 0.00860

N1 moved by 0.00232 0.00123 -0.01477
N1 -0.36440 -0.11081 0.84895
N2 -0.00393 -0.00558 -0.00064
N3 0.00782 0.00613 -0.01747
N4 -0.00073 0.00746 0.00439
O1 -0.00752 0.00389 0.01974
O2 -0.00093 0.00431 0.00169
O3 -0.00137 -0.00321 0.00103
O4 0.00049 0.00684 0.01234
O5 0.04591 0.01527 -0.15853
O6 0.00031 0.00108 -0.00324
O7 -0.00008 -0.02119 -0.00889
O8 0.01141 0.02694 -0.00726
O9 -0.00309 -0.01019 0.00907
O10 -0.00429 -0.00172 0.00999
O11 0.00196 -0.00225 0.01174
O12 0.16881 -0.06487 -0.33042
O13 0.00124 -0.00838 -0.00351
O14 0.00139 -0.01001 0.01922
O15 -0.00132 0.00416 0.01145
O16 0.13876 0.14259 -0.35487
Ag1 0.00363 0.00566 0.02454
Ag2 0.00249 -0.00798 -0.02088
Ag3 0.00078 0.01643 0.00022
In1 0.00129 0.00846 -0.04390
In2 0.00077 0.00580 -0.01356
In3 0.00059 -0.00884 -0.01119

N2 moved by 0.01500 -0.00002 0.00008
N1 -0.00179 0.00777 0.00290
N2 -0.58659 -0.10925 0.32425
N3 -0.00807 0.00192 0.01225
N4 0.01110 0.00083 -0.01730
O1 0.23436 -0.00858 -0.18473
O2 -0.00103 0.00798 0.00890
O3 -0.00436 -0.00190 0.01685
O4 0.00075 0.00067 0.00083
O5 0.00826 -0.04147 -0.00176
O6 -0.00146 0.00062 0.00514
O7 0.13628 -0.04468 -0.05423
O8 0.21118 0.14083 -0.08008
O9 0.00052 -0.00224 -0.00211
O10 0.00373 0.00241 -0.00814
O11 0.00187 -0.00689 0.00914
O12 -0.01841 0.01856 0.02275
O13 -0.00348 0.00256 0.00812
O14 -0.00061 -0.00094 0.00824
O15 0.00350 -0.00406 -0.00439
O16 0.01238 0.01538 -0.02413
Ag1 0.00210 -0.00478 -0.00268
Ag2 0.00658 0.01115 0.00441
Ag3 -0.00755 0.01221 -0.00251
In1 -0.00067 0.00428 -0.00671
In2 0.00093 0.00507 -0.02806
In3 0.00048 -0.00746 -0.00692

N2 moved by -0.01500 0.00002 -0.00008
N1 -0.00088 -0.00544 0.00512
N2 0.57128 0.12487 -0.30270
N3 -0.00014 -0.00113 -0.00400
N4 -0.00717 0.00027 0.01347
O1 -0.24331 0.01406 0.19565
O2 -0.00089 -0.00375 -0.01066
O3 -0.00081 -0.00247 -0.00799
O4 0.00088 -0.00281 -0.00157
O5 0.00922 -0.03003 -0.00241
O6 0.00210 0.00776 -0.00548
O7 -0.13404 -0.01446 0.03299
O8 -0.19019 -0.10970 0.07529
O9 0.00067 -0.00280 0.00431
O10 -0.00195 0.00481 0.00241
O11 0.00219 0.00529 -0.00872
O12 -0.02348 0.02060 0.02373
O13 0.00251 -0.00791 -0.00881
O14 -0.00070 0.00120 -0.00478
O15 -0.00061 0.00243 0.00383
O16 0.01345 0.02202 -0.03100
Ag1 0.00125 0.00313 0.00434
Ag2 -0.00432 -0.01075 -0.00638
Ag3 0.00521 -0.00980 0.00373
In1 -0.00089 -0.00456 0.00418
In2 0.00025 -0.00515 0.02113
In3 0.00035 0.00431 0.00433

N2 moved by -0.00250 0.01479 0.00000
N1 -0.01382 0.03060 0.01302
N2 -0.01416 -0.97055 -0.04563
N3 -0.00223 0.02148 0.00257
N4 0.00752 -0.00208 -0.01195
O1 -0.05036 0.19117 0.05880
O2 -0.00011 0.00215 -0.00265
O3 -0.00198 0.00281 0.01386
O4 0.00080 -0.00465 -0.00222
O5 0.01337 -0.05578 -0.00176
O6 -0.00001 0.00359 0.00134
O7 -0.03621 0.32519 0.09890
O8 0.10594 0.41090 -0.10184
O9 -0.00271 -0.01567 0.00154
O10 -0.00014 -0.00505 -0.00136
O11 0.00274 0.00589 0.00338
O12 -0.01267 0.00299 0.01098
O13 -0.00484 0.00461 0.00578
O14 -0.00010 0.00052 -0.00167
O15 0.00380 -0.00961 -0.00400
O16 0.01163 0.00939 -0.02893
Ag1 -0.00674 -0.00704 0.02460
Ag2 0.00251 0.02712 -0.02808
Ag3 -0.00345 0.03624 -0.01294
In1 -0.00065 0.00333 0.00396
In2 0.00117 -0.01003 0.00215
In3 0.00068 0.00249 0.00216

N2 moved by 0.00250 -0.01479 0.00000
N1 0.01115 -0.02836 -0.00497
N2 0.02732 0.96694 0.01499
N3 -0.00592 -0.02075 0.00552
N4 -0.00365 0.00317 0.00836
O1 0.03499 -0.18533 -0.02809
O2 -0.00179 0.00205 0.00087
O3 -0.00320 -0.00717 -0.00525
O4 0.00082 0.00250 0.00148
O5 0.00412 -0.01552 -0.00246
O6 0.00063 0.00474 -0.00170
O7 0.03479 -0.34386 -0.09777
O8 -0.10345 -0.40096 0.10717
O9 0.00390 0.01071 0.00075
O10 0.00184 0.01226 -0.00425
O11 0.00133 -0.00739 -0.00303
O12 -0.02916 0.03612 0.03544
O13 0.00388 -0.00999 -0.00654
O14 -0.00122 -0.00022 0.00511
O15 -0.00094 0.00803 0.00354
O16 0.01418 0.02805 -0.02623
Ag1 0.01002 0.00529 -0.02293
Ag2 -0.00031 -0.02656 0.02578
Ag3 0.00141 -0.03446 0.01445
In1 -0.00090 -0.00368 -0.00648
In2 0.00001 0.00992 -0.00901
In3 0.00016 -0.00554 -0.00474

N2 moved by -0.00232 -0.00123 0.01477
N1 -0.00437 -0.00323 0.00807
N2 0.39585 0.13221 -0.91338
N3 0.00300 0.00490 -0.00953
N4 -0.01204 -0.00090 0.02206
O1 -0.21491 0.02147 0.46646
O2 0.00001 -0.00470 -0.01510
O3 0.00224 -0.00069 -0.01148
O4 0.00089 -0.00419 -0.00280
O5 0.00963 -0.03270 -0.00311
O6 0.00401 0.01067 -0.00884
O7 -0.05704 0.03506 0.20990
O8 -0.12016 -0.16174 0.22991
O9 -0.00019 -0.00706 0.00722
O10 -0.00397 0.00176 0.00685
O11 0.00247 0.01132 -0.01325
O12 -0.02021 0.01808 0.01952
O13 0.00303 -0.00944 -0.01285
O14 -0.00067 0.00163 -0.00897
O15 -0.00121 0.00119 0.00501
O16 0.01455 0.02173 -0.03305
Ag1 0.00041 0.00714 0.01546
Ag2 -0.00359 -0.02035 -0.01757
Ag3 0.00346 -0.01556 0.00415
In1 -0.00090 -0.00609 0.00837
In2 -0.00070 -0.00959 0.03604
In3 0.00039 0.00910 0.01093

N2 moved by 0.00232 0.00123 -0.01477
N1 0.00190 0.00567 -0.00028
N2 -0.43229 -0.11525 0.96769
N3 -0.01133 -0.00424 0.01795
N4 0.01600 0.00197 -0.02583
O1 0.23946 -0.01909 -0.49195
O2 -0.00191 0.00912 0.01368
O3 -0.00742 -0.00363 0.02026
O4 0.00072 0.00219 0.00205
O5 0.00783 -0.03878 -0.00100
O6 -0.00335 -0.00226 0.00854
O7 0.05636 -0.08566 -0.22763
O8 0.13171 0.18614 -0.23461
O9 0.00140 0.00215 -0.00513
O10 0.00581 0.00550 -0.01272
O11 0.00162 -0.01311 0.01352
O12 -0.02176 0.02111 0.02717
O13 -0.00402 0.00409 0.01220
O14 -0.00064 -0.00142 0.01246
O15 0.00412 -0.00284 -0.00569
O16 0.01115 0.01555 -0.02194
Ag1 0.00275 -0.00857 -0.01364
Ag2 0.00589 0.02039 0.01587
Ag3 -0.00569 0.01772 -0.00306
In1 -0.00065 0.00586 -0.01092
In2 0.00188 0.00997 -0.04350
In3 0.00044 -0.01256 -0.01349

N3 moved by 0.01500 -0.00002 0.00008
N1 0.00415 0.00914 -0.00646
N2 -0.00942 0.00377 0.01147
N3 -0.49616 -0.05306 0.25757
N4 0.00545 0.00119 -0.00742
O1 -0.00512 0.00224 0.01040
O2 0.00031 -0.00173 -0.00003
O3 -0.00456 -0.00266 0.00826
O4 0.00390 -0.00363 0.00792
O5 0.00990 -0.04034 0.00219
O6 -0.00017 0.00197 0.00291
O7 0.00260 -0.03155 -0.01230
O8 0.01184 0.02250 -0.00750
O9 0.13592 0.06050 -0.03380
O10 0.19172 0.04624 -0.13529
O11 0.00573 0.00162 -0.00246
O12 -0.02317 0.01951 0.02850
O13 -0.00144 -0.00094 0.00297
O14 -0.00115 0.00335 0.00674
O15 0.15329 -0.05045 -0.08038
O16 0.00955 0.01346 -0.01951
Ag1 0.00139 0.00060 -0.00220
Ag2 0.00689 0.00587 0.00700
Ag3 0.00196 -0.00993 -0.00934
In1 -0.00505 -0.00823 -0.01399
In2 0.00048 -0.00061 -0.00371
In3 0.00115 0.01117 -0.01154

N3 moved by -0.01500 0.00002 -0.00008
N1 -0.00682 -0.00665 0.01443
N2 -0.00150 0.00145 -0.00186
N3 0.49264 0.06015 -0.25759
N4 -0.00156 -0.00009 0.00367
O1 -0.00949 0.00317 0.01978
O2 -0.00222 0.00619 -0.00171
O3 -0.00062 -0.00170 0.00053
O4 -0.00231 0.00150 -0.00868
O5 0.00764 -0.03122 -0.00630
O6 0.00082 0.00644 -0.00327
O7 -0.00084 -0.02793 -0.00964
O8 0.01100 0.01978 -0.00385
O9 -0.13611 -0.06463 0.03512
O10 -0.19221 -0.04320 0.14219
O11 -0.00171 -0.00333 0.00297
O12 -0.01875 0.01956 0.01798
O13 0.00049 -0.00446 -0.00371
O14 -0.00016 -0.00320 -0.00339
O15 -0.15132 0.04581 0.07604
O16 0.01623 0.02390 -0.03562
Ag1 0.00188 -0.00227 0.00398
Ag2 -0.00482 -0.00531 -0.00910
Ag3 -0.00407 0.01189 0.01042
In1 0.00356 0.00795 0.01161
In2 0.00069 0.00064 -0.00347
In3 -0.00044 -0.01442 0.00948

N3 moved by -0.00250 0.01479 0.00000
N1 0.00219 -0.00112 0.00060
N2 -0.00334 0.02387 0.01039
N3 0.01007 -1.08791 -0.02523
N4 0.00315 0.00505 -0.00236
O1 -0.00714 -0.00378 0.01315
O2 -0.00131 -0.01489 0.00888
O3 -0.00364 -0.00377 0.00408
O4 0.00153 0.03332 0.00759
O5 0.00860 -0.03382 0.00018
O6 -0.00034 0.00112 0.00235
O7 0.00176 -0.04179 -0.01439
O8 0.00710 0.01076 -0.00544
O9 0.04922 0.52812 -0.03508
O10 0.01739 0.21346 -0.05896
O11 0.00114 -0.01856 -0.00722
O12 -0.02166 0.01965 0.02523
O13 -0.00033 -0.00611 -0.00037
O14 -0.00081 -0.00321 -0.00552
O15 -0.07599 0.31225 0.14655
O16 0.01206 0.01916 -0.02669
Ag1 0.00168 0.00179 0.00269
Ag2 -0.00355 0.02315 -0.01409
Ag3 -0.00282 -0.00813 0.00936
In1 0.00021 -0.00031 0.03815
In2 0.00082 0.02572 0.00160
In3 0.00400 0.00602 -0.07542

N3 moved by 0.00250 -0.01479 0.00000
N1 -0.00476 0.00367 0.00727
N2 -0.00767 -0.01847 -0.00057
N3 -0.03950 1.05180 0.06833
N4 0.00081 -0.00391 -0.00152
O1 -0.00740 0.00908 0.01686
O2 -0.00056 0.01926 -0.01047
O3 -0.00157 -0.00058 0.00479
O4 0.00006 -0.03524 -0.00822
O5 0.00893 -0.03777 -0.00426
O6 0.00098 0.00724 -0.00260
O7 0.00005 -0.01777 -0.00763
O8 0.01571 0.03148 -0.00597
O9 -0.03434 -0.47012 0.02817
O10 -0.01728 -0.20628 0.05480
O11 0.00292 0.01684 0.00780
O12 -0.02027 0.01939 0.02136
O13 -0.00064 0.00073 -0.00031
O14 -0.00050 0.00332 0.00891
O15 0.08786 -0.33988 -0.17429
O16 0.01368 0.01814 -0.02835
Ag1 0.00158 -0.00343 -0.00092
Ag2 0.00581 -0.02301 0.01235
Ag3 0.00060 0.01004 -0.00815
In1 -0.00174 0.00001 -0.04057
In2 0.00035 -0.02559 -0.00884
In3 -0.00309 -0.00894 0.07205

N3 moved by -0.00232 -0.00123 0.01477
N1 -0.01264 -0.01517 0.02482
N2 0.00315 0.00056 -0.00935
N3 0.34668 0.11466 -0.98860
N4 -0.00493 0.00014 0.00919
O1 -0.01162 0.00309 0.02520
O2 -0.00122 0.00641 -0.00095
O3 0.00127 -0.00136 -0.00334
O4 -0.00013 0.00869 -0.01832
O5 0.00755 -0.02619 -0.01025
O6 0.00133 0.00818 -0.00617
O7 -0.00268 -0.02652 -0.00823
O8 0.01073 0.01755 -0.00031
O9 -0.05787 -0.11103 0.20022
O10 -0.18806 -0.10771 0.46223
O11 0.00110 -0.01238 0.00158
O12 -0.01726 0.02078 0.01141
O13 0.00151 -0.00683 -0.00739
O14 -0.00047 -0.00429 -0.00793
O15 -0.08499 0.11158 0.29948
O16 0.01968 0.02936 -0.04404
Ag1 0.00216 -0.00359 0.00695
Ag2 -0.00688 -0.01799 -0.02052
Ag3 -0.00724 0.02496 0.02448
In1 0.00235 0.02057 0.04060
In2 0.00047 0.00524 -0.00024
In3 -0.00200 -0.03871 0.01950

N3 moved by 0.00232 0.00123 -0.01477
N1 0.01004 0.01729 -0.01670
N2 -0.01398 0.00471 0.01881
N3 -0.33551 -0.07813 0.96400
N4 0.00881 0.00104 -0.01292
O1 -0.00304 0.00231 0.00505
O2 -0.00065 -0.00207 -0.00085
O3 -0.00642 -0.00301 0.01212
O4 0.00169 -0.01090 0.01748
O5 0.00988 -0.04510 0.00599
O6 -0.00069 0.00018 0.00581
O7 0.00442 -0.03297 -0.01363
O8 0.01208 0.02464 -0.01097
O9 0.06053 0.11002 -0.19749
O10 0.15909 0.09596 -0.41687
O11 0.00304 0.01047 -0.00135
O12 -0.02462 0.01840 0.03515
O13 -0.00247 0.00140 0.00660
O14 -0.00085 0.00460 0.01122
O15 0.09809 -0.13467 -0.31864
O16 0.00611 0.00810 -0.01115
Ag1 0.00112 0.00188 -0.00518
Ag2 0.00889 0.01863 0.01821
Ag3 0.00486 -0.02253 -0.02296
In1 -0.00401 -0.02114 -0.04295
In2 0.00069 -0.00519 -0.00676
In3 0.00291 0.03611 -0.02201

N4 moved by 0.01500 -0.00002 0.00008
N1 -0.00392 0.00076 0.00633
N2 0.00366 0.00981 -0.00724
N3 -0.00058 0.00216 -0.00212
N4 -0.51991 -0.11742 0.26979
O1 -0.01135 0.00149 0.02312
O2 0.00214 0.00212 0.00828
O3 0.21230 0.03821 -0.16318
O4 0.00225 -0.00696 0.00130
O5 0.00950 -0.03506 -0.00421
O6 0.15230 0.10191 -0.03943
O7 -0.00056 -0.03202 -0.00712
O8 0.01026 0.01336 0.00133
O9 0.00008 -0.00532 0.00464
O10 -0.00109 0.00232 0.00114
O11 0.00097 0.00270 0.00497
O12 -0.01965 0.01864 0.02232
O13 0.14491 -0.02945 -0.05725
O14 0.00360 0.00148 -0.00184
O15 0.00036 0.00071 0.00355
O16 0.01441 0.01990 -0.03134
Ag1 0.00781 0.01252 0.00664
Ag2 0.00151 0.00206 -0.00473
Ag3 -0.00504 -0.00755 -0.00263
In1 -0.00094 0.00175 0.00023
In2 -0.00455 -0.00934 -0.01266
In3 0.00154 0.01122 -0.01987

N4 moved by -0.01500 0.00002 -0.00008
N1 0.00129 0.00163 0.00170
N2 -0.01459 -0.00450 0.01690
N3 -0.00760 -0.00137 0.01031
N4 0.51815 0.11751 -0.26219
O1 -0.00327 0.00387 0.00701
O2 -0.00400 0.00223 -0.00997
O3 -0.21397 -0.03883 0.15668
O4 -0.00061 0.00475 -0.00200
O5 0.00802 -0.03642 0.00006
O6 -0.15036 -0.09799 0.04108
O7 0.00234 -0.02751 -0.01480
O8 0.01256 0.02887 -0.01268
O9 0.00110 0.00027 -0.00242
O10 0.00285 0.00492 -0.00683
O11 0.00308 -0.00430 -0.00443
O12 -0.02225 0.02047 0.02418
O13 -0.14511 0.02565 0.05861
O14 -0.00489 -0.00118 0.00522
O15 0.00251 -0.00233 -0.00408
O16 0.01139 0.01748 -0.02382
Ag1 -0.00455 -0.01428 -0.00489
Ag2 0.00063 -0.00172 0.00269
Ag3 0.00286 0.00983 0.00402
In1 -0.00062 -0.00204 -0.00271
In2 0.00565 0.00942 0.00542
In3 -0.00060 -0.01444 0.01695

N4 moved by -0.00250 0.01479 0.00000
N1 -0.00522 0.03190 -0.00152
N2 -0.00679 -0.00125 0.00530
N3 -0.00407 0.00467 0.00523
N4 -0.01622 -1.02673 -0.06270
O1 -0.00731 0.00371 0.01503
O2 -0.00177 0.03840 0.00674
O3 0.00927 0.19421 -0.02883
O4 0.00064 -0.01658 0.00859
O5 0.00988 -0.05618 -0.00337
O6 0.07165 0.46061 -0.04251
O7 0.00103 -0.02808 -0.00964
O8 0.01298 0.02176 -0.00624
O9 0.00027 -0.00537 0.00271
O10 0.00066 0.00254 -0.00376
O11 0.00211 -0.00569 -0.00931
O12 -0.01651 0.01084 0.02065
O13 -0.06543 0.33657 0.15059
O14 -0.00197 -0.02043 -0.00331
O15 0.00198 -0.00439 -0.00107
O16 0.01106 0.00750 -0.02011
Ag1 0.00227 0.01731 -0.01412
Ag2 0.00064 0.00261 0.00192
Ag3 -0.00275 -0.00299 0.01431
In1 -0.00059 0.02629 0.00199
In2 0.00175 0.00243 0.04391
In3 0.00240 0.00633 -0.07046

N4 moved by 0.00250 -0.01479 0.00000
N1 0.00266 -0.02971 0.00944
N2 -0.00428 0.00631 0.00445
N3 -0.00417 -0.00392 0.00306
N4 0.04622 1.05342 0.01929
O1 -0.00725 0.00170 0.01502
O2 -0.00008 -0.03424 -0.00856
O3 -0.01430 -0.19934 0.03846
O4 0.00094 0.01444 -0.00944
O5 0.00758 -0.01512 -0.00064
O6 -0.09046 -0.50748 0.05341
O7 0.00077 -0.03136 -0.01229
O8 0.00988 0.02065 -0.00529
O9 0.00091 0.00038 -0.00058
O10 0.00114 0.00470 -0.00201
O11 0.00194 0.00417 0.00984
O12 -0.02543 0.02835 0.02589
O13 0.05773 -0.31168 -0.12398
O14 0.00067 0.02073 0.00659
O15 0.00090 0.00276 0.00047
O16 0.01467 0.02985 -0.03496
Ag1 0.00114 -0.01887 0.01564
Ag2 0.00150 -0.00231 -0.00393
Ag3 0.00055 0.00531 -0.01315
In1 -0.00097 -0.02666 -0.00437
In2 -0.00065 -0.00231 -0.05106
In3 -0.00163 -0.00979 0.06870

N4 moved by -0.00232 -0.00123 0.01477
N1 0.00403 0.00491 -0.00105
N2 -0.02213 -0.01081 0.02723
N3 -0.01020 -0.00164 0.01511
N4 0.34777 0.09935 -0.96565
O1 0.00051 0.00527 -0.00009
O2 -0.00189 0.01119 -0.01878
O3 -0.18701 -0.06975 0.44426
O4 -0.00012 0.00428 -0.00109
O5 0.00889 -0.03793 0.00289
O6 -0.07186 -0.13231 0.20391
O7 0.00352 -0.02515 -0.01872
O8 0.01502 0.03469 -0.01924
O9 0.00154 0.00173 -0.00477
O10 0.00419 0.00582 -0.00981
O11 0.00291 -0.00581 -0.00878
O12 -0.02351 0.02024 0.02530
O13 -0.08135 0.11486 0.28334
O14 -0.00138 -0.01115 0.00462
O15 0.00339 -0.00434 -0.00726
O16 0.00974 0.01450 -0.01955
Ag1 -0.00631 -0.02859 -0.01428
Ag2 0.00020 -0.00293 0.00599
Ag3 0.00392 0.02273 0.01709
In1 -0.00078 0.00417 -0.00053
In2 0.00404 0.02397 0.03626
In3 -0.00314 -0.03731 0.02365

N4 moved by 0.00232 0.00123 -0.01477
N1 -0.00677 -0.00249 0.00909
N2 0.01134 0.01645 -0.01778
N3 0.00204 0.00237 -0.00697
N4 -0.36878 -0.12331 1.00192
O1 -0.01516 0.00003 0.03029
O2 0.00005 -0.00679 0.01721
O3 0.21670 0.07903 -0.48981
O4 0.00172 -0.00638 0.00047
O5 0.00862 -0.03355 -0.00711
O6 0.06942 0.13392 -0.20421
O7 -0.00177 -0.03446 -0.00324
O8 0.00778 0.00729 0.00807
O9 -0.00036 -0.00674 0.00700
O10 -0.00243 0.00140 0.00412
O11 0.00115 0.00410 0.00937
O12 -0.01832 0.01883 0.02114
O13 0.07340 -0.10165 -0.27003
O14 0.00000 0.01164 -0.00105
O15 -0.00052 0.00275 0.00676
O16 0.01607 0.02292 -0.03563
Ag1 0.00974 0.02685 0.01634
Ag2 0.00194 0.00330 -0.00803
Ag3 -0.00623 -0.02096 -0.01605
In1 -0.00077 -0.00447 -0.00209
In2 -0.00276 -0.02365 -0.04359
In3 0.00391 0.03356 -0.02617

O1 moved by 0.01500 -0.00002 0.00008
N1 -0.00089 -0.00025 0.00418
N2 0.23062 -0.00027 -0.17687
N3 -0.00192 0.00090 0.00021
N4 -0.00207 -0.00016 0.00527
O1 -0.26123 0.00616 0.32933
O2 -0.00240 -0.00019 -0.00415
O3 -0.00090 -0.00118 -0.00126
O4 0.00087 -0.00153 -0.00134
O5 0.00884 -0.03436 -0.00223
O6 0.00132 0.00621 -0.00278
O7 -0.01138 -0.06884 -0.06246
O8 0.03960 0.06534 -0.08492
O9 0.00037 -0.00380 0.00252
O10 -0.00035 0.00296 -0.00050
O11 0.00478 0.00296 -0.00815
O12 -0.02091 0.01932 0.02379
O13 0.00059 -0.00494 -0.00449
O14 -0.00037 0.00059 -0.00225
O15 0.00062 -0.00020 0.00097
O16 0.01253 0.01895 -0.02891
Ag1 0.00047 0.00075 0.00371
Ag2 0.00094 -0.00344 -0.00303
Ag3 -0.00007 -0.00125 -0.00007
In1 -0.00072 -0.00241 0.00251
In2 0.00139 -0.00162 0.00825
In3 0.00026 0.00032 0.00272

O1 moved by -0.01500 0.00002 -0.00008
N1 -0.00175 0.00270 0.00381
N2 -0.24713 0.00581 0.20334
N3 -0.00629 -0.00010 0.00803
N4 0.00600 0.00126 -0.00908
O1 0.25005 -0.00006 -0.31837
O2 0.00048 0.00450 0.00244
O3 -0.00427 -0.00316 0.01010
O4 0.00075 -0.00060 0.00058
O5 0.00867 -0.03719 -0.00192
O6 -0.00067 0.00220 0.00243
O7 0.01447 0.00930 0.04082
O8 -0.01601 -0.02405 0.07561
O9 0.00080 -0.00126 -0.00031
O10 0.00213 0.00425 -0.00524
O11 -0.00070 -0.00457 0.00847
O12 -0.02096 0.01977 0.02270
O13 -0.00156 -0.00043 0.00378
O14 -0.00095 -0.00032 0.00570
O15 0.00227 -0.00143 -0.00154
O16 0.01325 0.01841 -0.02622
Ag1 0.00278 -0.00243 -0.00194
Ag2 0.00121 0.00377 0.00101
Ag3 -0.00215 0.00343 0.00131
In1 -0.00083 0.00213 -0.00499
In2 -0.00016 0.00158 -0.01527
In3 0.00056 -0.00348 -0.00524

O1 moved by -0.00250 0.01479 0.00000
N1 0.00077 -0.00489 0.00257
N2 -0.05561 0.18902 0.06988
N3 -0.00492 -0.00618 0.00451
N4 0.00142 0.00146 -0.00056
O1 0.03830 -0.18685 -0.08051
O2 -0.00095 0.00163 0.00197
O3 -0.00257 -0.00329 0.00307
O4 0.00082 -0.00011 0.00033
O5 0.00781 -0.03139 -0.00233
O6 0.00024 0.00389 -0.00023
O7 -0.04659 -0.01943 0.09743
O8 0.06080 0.00725 -0.07942
O9 0.00098 0.00236 0.00069
O10 0.00087 0.00506 -0.00342
O11 0.00265 -0.00298 -0.00435
O12 -0.02267 0.02260 0.02488
O13 0.00028 -0.00422 -0.00149
O14 -0.00072 0.00050 0.00193
O15 0.00088 0.00229 0.00117
O16 0.01355 0.02082 -0.02758
Ag1 0.00399 0.00060 -0.00339
Ag2 0.00247 0.00696 0.00487
Ag3 -0.00050 -0.00489 0.00368
In1 -0.00082 -0.00209 -0.00255
In2 -0.00077 0.00443 -0.00753
In3 0.00030 -0.00255 -0.00359

O1 moved by 0.00250 -0.01479 0.00000
N1 -0.00342 0.00727 0.00545
N2 0.04636 -0.18469 -0.06237
N3 -0.00324 0.00701 0.00364
N4 0.00244 -0.00038 -0.00315
O1 -0.05344 0.19263 0.10972
O2 -0.00097 0.00258 -0.00376
O3 -0.00260 -0.00107 0.00567
O4 0.00081 -0.00204 -0.00109
O5 0.00970 -0.04010 -0.00183
O6 0.00041 0.00453 -0.00015
O7 0.04744 -0.04022 -0.11653
O8 -0.03849 0.03561 0.06830
O9 0.00022 -0.00750 0.00154
O10 0.00088 0.00214 -0.00228
O11 0.00141 0.00140 0.00465
O12 -0.01921 0.01651 0.02158
O13 -0.00123 -0.00120 0.00071
O14 -0.00059 -0.00022 0.00150
O15 0.00199 -0.00392 -0.00171
O16 0.01226 0.01658 -0.02758
Ag1 -0.00070 -0.00228 0.00512
Ag2 -0.00012 -0.00617 -0.00682
Ag3 -0.00168 0.00695 -0.00243
In1 -0.00074 0.00179 0.00008
In2 0.00197 -0.00466 0.00066
In3 0.00054 -0.00056 0.00109

O1 moved by -0.00232 -0.00123 0.01477
N1 0.00138 0.00334 -0.00011
N2 -0.25076 0.00026 0.51038
N3 -0.00910 -0.00182 0.01391
N4 0.01074 0.00197 -0.01711
O1 0.37680 -0.02455 -0.66787
O2 -0.00029 0.01130 0.01607
O3 -0.00687 -0.00422 0.01554
O4 0.00070 0.00197 0.00144
O5 0.00771 -0.03682 -0.00104
O6 -0.00193 -0.00013 0.00619
O7 -0.05118 0.05588 0.06815
O8 -0.07534 -0.04591 0.08365
O9 0.00140 0.00034 -0.00287
O10 0.00412 0.00487 -0.00938
O11 0.00040 -0.01326 0.01231
O12 -0.02318 0.02167 0.02580
O13 -0.00283 0.00186 0.00889
O14 -0.00095 -0.00152 0.01087
O15 0.00333 -0.00308 -0.00464
O16 0.01239 0.01729 -0.02278
Ag1 0.00365 -0.00273 -0.00868
Ag2 0.00084 0.00625 0.00980
Ag3 -0.00266 0.00666 -0.00002
In1 -0.00074 0.00519 -0.00958
In2 0.00206 0.00544 -0.03046
In3 0.00032 -0.01024 -0.00842

O1 moved by 0.00232 0.00123 -0.01477
N1 -0.00399 -0.00089 0.00806
N2 0.20244 0.00765 -0.44419
N3 0.00084 0.00253 -0.00559
N4 -0.00675 -0.00084 0.01319
O1 -0.34807 0.02609 0.63696
O2 -0.00159 -0.00713 -0.01791
O3 0.00167 -0.00014 -0.00663
O4 0.00092 -0.00404 -0.00217
O5 0.00979 -0.03470 -0.00310
O6 0.00257 0.00849 -0.00648
O7 0.05075 -0.11244 -0.08797
O8 0.09437 0.08606 -0.09220
O9 -0.00021 -0.00532 0.00504
O10 -0.00231 0.00238 0.00359
O11 0.00372 0.01177 -0.01200
O12 -0.01874 0.01747 0.02074
O13 0.00184 -0.00721 -0.00952
O14 -0.00036 0.00178 -0.00740
O15 -0.00044 0.00146 0.00406
O16 0.01340 0.02007 -0.03232
Ag1 -0.00037 0.00106 0.01034
Ag2 0.00139 -0.00596 -0.01175
Ag3 0.00042 -0.00442 0.00125
In1 -0.00081 -0.00548 0.00704
In2 -0.00098 -0.00518 0.02318
In3 0.00051 0.00696 0.00580

O2 moved by 0.01500 -0.00002 0.00008
N1 -0.00124 0.00114 0.00394
N2 -0.00555 0.00348 0.00583
N3 -0.00283 0.00045 0.00409
N4 0.00503 0.00004 -0.00257
O1 -0.00876 0.00247 0.01550
O2 -0.11954 -0.00369 -0.00327
O3 -0.00442 -0.00216 0.00375
O4 -0.01754 -0.00084 -0.00038
O5 0.00876 -0.03572 -0.00207
O6 0.00687 0.00268 -0.00071
O7 0.00079 -0.02982 -0.01060
O8 0.01124 0.02106 -0.00555
O9 0.00198 -0.00306 0.00188
O10 0.00058 0.00384 -0.00294
O11 0.01184 -0.00055 0.00037
O12 -0.02098 0.01960 0.02327
O13 0.00947 -0.00154 0.00150
O14 -0.00132 0.00035 0.00175
O15 0.00143 -0.00097 -0.00038
O16 0.01292 0.01871 -0.02755
Ag1 0.00160 -0.00074 0.00090
Ag2 0.00111 0.00006 -0.00113
Ag3 -0.00109 0.00099 0.00059
In1 -0.00137 -0.00056 -0.00105
In2 0.00094 0.00695 -0.00405
In3 0.11008 -0.00217 -0.00111

O2 moved by -0.01500 0.00002 -0.00008
N1 -0.00137 0.00135 0.00400
N2 -0.00549 0.00180 0.00388
N3 -0.00538 0.00060 0.00429
N4 -0.00122 0.00074 -0.00129
O1 -0.00584 0.00291 0.01451
O2 0.11803 0.01690 0.00360
O3 -0.00067 -0.00212 0.00505
O4 0.01915 -0.00079 -0.00028
O5 0.00875 -0.03585 -0.00207
O6 -0.00624 0.00592 -0.00012
O7 0.00102 -0.02972 -0.01136
O8 0.01161 0.02123 -0.00584
O9 -0.00082 -0.00230 0.00047
O10 0.00118 0.00330 -0.00280
O11 -0.00773 -0.00124 -0.00004
O12 -0.02093 0.01950 0.02325
O13 -0.01045 -0.00354 -0.00237
O14 0.00001 -0.00009 0.00176
O15 0.00148 -0.00076 -0.00028
O16 0.01286 0.01863 -0.02753
Ag1 0.00166 -0.00097 0.00082
Ag2 0.00102 0.00030 -0.00082
Ag3 -0.00111 0.00112 0.00064
In1 -0.00019 0.00031 -0.00148
In2 0.00005 -0.00861 -0.00306
In3 -0.10939 -0.00860 -0.00289

O2 moved by -0.00250 0.01479 0.00000
N1 0.00042 0.00070 0.00205
N2 0.00037 0.00356 -0.00125
N3 -0.00826 -0.01742 0.00626
N4 0.00143 0.03717 0.01015
O1 -0.00943 0.00183 0.02379
O2 0.00638 -0.36082 -0.02303
O3 -0.00234 -0.00905 0.00178
O4 0.00291 0.05981 0.01208
O5 0.00835 -0.03484 -0.00181
O6 -0.00282 -0.01354 0.01156
O7 -0.00015 -0.02895 -0.00936
O8 0.00940 0.01845 -0.00367
O9 0.00173 0.01508 -0.00728
O10 0.00469 0.00877 -0.00756
O11 -0.00142 0.02579 0.00234
O12 -0.02206 0.02028 0.02381
O13 -0.00105 -0.01378 -0.02360
O14 -0.00072 0.01484 -0.00146
O15 0.00118 0.00552 -0.00070
O16 0.01272 0.01947 -0.02511
Ag1 0.00182 -0.00265 0.00152
Ag2 0.00159 -0.00361 -0.00525
Ag3 -0.00133 0.00313 0.00177
In1 -0.00102 -0.03153 0.00284
In2 0.01117 0.19872 0.00275
In3 -0.01356 0.08306 0.00739

O2 moved by 0.00250 -0.01479 0.00000
N1 -0.00305 0.00165 0.00594
N2 -0.01130 0.00177 0.01094
N3 0.00005 0.01800 0.00194
N4 0.00258 -0.03555 -0.01407
O1 -0.00518 0.00350 0.00635
O2 -0.01190 0.35201 0.02242
O3 -0.00286 0.00461 0.00707
O4 -0.00146 -0.06305 -0.01319
O5 0.00915 -0.03664 -0.00233
O6 0.00341 0.02171 -0.01165
O7 0.00195 -0.03063 -0.01259
O8 0.01340 0.02376 -0.00768
O9 -0.00051 -0.02000 0.00952
O10 -0.00290 -0.00150 0.00183
O11 0.00534 -0.02695 -0.00171
O12 -0.01984 0.01885 0.02268
O13 0.00001 0.00816 0.02262
O14 -0.00059 -0.01456 0.00485
O15 0.00170 -0.00707 0.00020
O16 0.01307 0.01793 -0.03007
Ag1 0.00145 0.00100 0.00025
Ag2 0.00056 0.00396 0.00315
Ag3 -0.00087 -0.00103 -0.00057
In1 -0.00054 0.03108 -0.00531
In2 -0.00854 -0.18185 -0.00975
In3 0.01688 -0.08917 -0.01081

O2 moved by -0.00232 -0.00123 0.01477
N1 0.00075 -0.00080 0.00179
N2 0.00377 0.00231 -0.00772
N3 -0.00315 0.01171 0.00490
N4 0.01054 0.00671 -0.01863
O1 -0.01019 0.00514 0.03105
O2 0.01502 0.01078 -0.05447
O3 -0.00548 -0.00445 0.01222
O4 0.00365 0.00497 -0.00645
O5 0.00827 -0.03423 -0.00132
O6 -0.00469 -0.00031 0.01201
O7 -0.00209 -0.02562 -0.00586
O8 0.00965 0.01805 -0.00154
O9 -0.00001 -0.01256 0.00283
O10 -0.00011 0.00066 -0.00073
O11 0.00076 0.00248 -0.00449
O12 -0.02205 0.02078 0.02532
O13 -0.00349 -0.00659 0.01148
O14 -0.00060 -0.00291 -0.00127
O15 0.00170 -0.00447 -0.00333
O16 0.01218 0.01834 -0.02665
Ag1 0.00243 0.00173 -0.00166
Ag2 0.00085 -0.00049 -0.00133
Ag3 -0.00139 0.00081 -0.00372
In1 -0.00067 -0.00038 0.00318
In2 -0.00069 -0.01675 0.00869
In3 -0.01498 0.00510 0.02572

O2 moved by 0.00232 0.00123 -0.01477
N1 -0.00336 0.00327 0.00616
N2 -0.01468 0.00298 0.01736
N3 -0.00509 -0.01089 0.00343
N4 -0.00669 -0.00569 0.01481
O1 -0.00436 0.00032 -0.00068
O2 -0.01727 -0.00585 0.05238
O3 0.00030 0.00012 -0.00341
O4 -0.00204 -0.00686 0.00576
O5 0.00923 -0.03732 -0.00282
O6 0.00542 0.00869 -0.01258
O7 0.00384 -0.03386 -0.01607
O8 0.01317 0.02418 -0.00981
O9 0.00119 0.00746 -0.00061
O10 0.00191 0.00656 -0.00505
O11 0.00331 -0.00421 0.00487
O12 -0.01986 0.01833 0.02119
O13 0.00258 0.00135 -0.01231
O14 -0.00071 0.00320 0.00478
O15 0.00119 0.00279 0.00269
O16 0.01359 0.01901 -0.02844
Ag1 0.00083 -0.00344 0.00338
Ag2 0.00128 0.00083 -0.00063
Ag3 -0.00081 0.00132 0.00496
In1 -0.00088 0.00006 -0.00573
In2 0.00176 0.01558 -0.01563
In3 0.01614 -0.00792 -0.02797

O3 moved by 0.01500 -0.00002 0.00008
N1 -0.00044 0.00049 0.00282
N2 -0.00721 0.00305 0.00942
N3 -0.00608 -0.00099 0.00757
N4 0.21343 0.04634 -0.15957
O1 -0.00562 0.00297 0.01107
O2 -0.00279 0.00212 -0.00402
O3 -0.22317 -0.07983 0.28489
O4 0.00067 0.00285 -0.00105
O5 0.00881 -0.03483 -0.00166
O6 0.00687 0.06368 -0.06019
O7 0.00235 -0.03044 -0.01586
O8 0.01735 0.02176 -0.00863
O9 0.00085 -0.00086 -0.00078
O10 0.00200 0.00389 -0.00563
O11 0.00232 -0.00337 -0.00191
O12 -0.02138 0.01953 0.02404
O13 -0.00445 -0.03395 -0.06939
O14 -0.00071 0.00117 0.00605
O15 0.00210 -0.00145 -0.00227
O16 0.01248 0.01813 -0.02613
Ag1 0.00053 -0.00443 -0.00077
Ag2 0.00083 -0.00081 0.00100
Ag3 0.00079 0.00827 0.00481
In1 -0.00077 -0.00210 -0.00294
In2 0.00139 0.00581 0.00115
In3 -0.00017 -0.00701 0.00800

O3 moved by -0.01500 0.00002 -0.00008
N1 -0.00219 0.00196 0.00514
N2 -0.00376 0.00231 0.00028
N3 -0.00214 0.00178 0.00070
N4 -0.21297 -0.04858 0.16869
O1 -0.00898 0.00238 0.01904
O2 0.00093 0.00224 0.00235
O3 0.21910 0.07947 -0.29072
O4 0.00096 -0.00497 0.00031
O5 0.00869 -0.03672 -0.00248
O6 -0.00508 -0.05599 0.06100
O7 -0.00055 -0.02910 -0.00612
O8 0.00548 0.02051 -0.00290
O9 0.00033 -0.00418 0.00297
O10 -0.00020 0.00334 -0.00014
O11 0.00173 0.00168 0.00231
O12 -0.02052 0.01958 0.02248
O13 0.00462 0.02868 0.06950
O14 -0.00059 -0.00090 -0.00257
O15 0.00078 -0.00019 0.00168
O16 0.01331 0.01921 -0.02897
Ag1 0.00275 0.00273 0.00249
Ag2 0.00130 0.00114 -0.00299
Ag3 -0.00297 -0.00620 -0.00360
In1 -0.00079 0.00183 0.00043
In2 -0.00027 -0.00575 -0.00829
In3 0.00103 0.00376 -0.01057

O3 moved by -0.00250 0.01479 0.00000
N1 -0.00101 -0.00752 0.00455
N2 -0.00494 0.00750 0.00605
N3 -0.00425 -0.00104 0.00417
N4 0.00546 0.19649 -0.02659
O1 -0.00658 0.00172 0.01373
O2 -0.00067 -0.00463 -0.00317
O3 -0.04463 -0.23523 0.03710
O4 0.00128 0.00296 -0.00250
O5 0.00737 -0.02802 -0.00271
O6 0.06673 0.04512 -0.10448
O7 0.00192 -0.03155 -0.01606
O8 0.01062 0.01887 -0.00525
O9 0.00074 -0.00159 0.00051
O10 0.00140 0.00338 -0.00346
O11 0.00222 -0.00014 0.00172
O12 -0.02173 0.02198 0.02499
O13 -0.03518 -0.02502 0.08908
O14 -0.00046 0.00455 0.00490
O15 0.00140 0.00014 -0.00028
O16 0.01293 0.02225 -0.02931
Ag1 0.00381 0.00991 0.00276
Ag2 0.00110 -0.00096 -0.00109
Ag3 0.00041 0.00832 0.00267
In1 -0.00077 -0.00644 -0.00190
In2 0.00139 0.00150 -0.00887
In3 0.00144 -0.00253 0.01345

O3 moved by 0.00250 -0.01479 0.00000
N1 -0.00158 0.00994 0.00340
N2 -0.00610 -0.00247 0.00373
N3 -0.00397 0.00185 0.00410
N4 -0.00035 -0.19405 0.02011
O1 -0.00798 0.00371 0.01632
O2 -0.00125 0.00901 0.00148
O3 0.03985 0.23024 -0.02847
O4 0.00034 -0.00509 0.00174
O5 0.01013 -0.04357 -0.00141
O6 -0.06800 -0.03748 0.10642
O7 -0.00012 -0.02790 -0.00592
O8 0.01232 0.02349 -0.00629
O9 0.00043 -0.00347 0.00167
O10 0.00038 0.00385 -0.00230
O11 0.00184 -0.00155 -0.00137
O12 -0.02016 0.01713 0.02154
O13 0.03420 0.01896 -0.08897
O14 -0.00084 -0.00429 -0.00141
O15 0.00149 -0.00179 -0.00031
O16 0.01281 0.01511 -0.02579
Ag1 -0.00009 -0.01070 -0.00104
Ag2 0.00103 0.00127 -0.00088
Ag3 -0.00275 -0.00625 -0.00170
In1 -0.00078 0.00619 -0.00057
In2 -0.00023 -0.00146 0.00188
In3 -0.00062 -0.00068 -0.01594

O3 moved by -0.00232 -0.00123 0.01477
N1 -0.00495 -0.00163 0.00675
N2 0.00715 0.01397 -0.00911
N3 0.00012 0.00105 -0.00362
N4 -0.21194 -0.09198 0.49263
O1 -0.01334 0.00042 0.02594
O2 -0.00134 -0.00004 0.00743
O3 0.34590 0.11968 -0.67432
O4 0.00075 -0.00704 0.00173
O5 0.00776 -0.03302 -0.00481
O6 -0.06164 -0.08777 0.05746
O7 -0.00093 -0.03320 -0.00562
O8 0.00691 0.00679 0.01480
O9 -0.00007 -0.00508 0.00522
O10 -0.00105 0.00191 0.00146
O11 0.00168 0.00310 0.00702
O12 -0.01921 0.01873 0.02218
O13 -0.07400 0.05941 0.12587
O14 -0.00121 0.00443 -0.00090
O15 0.00005 0.00176 0.00479
O16 0.01488 0.02147 -0.03303
Ag1 0.00427 0.00945 0.00809
Ag2 0.00174 0.00266 -0.00595
Ag3 -0.00267 -0.00452 -0.00077
In1 -0.00074 0.00032 0.00004
In2 0.00188 -0.01026 -0.02312
In3 0.00001 0.00941 -0.02016

O3 moved by 0.00232 0.00123 -0.01477
N1 0.00227 0.00408 0.00125
N2 -0.01801 -0.00834 0.01857
N3 -0.00827 -0.00024 0.01176
N4 0.18203 0.07878 -0.44113
O1 -0.00133 0.00486 0.00435
O2 -0.00054 0.00431 -0.00899
O3 -0.31131 -0.10931 0.62210
O4 0.00087 0.00482 -0.00244
O5 0.00977 -0.03851 0.00063
O6 0.05999 0.09348 -0.05629
O7 0.00267 -0.02638 -0.01627
O8 0.01584 0.03530 -0.02639
O9 0.00123 0.00000 -0.00297
O10 0.00279 0.00530 -0.00713
O11 0.00238 -0.00470 -0.00647
O12 -0.02266 0.02037 0.02427
O13 0.06942 -0.06241 -0.12150
O14 -0.00014 -0.00406 0.00423
O15 0.00281 -0.00336 -0.00530
O16 0.01091 0.01589 -0.02214
Ag1 -0.00089 -0.01097 -0.00625
Ag2 0.00041 -0.00228 0.00388
Ag3 0.00041 0.00634 0.00184
In1 -0.00081 -0.00058 -0.00253
In2 -0.00066 0.01013 0.01557
In3 0.00081 -0.01250 0.01733

O4 moved by 0.01500 -0.00002 0.00008
N1 -0.00150 0.00197 0.00424
N2 -0.00555 0.00261 0.00491
N3 -0.00091 0.00178 0.00370
N4 0.00339 0.00059 -0.00267
O1 -0.00725 0.00270 0.01496
O2 -0.01929 0.00102 -0.00100
O3 -0.00272 -0.00171 0.00438
O4 -0.11274 -0.01221 -0.00474
O5 0.00863 -0.03601 -0.00197
O6 0.00163 0.00435 0.00071
O7 0.00092 -0.02978 -0.01099
O8 0.01145 0.02118 -0.00571
O9 0.00595 -0.00391 0.00274
O10 -0.00115 0.00302 -0.00360
O11 0.00143 -0.00087 0.00012
O12 -0.02098 0.01934 0.02363
O13 -0.00059 -0.00286 -0.00038
O14 0.00936 0.00018 0.00192
O15 0.01225 0.00028 0.00053
O16 0.01172 0.01873 -0.02714
Ag1 0.00169 -0.00084 0.00080
Ag2 0.00104 0.00034 -0.00090
Ag3 -0.00111 0.00097 0.00052
In1 -0.00094 0.00319 -0.00138
In2 0.00005 0.00022 -0.00346
In3 0.10521 0.00570 0.00077

O4 moved by -0.01500 0.00002 -0.00008
N1 -0.00105 0.00059 0.00367
N2 -0.00542 0.00267 0.00478
N3 -0.00723 -0.00075 0.00458
N4 0.00048 0.00025 -0.00126
O1 -0.00736 0.00267 0.01515
O2 0.01741 0.00284 -0.00077
O3 -0.00242 -0.00257 0.00444
O4 0.11408 0.00156 0.00163
O5 0.00888 -0.03558 -0.00216
O6 -0.00096 0.00437 -0.00122
O7 0.00087 -0.02975 -0.01095
O8 0.01139 0.02109 -0.00566
O9 -0.00479 -0.00130 -0.00013
O10 0.00285 0.00414 -0.00210
O11 0.00263 -0.00080 0.00023
O12 -0.02096 0.01976 0.02291
O13 -0.00039 -0.00243 -0.00024
O14 -0.01069 0.00020 0.00160
O15 -0.00933 -0.00223 -0.00086
O16 0.01405 0.01859 -0.02782
Ag1 0.00157 -0.00087 0.00091
Ag2 0.00109 0.00003 -0.00107
Ag3 -0.00108 0.00114 0.00069
In1 -0.00055 -0.00177 -0.00107
In2 0.00111 -0.00020 -0.00368
In3 -0.10420 -0.00166 -0.00159

O4 moved by -0.00250 0.01479 0.00000
N1 0.00286 0.01285 -0.00240
N2 -0.00371 -0.00061 0.00161
N3 -0.00719 0.03381 0.01646
N4 -0.00408 -0.01584 0.00128
O1 -0.00780 0.00356 0.01811
O2 0.00222 0.06431 0.01040
O3 0.00132 0.00241 -0.00052
O4 0.01399 -0.34787 -0.03877
O5 0.00868 -0.04109 -0.00176
O6 0.00230 0.02137 -0.00899
O7 0.00019 -0.02694 -0.00961
O8 0.01131 0.02191 -0.00555
O9 -0.00128 -0.01880 0.01146
O10 0.00176 -0.00238 -0.00558
O11 0.00192 0.01458 -0.00322
O12 -0.02272 0.01844 0.02585
O13 0.00000 0.00374 -0.00103
O14 -0.00271 0.02490 0.00319
O15 0.00203 -0.01053 -0.02217
O16 0.01103 0.01412 -0.01593
Ag1 0.00117 -0.00501 -0.00247
Ag2 0.00100 -0.00165 -0.00033
Ag3 -0.00079 0.00305 0.00155
In1 0.00237 0.18028 0.01539
In2 0.00027 -0.03079 0.00126
In3 -0.01413 0.08221 0.01178

O4 moved by 0.00250 -0.01479 0.00000
N1 -0.00551 -0.01055 0.01036
N2 -0.00720 0.00595 0.00803
N3 -0.00107 -0.03346 -0.00812
N4 0.00804 0.01717 -0.00504
O1 -0.00682 0.00180 0.01206
O2 -0.00393 -0.05884 -0.01174
O3 -0.00652 -0.00681 0.00934
O4 -0.00943 0.35901 0.03825
O5 0.00882 -0.03036 -0.00237
O6 -0.00170 -0.01310 0.00863
O7 0.00159 -0.03260 -0.01233
O8 0.01150 0.02030 -0.00580
O9 0.00246 0.01397 -0.00946
O10 0.00005 0.00969 -0.00019
O11 0.00213 -0.01633 0.00373
O12 -0.01917 0.02069 0.02063
O13 -0.00096 -0.00922 0.00023
O14 0.00150 -0.02518 0.00007
O15 0.00093 0.00910 0.02179
O16 0.01477 0.02334 -0.03934
Ag1 0.00211 0.00333 0.00429
Ag2 0.00114 0.00195 -0.00170
Ag3 -0.00142 -0.00092 -0.00030
In1 -0.00482 -0.19729 -0.01937
In2 0.00091 0.03102 -0.00842
In3 0.01260 -0.08263 -0.01322

O4 moved by -0.00232 -0.00123 0.01477
N1 0.00596 0.00371 -0.00684
N2 -0.00442 0.00128 0.00272
N3 0.00394 0.00670 -0.01267
N4 0.00387 0.01117 -0.00184
O1 -0.00822 0.00316 0.01652
O2 0.00190 0.00970 -0.00684
O3 -0.00358 -0.00486 0.00664
O4 0.01627 -0.00967 -0.05202
O5 0.00832 -0.03611 0.00101
O6 -0.00100 -0.00542 0.00159
O7 0.00069 -0.02883 -0.00929
O8 0.01117 0.02133 -0.00481
O9 -0.00159 -0.00771 0.01152
O10 -0.00253 0.00128 0.00532
O11 0.00222 -0.00321 -0.00325
O12 -0.02475 0.02082 0.02834
O13 -0.00068 -0.00633 -0.00351
O14 -0.00226 0.00458 -0.00274
O15 -0.00348 -0.00544 0.01336
O16 0.01058 0.01931 -0.01604
Ag1 0.00201 -0.00174 -0.00007
Ag2 0.00093 0.00280 -0.00297
Ag3 -0.00049 0.00070 -0.00427
In1 -0.00098 -0.00296 0.01155
In2 0.00065 -0.00141 0.00163
In3 -0.01453 0.00712 0.02697

O4 moved by 0.00232 0.00123 -0.01477
N1 -0.00861 -0.00123 0.01483
N2 -0.00654 0.00402 0.00697
N3 -0.01208 -0.00583 0.02091
N4 0.00008 -0.01010 -0.00205
O1 -0.00638 0.00222 0.01359
O2 -0.00378 -0.00555 0.00509
O3 -0.00161 0.00052 0.00222
O4 -0.01422 0.00678 0.05135
O5 0.00919 -0.03544 -0.00517
O6 0.00165 0.01387 -0.00194
O7 0.00110 -0.03071 -0.01266
O8 0.01166 0.02092 -0.00655
O9 0.00275 0.00264 -0.00914
O10 0.00432 0.00593 -0.01104
O11 0.00184 0.00151 0.00361
O12 -0.01712 0.01827 0.01816
O13 -0.00030 0.00099 0.00285
O14 0.00094 -0.00428 0.00622
O15 0.00626 0.00364 -0.01379
O16 0.01518 0.01795 -0.03918
Ag1 0.00126 0.00006 0.00178
Ag2 0.00120 -0.00243 0.00099
Ag3 -0.00171 0.00139 0.00548
In1 -0.00054 0.00401 -0.01397
In2 0.00051 0.00149 -0.00875
In3 0.01495 -0.01064 -0.02983

O5 moved by 0.01500 -0.00002 0.00008
N1 0.14707 -0.07188 -0.01571
N2 -0.00594 0.00726 0.00604
N3 -0.00299 0.00042 0.00313
N4 0.00270 0.00177 -0.00154
O1 -0.00722 0.00175 0.01396
O2 -0.00094 0.00178 -0.00135
O3 -0.00253 -0.00353 0.00330
O4 0.00069 -0.00116 -0.00083
O5 -0.12364 0.08254 0.05630
O6 0.00339 0.00389 0.00077
O7 0.00120 -0.03316 -0.01249
O8 0.01102 0.02052 -0.00578
O9 0.00078 -0.00213 0.00107
O10 0.00198 0.00498 0.00059
O11 0.00198 -0.00067 -0.00104
O12 -0.01923 -0.06373 -0.00474
O13 -0.00043 -0.00348 -0.00113
O14 -0.00134 0.00112 0.00079
O15 0.00051 -0.00020 -0.00010
O16 -0.02248 0.05525 -0.03947
Ag1 0.00142 -0.00065 -0.00275
Ag2 0.00077 0.00005 0.00164
Ag3 0.01324 0.00083 0.00018
In1 -0.00092 -0.00050 0.00139
In2 0.00057 0.00000 -0.00201
In3 0.00032 -0.00106 -0.00019

O5 moved by -0.01500 0.00002 -0.00008
N1 -0.15090 0.07616 0.02293
N2 -0.00500 -0.00203 0.00360
N3 -0.00532 0.00033 0.00524
N4 0.00125 -0.00086 -0.00233
O1 -0.00740 0.00365 0.01619
O2 -0.00095 0.00259 -0.00031
O3 -0.00266 -0.00071 0.00559
O4 0.00093 -0.00100 0.00007
O5 0.14280 -0.15623 -0.05811
O6 -0.00266 0.00474 -0.00101
O7 0.00057 -0.02633 -0.00942
O8 0.01185 0.02170 -0.00558
O9 0.00040 -0.00292 0.00110
O10 -0.00014 0.00218 -0.00658
O11 0.00207 -0.00100 0.00142
O12 -0.02372 0.10140 0.05051
O13 -0.00058 -0.00176 0.00051
O14 0.00002 -0.00083 0.00259
O15 0.00242 -0.00148 -0.00056
O16 0.04864 -0.01694 -0.01583
Ag1 0.00186 -0.00113 0.00449
Ag2 0.00136 0.00032 -0.00361
Ag3 -0.01533 0.00205 0.00035
In1 -0.00063 0.00030 -0.00373
In2 0.00060 -0.00005 -0.00515
In3 0.00051 -0.00214 -0.00239

O5 moved by -0.00250 0.01479 0.00000
N1 -0.08581 0.49451 -0.01032
N2 -0.01102 -0.01901 0.00502
N3 -0.00879 0.00160 0.01304
N4 0.00251 -0.01994 -0.00572
O1 -0.00591 0.00740 0.01478
O2 -0.00089 0.00314 0.00087
O3 -0.00166 0.00597 0.00814
O4 0.00061 -0.00638 -0.00112
O5 0.13993 -0.74745 0.01054
O6 0.00449 0.01907 0.00695
O7 0.00114 -0.01570 -0.00457
O8 0.01486 0.03299 -0.01119
O9 0.00025 -0.00425 -0.00049
O10 0.00318 0.00023 -0.01385
O11 0.00201 0.00116 -0.00190
O12 -0.08729 0.12380 0.08419
O13 -0.00350 0.00950 0.00703
O14 -0.00109 0.00376 -0.00702
O15 0.00465 -0.00544 -0.00612
O16 0.03450 0.13175 -0.09457
Ag1 0.00322 -0.01365 0.00324
Ag2 0.00105 0.00026 -0.00575
Ag3 -0.00614 -0.00059 0.00473
In1 -0.00100 0.00432 0.01480
In2 0.00042 -0.00767 -0.00500
In3 0.00029 0.00063 -0.00570

O5 moved by 0.00250 -0.01479 0.00000
N1 0.09690 -0.56772 0.02054
N2 0.00017 0.02469 0.00464
N3 0.00068 -0.00080 -0.00499
N4 0.00143 0.02132 0.00199
O1 -0.00870 -0.00210 0.01532
O2 -0.00100 0.00118 -0.00257
O3 -0.00349 -0.01035 0.00065
O4 0.00101 0.00438 0.00036
O5 -0.13787 0.75987 -0.01677
O6 -0.00388 -0.01084 -0.00720
O7 0.00063 -0.04407 -0.01746
O8 0.00786 0.00900 -0.00006
O9 0.00093 -0.00077 0.00271
O10 -0.00143 0.00701 0.00828
O11 0.00204 -0.00288 0.00236
O12 0.04810 -0.08888 -0.04032
O13 0.00254 -0.01501 -0.00782
O14 -0.00023 -0.00358 0.01066
O15 -0.00181 0.00387 0.00565
O16 -0.00970 -0.09913 0.04225
Ag1 0.00012 0.01219 -0.00150
Ag2 0.00109 0.00009 0.00394
Ag3 0.00386 0.00323 -0.00409
In1 -0.00054 -0.00471 -0.01768
In2 0.00075 0.00782 -0.00214
In3 0.00054 -0.00382 0.00327

O5 moved by -0.00232 -0.00123 0.01477
N1 -0.04168 -0.03421 0.16135
N2 -0.00462 0.00403 0.00364
N3 0.00029 0.00321 -0.00361
N4 -0.00031 0.00029 0.00281
O1 -0.00759 0.00219 0.01626
O2 -0.00095 0.00242 -0.00012
O3 -0.00228 -0.00316 0.00164
O4 0.00093 -0.00030 0.00290
O5 0.07700 0.02969 -0.16446
O6 0.00122 0.00881 -0.00012
O7 0.00052 -0.03019 -0.01146
O8 0.01050 0.02044 -0.00504
O9 -0.00006 -0.00422 0.00318
O10 -0.00132 0.00444 0.00669
O11 0.00190 -0.00107 0.00264
O12 -0.04890 0.10540 0.00709
O13 0.00038 -0.00310 -0.00114
O14 -0.00078 -0.00120 0.00560
O15 -0.00035 0.00108 0.00422
O16 0.01308 -0.09278 -0.02352
Ag1 0.00231 -0.00003 0.00503
Ag2 0.00108 -0.00129 -0.00388
Ag3 -0.00057 -0.00935 0.01108
In1 -0.00080 0.00048 -0.01005
In2 0.00058 0.00133 -0.00578
In3 0.00043 -0.00291 -0.00494

O5 moved by 0.00232 0.00123 -0.01477
N1 0.03845 0.04013 -0.15348
N2 -0.00637 0.00113 0.00602
N3 -0.00857 -0.00244 0.01197
N4 0.00429 0.00074 -0.00675
O1 -0.00701 0.00322 0.01387
O2 -0.00094 0.00193 -0.00155
O3 -0.00295 -0.00111 0.00729
O4 0.00069 -0.00186 -0.00364
O5 -0.05928 -0.10245 0.15999
O6 -0.00050 -0.00033 -0.00013
O7 0.00128 -0.02924 -0.01046
O8 0.01234 0.02189 -0.00635
O9 0.00123 -0.00084 -0.00099
O10 0.00310 0.00273 -0.01266
O11 0.00215 -0.00061 -0.00226
O12 0.00728 -0.06683 0.04019
O13 -0.00139 -0.00220 0.00051
O14 -0.00053 0.00150 -0.00216
O15 0.00327 -0.00276 -0.00486
O16 0.01242 0.12792 -0.03203
Ag1 0.00098 -0.00170 -0.00326
Ag2 0.00105 0.00163 0.00184
Ag3 -0.00124 0.01190 -0.00975
In1 -0.00075 -0.00073 0.00766
In2 0.00059 -0.00134 -0.00139
In3 0.00040 -0.00028 0.00239

O6 moved by 0.01500 -0.00002 0.00008
N1 0.00162 -0.00404 0.00401
N2 -0.00723 0.00203 0.00817
N3 -0.00458 -0.00032 0.00498
N4 0.15255 0.10754 -0.04009
O1 -0.00632 0.00277 0.01300
O2 0.00563 0.00030 -0.00488
O3 0.00285 0.06708 -0.05062
O4 0.00212 0.00105 -0.00127
O5 0.01177 -0.03110 -0.00038
O6 -0.12738 -0.16840 0.08918
O7 0.00119 -0.02989 -0.01280
O8 0.01213 0.02194 -0.00727
O9 0.00090 -0.00181 0.00045
O10 0.00119 0.00388 -0.00354
O11 0.00224 -0.00145 -0.00016
O12 -0.02230 0.02099 0.02409
O13 -0.03998 -0.00482 0.00440
O14 -0.00184 0.00124 0.00306
O15 0.00168 -0.00074 -0.00083
O16 0.01282 0.02054 -0.02837
Ag1 0.00056 -0.00511 -0.00056
Ag2 0.00098 -0.00063 -0.00034
Ag3 -0.00010 0.00323 -0.00069
In1 -0.00054 -0.00263 -0.00172
In2 0.00092 0.00289 -0.00336
In3 -0.00091 -0.00456 0.00556

O6 moved by -0.01500 0.00002 -0.00008
N1 -0.00428 0.00658 0.00390
N2 -0.00371 0.00325 0.00147
N3 -0.00363 0.00114 0.00328
N4 -0.15016 -0.10483 0.03528
O1 -0.00830 0.00261 0.01716
O2 -0.00752 0.00421 0.00348
O3 -0.00907 -0.07023 0.05860
O4 -0.00050 -0.00329 0.00059
O5 0.00572 -0.04063 -0.00387
O6 0.13089 0.17510 -0.08705
O7 0.00059 -0.02963 -0.00913
O8 0.01069 0.02032 -0.00408
O9 0.00028 -0.00327 0.00175
O10 0.00059 0.00333 -0.00222
O11 0.00182 -0.00025 0.00051
O12 -0.01956 0.01808 0.02241
O13 0.03872 -0.00159 -0.00533
O14 0.00051 -0.00108 0.00036
O15 0.00121 -0.00091 0.00025
O16 0.01296 0.01677 -0.02672
Ag1 0.00272 0.00346 0.00225
Ag2 0.00115 0.00098 -0.00165
Ag3 -0.00212 -0.00113 0.00195
In1 -0.00101 0.00251 -0.00076
In2 0.00027 -0.00293 -0.00364
In3 0.00175 0.00145 -0.00881

O6 moved by -0.00250 0.01479 0.00000
N1 0.00160 -0.01467 0.00624
N2 -0.00875 0.00157 0.01011
N3 -0.00626 -0.00296 0.00736
N4 0.08625 0.51090 -0.07800
O1 -0.00546 0.00269 0.01140
O2 -0.00362 -0.01551 -0.00653
O3 0.05669 0.03771 -0.06417
O4 0.00066 0.01579 -0.00839
O5 0.00784 -0.02165 0.00335
O6 -0.16055 -0.69697 0.10425
O7 0.00156 -0.02999 -0.01408
O8 0.01237 0.02318 -0.00907
O9 0.00111 0.00080 -0.00191
O10 0.00238 0.00493 -0.00489
O11 0.00200 -0.00074 0.00324
O12 -0.02411 0.02494 0.02509
O13 0.02119 0.14256 0.04557
O14 0.00017 0.01266 0.00748
O15 0.00177 0.00048 -0.00234
O16 0.01339 0.02365 -0.02997
Ag1 0.00059 -0.01023 0.00361
Ag2 0.00109 -0.00218 -0.00065
Ag3 -0.00016 0.00665 -0.00143
In1 -0.00085 -0.01933 -0.00574
In2 -0.00042 0.00657 -0.02104
In3 -0.00049 -0.00085 0.02053

O6 moved by 0.00250 -0.01479 0.00000
N1 -0.00423 0.01694 0.00173
N2 -0.00224 0.00372 -0.00039
N3 -0.00196 0.00366 0.00091
N4 -0.06377 -0.45517 0.06129
O1 -0.00913 0.00268 0.01869
O2 0.00175 0.01958 0.00455
O3 -0.06020 -0.04186 0.07175
O4 0.00098 -0.01796 0.00772
O5 0.00969 -0.04983 -0.00758
O6 0.13943 0.64438 -0.09209
O7 0.00024 -0.02956 -0.00788
O8 0.01046 0.01910 -0.00233
O9 0.00008 -0.00578 0.00404
O10 -0.00058 0.00232 -0.00088
O11 0.00204 -0.00097 -0.00276
O12 -0.01778 0.01420 0.02141
O13 -0.02066 -0.14117 -0.04455
O14 -0.00148 -0.01222 -0.00398
O15 0.00111 -0.00208 0.00177
O16 0.01240 0.01377 -0.02517
Ag1 0.00272 0.00846 -0.00179
Ag2 0.00104 0.00250 -0.00136
Ag3 -0.00202 -0.00447 0.00264
In1 -0.00070 0.01884 0.00316
In2 0.00153 -0.00631 0.01350
In3 0.00127 -0.00278 -0.02240

O6 moved by -0.00232 -0.00123 0.01477
N1 -0.00297 -0.00005 0.00651
N2 0.00040 0.00527 -0.00385
N3 -0.00075 0.00381 -0.00156
N4 -0.06988 -0.11017 0.20375
O1 -0.01023 0.00219 0.02163
O2 -0.00220 0.01572 0.01376
O3 -0.06735 -0.13050 0.05660
O4 0.00155 -0.01160 0.00172
O5 0.00919 -0.03057 -0.00209
O6 0.12107 0.19907 -0.27779
O7 -0.00051 -0.02980 -0.00683
O8 0.00897 0.01755 -0.00097
O9 -0.00025 -0.00624 0.00531
O10 -0.00117 0.00190 0.00092
O11 0.00182 0.00186 0.00107
O12 -0.02007 0.01966 0.02335
O13 0.01286 0.03578 -0.04681
O14 -0.00091 -0.00293 -0.00284
O15 0.00063 -0.00054 0.00290
O16 0.01360 0.01943 -0.03071
Ag1 0.00410 0.00821 0.00371
Ag2 0.00129 0.00165 -0.00366
Ag3 -0.00226 -0.00347 -0.00262
In1 -0.00075 0.00736 0.00237
In2 0.00074 -0.01078 -0.00001
In3 0.00309 -0.00282 0.03616

O6 moved by 0.00232 0.00123 -0.01477
N1 0.00034 0.00249 0.00151
N2 -0.01131 0.00007 0.01349
N3 -0.00744 -0.00298 0.00977
N4 0.07535 0.11553 -0.20715
O1 -0.00439 0.00317 0.00853
O2 0.00026 -0.01096 -0.01502
O3 0.06471 0.13043 -0.04887
O4 0.00011 0.00926 -0.00233
O5 0.00829 -0.04104 -0.00208
O6 -0.12443 -0.19671 0.27448
O7 0.00229 -0.02973 -0.01512
O8 0.01385 0.02465 -0.01036
O9 0.00142 0.00116 -0.00309
O10 0.00294 0.00532 -0.00664
O11 0.00224 -0.00353 -0.00072
O12 -0.02182 0.01945 0.02316
O13 -0.01411 -0.04235 0.04553
O14 -0.00042 0.00304 0.00624
O15 0.00225 -0.00111 -0.00346
O16 0.01219 0.01792 -0.02444
Ag1 -0.00085 -0.00996 -0.00204
Ag2 0.00084 -0.00129 0.00166
Ag3 0.00005 0.00557 0.00367
In1 -0.00080 -0.00740 -0.00482
In2 0.00044 0.01067 -0.00684
In3 -0.00204 -0.00167 -0.03509

O7 moved by 0.01500 -0.00002 0.00008
N1 -0.00116 0.00064 0.00496
N2 0.12950 -0.00944 -0.03119
N3 -0.00239 0.00151 0.00093
N4 0.00054 0.00045 0.00047
O1 -0.02084 -0.04682 -0.04286
O2 -0.00104 0.00110 -0.00391
O3 -0.00118 -0.00097 0.00297
O4 0.00084 -0.00174 -0.00062
O5 0.00905 -0.03537 -0.00239
O6 0.00062 0.00489 -0.00145
O7 -0.09435 -0.00906 0.07991
O8 -0.02390 0.06644 0.00017
O9 0.00013 -0.00391 0.00242
O10 -0.00089 0.00223 -0.00111
O11 0.00293 0.00094 0.00145
O12 -0.01861 0.01909 0.02461
O13 -0.00013 -0.00323 -0.00178
O14 -0.00053 0.00063 0.00213
O15 0.00076 -0.00006 0.00038
O16 0.01265 0.01910 -0.02845
Ag1 0.00398 -0.00045 -0.00657
Ag2 0.00392 -0.00312 -0.00170
Ag3 -0.00015 -0.00016 0.00164
In1 -0.00076 -0.00060 -0.00048
In2 0.00059 -0.00264 0.00040
In3 0.00043 0.00052 0.00009

O7 moved by -0.01500 0.00002 -0.00008
N1 -0.00137 0.00156 0.00295
N2 -0.14080 0.01683 0.04136
N3 -0.00586 -0.00081 0.00738
N4 0.00341 0.00066 -0.00433
O1 0.00497 0.05169 0.07233
O2 -0.00085 0.00324 0.00228
O3 -0.00404 -0.00346 0.00589
O4 0.00078 -0.00034 -0.00011
O5 0.00842 -0.03601 -0.00176
O6 0.00001 0.00349 0.00114
O7 0.09701 -0.05315 -0.10184
O8 0.04737 -0.02355 -0.01125
O9 0.00107 -0.00108 -0.00023
O10 0.00270 0.00506 -0.00468
O11 0.00112 -0.00265 -0.00111
O12 -0.02339 0.02025 0.02206
O13 -0.00082 -0.00218 0.00107
O14 -0.00078 -0.00037 0.00137
O15 0.00214 -0.00156 -0.00093
O16 0.01312 0.01833 -0.02664
Ag1 -0.00067 -0.00116 0.00843
Ag2 -0.00169 0.00371 -0.00068
Ag3 -0.00203 0.00220 -0.00033
In1 -0.00080 0.00030 -0.00209
In2 0.00058 0.00275 -0.00759
In3 0.00040 -0.00376 -0.00267

O7 moved by -0.00250 0.01479 0.00000
N1 0.00989 -0.01619 -0.00445
N2 -0.04073 0.31692 0.08615
N3 -0.00622 -0.01205 0.00661
N4 -0.00006 0.00179 0.00213
O1 -0.04393 0.01496 0.10221
O2 -0.00100 0.00317 0.00384
O3 -0.00343 -0.00425 0.00097
O4 0.00079 0.00188 0.00083
O5 0.00535 -0.02224 -0.00188
O6 0.00017 0.00388 -0.00005
O7 0.03750 -0.52397 -0.19333
O8 0.04398 0.17137 0.00607
O9 0.00289 0.00601 0.00008
O10 0.00211 0.01022 -0.00487
O11 0.00217 -0.00551 -0.00321
O12 -0.02899 0.03671 0.03839
O13 0.00125 -0.00566 -0.00217
O14 -0.00090 -0.00046 0.00394
O15 0.00031 0.00420 0.00131
O16 0.01305 0.02406 -0.02507
Ag1 0.00419 0.00281 -0.00791
Ag2 0.00017 0.00211 0.00191
Ag3 0.00121 -0.01072 0.00728
In1 -0.00082 -0.00197 -0.00463
In2 0.00065 0.00959 -0.00973
In3 0.00038 -0.00668 -0.00440

O7 moved by 0.00250 -0.01479 0.00000
N1 -0.01253 0.01885 0.01244
N2 0.03417 -0.35150 -0.09886
N3 -0.00202 0.01297 0.00170
N4 0.00394 -0.00077 -0.00588
O1 0.02979 -0.00926 -0.07402
O2 -0.00089 0.00116 -0.00557
O3 -0.00166 0.00004 0.00782
O4 0.00083 -0.00400 -0.00161
O5 0.01214 -0.04937 -0.00226
O6 0.00052 0.00459 -0.00033
O7 -0.03842 0.51029 0.19712
O8 -0.02297 -0.13626 -0.01858
O9 -0.00174 -0.01111 0.00209
O10 -0.00030 -0.00302 -0.00090
O11 0.00188 0.00386 0.00355
O12 -0.01292 0.00252 0.00823
O13 -0.00225 0.00032 0.00144
O14 -0.00041 0.00072 -0.00050
O15 0.00260 -0.00592 -0.00194
O16 0.01268 0.01318 -0.02998
Ag1 -0.00096 -0.00437 0.00971
Ag2 0.00177 -0.00157 -0.00435
Ag3 -0.00349 0.01307 -0.00620
In1 -0.00073 0.00174 0.00219
In2 0.00052 -0.00962 0.00274
In3 0.00045 0.00348 0.00196

O7 moved by -0.00232 -0.00123 0.01477
N1 0.00092 -0.00582 0.00209
N2 -0.06862 0.06376 0.22132
N3 -0.00554 -0.00234 0.00665
N4 0.00623 0.00244 -0.00967
O1 -0.05217 0.10611 0.09440
O2 -0.00058 0.00394 0.00459
O3 -0.00764 -0.00816 0.00906
O4 0.00078 0.00017 0.00137
O5 0.00746 -0.03071 -0.00226
O6 -0.00156 0.00068 0.00364
O7 0.10328 -0.16462 -0.28430
O8 0.02094 -0.00590 -0.05547
O9 0.00087 -0.00045 0.00029
O10 0.00186 0.00465 -0.00492
O11 0.00101 -0.00302 0.00712
O12 -0.02328 0.02806 0.02373
O13 -0.00005 -0.00222 0.00328
O14 -0.00130 -0.00069 0.00527
O15 0.00187 -0.00042 -0.00020
O16 0.01588 0.02310 -0.02687
Ag1 -0.00324 -0.00377 0.01295
Ag2 0.00444 -0.00498 0.01412
Ag3 -0.00170 0.00057 0.00360
In1 -0.00078 0.00091 -0.00719
In2 0.00043 0.00310 -0.01544
In3 0.00048 -0.00437 -0.00714

O7 moved by 0.00232 0.00123 -0.01477
N1 -0.00349 0.00810 0.00578
N2 0.05884 -0.06557 -0.21473
N3 -0.00265 0.00316 0.00158
N4 -0.00226 -0.00133 0.00577
O1 0.03968 -0.10506 -0.06689
O2 -0.00131 0.00040 -0.00627
O3 0.00236 0.00366 -0.00016
O4 0.00084 -0.00229 -0.00210
O5 0.01001 -0.04071 -0.00189
O6 0.00218 0.00768 -0.00393
O7 -0.10435 0.11501 0.26691
O8 0.00187 0.04936 0.04418
O9 0.00031 -0.00462 0.00194
O10 -0.00009 0.00256 -0.00082
O11 0.00305 0.00135 -0.00671
O12 -0.01864 0.01121 0.02283
O13 -0.00090 -0.00315 -0.00397
O14 -0.00004 0.00094 -0.00182
O15 0.00100 -0.00122 -0.00036
O16 0.00993 0.01432 -0.02822
Ag1 0.00588 0.00213 -0.01005
Ag2 -0.00207 0.00566 -0.01625
Ag3 -0.00048 0.00151 -0.00230
In1 -0.00078 -0.00117 0.00463
In2 0.00074 -0.00313 0.00830
In3 0.00035 0.00121 0.00458

O8 moved by 0.01500 -0.00002 0.00008
N1 -0.00043 -0.00377 0.00377
N2 0.19599 0.14541 -0.08090
N3 -0.00370 -0.00385 0.00319
N4 0.00088 0.00192 0.00158
O1 0.02006 0.05811 -0.06245
O2 -0.00112 0.00012 -0.00280
O3 0.00334 -0.00202 0.00112
O4 0.00084 -0.00115 -0.00063
O5 0.00837 -0.03237 -0.00278
O6 0.00104 0.00525 -0.00240
O7 -0.03520 -0.00248 -0.00479
O8 -0.20151 -0.18275 0.14781
O9 0.00197 0.00023 0.00208
O10 0.00095 0.00403 -0.00228
O11 0.00217 0.00100 -0.00406
O12 -0.02180 0.02114 0.02455
O13 0.00019 -0.00464 -0.00372
O14 -0.00072 0.00069 -0.00064
O15 0.00036 0.00189 0.00128
O16 0.01312 0.02038 -0.02871
Ag1 0.00233 0.00119 0.00175
Ag2 0.00131 -0.00211 -0.00256
Ag3 0.01118 -0.02376 0.00644
In1 -0.00081 -0.00247 0.00058
In2 0.00080 0.00040 0.00487
In3 0.00039 -0.00039 -0.00027

O8 moved by -0.01500 0.00002 -0.00008
N1 -0.00226 0.00630 0.00425
N2 -0.20553 -0.13153 0.08531
N3 -0.00451 0.00471 0.00507
N4 0.00311 -0.00084 -0.00544
O1 -0.03553 -0.05121 0.09079
O2 -0.00077 0.00421 0.00112
O3 -0.00854 -0.00231 0.00802
O4 0.00078 -0.00097 -0.00013
O5 0.00918 -0.03923 -0.00137
O6 -0.00041 0.00312 0.00209
O7 0.03614 -0.05791 -0.01710
O8 0.22464 0.21646 -0.15264
O9 -0.00080 -0.00534 0.00009
O10 0.00084 0.00316 -0.00349
O11 0.00188 -0.00266 0.00450
O12 -0.02007 0.01792 0.02190
O13 -0.00119 -0.00069 0.00306
O14 -0.00060 -0.00042 0.00412
O15 0.00254 -0.00357 -0.00187
O16 0.01267 0.01696 -0.02642
Ag1 0.00091 -0.00292 0.00002
Ag2 0.00089 0.00248 0.00051
Ag3 -0.01341 0.02530 -0.00506
In1 -0.00074 0.00221 -0.00308
In2 0.00036 -0.00042 -0.01198
In3 0.00044 -0.00279 -0.00227

O8 moved by -0.00250 0.01479 0.00000
N1 0.00638 -0.01424 -0.00196
N2 0.09571 0.42214 -0.10879
N3 -0.00283 -0.00901 0.00011
N4 -0.00559 -0.00043 0.01000
O1 0.03245 -0.01394 -0.03164
O2 -0.00099 -0.00015 -0.00382
O3 -0.00286 -0.00437 -0.00942
O4 0.00085 -0.00022 -0.00007
O5 0.00819 -0.02435 -0.00179
O6 0.00104 0.00622 -0.00306
O7 0.05307 0.13073 -0.01934
O8 -0.16407 -0.56045 0.17091
O9 0.00227 0.00354 0.00347
O10 -0.00124 0.01016 0.00025
O11 0.00230 0.00013 -0.00553
O12 -0.02455 0.02727 0.03085
O13 0.00335 -0.00849 -0.00767
O14 -0.00077 0.00041 0.00021
O15 -0.00063 0.00470 0.00364
O16 0.01289 0.02325 -0.02794
Ag1 0.00416 0.00267 -0.00629
Ag2 -0.00099 -0.00927 0.00580
Ag3 -0.01821 0.01573 -0.00259
In1 -0.00086 -0.00381 -0.00107
In2 0.00061 0.00239 0.00574
In3 0.00034 -0.00063 -0.00001

O8 moved by 0.00250 -0.01479 0.00000
N1 -0.00887 0.01636 0.00981
N2 -0.08763 -0.38535 0.10116
N3 -0.00539 0.00983 0.00815
N4 0.00946 0.00153 -0.01368
O1 -0.04687 0.01780 0.06197
O2 -0.00091 0.00450 0.00212
O3 -0.00227 0.00005 0.01808
O4 0.00077 -0.00188 -0.00071
O5 0.00919 -0.04697 -0.00239
O6 -0.00036 0.00222 0.00268
O7 -0.04819 -0.18269 -0.00283
O8 0.16298 0.56713 -0.16583
O9 -0.00109 -0.00860 -0.00133
O10 0.00305 -0.00299 -0.00604
O11 0.00175 -0.00186 0.00590
O12 -0.01739 0.01198 0.01580
O13 -0.00432 0.00309 0.00691
O14 -0.00054 -0.00016 0.00325
O15 0.00351 -0.00636 -0.00425
O16 0.01289 0.01416 -0.02716
Ag1 -0.00088 -0.00421 0.00798
Ag2 0.00314 0.00958 -0.00761
Ag3 0.01761 -0.01578 0.00474
In1 -0.00070 0.00354 -0.00142
In2 0.00056 -0.00233 -0.01287
In3 0.00049 -0.00261 -0.00245

O8 moved by -0.00232 -0.00123 0.01477
N1 -0.00482 0.01023 0.00628
N2 -0.12053 -0.16355 0.23512
N3 -0.00610 0.00185 0.00965
N4 0.00977 0.00107 -0.01603
O1 -0.09304 -0.09049 0.09877
O2 -0.00079 0.00472 0.00407
O3 -0.00658 -0.00198 0.02655
O4 0.00077 -0.00100 0.00052
O5 0.00876 -0.04292 -0.00180
O6 -0.00147 0.00018 0.00461
O7 0.00839 -0.03504 -0.05889
O8 0.20477 0.28580 -0.28212
O9 0.00103 -0.00247 -0.00062
O10 0.00277 0.00228 -0.00577
O11 0.00125 -0.00419 0.00697
O12 -0.01922 0.01595 0.02007
O13 -0.00364 0.00272 0.00751
O14 -0.00062 -0.00010 0.00547
O15 0.00265 -0.00292 -0.00271
O16 0.01269 0.01560 -0.02606
Ag1 0.00070 -0.00503 0.00113
Ag2 0.00272 0.00750 0.00027
Ag3 0.00069 0.00207 -0.00379
In1 -0.00074 0.00292 -0.00447
In2 0.00017 0.00028 -0.01835
In3 0.00041 -0.00350 -0.00639

O8 moved by 0.00232 0.00123 -0.01477
N1 0.00212 -0.00770 0.00176
N2 0.11847 0.18567 -0.23134
N3 -0.00210 -0.00108 -0.00143
N4 -0.00581 -0.00003 0.01216
O1 0.08228 0.09988 -0.07134
O2 -0.00110 -0.00041 -0.00574
O3 0.00125 -0.00234 -0.01723
O4 0.00085 -0.00113 -0.00127
O5 0.00875 -0.02871 -0.00234
O6 0.00209 0.00816 -0.00491
O7 -0.00701 -0.02610 0.03747
O8 -0.19403 -0.26275 0.27838
O9 0.00015 -0.00258 0.00284
O10 -0.00099 0.00497 0.00008
O11 0.00282 0.00257 -0.00659
O12 -0.02265 0.02310 0.02634
O13 0.00265 -0.00805 -0.00818
O14 -0.00069 0.00038 -0.00202
O15 0.00022 0.00130 0.00216
O16 0.01310 0.02174 -0.02907
Ag1 0.00255 0.00331 0.00067
Ag2 -0.00056 -0.00721 -0.00238
Ag3 -0.00298 0.00018 0.00491
In1 -0.00081 -0.00321 0.00196
In2 0.00101 -0.00029 0.01130
In3 0.00042 0.00034 0.00381

O9 moved by 0.01500 -0.00002 0.00008
N1 -0.00354 0.00183 0.00737
N2 -0.00558 -0.00076 0.00376
N3 0.13263 0.06549 -0.02784
N4 0.00147 0.00014 -0.00109
O1 -0.00752 0.00304 0.01586
O2 0.00045 0.00355 -0.00114
O3 -0.00234 -0.00198 0.00384
O4 0.00619 -0.00203 -0.00187
O5 0.00894 -0.03610 -0.00271
O6 0.00064 0.00477 -0.00089
O7 0.00043 -0.02747 -0.01057
O8 0.01282 0.02311 -0.00485
O9 -0.09299 -0.11123 0.07305
O10 -0.00884 0.06636 -0.04310
O11 0.00068 -0.00053 0.00165
O12 -0.01990 0.01888 0.02047
O13 -0.00024 -0.00272 -0.00085
O14 -0.00053 -0.00049 0.00118
O15 -0.03895 -0.01958 0.00011
O16 0.01384 0.01941 -0.02954
Ag1 0.00169 -0.00141 0.00146
Ag2 0.00132 -0.00276 -0.00275
Ag3 -0.00147 0.00364 0.00110
In1 -0.00040 0.00198 0.00039
In2 0.00087 -0.00134 -0.00393
In3 0.00034 -0.00378 0.00092

O9 moved by -0.01500 0.00002 -0.00008
N1 0.00087 0.00065 0.00063
N2 -0.00539 0.00592 0.00587
N3 -0.13944 -0.06237 0.03631
N4 0.00245 0.00092 -0.00273
O1 -0.00710 0.00236 0.01429
O2 -0.00236 0.00095 -0.00063
O3 -0.00284 -0.00237 0.00500
O4 -0.00457 -0.00023 0.00086
O5 0.00856 -0.03546 -0.00144
O6 0.00001 0.00366 0.00055
O7 0.00135 -0.03197 -0.01136
O8 0.01004 0.01923 -0.00649
O9 0.09195 0.10361 -0.07194
O10 0.01180 -0.05981 0.03778
O11 0.00338 -0.00106 -0.00117
O12 -0.02197 0.02021 0.02599
O13 -0.00073 -0.00264 0.00014
O14 -0.00078 0.00074 0.00233
O15 0.04167 0.01886 -0.00053
O16 0.01196 0.01795 -0.02560
Ag1 0.00158 -0.00029 0.00027
Ag2 0.00082 0.00308 0.00077
Ag3 -0.00075 -0.00150 0.00009
In1 -0.00116 -0.00215 -0.00301
In2 0.00030 0.00121 -0.00325
In3 0.00038 0.00049 -0.00272

O9 moved by -0.00250 0.01479 0.00000
N1 -0.00640 0.00371 0.01036
N2 -0.00517 -0.00988 -0.00061
N3 0.02996 0.46800 -0.04363
N4 -0.00072 -0.00268 0.00146
O1 -0.00853 0.00735 0.01794
O2 -0.00149 0.01943 -0.00943
O3 -0.00100 -0.00100 0.00235
O4 -0.00136 -0.01734 -0.00676
O5 0.00912 -0.03737 -0.00372
O6 0.00101 0.00748 -0.00331
O7 -0.00042 -0.02185 -0.00849
O8 0.01393 0.02732 -0.00477
O9 -0.08425 -0.66834 0.07379
O10 0.05486 0.06107 -0.07300
O11 0.00204 0.01088 0.00730
O12 -0.01841 0.01784 0.01761
O13 -0.00007 -0.00122 -0.00218
O14 -0.00071 -0.00003 0.00449
O15 0.00268 0.13309 0.05024
O16 0.01493 0.01960 -0.03134
Ag1 0.00166 -0.00304 0.00116
Ag2 0.00129 -0.00870 0.00061
Ag3 -0.00148 0.00773 -0.00046
In1 -0.00154 0.00690 -0.01532
In2 0.00038 -0.01880 -0.00834
In3 -0.00030 -0.00015 0.02407

O9 moved by 0.00250 -0.01479 0.00000
N1 0.00384 -0.00129 -0.00248
N2 -0.00577 0.01529 0.01035
N3 -0.05113 -0.52983 0.06243
N4 0.00467 0.00387 -0.00531
O1 -0.00608 -0.00197 0.01215
O2 -0.00043 -0.01508 0.00769
O3 -0.00421 -0.00338 0.00651
O4 0.00298 0.01553 0.00629
O5 0.00839 -0.03413 -0.00039
O6 -0.00037 0.00085 0.00305
O7 0.00221 -0.03775 -0.01349
O8 0.00888 0.01489 -0.00656
O9 0.10077 0.73313 -0.08180
O10 -0.05498 -0.05513 0.06903
O11 0.00201 -0.01276 -0.00696
O12 -0.02352 0.02128 0.02896
O13 -0.00090 -0.00421 0.00146
O14 -0.00059 0.00031 -0.00110
O15 -0.00035 -0.14133 -0.05281
O16 0.01083 0.01776 -0.02372
Ag1 0.00161 0.00138 0.00059
Ag2 0.00084 0.00922 -0.00270
Ag3 -0.00070 -0.00571 0.00165
In1 0.00003 -0.00739 0.01319
In2 0.00079 0.01908 0.00128
In3 0.00118 -0.00262 -0.02729

O9 moved by -0.00232 -0.00123 0.01477
N1 0.00419 0.00370 -0.00410
N2 -0.00866 0.00412 0.01108
N3 -0.06570 -0.09004 0.20399
N4 0.00577 0.00311 -0.00746
O1 -0.00576 0.00206 0.01098
O2 -0.00048 -0.00766 0.00099
O3 -0.00463 -0.00320 0.00841
O4 0.00144 0.01096 0.01166
O5 0.00866 -0.03717 0.00011
O6 -0.00045 0.00076 0.00405
O7 0.00238 -0.03158 -0.01192
O8 0.01195 0.02284 -0.00724
O9 0.09783 0.16584 -0.25100
O10 -0.04778 -0.12946 0.03627
O11 0.00215 -0.00319 -0.00415
O12 -0.02392 0.02041 0.02917
O13 -0.00136 -0.00223 0.00259
O14 -0.00068 0.00248 0.00295
O15 0.01112 0.05305 -0.03987
O16 0.01015 0.01564 -0.02078
Ag1 0.00161 0.00042 -0.00147
Ag2 0.00316 0.00639 0.00329
Ag3 0.00025 -0.00395 -0.00509
In1 -0.00056 -0.00961 -0.00098
In2 0.00071 0.00643 -0.00116
In3 -0.00140 -0.00012 0.02970

O9 moved by 0.00232 0.00123 -0.01477
N1 -0.00684 -0.00128 0.01211
N2 -0.00225 0.00117 -0.00152
N3 0.05709 0.08947 -0.19652
N4 -0.00187 -0.00205 0.00368
O1 -0.00886 0.00333 0.01923
O2 -0.00144 0.01224 -0.00280
O3 -0.00054 -0.00114 0.00041
O4 0.00016 -0.01347 -0.01279
O5 0.00884 -0.03435 -0.00428
O6 0.00110 0.00767 -0.00441
O7 -0.00061 -0.02793 -0.01000
O8 0.01086 0.01940 -0.00410
O9 -0.09462 -0.16727 0.25658
O10 0.04777 0.13262 -0.04139
O11 0.00190 0.00164 0.00463
O12 -0.01796 0.01870 0.01731
O13 0.00040 -0.00313 -0.00332
O14 -0.00063 -0.00224 0.00056
O15 -0.00813 -0.05395 0.03996
O16 0.01565 0.02173 -0.03437
Ag1 0.00166 -0.00212 0.00321
Ag2 -0.00098 -0.00602 -0.00524
Ag3 -0.00248 0.00609 0.00643
In1 -0.00101 0.00948 -0.00177
In2 0.00045 -0.00661 -0.00602
In3 0.00234 -0.00198 -0.03557

O10 moved by 0.01500 -0.00002 0.00008
N1 -0.00476 -0.00140 0.00837
N2 -0.00265 0.00216 0.00034
N3 0.18900 0.05139 -0.13967
N4 0.00001 -0.00003 0.00104
O1 -0.00854 0.00247 0.01807
O2 -0.00124 0.00593 -0.00158
O3 -0.00150 -0.00148 0.00274
O4 -0.00119 -0.00052 -0.00407
O5 0.00984 -0.03330 -0.00388
O6 0.00063 0.00573 -0.00204
O7 -0.00089 -0.02887 -0.01020
O8 0.01146 0.01895 -0.00397
O9 -0.01031 0.05108 -0.04435
O10 -0.18389 -0.07765 0.26611
O11 0.00156 0.00003 0.00415
O12 -0.01683 0.02005 0.01685
O13 0.00001 -0.00344 -0.00209
O14 -0.00063 -0.00211 -0.00056
O15 0.00482 -0.02447 -0.08065
O16 0.01498 0.02144 -0.03266
Ag1 0.00172 -0.00184 0.00271
Ag2 0.00035 -0.00181 -0.00340
Ag3 -0.00159 0.00085 0.00051
In1 -0.00020 0.00574 0.00581
In2 0.00055 -0.00152 -0.00454
In3 -0.00069 -0.00742 0.00699

O10 moved by -0.01500 0.00002 -0.00008
N1 0.00217 0.00388 -0.00044
N2 -0.00832 0.00316 0.00935
N3 -0.19500 -0.04731 0.13784
N4 0.00393 0.00113 -0.00488
O1 -0.00606 0.00292 0.01204
O2 -0.00066 -0.00159 -0.00010
O3 -0.00369 -0.00288 0.00612
O4 0.00278 -0.00158 0.00333
O5 0.00765 -0.03823 -0.00025
O6 0.00001 0.00266 0.00173
O7 0.00268 -0.03067 -0.01175
O8 0.01137 0.02329 -0.00741
O9 0.01031 -0.05583 0.04611
O10 0.18585 0.08152 -0.26025
O11 0.00250 -0.00176 -0.00376
O12 -0.02509 0.01902 0.02979
O13 -0.00098 -0.00194 0.00139
O14 -0.00067 0.00237 0.00403
O15 -0.00313 0.02277 0.07892
O16 0.01079 0.01588 -0.02241
Ag1 0.00154 0.00017 -0.00098
Ag2 0.00175 0.00216 0.00138
Ag3 -0.00052 0.00106 0.00067
In1 -0.00132 -0.00604 -0.00831
In2 0.00062 0.00157 -0.00260
In3 0.00149 0.00426 -0.00952

O10 moved by -0.00250 0.01479 0.00000
N1 -0.00527 0.00536 0.00800
N2 -0.00714 -0.00608 0.00282
N3 0.00886 0.20898 -0.04863
N4 0.00099 -0.00066 -0.00050
O1 -0.00773 0.00408 0.01580
O2 -0.00060 0.00675 -0.00320
O3 -0.00251 -0.00249 0.00304
O4 0.00061 -0.00731 -0.00268
O5 0.00994 -0.03930 -0.00095
O6 0.00055 0.00530 -0.00140
O7 -0.00018 -0.02356 -0.00975
O8 0.01183 0.02814 -0.00670
O9 0.06631 0.05806 -0.10845
O10 -0.04849 -0.25736 0.06215
O11 0.00171 0.00251 0.00409
O12 -0.01811 0.01877 0.01590
O13 -0.00023 -0.00215 -0.00092
O14 -0.00056 0.00030 0.00278
O15 -0.02661 -0.03513 0.07533
O16 0.01384 0.01831 -0.02900
Ag1 0.00165 -0.00166 0.00102
Ag2 0.00440 0.00372 0.00146
Ag3 -0.00455 0.02215 0.01480
In1 -0.00018 0.00188 -0.00519
In2 0.00059 -0.00607 -0.00470
In3 0.00084 -0.00256 0.01488

O10 moved by 0.00250 -0.01479 0.00000
N1 0.00280 -0.00302 -0.00026
N2 -0.00383 0.01144 0.00689
N3 -0.01660 -0.20920 0.05693
N4 0.00292 0.00175 -0.00331
O1 -0.00686 0.00130 0.01431
O2 -0.00128 -0.00235 0.00150
O3 -0.00269 -0.00187 0.00580
O4 0.00103 0.00512 0.00192
O5 0.00756 -0.03214 -0.00318
O6 0.00010 0.00311 0.00107
O7 0.00200 -0.03603 -0.01220
O8 0.01096 0.01412 -0.00468
O9 -0.06294 -0.06144 0.10757
O10 0.04839 0.26302 -0.06581
O11 0.00234 -0.00417 -0.00372
O12 -0.02394 0.02025 0.03089
O13 -0.00073 -0.00323 0.00021
O14 -0.00075 -0.00003 0.00073
O15 0.02921 0.03410 -0.07608
O16 0.01189 0.01904 -0.02604
Ag1 0.00161 0.00000 0.00070
Ag2 -0.00256 -0.00364 -0.00348
Ag3 0.00215 -0.01941 -0.01249
In1 -0.00137 -0.00216 0.00253
In2 0.00058 0.00606 -0.00246
In3 0.00000 -0.00063 -0.01732

O10 moved by -0.00232 -0.00123 0.01477
N1 0.00585 0.01445 -0.00769
N2 -0.01100 0.00401 0.01469
N3 -0.16249 -0.09642 0.41746
N4 0.00629 0.00054 -0.00881
O1 -0.00472 0.00244 0.00842
O2 -0.00101 -0.00349 0.00122
O3 -0.00550 -0.00332 0.00854
O4 0.00037 -0.00339 0.00819
O5 0.01196 -0.04638 0.00753
O6 -0.00042 0.00175 0.00372
O7 0.00303 -0.03209 -0.01311
O8 0.01198 0.02414 -0.00841
O9 -0.04245 -0.09303 0.04340
O10 0.28202 0.13703 -0.60315
O11 0.00210 0.00256 -0.00159
O12 -0.02673 0.01541 0.03667
O13 -0.00164 -0.00011 0.00442
O14 -0.00056 0.00318 0.00825
O15 -0.07740 0.04366 0.13341
O16 0.00751 0.01027 -0.01560
Ag1 0.00125 0.00175 -0.00320
Ag2 0.00405 0.00935 0.00774
Ag3 -0.00375 0.00729 0.00283
In1 0.00018 -0.00992 -0.02219
In2 0.00069 0.00073 -0.00411
In3 0.00040 0.00958 -0.01864

O10 moved by 0.00232 0.00123 -0.01477
N1 -0.00864 -0.01195 0.01596
N2 0.00017 0.00125 -0.00520
N3 0.18386 0.11691 -0.46096
N4 -0.00246 0.00056 0.00515
O1 -0.00995 0.00294 0.02183
O2 -0.00088 0.00795 -0.00294
O3 0.00034 -0.00104 0.00018
O4 0.00124 0.00140 -0.00909
O5 0.00560 -0.02519 -0.01160
O6 0.00108 0.00669 -0.00413
O7 -0.00129 -0.02738 -0.00880
O8 0.01084 0.01808 -0.00287
O9 0.04515 0.09050 -0.04205
O10 -0.31522 -0.15093 0.65486
O11 0.00196 -0.00436 0.00209
O12 -0.01509 0.02356 0.00986
O13 0.00070 -0.00533 -0.00522
O14 -0.00077 -0.00302 -0.00493
O15 0.08450 -0.04712 -0.14004
O16 0.01833 0.02713 -0.03968
Ag1 0.00202 -0.00346 0.00502
Ag2 -0.00196 -0.00909 -0.00986
Ag3 0.00132 -0.00433 -0.00110
In1 -0.00178 0.00984 0.02017
In2 0.00048 -0.00069 -0.00303
In3 0.00044 -0.01294 0.01640

O11 moved by 0.01500 -0.00002 0.00008
N1 -0.00094 0.00117 0.00403
N2 -0.00554 0.00334 0.00517
N3 -0.00039 0.00014 0.00371
N4 0.00094 0.00039 -0.00126
O1 -0.00462 0.00373 0.01407
O2 0.00883 0.00032 -0.00083
O3 -0.00232 -0.00192 0.00418
O4 0.00021 -0.00133 -0.00031
O5 0.00870 -0.03580 -0.00219
O6 0.00054 0.00424 -0.00034
O7 0.00179 -0.02946 -0.01179
O8 0.01153 0.02139 -0.00638
O9 -0.00076 -0.00270 0.00098
O10 0.00043 0.00322 -0.00293
O11 -0.22878 0.00364 0.00704
O12 -0.02119 0.01991 0.02369
O13 -0.00025 -0.00277 -0.00122
O14 0.02836 -0.00027 0.00261
O15 0.00795 -0.00012 0.00199
O16 0.01326 0.01879 -0.02758
Ag1 0.00184 -0.00088 0.00126
Ag2 0.00200 -0.00202 -0.00753
Ag3 -0.00108 0.00102 0.00084
In1 0.00625 -0.00108 -0.00115
In2 0.17366 -0.00188 -0.00449
In3 -0.00045 -0.00106 -0.00155

O11 moved by -0.01500 0.00002 -0.00008
N1 -0.00166 0.00126 0.00393
N2 -0.00534 0.00192 0.00441
N3 -0.00779 0.00072 0.00451
N4 0.00302 0.00066 -0.00261
O1 -0.01000 0.00160 0.01623
O2 -0.01074 0.00393 -0.00095
O3 -0.00290 -0.00242 0.00470
O4 0.00141 -0.00082 -0.00043
O5 0.00880 -0.03572 -0.00195
O6 0.00011 0.00418 0.00002
O7 -0.00004 -0.03005 -0.01014
O8 0.01128 0.02085 -0.00496
O9 0.00193 -0.00231 0.00123
O10 0.00134 0.00398 -0.00283
O11 0.23278 0.00363 0.00047
O12 -0.02072 0.01921 0.02284
O13 -0.00073 -0.00255 0.00056
O14 -0.02962 0.00101 0.00000
O15 -0.00510 -0.00134 -0.00247
O16 0.01252 0.01858 -0.02754
Ag1 0.00143 -0.00079 0.00048
Ag2 0.00020 0.00230 0.00536
Ag3 -0.00112 0.00110 0.00037
In1 -0.00780 0.00062 -0.00132
In2 -0.17255 -0.00741 -0.00895
In3 0.00128 -0.00213 -0.00095

O11 moved by -0.00250 0.01479 0.00000
N1 -0.00195 -0.00186 0.00504
N2 -0.01151 0.00811 0.01648
N3 -0.00224 -0.01686 -0.00837
N4 0.00560 -0.00381 -0.00681
O1 -0.00398 0.00096 0.00322
O2 -0.00219 0.02874 0.00473
O3 -0.00514 -0.00192 0.00800
O4 0.00091 0.01445 -0.00150
O5 0.00893 -0.03374 -0.00208
O6 -0.00031 0.00423 0.00246
O7 0.00251 -0.03416 -0.01310
O8 0.01322 0.02239 -0.00854
O9 0.00110 0.00941 -0.00025
O10 0.00183 0.00715 0.00107
O11 0.03889 -0.13921 -0.02327
O12 -0.02075 0.01951 0.02278
O13 -0.00128 0.00206 0.00696
O14 -0.00669 -0.01561 -0.01669
O15 -0.00194 0.01978 0.01203
O16 0.01314 0.02026 -0.02967
Ag1 0.00185 0.00210 0.00332
Ag2 -0.00096 0.00787 0.00666
Ag3 -0.00093 -0.00156 -0.00098
In1 -0.00190 0.02245 -0.00713
In2 -0.02644 0.08326 0.02689
In3 0.00024 -0.02401 -0.00122

O11 moved by 0.00250 -0.01479 0.00000
N1 -0.00066 0.00434 0.00290
N2 0.00055 -0.00289 -0.00685
N3 -0.00596 0.01761 0.01648
N4 -0.00170 0.00486 0.00299
O1 -0.01062 0.00443 0.02697
O2 0.00036 -0.02470 -0.00646
O3 -0.00003 -0.00241 0.00083
O4 0.00072 -0.01653 0.00068
O5 0.00858 -0.03783 -0.00206
O6 0.00097 0.00421 -0.00282
O7 -0.00074 -0.02529 -0.00885
O8 0.00962 0.01988 -0.00282
O9 0.00008 -0.01440 0.00247
O10 -0.00006 0.00005 -0.00673
O11 -0.03776 0.13586 0.02744
O12 -0.02115 0.01960 0.02376
O13 0.00029 -0.00743 -0.00774
O14 0.00529 0.01554 0.02010
O15 0.00473 -0.02106 -0.01241
O16 0.01263 0.01706 -0.02542
Ag1 0.00141 -0.00380 -0.00160
Ag2 0.00310 -0.00761 -0.00867
Ag3 -0.00126 0.00366 0.00219
In1 0.00045 -0.02031 0.00264
In2 0.03058 -0.08368 -0.03579
In3 0.00058 0.02084 -0.00123

O11 moved by -0.00232 -0.00123 0.01477
N1 0.00538 0.00623 -0.00617
N2 0.00395 0.00678 -0.00782
N3 -0.00760 -0.00606 0.00564
N4 0.00650 -0.00782 -0.01072
O1 -0.01634 -0.00330 0.02666
O2 -0.00225 0.00235 -0.00577
O3 -0.00454 -0.00106 0.01068
O4 0.00086 -0.00576 -0.00402
O5 0.00752 -0.03826 0.00001
O6 0.00001 0.00710 0.00075
O7 0.00182 -0.03262 -0.00377
O8 0.00697 0.01452 0.00027
O9 0.00220 0.00389 -0.00233
O10 0.00481 0.00795 -0.00404
O11 0.04120 -0.01523 -0.15697
O12 -0.02350 0.01976 0.02700
O13 -0.00258 0.00827 0.00849
O14 -0.00328 -0.01733 0.03202
O15 -0.00217 0.00456 -0.00530
O16 0.00951 0.01240 -0.01769
Ag1 0.00206 -0.00238 -0.00946
Ag2 -0.00325 0.00702 0.03197
Ag3 -0.00122 0.00215 -0.00350
In1 -0.00222 -0.00486 0.03451
In2 -0.02421 0.03232 0.05301
In3 0.00037 -0.00060 0.00658

O11 moved by 0.00232 0.00123 -0.01477
N1 -0.00807 -0.00379 0.01419
N2 -0.01485 -0.00147 0.01748
N3 -0.00066 0.00688 0.00268
N4 -0.00258 0.00896 0.00685
O1 0.00164 0.00855 0.00355
O2 0.00038 0.00209 0.00414
O3 -0.00064 -0.00331 -0.00185
O4 0.00075 0.00370 0.00328
O5 0.00999 -0.03325 -0.00416
O6 0.00063 0.00124 -0.00105
O7 -0.00002 -0.02692 -0.01810
O8 0.01583 0.02769 -0.01161
O9 -0.00101 -0.00892 0.00451
O10 -0.00300 -0.00071 -0.00172
O11 -0.03841 0.01102 0.15571
O12 -0.01836 0.01929 0.01937
O13 0.00160 -0.01375 -0.00929
O14 0.00220 0.01796 -0.02919
O15 0.00503 -0.00626 0.00462
O16 0.01630 0.02498 -0.03745
Ag1 0.00121 0.00070 0.01124
Ag2 0.00482 -0.00579 -0.03097
Ag3 -0.00099 -0.00002 0.00473
In1 0.00067 0.00668 -0.03850
In2 0.02704 -0.03287 -0.05932
In3 0.00046 -0.00269 -0.00914

O12 moved by 0.01500 -0.00002 0.00008
N1 0.24064 -0.09322 -0.13489
N2 -0.00291 0.01141 0.00671
N3 -0.00631 -0.00067 0.00734
N4 0.00327 0.00528 -0.00392
O1 -0.00728 0.00093 0.01268
O2 -0.00097 0.00105 -0.00204
O3 -0.00302 -0.00303 0.00602
O4 0.00082 -0.00282 -0.00437
O5 0.01163 -0.10342 -0.03579
O6 -0.00104 0.00077 0.00021
O7 0.00332 -0.03753 -0.01360
O8 0.01053 0.01735 -0.00439
O9 0.00163 0.00022 -0.00151
O10 0.00502 0.00727 -0.00778
O11 0.00181 -0.00068 -0.00242
O12 -0.31351 0.16696 0.29232
O13 -0.00049 -0.00405 -0.00084
O14 -0.00052 0.00319 0.00019
O15 0.00202 -0.00148 -0.00293
O16 0.05390 0.03188 -0.12472
Ag1 0.00054 0.00176 -0.00456
Ag2 0.00099 0.00316 0.00913
Ag3 -0.00047 -0.00016 -0.00251
In1 -0.00060 -0.00415 0.00946
In2 0.00061 -0.00022 -0.00028
In3 0.00039 0.00020 0.00252

O12 moved by -0.01500 0.00002 -0.00008
N1 -0.25281 0.10622 0.15967
N2 -0.00799 -0.00608 0.00292
N3 -0.00191 0.00147 0.00087
N4 0.00064 -0.00421 0.00013
O1 -0.00735 0.00442 0.01746
O2 -0.00093 0.00330 0.00036
O3 -0.00216 -0.00131 0.00280
O4 0.00080 0.00074 0.00362
O5 0.00703 0.03268 0.03240
O6 0.00171 0.00765 -0.00056
O7 -0.00148 -0.02217 -0.00834
O8 0.01227 0.02485 -0.00695
O9 -0.00045 -0.00525 0.00369
O10 -0.00322 0.00005 0.00198
O11 0.00224 -0.00101 0.00280
O12 0.27907 -0.13932 -0.26597
O13 -0.00048 -0.00133 0.00011
O14 -0.00079 -0.00297 0.00327
O15 0.00086 -0.00015 0.00236
O16 -0.02751 0.00558 0.07227
Ag1 0.00281 -0.00342 0.00630
Ag2 0.00129 -0.00277 -0.01097
Ag3 -0.00170 0.00226 0.00373
In1 -0.00094 0.00390 -0.01205
In2 0.00056 0.00027 -0.00683
In3 0.00044 -0.00343 -0.00503

O12 moved by -0.00250 0.01479 0.00000
N1 -0.13039 0.26383 0.11855
N2 -0.00693 -0.01543 0.00148
N3 -0.00378 0.00069 0.00478
N4 0.00084 -0.00920 -0.00179
O1 -0.00752 0.00597 0.01775
O2 -0.00090 0.00307 0.00065
O3 -0.00253 0.00041 0.00355
O4 0.00059 -0.00196 0.00141
O5 -0.07536 0.07036 0.08667
O6 0.00199 0.01040 0.00059
O7 -0.00006 -0.01167 -0.00089
O8 0.01317 0.02960 -0.00854
O9 -0.00025 -0.00482 0.00213
O10 0.00076 0.00237 -0.00610
O11 0.00240 -0.00085 0.00091
O12 0.18680 -0.29883 -0.18228
O13 -0.00113 0.00161 0.00223
O14 -0.00042 -0.00056 0.00116
O15 0.00257 -0.00215 -0.00127
O16 0.01839 -0.03803 -0.03316
Ag1 0.00238 0.00194 0.00078
Ag2 0.00143 -0.00130 -0.00219
Ag3 -0.00259 -0.00437 0.00860
In1 -0.00042 0.00246 -0.00314
In2 0.00055 -0.00146 -0.00662
In3 0.00042 -0.00209 -0.00526

O12 moved by 0.00250 -0.01479 0.00000
N1 0.11670 -0.25452 -0.09689
N2 -0.00405 0.02096 0.00827
N3 -0.00446 0.00009 0.00349
N4 0.00311 0.01019 -0.00210
O1 -0.00705 -0.00063 0.01231
O2 -0.00099 0.00125 -0.00234
O3 -0.00265 -0.00472 0.00534
O4 0.00102 -0.00023 -0.00222
O5 0.08892 -0.13746 -0.08691
O6 -0.00135 -0.00197 -0.00089
O7 0.00194 -0.04824 -0.02130
O8 0.00964 0.01251 -0.00278
O9 0.00143 -0.00023 0.00005
O10 0.00108 0.00489 0.00035
O11 0.00164 -0.00081 -0.00055
O12 -0.21509 0.32748 0.21209
O13 0.00015 -0.00691 -0.00289
O14 -0.00089 0.00092 0.00227
O15 0.00030 0.00052 0.00069
O16 0.00851 0.07524 -0.02356
Ag1 0.00094 -0.00423 0.00131
Ag2 0.00077 0.00166 0.00042
Ag3 0.00045 0.00663 -0.00727
In1 -0.00112 -0.00280 0.00089
In2 0.00062 0.00144 -0.00046
In3 0.00041 -0.00104 0.00273

O12 moved by -0.00232 -0.00123 0.01477
N1 -0.20048 0.09957 0.35745
N2 -0.00623 -0.00964 -0.00014
N3 0.00149 0.00337 -0.00730
N4 0.00089 -0.00221 0.00015
O1 -0.00678 0.00445 0.01800
O2 -0.00095 0.00287 0.00135
O3 -0.00174 -0.00038 0.00344
O4 0.00116 0.00202 0.00554
O5 -0.01175 0.02477 -0.02018
O6 0.00125 0.00625 0.00008
O7 0.00183 -0.01472 -0.00939
O8 0.01274 0.02878 -0.00793
O9 -0.00226 -0.00891 0.00643
O10 -0.00617 -0.00537 0.00980
O11 0.00242 -0.00130 0.00450
O12 0.30431 -0.13916 -0.45784
O13 -0.00034 -0.00210 -0.00004
O14 -0.00095 -0.00460 0.00994
O15 0.00091 0.00127 0.00545
O16 -0.09082 0.01862 0.09794
Ag1 0.00126 -0.00823 0.01452
Ag2 0.00314 -0.00028 0.00172
Ag3 -0.00246 0.00341 0.00633
In1 -0.00155 0.00236 -0.02111
In2 0.00055 0.00216 -0.01017
In3 0.00053 -0.00298 -0.00849

O12 moved by 0.00232 0.00123 -0.01477
N1 0.17394 -0.07942 -0.32464
N2 -0.00466 0.01485 0.00979
N3 -0.00969 -0.00258 0.01553
N4 0.00301 0.00331 -0.00392
O1 -0.00786 0.00094 0.01213
O2 -0.00095 0.00152 -0.00304
O3 -0.00343 -0.00396 0.00537
O4 0.00047 -0.00405 -0.00625
O5 0.02935 -0.09607 0.01485
O6 -0.00059 0.00217 -0.00044
O7 -0.00007 -0.04482 -0.01243
O8 0.01008 0.01346 -0.00341
O9 0.00346 0.00390 -0.00425
O10 0.00811 0.01280 -0.01577
O11 0.00161 -0.00040 -0.00396
O12 -0.31705 0.16086 0.47622
O13 -0.00062 -0.00331 -0.00070
O14 -0.00038 0.00472 -0.00639
O15 0.00199 -0.00295 -0.00607
O16 0.11097 0.01876 -0.14787
Ag1 0.00217 0.00623 -0.01254
Ag2 -0.00101 0.00033 -0.00441
Ag3 0.00028 -0.00136 -0.00511
In1 -0.00003 -0.00251 0.01832
In2 0.00062 -0.00210 0.00300
In3 0.00030 -0.00031 0.00600

O13 moved by 0.01500 -0.00002 0.00008
N1 -0.00100 0.00476 0.00259
N2 -0.00841 -0.00221 0.00744
N3 -0.00505 0.00040 0.00594
N4 0.14653 -0.03678 -0.05928
O1 -0.00625 0.00362 0.01303
O2 0.00904 0.00301 -0.00205
O3 -0.00778 -0.03777 -0.07192
O4 0.00071 -0.00058 -0.00059
O5 0.00881 -0.03872 -0.00142
O6 -0.03899 0.01923 0.00841
O7 0.00123 -0.02795 -0.01031
O8 0.01209 0.02506 -0.00837
O9 0.00083 -0.00208 0.00031
O10 0.00138 0.00394 -0.00391
O11 0.00227 -0.00154 -0.00185
O12 -0.02097 0.01893 0.02335
O13 -0.12044 0.05189 0.12315
O14 0.00624 -0.00050 0.00133
O15 0.00173 -0.00152 -0.00150
O16 0.01182 0.01685 -0.02559
Ag1 0.00073 -0.00166 -0.00185
Ag2 0.00094 -0.00009 -0.00009
Ag3 -0.00023 0.00336 0.00247
In1 -0.00159 0.00196 -0.00035
In2 0.00606 0.00236 0.00131
In3 0.00028 -0.00398 -0.00023

O13 moved by -0.01500 0.00002 -0.00008
N1 -0.00161 -0.00252 0.00542
N2 -0.00246 0.00759 0.00214
N3 -0.00313 0.00039 0.00226
N4 -0.14350 0.03844 0.05565
O1 -0.00839 0.00173 0.01718
O2 -0.01091 0.00094 0.00065
O3 0.00122 0.03299 0.07982
O4 0.00090 -0.00149 -0.00022
O5 0.00868 -0.03266 -0.00272
O6 0.03970 -0.00994 -0.00840
O7 0.00055 -0.03160 -0.01162
O8 0.01070 0.01711 -0.00294
O9 0.00034 -0.00298 0.00191
O10 0.00039 0.00328 -0.00180
O11 0.00178 -0.00010 0.00238
O12 -0.02095 0.02022 0.02317
O13 0.12165 -0.05833 -0.12462
O14 -0.00764 0.00113 0.00224
O15 0.00114 -0.00008 0.00096
O16 0.01398 0.02059 -0.02961
Ag1 0.00263 -0.00004 0.00364
Ag2 0.00121 0.00042 -0.00196
Ag3 -0.00197 -0.00122 -0.00130
In1 0.00002 -0.00241 -0.00215
In2 -0.00486 -0.00227 -0.00805
In3 0.00054 0.00083 -0.00202

O13 moved by -0.00250 0.01479 0.00000
N1 -0.00088 -0.01713 0.00857
N2 0.00022 0.01167 -0.00086
N3 -0.00220 -0.00276 -0.00028
N4 -0.04589 0.31197 0.12588
O1 -0.00973 0.00063 0.01942
O2 -0.00159 -0.00865 -0.00541
O3 -0.03321 -0.02287 0.07088
O4 0.00065 0.00533 -0.00346
O5 0.00790 -0.02318 -0.00177
O6 0.00500 0.14010 0.04742
O7 0.00032 -0.03316 -0.01098
O8 0.00932 0.01432 -0.00066
O9 0.00051 -0.00109 0.00179
O10 0.00007 0.00398 -0.00018
O11 0.00183 0.00401 0.01205
O12 -0.02227 0.02367 0.02396
O13 0.07132 -0.44694 -0.25017
O14 -0.00034 0.02584 0.00816
O15 0.00043 0.00285 0.00289
O16 0.01486 0.02631 -0.03444
Ag1 0.00345 0.00114 0.00704
Ag2 0.00166 -0.00019 -0.00498
Ag3 -0.00177 -0.00103 -0.00627
In1 -0.00073 -0.01394 -0.00316
In2 0.00087 0.00253 -0.02573
In3 0.00019 -0.00345 0.02031

O13 moved by 0.00250 -0.01479 0.00000
N1 -0.00180 0.01971 -0.00059
N2 -0.01120 -0.00634 0.01059
N3 -0.00603 0.00349 0.00856
N4 0.05748 -0.33964 -0.15585
O1 -0.00486 0.00473 0.01065
O2 -0.00027 0.01334 0.00355
O3 0.02786 0.01971 -0.06217
O4 0.00098 -0.00741 0.00280
O5 0.00960 -0.04842 -0.00241
O6 -0.00484 -0.13822 -0.05111
O7 0.00148 -0.02640 -0.01102
O8 0.01352 0.02792 -0.01072
O9 0.00067 -0.00391 0.00038
O10 0.00174 0.00327 -0.00560
O11 0.00224 -0.00568 -0.01147
O12 -0.01959 0.01538 0.02252
O13 -0.07936 0.47453 0.27914
O14 -0.00097 -0.02513 -0.00450
O15 0.00246 -0.00448 -0.00347
O16 0.01093 0.01103 -0.02064
Ag1 -0.00021 -0.00287 -0.00538
Ag2 0.00047 0.00053 0.00300
Ag3 -0.00045 0.00315 0.00760
In1 -0.00082 0.01384 0.00065
In2 0.00029 -0.00201 0.01877
In3 0.00065 -0.00011 -0.02325

O13 moved by -0.00232 -0.00123 0.01477
N1 -0.00177 -0.00848 0.00611
N2 0.00297 0.01024 -0.00574
N3 -0.00077 0.00121 -0.00225
N4 -0.07411 0.09805 0.26776
O1 -0.01141 0.00091 0.02348
O2 -0.00077 -0.02015 0.01016
O3 -0.06670 0.08086 0.12857
O4 0.00079 -0.00231 -0.00336
O5 0.00802 -0.02901 -0.00253
O6 0.01158 0.03665 -0.04679
O7 -0.00054 -0.03180 -0.00782
O8 0.00808 0.01319 0.00102
O9 0.00005 -0.00464 0.00390
O10 -0.00087 0.00266 0.00157
O11 0.00107 0.00615 0.00904
O12 -0.02131 0.02180 0.02365
O13 0.13360 -0.20680 -0.36858
O14 -0.00012 0.01269 -0.00349
O15 0.00017 0.00177 0.00343
O16 0.01413 0.02255 -0.03296
Ag1 0.00409 0.00492 0.00977
Ag2 0.00171 0.00088 -0.00615
Ag3 -0.00320 -0.00502 -0.00660
In1 -0.00081 -0.00823 -0.00009
In2 -0.00424 -0.00932 -0.01419
In3 0.00036 0.01124 0.01210

O13 moved by 0.00232 0.00123 -0.01477
N1 -0.00082 0.01087 0.00183
N2 -0.01391 -0.00505 0.01536
N3 -0.00743 -0.00038 0.01049
N4 0.08317 -0.11426 -0.28488
O1 -0.00321 0.00448 0.00668
O2 -0.00115 0.02394 -0.01162
O3 0.06469 -0.08933 -0.12474
O4 0.00083 0.00017 0.00254
O5 0.00949 -0.04249 -0.00157
O6 -0.01108 -0.02690 0.04745
O7 0.00232 -0.02766 -0.01406
O8 0.01475 0.02911 -0.01239
O9 0.00112 -0.00044 -0.00169
O10 0.00265 0.00455 -0.00730
O11 0.00296 -0.00766 -0.00842
O12 -0.02060 0.01732 0.02287
O13 -0.14245 0.22135 0.38465
O14 -0.00131 -0.01227 0.00671
O15 0.00271 -0.00342 -0.00402
O16 0.01162 0.01479 -0.02216
Ag1 -0.00075 -0.00646 -0.00820
Ag2 0.00043 -0.00054 0.00411
Ag3 0.00105 0.00725 0.00782
In1 -0.00074 0.00786 -0.00237
In2 0.00517 0.00947 0.00727
In3 0.00048 -0.01429 -0.01434

O14 moved by 0.01500 -0.00002 0.00008
N1 0.00202 0.00203 0.00234
N2 -0.00539 0.00323 0.00481
N3 -0.00460 0.00013 0.00420
N4 0.00617 -0.00012 -0.00195
O1 -0.00704 0.00266 0.01486
O2 -0.00161 0.00196 -0.00093
O3 -0.00262 -0.00196 0.00387
O4 0.01084 -0.00153 -0.00046
O5 0.00808 -0.03635 -0.00234
O6 -0.00084 0.00483 -0.00057
O7 0.00103 -0.02999 -0.01160
O8 0.01134 0.02098 -0.00564
O9 0.00072 -0.00255 0.00109
O10 0.00092 0.00372 -0.00275
O11 0.03100 -0.00235 0.00249
O12 -0.02081 0.01981 0.02305
O13 0.00647 -0.00131 0.00137
O14 -0.25584 -0.00689 -0.00395
O15 0.00164 -0.00057 -0.00066
O16 0.01836 0.01897 -0.02577
Ag1 0.00326 -0.00082 0.00184
Ag2 0.00134 0.00009 -0.00095
Ag3 -0.00109 0.00114 0.00055
In1 0.19035 0.00513 0.00254
In2 0.00682 0.00124 -0.00417
In3 -0.00052 -0.00147 -0.00123

O14 moved by -0.01500 0.00002 -0.00008
N1 -0.00476 0.00040 0.00562
N2 -0.00556 0.00209 0.00485
N3 -0.00365 0.00068 0.00411
N4 -0.00227 0.00112 -0.00184
O1 -0.00758 0.00270 0.01527
O2 -0.00028 0.00240 -0.00078
O3 -0.00255 -0.00236 0.00498
O4 -0.00922 -0.00058 -0.00022
O5 0.00945 -0.03513 -0.00182
O6 0.00149 0.00353 0.00023
O7 0.00077 -0.02956 -0.01036
O8 0.01149 0.02126 -0.00571
O9 0.00047 -0.00250 0.00109
O10 0.00090 0.00351 -0.00305
O11 -0.02698 0.00018 -0.00126
O12 -0.02105 0.01929 0.02344
O13 -0.00739 -0.00427 -0.00218
O14 0.25450 -0.00320 0.00085
O15 0.00126 -0.00111 0.00004
O16 0.00750 0.01856 -0.02969
Ag1 0.00000 -0.00079 0.00006
Ag2 0.00080 0.00024 -0.00105
Ag3 -0.00112 0.00096 0.00069
In1 -0.19190 0.00510 0.00120
In2 -0.00563 -0.00078 -0.00316
In3 0.00135 -0.00174 -0.00130

O14 moved by -0.00250 0.01479 0.00000
N1 -0.00767 -0.00940 0.01267
N2 -0.00655 0.00273 0.00621
N3 -0.00077 -0.00226 -0.00005
N4 0.00260 -0.01965 -0.01472
O1 -0.00689 0.00314 0.01356
O2 -0.00058 0.01695 -0.00258
O3 -0.00157 0.00238 0.00925
O4 -0.00089 0.02423 0.00620
O5 0.00984 -0.03187 -0.00290
O6 0.00169 0.01670 -0.00186
O7 0.00137 -0.03022 -0.01165
O8 0.01197 0.02154 -0.00581
O9 -0.00005 -0.00282 0.00336
O10 -0.00134 0.00338 -0.00015
O11 -0.00330 -0.01615 -0.01912
O12 -0.01789 0.01927 0.01909
O13 -0.00244 0.02219 0.01371
O14 0.04146 -0.16490 -0.00131
O15 0.00086 0.00262 0.00571
O16 0.01481 0.02805 -0.04518
Ag1 0.00018 0.00631 0.00379
Ag2 0.00044 0.00315 0.00198
Ag3 -0.00141 -0.00173 -0.00052
In1 -0.03430 0.09162 0.03403
In2 -0.00005 0.03819 -0.02213
In3 0.00048 -0.02347 -0.00155

O14 moved by 0.00250 -0.01479 0.00000
N1 0.00504 0.01187 -0.00470
N2 -0.00442 0.00253 0.00348
N3 -0.00743 0.00310 0.00831
N4 0.00132 0.02083 0.01105
O1 -0.00771 0.00225 0.01656
O2 -0.00131 -0.01259 0.00098
O3 -0.00359 -0.00673 -0.00052
O4 0.00245 -0.02599 -0.00688
O5 0.00767 -0.03971 -0.00123
O6 -0.00105 -0.00836 0.00151
O7 0.00042 -0.02929 -0.01031
O8 0.01086 0.02074 -0.00557
O9 0.00122 -0.00228 -0.00114
O10 0.00311 0.00383 -0.00559
O11 0.00744 0.01479 0.01955
O12 -0.02397 0.01980 0.02741
O13 0.00156 -0.02800 -0.01465
O14 -0.03928 0.16777 0.00009
O15 0.00204 -0.00427 -0.00624
O16 0.01092 0.00925 -0.01003
Ag1 0.00306 -0.00798 -0.00206
Ag2 0.00169 -0.00279 -0.00394
Ag3 -0.00078 0.00385 0.00176
In1 0.02935 -0.09122 -0.03473
In2 0.00102 -0.04161 0.01794
In3 0.00035 0.02021 -0.00104

O14 moved by -0.00232 -0.00123 0.01477
N1 0.00620 0.01517 -0.01157
N2 0.00108 0.00024 -0.00520
N3 0.00072 -0.00571 -0.00483
N4 -0.00229 -0.00320 0.00097
O1 -0.01136 0.00220 0.02372
O2 -0.00085 -0.00219 -0.00397
O3 0.00158 0.00127 0.00253
O4 -0.00057 -0.00154 -0.00525
O5 0.00786 -0.04493 0.00102
O6 0.00176 0.00899 -0.00378
O7 0.00117 -0.02741 -0.00698
O8 0.00900 0.01919 -0.00245
O9 0.00005 0.00022 0.00222
O10 -0.00122 0.00426 0.00315
O11 -0.00143 -0.01772 0.03111
O12 -0.02278 0.01871 0.03145
O13 -0.00189 0.00125 -0.00645
O14 0.03828 0.01499 -0.14711
O15 -0.00125 0.00797 0.00774
O16 0.00572 -0.00128 -0.00821
Ag1 -0.00075 0.00026 0.01276
Ag2 0.00219 -0.00125 -0.01119
Ag3 -0.00050 0.00211 -0.00338
In1 -0.02995 0.03291 0.05005
In2 -0.00126 -0.02447 0.04826
In3 0.00049 -0.00004 0.00540

O14 moved by 0.00232 0.00123 -0.01477
N1 -0.00882 -0.01277 0.01956
N2 -0.01200 0.00503 0.01482
N3 -0.00894 0.00646 0.01313
N4 0.00625 0.00427 -0.00485
O1 -0.00327 0.00317 0.00644
O2 -0.00104 0.00650 0.00228
O3 -0.00679 -0.00564 0.00631
O4 0.00216 -0.00068 0.00444
O5 0.00964 -0.02651 -0.00518
O6 -0.00112 -0.00060 0.00347
O7 0.00058 -0.03212 -0.01489
O8 0.01381 0.02305 -0.00889
O9 0.00113 -0.00522 -0.00006
O10 0.00301 0.00298 -0.00891
O11 0.00527 0.01567 -0.03007
O12 -0.01910 0.02039 0.01496
O13 0.00094 -0.00657 0.00582
O14 -0.03796 -0.01160 0.15118
O15 0.00413 -0.00955 -0.00825
O16 0.02018 0.03892 -0.04713
Ag1 0.00405 -0.00244 -0.01279
Ag2 -0.00006 0.00159 0.00915
Ag3 -0.00170 -0.00002 0.00461
In1 0.02685 -0.03292 -0.05358
In2 0.00245 0.02164 -0.05365
In3 0.00034 -0.00309 -0.00789

O15 moved by 0.01500 -0.00002 0.00008
N1 -0.00186 -0.00354 0.00628
N2 -0.00340 0.00544 0.00269
N3 0.14864 -0.05606 -0.06731
N4 0.00089 0.00092 -0.00007
O1 -0.00814 0.00197 0.01679
O2 -0.00097 0.00187 -0.00060
O3 -0.00193 -0.00211 0.00313
O4 0.01160 0.00139 -0.00350
O5 0.00781 -0.03264 -0.00379
O6 0.00056 0.00457 -0.00092
O7 0.00020 -0.03107 -0.01076
O8 0.01030 0.01881 -0.00481
O9 -0.03953 -0.00818 0.00360
O10 0.00553 -0.02329 -0.08545
O11 0.00861 -0.00323 -0.00271
O12 -0.02037 0.02081 0.02292
O13 -0.00018 -0.00368 -0.00168
O14 -0.00046 -0.00043 -0.00104
O15 -0.13256 0.08517 0.15619
O16 0.01373 0.02072 -0.03005
Ag1 0.00177 -0.00113 0.00178
Ag2 -0.00121 -0.00034 -0.00244
Ag3 -0.00214 0.00396 0.00394
In1 0.00254 0.00129 0.00302
In2 -0.00008 0.00292 -0.00211
In3 0.00063 -0.00413 -0.00310

O15 moved by -0.01500 0.00002 -0.00008
N1 -0.00077 0.00588 0.00173
N2 -0.00750 -0.00004 0.00695
N3 -0.15593 0.05766 0.07692
N4 0.00301 0.00019 -0.00370
O1 -0.00648 0.00337 0.01338
O2 -0.00092 0.00244 -0.00104
O3 -0.00325 -0.00224 0.00567
O4 -0.01002 -0.00315 0.00244
O5 0.00969 -0.03882 -0.00038
O6 0.00009 0.00385 0.00057
O7 0.00158 -0.02851 -0.01121
O8 0.01250 0.02336 -0.00653
O9 0.04107 0.00224 -0.00179
O10 -0.00245 0.03097 0.08081
O11 -0.00449 0.00124 0.00299
O12 -0.02152 0.01832 0.02357
O13 -0.00077 -0.00174 0.00094
O14 -0.00087 0.00064 0.00439
O15 0.13292 -0.08721 -0.15794
O16 0.01207 0.01669 -0.02513
Ag1 0.00150 -0.00055 0.00001
Ag2 0.00329 0.00075 0.00039
Ag3 -0.00005 -0.00188 -0.00265
In1 -0.00416 -0.00160 -0.00571
In2 0.00126 -0.00274 -0.00501
In3 0.00021 0.00089 0.00034

O15 moved by -0.00250 0.01479 0.00000
N1 0.00026 0.00880 -0.00064
N2 -0.00903 -0.00722 0.00589
N3 -0.08220 0.34026 0.17192
N4 0.00367 -0.00280 -0.00582
O1 -0.00655 0.00603 0.01289
O2 -0.00102 0.00849 -0.00404
O3 -0.00335 -0.00134 0.00719
O4 0.00023 -0.01120 -0.00493
O5 0.00952 -0.04081 -0.00015
O6 0.00036 0.00540 0.00038
O7 0.00173 -0.02434 -0.01004
O8 0.01432 0.02750 -0.00700
O9 -0.01199 0.13555 0.06435
O10 -0.02320 -0.03108 0.04927
O11 0.00155 0.01985 0.00780
O12 -0.02172 0.01791 0.02522
O13 -0.00125 0.00101 0.00264
O14 -0.00049 0.00368 0.01120
O15 0.11433 -0.45506 -0.28983
O16 0.01129 0.01468 -0.02285
Ag1 0.00137 -0.00118 -0.00229
Ag2 0.00215 0.00065 0.00350
Ag3 0.00001 -0.00035 -0.00540
In1 -0.00037 0.00112 -0.02283
In2 0.00072 -0.01265 -0.00701
In3 -0.00036 -0.00291 0.02061

O15 moved by 0.00250 -0.01479 0.00000
N1 -0.00285 -0.00640 0.00857
N2 -0.00190 0.01243 0.00371
N3 0.06440 -0.31481 -0.13768
N4 0.00028 0.00396 0.00198
O1 -0.00807 -0.00063 0.01727
O2 -0.00088 -0.00417 0.00228
O3 -0.00185 -0.00303 0.00168
O4 0.00134 0.00881 0.00436
O5 0.00797 -0.03068 -0.00400
O6 0.00027 0.00294 -0.00069
O7 0.00002 -0.03514 -0.01187
O8 0.00853 0.01476 -0.00433
O9 0.01275 -0.13419 -0.05826
O10 0.02542 0.03693 -0.05565
O11 0.00254 -0.02195 -0.00759
O12 -0.02019 0.02122 0.02133
O13 0.00028 -0.00641 -0.00336
O14 -0.00085 -0.00347 -0.00792
O15 -0.10179 0.42459 0.25969
O16 0.01448 0.02269 -0.03224
Ag1 0.00190 -0.00051 0.00403
Ag2 0.00006 -0.00037 -0.00531
Ag3 -0.00222 0.00253 0.00660
In1 -0.00124 -0.00179 0.02031
In2 0.00044 0.01257 -0.00013
In3 0.00116 0.00009 -0.02277

O15 moved by -0.00232 -0.00123 0.01477
N1 0.00424 0.01073 -0.00611
N2 -0.00962 -0.00146 0.00946
N3 -0.10647 0.13983 0.32159
N4 0.00579 0.00062 -0.00831
O1 -0.00595 0.00418 0.01093
O2 -0.00097 0.00126 -0.00364
O3 -0.00462 -0.00258 0.00910
O4 -0.00036 -0.02221 0.01223
O5 0.00904 -0.04174 0.00215
O6 -0.00027 0.00191 0.00282
O7 0.00159 -0.02826 -0.01078
O8 0.01293 0.02520 -0.00757
O9 0.00917 0.03811 -0.04062
O10 -0.07896 0.07514 0.13929
O11 0.00324 0.01031 -0.00339
O12 -0.02361 0.01803 0.02835
O13 -0.00170 0.00014 0.00340
O14 -0.00108 0.00575 0.00975
O15 0.17737 -0.23805 -0.43839
O16 0.00933 0.01261 -0.01835
Ag1 0.00140 -0.00013 -0.00364
Ag2 0.00387 0.00131 0.01118
Ag3 0.00053 -0.00624 -0.00908
In1 -0.00532 -0.00963 -0.01777
In2 0.00057 -0.00761 -0.00449
In3 -0.00015 0.01277 0.01189

O15 moved by 0.00232 0.00123 -0.01477
N1 -0.00690 -0.00820 0.01409
N2 -0.00136 0.00673 0.00024
N3 0.09000 -0.11836 -0.29544
N4 -0.00188 0.00043 0.00451
O1 -0.00863 0.00119 0.01918
O2 -0.00092 0.00313 0.00202
O3 -0.00057 -0.00177 -0.00029
O4 0.00203 0.02063 -0.01324
O5 0.00847 -0.02984 -0.00627
O6 0.00092 0.00653 -0.00318
O7 0.00021 -0.03125 -0.01119
O8 0.00990 0.01708 -0.00383
O9 -0.00770 -0.04423 0.04166
O10 0.07690 -0.06430 -0.13919
O11 0.00090 -0.01212 0.00405
O12 -0.01827 0.02102 0.01811
O13 0.00073 -0.00550 -0.00410
O14 -0.00021 -0.00565 -0.00645
O15 -0.16315 0.21335 0.41562
O16 0.01645 0.02472 -0.03677
Ag1 0.00186 -0.00154 0.00543
Ag2 -0.00163 -0.00113 -0.01302
Ag3 -0.00272 0.00816 0.01022
In1 0.00397 0.00932 0.01522
In2 0.00060 0.00770 -0.00269
In3 0.00099 -0.01613 -0.01465

O16 moved by 0.01500 -0.00002 0.00008
N1 0.16929 0.06840 -0.10361
N2 -0.00597 0.00133 0.00630
N3 -0.00741 -0.00098 0.01023
N4 0.00344 -0.00094 -0.00491
O1 -0.00768 0.00326 0.01459
O2 -0.00091 0.00202 -0.00156
O3 -0.00300 -0.00219 0.00630
O4 -0.00035 -0.00303 -0.00299
O5 -0.02725 -0.02038 -0.00551
O6 0.00024 0.00466 0.00053
O7 0.00064 -0.02965 -0.00801
O8 0.01162 0.02112 -0.00582
O9 0.00153 -0.00031 -0.00131
O10 0.00298 0.00495 -0.00782
O11 0.00242 -0.00054 -0.00307
O12 0.01938 0.03179 -0.07257
O13 -0.00154 -0.00096 0.00083
O14 0.00476 0.00284 -0.00422
O15 0.00227 -0.00224 -0.00380
O16 -0.16724 -0.07857 0.17430
Ag1 0.00346 -0.00159 -0.00299
Ag2 0.00098 0.00272 0.00190
Ag3 -0.00131 0.00031 -0.00103
In1 -0.00147 0.00034 0.01306
In2 0.00075 -0.00188 -0.00061
In3 0.00036 -0.00045 0.00178

O16 moved by -0.01500 0.00002 -0.00008
N1 -0.17053 -0.06166 0.10471
N2 -0.00493 0.00407 0.00332
N3 -0.00077 0.00177 -0.00205
N4 0.00044 0.00209 0.00119
O1 -0.00695 0.00208 0.01558
O2 -0.00098 0.00234 -0.00012
O3 -0.00215 -0.00213 0.00248
O4 0.00196 0.00100 0.00226
O5 0.04403 -0.05199 0.00196
O6 0.00041 0.00373 -0.00091
O7 0.00115 -0.02995 -0.01399
O8 0.01118 0.02107 -0.00550
O9 -0.00036 -0.00474 0.00352
O10 -0.00121 0.00228 0.00212
O11 0.00164 -0.00117 0.00352
O12 -0.06198 0.00788 0.11613
O13 0.00059 -0.00448 -0.00160
O14 -0.00620 -0.00273 0.00799
O15 0.00060 0.00063 0.00327
O16 0.19310 0.11224 -0.22004
Ag1 -0.00008 -0.00040 0.00464
Ag2 0.00115 -0.00233 -0.00385
Ag3 -0.00083 0.00184 0.00221
In1 -0.00019 -0.00060 -0.01597
In2 0.00042 0.00198 -0.00655
In3 0.00048 -0.00282 -0.00431

O16 moved by -0.00250 0.01479 0.00000
N1 0.01902 0.24333 -0.09289
N2 -0.00870 -0.00704 0.00632
N3 -0.00874 0.00026 0.01288
N4 0.00293 -0.01014 -0.00635
O1 -0.00696 0.00476 0.01398
O2 -0.00091 0.00296 -0.00098
O3 -0.00307 0.00129 0.00711
O4 0.00106 -0.00532 0.00033
O5 0.05188 0.08551 -0.09819
O6 0.00219 0.00934 0.00121
O7 0.00130 -0.02427 -0.00658
O8 0.01309 0.02598 -0.00807
O9 0.00116 -0.00187 -0.00134
O10 0.00332 0.00348 -0.01003
O11 0.00211 0.00072 -0.00534
O12 -0.01533 -0.03711 0.03716
O13 -0.00216 0.00432 0.00365
O14 -0.00125 0.00901 -0.01631
O15 0.00332 -0.00424 -0.00575
O16 -0.05620 -0.29546 0.14878
Ag1 0.00434 0.00377 0.00077
Ag2 0.00078 0.00144 0.00018
Ag3 -0.00402 -0.00560 0.00669
In1 -0.00002 0.00263 0.01422
In2 0.00051 -0.00637 -0.00018
In3 0.00036 -0.00141 -0.00125

O16 moved by 0.00250 -0.01479 0.00000
N1 -0.01553 -0.23397 0.08997
N2 -0.00228 0.01228 0.00333
N3 0.00053 0.00054 -0.00463
N4 0.00103 0.01128 0.00250
O1 -0.00763 0.00063 0.01614
O2 -0.00098 0.00134 -0.00069
O3 -0.00213 -0.00566 0.00176
O4 0.00055 0.00318 -0.00118
O5 -0.03262 -0.15219 0.08989
O6 -0.00155 -0.00100 -0.00151
O7 0.00050 -0.03523 -0.01540
O8 0.00975 0.01632 -0.00331
O9 0.00000 -0.00321 0.00354
O10 -0.00155 0.00371 0.00427
O11 0.00195 -0.00242 0.00582
O12 -0.02734 0.07581 0.01071
O13 0.00118 -0.00973 -0.00435
O14 -0.00009 -0.00894 0.02018
O15 -0.00042 0.00260 0.00516
O16 0.07496 0.32242 -0.19017
Ag1 -0.00106 -0.00586 0.00091
Ag2 0.00136 -0.00116 -0.00225
Ag3 0.00180 0.00769 -0.00536
In1 -0.00157 -0.00320 -0.01705
In2 0.00066 0.00646 -0.00702
In3 0.00047 -0.00169 -0.00126

O16 moved by -0.00232 -0.00123 0.01477
N1 -0.11861 -0.13214 0.33206
N2 -0.00169 0.00290 -0.00065
N3 0.00486 0.00283 -0.01264
N4 -0.00212 0.00845 0.00702
O1 -0.00864 0.00218 0.01980
O2 -0.00096 0.00462 0.00039
O3 -0.00105 -0.00398 -0.00150
O4 0.00127 0.01150 0.01269
O5 -0.00041 -0.11816 0.00325
O6 -0.00060 0.00118 -0.00389
O7 0.00001 -0.02794 -0.01108
O8 0.01009 0.02012 -0.00416
O9 -0.00159 -0.00708 0.00784
O10 -0.00478 0.00106 0.00961
O11 0.00188 -0.00316 0.01092
O12 -0.12351 0.00156 0.14154
O13 0.00184 -0.01011 -0.00654
O14 0.00027 -0.01854 0.02268
O15 -0.00133 0.00398 0.00993
O16 0.23373 0.24931 -0.50497
Ag1 0.00428 0.00602 0.01470
Ag2 0.00125 -0.00381 -0.01036
Ag3 0.00188 0.00756 -0.00200
In1 0.00267 0.00249 -0.01812
In2 0.00073 0.00817 -0.01102
In3 0.00054 -0.00901 -0.00548

O16 moved by 0.00232 0.00123 -0.01477
N1 0.13542 0.16143 -0.35540
N2 -0.00923 0.00237 0.01028
N3 -0.01309 -0.00203 0.02092
N4 0.00602 -0.00742 -0.01080
O1 -0.00600 0.00319 0.01036
O2 -0.00093 -0.00024 -0.00207
O3 -0.00413 -0.00036 0.01030
O4 0.00036 -0.01338 -0.01327
O5 0.01814 0.04771 -0.00681
O6 0.00128 0.00727 0.00354
O7 0.00178 -0.03158 -0.01080
O8 0.01272 0.02210 -0.00717
O9 0.00279 0.00206 -0.00567
O10 0.00658 0.00618 -0.01537
O11 0.00218 0.00148 -0.01052
O12 0.08668 0.03874 -0.09986
O13 -0.00281 0.00476 0.00581
O14 -0.00158 0.01844 -0.01907
O15 0.00421 -0.00563 -0.01055
O16 -0.23299 -0.24075 0.48345
Ag1 -0.00093 -0.00781 -0.01290
Ag2 0.00089 0.00426 0.00848
Ag3 -0.00407 -0.00548 0.00325
In1 -0.00405 -0.00291 0.01695
In2 0.00044 -0.00816 0.00391
In3 0.00029 0.00576 0.00300

Ag1 moved by 0.01500 -0.00002 0.00008
N1 0.00341 -0.00591 0.00180
N2 -0.00505 -0.00564 0.00305
N3 -0.00437 0.00040 0.00465
N4 0.00822 0.00195 -0.00903
O1 -0.00846 0.00484 0.01706
O2 -0.00098 0.00236 -0.00004
O3 -0.00374 -0.00042 0.00705
O4 0.00086 -0.00153 -0.00004
O5 0.00850 -0.03422 -0.00124
O6 -0.00076 0.00298 0.00209
O7 0.00322 -0.02683 -0.01503
O8 0.01214 0.02375 -0.00627
O9 0.00065 -0.00248 0.00107
O10 0.00100 0.00366 -0.00328
O11 0.00223 -0.00059 0.00064
O12 -0.02218 0.02008 0.02279
O13 -0.00149 -0.00097 0.00216
O14 0.00100 -0.00104 -0.00047
O15 0.00158 -0.00107 -0.00055
O16 0.01461 0.02186 -0.02424
Ag1 -0.01165 -0.00185 0.00654
Ag2 0.00117 0.00154 -0.00104
Ag3 -0.00087 0.00051 0.00194
In1 0.00019 0.00107 -0.00195
In2 0.00039 -0.00114 -0.00506
In3 0.00039 -0.00130 -0.00258

Ag1 moved by -0.01500 0.00002 -0.00008
N1 -0.00578 0.00860 0.00586
N2 -0.00587 0.01092 0.00653
N3 -0.00384 0.00038 0.00360
N4 -0.00425 -0.00108 0.00513
O1 -0.00616 0.00052 0.01308
O2 -0.00091 0.00199 -0.00165
O3 -0.00149 -0.00397 0.00182
O4 0.00076 -0.00056 -0.00073
O5 0.00898 -0.03735 -0.00282
O6 0.00143 0.00545 -0.00239
O7 -0.00140 -0.03272 -0.00713
O8 0.01070 0.01849 -0.00508
O9 0.00053 -0.00257 0.00113
O10 0.00079 0.00357 -0.00248
O11 0.00183 -0.00113 -0.00022
O12 -0.01984 0.01903 0.02381
O13 0.00046 -0.00442 -0.00282
O14 -0.00229 0.00131 0.00394
O15 0.00130 -0.00055 -0.00002
O16 0.01114 0.01581 -0.03071
Ag1 0.01482 -0.00007 -0.00470
Ag2 0.00097 -0.00121 -0.00096
Ag3 -0.00133 0.00161 -0.00073
In1 -0.00174 -0.00137 -0.00047
In2 0.00078 0.00124 -0.00207
In3 0.00044 -0.00192 0.00008

Ag1 moved by -0.00250 0.01479 0.00000
N1 -0.00885 0.04152 0.00010
N2 -0.00946 -0.00257 0.01181
N3 -0.00263 0.00324 0.00176
N4 0.01422 0.02048 -0.02452
O1 -0.00553 0.00398 0.01320
O2 -0.00084 0.00033 0.00146
O3 -0.00616 0.00669 0.01442
O4 0.00082 -0.00513 -0.00169
O5 0.00898 -0.04887 -0.00243
O6 -0.00378 -0.00567 0.00702
O7 0.00087 -0.02667 -0.01294
O8 0.01333 0.02438 -0.00910
O9 0.00001 -0.00483 0.00209
O10 -0.00013 0.00261 -0.00044
O11 0.00196 0.00205 -0.00118
O12 -0.01824 0.02332 0.01654
O13 -0.00115 -0.00116 0.00497
O14 -0.00093 0.00747 0.00412
O15 0.00113 -0.00115 0.00038
O16 0.01193 0.02320 -0.02080
Ag1 0.00337 -0.06642 0.00160
Ag2 0.00078 -0.00256 -0.00360
Ag3 0.00010 0.00762 0.00145
In1 -0.00094 0.00000 0.00981
In2 0.00064 -0.00731 -0.00847
In3 0.00047 0.00545 -0.00554

Ag1 moved by 0.00250 -0.01479 0.00000
N1 0.00593 -0.03833 0.00786
N2 -0.00141 0.00828 -0.00215
N3 -0.00558 -0.00246 0.00648
N4 -0.01048 -0.01968 0.02106
O1 -0.00908 0.00130 0.01689
O2 -0.00105 0.00401 -0.00317
O3 0.00060 -0.01212 -0.00567
O4 0.00080 0.00305 0.00092
O5 0.00847 -0.02259 -0.00176
O6 0.00443 0.01405 -0.00741
O7 0.00092 -0.03297 -0.00909
O8 0.00947 0.01770 -0.00222
O9 0.00116 -0.00021 0.00010
O10 0.00191 0.00462 -0.00530
O11 0.00209 -0.00376 0.00159
O12 -0.02380 0.01646 0.02943
O13 0.00019 -0.00433 -0.00567
O14 -0.00035 -0.00721 -0.00052
O15 0.00175 -0.00047 -0.00095
O16 0.01376 0.01480 -0.03420
Ag1 0.00095 0.06414 0.00024
Ag2 0.00134 0.00285 0.00162
Ag3 -0.00230 -0.00551 -0.00026
In1 -0.00062 -0.00038 -0.01224
In2 0.00053 0.00742 0.00136
In3 0.00036 -0.00866 0.00307

Ag1 moved by -0.00232 -0.00123 0.01477
N1 0.01280 -0.00447 -0.01709
N2 -0.00869 0.02752 0.02036
N3 -0.00727 0.00145 0.00996
N4 0.00567 -0.01532 -0.01451
O1 -0.00441 -0.00155 0.00549
O2 -0.00089 0.00296 -0.00362
O3 -0.00379 -0.00158 0.01023
O4 0.00075 -0.00403 -0.00154
O5 0.00520 -0.03312 0.00154
O6 -0.00057 0.00767 0.00176
O7 -0.00660 -0.04060 -0.00134
O8 0.01198 0.01345 -0.00551
O9 0.00122 -0.00195 -0.00120
O10 0.00281 0.00416 -0.00681
O11 0.00244 0.00141 -0.00985
O12 -0.02648 0.01820 0.03636
O13 -0.00304 0.00257 0.00797
O14 -0.00006 0.00307 0.01607
O15 0.00234 -0.00377 -0.00497
O16 0.00886 0.01715 -0.01555
Ag1 0.00930 0.00602 -0.05642
Ag2 0.00055 -0.00373 0.00747
Ag3 -0.00193 0.00215 -0.00113
In1 -0.00105 0.01190 0.00952
In2 0.00053 -0.00800 0.01066
In3 0.00034 -0.00155 0.00217

Ag1 moved by 0.00232 0.00123 -0.01477
N1 -0.01547 0.00673 0.02528
N2 -0.00221 -0.02248 -0.01095
N3 -0.00096 -0.00064 -0.00165
N4 -0.00166 0.01635 0.01044
O1 -0.01016 0.00695 0.02462
O2 -0.00100 0.00142 0.00196
O3 -0.00145 -0.00265 -0.00131
O4 0.00088 0.00190 0.00080
O5 0.01233 -0.03832 -0.00572
O6 0.00117 0.00068 -0.00201
O7 0.00912 -0.01896 -0.02200
O8 0.01086 0.02888 -0.00585
O9 -0.00005 -0.00310 0.00339
O10 -0.00101 0.00306 0.00103
O11 0.00161 -0.00309 0.01022
O12 -0.01557 0.02131 0.00993
O13 0.00201 -0.00807 -0.00838
O14 -0.00118 -0.00223 -0.01064
O15 0.00055 0.00210 0.00436
O16 0.01696 0.02032 -0.03963
Ag1 -0.00668 -0.00852 0.05757
Ag2 0.00157 0.00413 -0.00951
Ag3 -0.00027 -0.00005 0.00240
In1 -0.00052 -0.01195 -0.01190
In2 0.00063 0.00789 -0.01768
In3 0.00049 -0.00165 -0.00475

Ag2 moved by 0.01500 -0.00002 0.00008
N1 -0.00043 0.00111 0.00277
N2 0.00003 0.00459 0.00091
N3 0.00185 -0.00335 -0.00337
N4 0.00238 0.00020 -0.00271
O1 -0.00748 0.00397 0.01498
O2 -0.00090 0.00267 -0.00101
O3 -0.00282 -0.00218 0.00502
O4 0.00078 -0.00113 -0.00053
O5 0.00846 -0.03584 -0.00212
O6 0.00024 0.00422 0.00003
O7 0.00364 -0.03025 -0.00691
O8 0.01162 0.01915 -0.00412
O9 0.00080 -0.00228 0.00329
O10 0.00018 0.00712 0.00038
O11 0.00289 -0.00270 -0.00373
O12 -0.02111 0.01989 0.02543
O13 -0.00061 -0.00214 0.00028
O14 -0.00039 -0.00043 0.00280
O15 -0.00082 -0.00009 0.00226
O16 0.01281 0.01838 -0.02745
Ag1 0.00172 -0.00111 0.00041
Ag2 -0.01240 -0.00026 -0.00139
Ag3 -0.00127 0.00176 0.00068
In1 -0.00091 0.00171 -0.00192
In2 0.00133 -0.00111 -0.00297
In3 0.00039 -0.00189 -0.00101

Ag2 moved by -0.01500 0.00002 -0.00008
N1 -0.00206 0.00126 0.00516
N2 -0.01095 0.00027 0.00858
N3 -0.01001 0.00436 0.01158
N4 0.00154 0.00091 -0.00110
O1 -0.00720 0.00135 0.01526
O2 -0.00099 0.00164 -0.00067
O3 -0.00237 -0.00217 0.00381
O4 0.00084 -0.00098 -0.00020
O5 0.00903 -0.03565 -0.00201
O6 0.00041 0.00419 -0.00037
O7 -0.00193 -0.02961 -0.01454
O8 0.01124 0.02316 -0.00717
O9 0.00034 -0.00286 -0.00107
O10 0.00163 0.00029 -0.00613
O11 0.00111 0.00105 0.00416
O12 -0.02089 0.01927 0.02115
O13 -0.00035 -0.00326 -0.00101
O14 -0.00092 0.00072 0.00064
O15 0.00373 -0.00150 -0.00286
O16 0.01295 0.01899 -0.02765
Ag1 0.00152 -0.00055 0.00135
Ag2 0.01463 0.00093 -0.00120
Ag3 -0.00094 0.00035 0.00058
In1 -0.00065 -0.00206 -0.00060
In2 -0.00014 0.00120 -0.00413
In3 0.00044 -0.00128 -0.00156

Ag2 moved by -0.00250 0.01479 0.00000
N1 -0.00708 0.00441 0.01165
N2 0.00447 0.03082 -0.01064
N3 0.00056 0.02526 -0.01018
N4 0.00376 0.00340 -0.00435
O1 -0.01092 0.00813 0.02108
O2 -0.00107 -0.00174 -0.00180
O3 -0.00353 -0.00346 0.00652
O4 0.00095 -0.00282 0.00215
O5 0.00867 -0.03566 -0.00355
O6 -0.00047 0.00172 0.00094
O7 -0.00280 -0.02857 -0.01718
O8 0.00905 0.01161 0.00024
O9 -0.00239 -0.01201 0.00570
O10 -0.00089 0.00665 0.00586
O11 -0.00028 0.00688 0.00745
O12 -0.01803 0.01854 0.02308
O13 -0.00071 -0.00321 0.00016
O14 -0.00076 0.00321 0.00034
O15 0.00122 -0.00045 0.00039
O16 0.01541 0.02046 -0.03109
Ag1 0.00299 -0.00326 -0.00296
Ag2 0.00266 -0.05618 -0.00034
Ag3 -0.00208 0.00759 0.00286
In1 -0.00061 -0.00773 -0.00584
In2 0.00133 0.00057 0.00527
In3 0.00055 0.00585 -0.00572

Ag2 moved by 0.00250 -0.01479 0.00000
N1 0.00455 -0.00207 -0.00369
N2 -0.01559 -0.02576 0.02070
N3 -0.00877 -0.02405 0.01825
N4 0.00015 -0.00228 0.00055
O1 -0.00381 -0.00337 0.00891
O2 -0.00082 0.00605 0.00014
O3 -0.00166 -0.00090 0.00231
O4 0.00067 0.00072 -0.00288
O5 0.00882 -0.03581 -0.00061
O6 0.00112 0.00668 -0.00127
O7 0.00480 -0.03125 -0.00446
O8 0.01375 0.03056 -0.01162
O9 0.00353 0.00697 -0.00350
O10 0.00287 0.00110 -0.01148
O11 0.00435 -0.00850 -0.00728
O12 -0.02393 0.02063 0.02364
O13 -0.00025 -0.00220 -0.00089
O14 -0.00055 -0.00291 0.00309
O15 0.00155 -0.00106 -0.00113
O16 0.01036 0.01691 -0.02403
Ag1 0.00027 0.00160 0.00471
Ag2 -0.00046 0.05646 -0.00193
Ag3 -0.00013 -0.00545 -0.00160
In1 -0.00094 0.00735 0.00333
In2 -0.00017 -0.00040 -0.01241
In3 0.00028 -0.00902 0.00316

Ag2 moved by -0.00232 -0.00123 0.01477
N1 -0.01525 0.01014 0.02210
N2 -0.00183 -0.02609 -0.01136
N3 0.00249 -0.01290 -0.01248
N4 -0.00194 0.00266 0.00504
O1 -0.00907 0.00748 0.02553
O2 -0.00110 -0.00179 -0.00146
O3 -0.00049 -0.00184 -0.00043
O4 0.00090 -0.00020 -0.00248
O5 0.01140 -0.04017 -0.00478
O6 0.00106 0.00487 -0.00281
O7 0.00009 -0.02706 0.00446
O8 0.01003 0.02867 -0.00477
O9 -0.00092 -0.00038 0.00443
O10 -0.00124 0.00486 0.00445
O11 -0.00412 0.00493 0.02967
O12 -0.01122 0.02020 0.02807
O13 0.00050 -0.00656 -0.00580
O14 -0.00058 0.00295 -0.00823
O15 0.00031 0.00330 0.01134
O16 0.01556 0.02024 -0.03611
Ag1 0.00142 -0.00325 0.00956
Ag2 0.00340 0.00625 -0.07771
Ag3 -0.00021 0.00095 -0.00020
In1 -0.00127 -0.00941 0.01350
In2 0.00161 0.01371 0.00974
In3 0.00044 -0.00157 0.00077

Ag2 moved by 0.00232 0.00123 -0.01477
N1 0.01255 -0.00750 -0.01391
N2 -0.00905 0.03136 0.02085
N3 -0.01078 0.01363 0.02084
N4 0.00588 -0.00158 -0.00890
O1 -0.00563 -0.00210 0.00466
O2 -0.00079 0.00618 -0.00023
O3 -0.00470 -0.00251 0.00930
O4 0.00072 -0.00193 0.00170
O5 0.00610 -0.03139 0.00060
O6 -0.00042 0.00353 0.00248
O7 0.00157 -0.03299 -0.02604
O8 0.01273 0.01352 -0.00652
O9 0.00217 -0.00458 -0.00228
O10 0.00300 0.00235 -0.01022
O11 0.00884 -0.00756 -0.03248
O12 -0.03053 0.01939 0.01943
O13 -0.00148 0.00121 0.00511
O14 -0.00072 -0.00269 0.01173
O15 0.00243 -0.00472 -0.01213
O16 0.01019 0.01704 -0.01900
Ag1 0.00186 0.00150 -0.00777
Ag2 -0.00159 -0.00506 0.07782
Ag3 -0.00199 0.00118 0.00138
In1 -0.00027 0.00928 -0.01613
In2 -0.00048 -0.01388 -0.01704
In3 0.00038 -0.00166 -0.00322

Ag3 moved by 0.01500 -0.00002 0.00008
N1 -0.00206 0.00719 0.00251
N2 -0.01191 -0.00102 0.00818
N3 -0.00116 -0.00084 -0.00152
N4 -0.00201 -0.00174 0.00244
O1 -0.00626 0.00348 0.01373
O2 -0.00094 0.00195 -0.00118
O3 -0.00069 -0.00020 0.00336
O4 0.00079 -0.00074 0.00023
O5 0.02306 -0.03877 0.00083
O6 0.00134 0.00530 -0.00109
O7 0.00185 -0.02718 -0.01120
O8 0.02374 0.00532 -0.00334
O9 0.00023 -0.00298 0.00235
O10 0.00034 0.00021 -0.00587
O11 0.00205 -0.00068 0.00007
O12 -0.02037 0.01819 0.02187
O13 0.00040 -0.00324 -0.00245
O14 -0.00064 -0.00018 0.00229
O15 0.00042 0.00010 0.00120
O16 0.01261 0.01577 -0.02487
Ag1 0.00188 0.00040 0.00015
Ag2 0.00090 -0.00084 -0.00021
Ag3 -0.02384 0.02198 -0.00017
In1 -0.00076 -0.00051 -0.00290
In2 0.00058 0.00048 -0.00269
In3 0.00044 -0.00146 -0.00172

Ag3 moved by -0.01500 0.00002 -0.00008
N1 -0.00044 -0.00506 0.00547
N2 0.00097 0.00635 0.00144
N3 -0.00717 0.00149 0.00983
N4 0.00595 0.00278 -0.00636
O1 -0.00836 0.00187 0.01642
O2 -0.00096 0.00240 -0.00050
O3 -0.00449 -0.00405 0.00557
O4 0.00083 -0.00137 -0.00100
O5 -0.00548 -0.03350 -0.00406
O6 -0.00068 0.00311 0.00078
O7 -0.00006 -0.03238 -0.01074
O8 -0.00093 0.03755 -0.00821
O9 0.00097 -0.00203 -0.00018
O10 0.00139 0.00709 0.00002
O11 0.00201 -0.00102 0.00032
O12 -0.02157 0.02097 0.02464
O13 -0.00138 -0.00213 0.00174
O14 -0.00067 0.00046 0.00117
O15 0.00250 -0.00174 -0.00184
O16 0.01315 0.02167 -0.03027
Ag1 0.00139 -0.00210 0.00159
Ag2 0.00124 0.00120 -0.00178
Ag3 0.02161 -0.01962 0.00078
In1 -0.00080 0.00024 0.00042
In2 0.00059 -0.00045 -0.00445
In3 0.00039 -0.00174 -0.00080

Ag3 moved by -0.00250 0.01479 0.00000
N1 0.00030 0.02659 -0.00851
N2 0.00649 0.04061 -0.00761
N3 -0.01549 -0.01029 0.02619
N4 -0.00606 -0.00468 0.01749
O1 -0.00978 -0.00378 0.01987
O2 -0.00101 0.00428 -0.00088
O3 0.00437 0.00612 0.00118
O4 0.00073 0.00086 -0.00069
O5 0.00601 -0.03742 -0.01310
O6 0.00234 0.00993 -0.00371
O7 -0.00043 -0.04221 -0.01253
O8 -0.01556 0.03665 -0.00845
O9 0.00321 0.00469 -0.00314
O10 0.00098 0.02457 0.00460
O11 0.00198 -0.00349 0.00107
O12 -0.02224 0.01403 0.02516
O13 0.00164 -0.00429 -0.00593
O14 -0.00058 -0.00259 0.00247
O15 0.00455 -0.00196 -0.00741
O16 0.01212 0.01238 -0.02218
Ag1 0.00106 0.00543 0.00255
Ag2 0.00180 0.00696 -0.00058
Ag3 0.02349 -0.08116 -0.00152
In1 -0.00080 0.00319 -0.00196
In2 0.00054 0.00305 -0.00411
In3 0.00032 -0.00747 0.00177

Ag3 moved by 0.00250 -0.01479 0.00000
N1 -0.00301 -0.02420 0.01681
N2 -0.01759 -0.03496 0.01716
N3 0.00732 0.01116 -0.01805
N4 0.01000 0.00577 -0.02116
O1 -0.00475 0.00911 0.01013
O2 -0.00089 0.00007 -0.00080
O3 -0.00934 -0.01022 0.00801
O4 0.00089 -0.00297 -0.00008
O5 0.01185 -0.03432 0.00948
O6 -0.00168 -0.00155 0.00336
O7 0.00223 -0.01718 -0.00929
O8 0.03687 0.00793 -0.00385
O9 -0.00206 -0.00977 0.00535
O10 0.00104 -0.01811 -0.01147
O11 0.00208 0.00180 -0.00068
O12 -0.01960 0.02496 0.02125
O13 -0.00265 -0.00105 0.00523
O14 -0.00074 0.00286 0.00098
O15 -0.00163 0.00026 0.00678
O16 0.01363 0.02494 -0.03295
Ag1 0.00221 -0.00710 -0.00081
Ag2 0.00033 -0.00665 -0.00142
Ag3 -0.02489 0.08146 0.00383
In1 -0.00075 -0.00345 -0.00051
In2 0.00063 -0.00303 -0.00301
In3 0.00051 0.00426 -0.00427

Ag3 moved by -0.00232 -0.00123 0.01477
N1 0.00413 -0.03185 0.00417
N2 -0.00855 -0.01410 0.00728
N3 -0.01349 0.00838 0.02591
N4 0.00000 0.01472 0.01296
O1 -0.00793 0.00603 0.01436
O2 -0.00095 0.00320 -0.00503
O3 0.00068 -0.00021 0.00457
O4 0.00077 -0.00034 -0.00527
O5 0.00638 -0.03116 0.00938
O6 -0.00133 0.00125 -0.00315
O7 0.00180 -0.02226 -0.00713
O8 0.01726 0.01993 -0.00949
O9 0.00098 -0.00397 -0.00457
O10 0.00102 0.01573 -0.00019
O11 0.00228 -0.00220 -0.00406
O12 -0.02403 0.02762 0.02914
O13 0.00108 -0.00911 -0.00701
O14 -0.00071 -0.00074 -0.00251
O15 0.00466 -0.00632 -0.00957
O16 0.01141 0.02541 -0.03079
Ag1 0.00296 -0.00048 -0.00063
Ag2 0.00109 0.00201 -0.00174
Ag3 0.00035 0.00225 -0.03975
In1 -0.00080 0.00106 0.00745
In2 0.00060 0.00125 0.00354
In3 0.00032 -0.00609 0.01215

Ag3 moved by 0.00232 0.00123 -0.01477
N1 -0.00679 0.03440 0.00378
N2 -0.00248 0.01940 0.00249
N3 0.00533 -0.00798 -0.01787
N4 0.00402 -0.01323 -0.01664
O1 -0.00665 -0.00065 0.01573
O2 -0.00095 0.00114 0.00334
O3 -0.00584 -0.00396 0.00446
O4 0.00085 -0.00174 0.00451
O5 0.01098 -0.04106 -0.01322
O6 0.00192 0.00708 0.00300
O7 -0.00002 -0.03728 -0.01484
O8 0.00568 0.02227 -0.00168
O9 0.00023 -0.00099 0.00668
O10 0.00099 -0.00911 -0.00604
O11 0.00178 0.00050 0.00445
O12 -0.01785 0.01142 0.01729
O13 -0.00204 0.00365 0.00630
O14 -0.00060 0.00099 0.00600
O15 -0.00176 0.00468 0.00895
O16 0.01433 0.01185 -0.02419
Ag1 0.00030 -0.00116 0.00235
Ag2 0.00104 -0.00167 -0.00022
Ag3 -0.00280 0.00111 0.04070
In1 -0.00075 -0.00134 -0.00999
In2 0.00057 -0.00118 -0.01066
In3 0.00051 0.00287 -0.01465

In1 moved by 0.01500 -0.00002 0.00008
N1 0.00036 0.00066 0.00236
N2 -0.00539 0.00282 0.00478
N3 -0.00857 0.00098 0.00699
N4 0.00180 0.00069 -0.00193
O1 -0.00723 0.00265 0.01507
O2 -0.00154 0.00187 -0.00083
O3 -0.00259 -0.00217 0.00447
O4 0.00058 0.00128 -0.00032
O5 0.00863 -0.03591 -0.00219
O6 0.00056 0.00417 -0.00010
O7 0.00092 -0.02983 -0.01101
O8 0.01138 0.02104 -0.00567
O9 0.00098 -0.00340 0.00132
O10 0.00153 0.00428 -0.00191
O11 0.00905 -0.00089 -0.00001
O12 -0.02068 0.01994 0.02242
O13 -0.00128 -0.00277 -0.00051
O14 0.19045 -0.00491 0.00012
O15 0.00488 0.00003 -0.00437
O16 0.01236 0.01948 -0.02429
Ag1 0.00259 -0.00079 0.00076
Ag2 0.00094 0.00028 -0.00143
Ag3 -0.00109 0.00103 0.00065
In1 -0.21132 0.00205 0.00028
In2 0.01105 -0.00074 -0.00316
In3 0.00162 -0.00183 -0.00148

In1 moved by -0.01500 0.00002 -0.00008
N1 -0.00312 0.00167 0.00564
N2 -0.00553 0.00250 0.00486
N3 0.00019 0.00003 0.00142
N4 0.00211 0.00041 -0.00188
O1 -0.00739 0.00271 0.01509
O2 -0.00036 0.00241 -0.00086
O3 -0.00259 -0.00219 0.00439
O4 0.00097 -0.00546 -0.00053
O5 0.00889 -0.03557 -0.00197
O6 0.00009 0.00422 -0.00023
O7 0.00087 -0.02972 -0.01094
O8 0.01143 0.02119 -0.00568
O9 0.00020 -0.00175 0.00085
O10 0.00036 0.00292 -0.00399
O11 -0.00501 -0.00075 0.00030
O12 -0.02116 0.01918 0.02405
O13 0.00032 -0.00261 -0.00022
O14 -0.19179 -0.00496 -0.00274
O15 -0.00193 -0.00175 0.00400
O16 0.01351 0.01793 -0.03086
Ag1 0.00067 -0.00091 0.00091
Ag2 0.00121 0.00002 -0.00060
Ag3 -0.00112 0.00109 0.00060
In1 0.20987 0.01018 0.00328
In2 -0.00990 0.00035 -0.00383
In3 -0.00079 -0.00114 -0.00104

In1 moved by -0.00250 0.01479 0.00000
N1 0.00283 0.00107 -0.00379
N2 -0.00109 0.00689 -0.00008
N3 -0.01149 -0.00132 0.02324
N4 0.00392 0.02729 0.00486
O1 -0.00959 0.00036 0.01985
O2 -0.00131 -0.02912 -0.00376
O3 -0.00455 -0.00882 0.00404
O4 0.00395 0.19602 0.01312
O5 0.00839 -0.03121 -0.00114
O6 -0.00233 -0.01534 0.00520
O7 0.00044 -0.03170 -0.01017
O8 0.00909 0.01706 -0.00331
O9 0.00263 0.00517 -0.00759
O10 0.00666 0.00652 -0.01177
O11 0.00003 0.01919 -0.00279
O12 -0.02493 0.02145 0.02532
O13 0.00180 -0.01614 -0.00911
O14 -0.03077 0.09120 0.04127
O15 0.00237 0.00080 -0.00876
O16 0.01347 0.02164 -0.02510
Ag1 0.00262 -0.00041 0.01304
Ag2 0.00299 -0.00705 -0.01057
Ag3 -0.00148 0.00431 0.00202
In1 0.02765 -0.40955 -0.04977
In2 -0.00135 0.07272 -0.01156
In3 0.00003 0.05899 0.00733

In1 moved by 0.00250 -0.01479 0.00000
N1 -0.00554 0.00112 0.01176
N2 -0.00984 -0.00156 0.00975
N3 0.00325 0.00181 -0.01489
N4 0.00012 -0.02622 -0.00886
O1 -0.00503 0.00500 0.01028
O2 -0.00058 0.03352 0.00206
O3 -0.00066 0.00447 0.00487
O4 -0.00152 -0.18126 -0.01235
O5 0.00912 -0.04019 -0.00299
O6 0.00294 0.02370 -0.00549
O7 0.00135 -0.02785 -0.01178
O8 0.01373 0.02516 -0.00803
O9 -0.00144 -0.01006 0.00970
O10 -0.00488 0.00073 0.00607
O11 0.00392 -0.02332 0.00535
O12 -0.01692 0.01767 0.02113
O13 -0.00283 0.01086 0.00853
O14 0.03297 -0.09162 -0.03956
O15 0.00054 -0.00227 0.00812
O16 0.01235 0.01588 -0.03003
Ag1 0.00066 -0.00118 -0.01131
Ag2 -0.00086 0.00743 0.00858
Ag3 -0.00073 -0.00222 -0.00082
In1 -0.03359 0.39560 0.04462
In2 0.00270 -0.07362 0.00496
In3 0.00075 -0.06159 -0.00965

In1 moved by -0.00232 -0.00123 0.01477
N1 -0.02754 -0.03312 0.04062
N2 -0.01123 0.00653 0.01436
N3 -0.01549 0.03783 0.04510
N4 0.00323 0.00174 -0.00109
O1 -0.00341 0.00221 0.00693
O2 -0.00063 0.00898 0.00426
O3 -0.00407 -0.00256 0.00532
O4 0.00038 -0.00078 0.01268
O5 0.01137 -0.01951 -0.00916
O6 0.00001 0.00131 0.00248
O7 0.00174 -0.03282 -0.01706
O8 0.01342 0.02196 -0.00876
O9 0.00200 -0.01708 0.00131
O10 0.00733 0.00055 -0.02257
O11 0.00087 -0.00853 0.03758
O12 -0.00996 0.01909 0.00516
O13 0.00035 -0.00336 0.00147
O14 -0.02903 0.02665 0.05339
O15 0.00511 -0.02192 -0.01628
O16 0.02723 0.03638 -0.04256
Ag1 0.00063 0.00991 0.01139
Ag2 0.00019 -0.00400 0.01422
Ag3 -0.00275 -0.00020 0.00887
In1 0.03050 -0.01125 -0.09317
In2 -0.00070 -0.01651 -0.03630
In3 0.00044 -0.00149 -0.01818

In1 moved by 0.00232 0.00123 -0.01477
N1 0.02515 0.03601 -0.03316
N2 0.00035 -0.00132 -0.00481
N3 0.00739 -0.03659 -0.03657
N4 0.00059 -0.00058 -0.00254
O1 -0.01124 0.00318 0.02330
O2 -0.00127 -0.00456 -0.00589
O3 -0.00106 -0.00178 0.00338
O4 0.00117 -0.00273 -0.01352
O5 0.00609 -0.05215 0.00508
O6 0.00065 0.00710 -0.00288
O7 0.00003 -0.02663 -0.00483
O8 0.00939 0.02029 -0.00258
O9 -0.00084 0.01185 0.00097
O10 -0.00564 0.00659 0.01691
O11 0.00317 0.00481 -0.03538
O12 -0.03194 0.01995 0.04138
O13 -0.00129 -0.00213 -0.00233
O14 0.02928 -0.02685 -0.04898
O15 -0.00232 0.02028 0.01602
O16 -0.00171 0.00101 -0.01350
Ag1 0.00267 -0.01178 -0.00961
Ag2 0.00194 0.00425 -0.01617
Ag3 0.00057 0.00236 -0.00764
In1 -0.03336 0.01464 0.08906
In2 0.00182 0.01671 0.02879
In3 0.00040 -0.00189 0.01550

In2 moved by 0.01500 -0.00002 0.00008
N1 -0.00121 0.00140 0.00390
N2 -0.00521 0.00332 0.00381
N3 -0.00420 0.00061 0.00402
N4 -0.00311 0.00101 0.00090
O1 -0.00649 0.00141 0.01652
O2 -0.00040 0.01286 -0.00114
O3 -0.00180 -0.00122 0.00590
O4 0.00028 -0.00136 -0.00038
O5 0.00874 -0.03591 -0.00211
O6 0.00065 0.00323 -0.00001
O7 0.00092 -0.02973 -0.01119
O8 0.01167 0.02123 -0.00612
O9 0.00087 -0.00268 0.00127
O10 0.00085 0.00361 -0.00278
O11 0.17519 0.00401 0.00484
O12 -0.02090 0.01952 0.02318
O13 0.00500 -0.00157 -0.00444
O14 0.00556 0.00034 0.00129
O15 0.00077 -0.00079 -0.00039
O16 0.01308 0.01868 -0.02747
Ag1 0.00143 -0.00081 0.00090
Ag2 0.00178 0.00112 0.00033
Ag3 -0.00111 0.00100 0.00065
In1 0.00971 -0.00036 -0.00116
In2 -0.19380 -0.01652 -0.00884
In3 0.00173 -0.00240 -0.00148

In2 moved by -0.01500 0.00002 -0.00008
N1 -0.00142 0.00097 0.00409
N2 -0.00562 0.00197 0.00578
N3 -0.00399 0.00019 0.00421
N4 0.00718 -0.00022 -0.00487
O1 -0.00816 0.00397 0.01371
O2 -0.00129 -0.00665 -0.00062
O3 -0.00349 -0.00308 0.00309
O4 0.00134 -0.00070 -0.00036
O5 0.00876 -0.03558 -0.00204
O6 0.00001 0.00531 -0.00032
O7 0.00085 -0.02977 -0.01074
O8 0.01113 0.02099 -0.00521
O9 0.00030 -0.00237 0.00094
O10 0.00093 0.00361 -0.00298
O11 -0.17103 0.00333 0.00189
O12 -0.02100 0.01961 0.02333
O13 -0.00602 -0.00376 0.00329
O14 -0.00688 -0.00030 0.00240
O15 0.00211 -0.00085 -0.00016
O16 0.01271 0.01872 -0.02770
Ag1 0.00184 -0.00082 0.00088
Ag2 0.00031 -0.00075 -0.00229
Ag3 -0.00110 0.00110 0.00055
In1 -0.01125 0.00054 -0.00151
In2 0.19468 0.00555 -0.00431
In3 -0.00091 -0.00102 -0.00102

In2 moved by -0.00250 0.01479 0.00000
N1 0.00052 0.01259 -0.00057
N2 -0.00043 -0.00659 -0.00473
N3 -0.00475 0.02590 0.01149
N4 -0.00653 0.00151 0.02005
O1 -0.00903 0.00717 0.02025
O2 0.00629 0.18366 0.00020
O3 0.00304 0.00008 -0.00497
O4 0.00108 -0.03188 -0.00437
O5 0.00876 -0.04346 -0.00138
O6 0.00318 0.01119 -0.00982
O7 -0.00177 -0.02062 -0.00748
O8 0.01176 0.02352 -0.00505
O9 -0.00076 -0.02163 0.00578
O10 -0.00062 -0.00270 -0.00298
O11 -0.02569 0.08328 0.04093
O12 -0.02121 0.01806 0.02522
O13 0.00095 -0.00034 -0.00855
O14 -0.00042 0.04187 -0.01925
O15 0.00439 -0.01300 -0.00858
O16 0.01091 0.01195 -0.02028
Ag1 0.00053 -0.00842 -0.00788
Ag2 -0.00027 0.00025 0.01244
Ag3 -0.00065 0.00419 0.00217
In1 -0.00297 0.07348 -0.01217
In2 0.02362 -0.40948 -0.02526
In3 0.00008 0.05941 0.00483

In2 moved by 0.00250 -0.01479 0.00000
N1 -0.00314 -0.01016 0.00854
N2 -0.01046 0.01186 0.01437
N3 -0.00356 -0.02512 -0.00307
N4 0.01051 0.00004 -0.02396
O1 -0.00558 -0.00179 0.00992
O2 -0.00957 -0.19626 -0.00203
O3 -0.00820 -0.00450 0.01373
O4 0.00055 0.02974 0.00362
O5 0.00874 -0.02804 -0.00277
O6 -0.00259 -0.00299 0.00962
O7 0.00356 -0.03891 -0.01447
O8 0.01102 0.01868 -0.00628
O9 0.00196 0.01664 -0.00362
O10 0.00243 0.00994 -0.00284
O11 0.02664 -0.08445 -0.03884
O12 -0.02069 0.02105 0.02127
O13 -0.00191 -0.00526 0.00783
O14 -0.00070 -0.03816 0.01958
O15 -0.00146 0.01128 0.00787
O16 0.01487 0.02542 -0.03483
Ag1 0.00274 0.00670 0.00962
Ag2 0.00240 -0.00001 -0.01445
Ag3 -0.00156 -0.00206 -0.00092
In1 0.00124 -0.07283 0.00913
In2 -0.01808 0.42244 0.02047
In3 0.00082 -0.06326 -0.00747

In2 moved by -0.00232 -0.00123 0.01477
N1 -0.00878 0.00033 0.01327
N2 -0.03052 0.00478 0.04213
N3 -0.00413 0.00341 0.00712
N4 -0.00561 0.04611 0.03801
O1 0.00452 0.00037 -0.01091
O2 -0.00216 -0.00850 0.01160
O3 0.00160 -0.00706 -0.01410
O4 0.00096 0.00641 0.00555
O5 0.01031 -0.03625 -0.00418
O6 0.00014 -0.01338 0.00258
O7 0.00513 -0.03612 -0.02298
O8 0.01976 0.03165 -0.01833
O9 0.00029 -0.00577 0.00268
O10 0.00005 0.00285 -0.00363
O11 -0.02385 0.02407 0.05538
O12 -0.01766 0.01714 0.01678
O13 0.00317 -0.02459 -0.01112
O14 -0.00253 -0.02202 0.05162
O15 0.00272 -0.00297 -0.00046
O16 0.01600 0.02318 -0.03492
Ag1 0.00020 -0.00534 0.01509
Ag2 0.00157 0.00900 0.01184
Ag3 -0.00031 0.00037 0.00768
In1 -0.00185 -0.01441 -0.03339
In2 0.03060 0.01114 -0.10739
In3 0.00035 -0.00440 -0.01992

In2 moved by 0.00232 0.00123 -0.01477
N1 0.00609 0.00208 -0.00523
N2 0.01927 0.00057 -0.03197
N3 -0.00400 -0.00264 0.00096
N4 0.00937 -0.04539 -0.04207
O1 -0.01895 0.00491 0.04080
O2 0.00041 0.01424 -0.01351
O3 -0.00668 0.00277 0.02281
O4 0.00066 -0.00856 -0.00635
O5 0.00721 -0.03526 0.00003
O6 0.00053 0.02194 -0.00298
O7 -0.00329 -0.02347 0.00096
O8 0.00313 0.01065 0.00687
O9 0.00087 0.00071 -0.00042
O10 0.00169 0.00435 -0.00201
O11 0.02631 -0.02503 -0.05578
O12 -0.02420 0.02193 0.02966
O13 -0.00401 0.01909 0.00981
O14 0.00120 0.02511 -0.05021
O15 0.00013 0.00141 0.00001
O16 0.00979 0.01421 -0.02029
Ag1 0.00305 0.00375 -0.01338
Ag2 0.00058 -0.00850 -0.01392
Ag3 -0.00189 0.00170 -0.00645
In1 0.00033 0.01400 0.03124
In2 -0.02810 -0.01591 0.10392
In3 0.00047 0.00135 0.01750

In3 moved by 0.01500 -0.00002 0.00008
N1 -0.00116 0.00151 0.00387
N2 -0.00545 0.00293 0.00491
N3 -0.00335 0.00381 0.00220
N4 0.00287 0.00222 -0.00498
O1 -0.00743 0.00253 0.01489
O2 0.10886 0.00923 0.00180
O3 -0.00310 -0.00110 0.00387
O4 0.10543 -0.00087 0.00064
O5 0.00867 -0.03594 -0.00210
O6 -0.00097 0.00322 0.00249
O7 0.00092 -0.02981 -0.01094
O8 0.01140 0.02106 -0.00573
O9 0.00062 -0.00315 -0.00079
O10 -0.00017 0.00391 -0.00313
O11 0.00116 -0.00115 0.00002
O12 -0.02096 0.01954 0.02334
O13 -0.00061 -0.00275 -0.00035
O14 -0.00159 0.00010 0.00171
O15 0.00167 -0.00149 -0.00087
O16 0.01284 0.01861 -0.02743
Ag1 0.00160 -0.00084 0.00080
Ag2 0.00104 0.00028 -0.00094
Ag3 -0.00108 0.00099 0.00060
In1 0.00043 -0.00033 -0.00115
In2 0.00191 -0.00022 -0.00355
In3 -0.21355 -0.01228 0.00085

In3 moved by -0.01500 0.00002 -0.00008
N1 -0.00143 0.00096 0.00406
N2 -0.00554 0.00237 0.00479
N3 -0.00481 -0.00277 0.00605
N4 0.00094 -0.00138 0.00117
O1 -0.00718 0.00284 0.01520
O2 -0.11061 0.00321 -0.00186
O3 -0.00203 -0.00318 0.00493
O4 -0.10399 -0.00901 -0.00328
O5 0.00884 -0.03561 -0.00203
O6 0.00163 0.00521 -0.00255
O7 0.00088 -0.02973 -0.01102
O8 0.01145 0.02121 -0.00565
O9 0.00062 -0.00194 0.00275
O10 0.00191 0.00323 -0.00259
O11 0.00290 -0.00058 0.00034
O12 -0.02096 0.01958 0.02319
O13 -0.00037 -0.00250 -0.00028
O14 0.00027 0.00021 0.00179
O15 0.00125 -0.00027 0.00022
O16 0.01293 0.01874 -0.02763
Ag1 0.00166 -0.00087 0.00092
Ag2 0.00109 0.00008 -0.00103
Ag3 -0.00112 0.00113 0.00063
In1 -0.00198 0.00010 -0.00134
In2 -0.00073 0.00021 -0.00360
In3 0.21436 0.00876 -0.00316

In3 moved by -0.00250 0.01479 0.00000
N1 -0.00473 -0.00345 0.01042
N2 -0.01135 0.00561 0.01503
N3 0.00854 0.00972 -0.02992
N4 0.01464 0.01013 -0.03420
O1 -0.00535 0.00205 0.00669
O2 -0.01717 0.08963 0.01360
O3 -0.00783 -0.00409 0.01444
O4 -0.01183 0.08005 0.01523
O5 0.00931 -0.03344 -0.00310
O6 -0.00239 0.00490 -0.00156
O7 0.00301 -0.03447 -0.01384
O8 0.01261 0.02234 -0.00732
O9 -0.00153 -0.00158 0.00213
O10 -0.00476 0.00154 0.00736
O11 0.00266 -0.02314 -0.00050
O12 -0.01915 0.01932 0.02216
O13 -0.00293 -0.00466 0.01204
O14 -0.00040 -0.02168 0.00146
O15 -0.00112 -0.00270 0.01355
O16 0.01410 0.01902 -0.03473
Ag1 0.00195 0.00625 0.00156
Ag2 0.00078 0.00754 -0.00037
Ag3 -0.00095 -0.00477 -0.00432
In1 -0.00122 0.05996 0.00385
In2 -0.00026 0.06148 -0.00143
In3 0.02536 -0.26556 -0.00820

In3 moved by 0.00250 -0.01479 0.00000
N1 0.00211 0.00597 -0.00250
N2 0.00038 -0.00035 -0.00532
N3 -0.01684 -0.00832 0.03868
N4 -0.01071 -0.00958 0.02995
O1 -0.00924 0.00333 0.02339
O2 0.01292 -0.08267 -0.01440
O3 0.00271 -0.00012 -0.00564
O4 0.01570 -0.08466 -0.01700
O5 0.00819 -0.03812 -0.00103
O6 0.00308 0.00359 0.00116
O7 -0.00123 -0.02504 -0.00811
O8 0.01022 0.01993 -0.00405
O9 0.00268 -0.00360 0.00009
O10 0.00651 0.00552 -0.01309
O11 0.00139 0.02144 0.00091
O12 -0.02275 0.01977 0.02435
O13 0.00192 -0.00059 -0.01245
O14 -0.00091 0.02193 0.00199
O15 0.00407 0.00092 -0.01449
O16 0.01166 0.01832 -0.02034
Ag1 0.00132 -0.00795 0.00015
Ag2 0.00136 -0.00718 -0.00159
Ag3 -0.00125 0.00688 0.00554
In1 -0.00028 -0.06058 -0.00646
In2 0.00136 -0.06104 -0.00565
In3 -0.02438 0.26221 0.00594

In3 moved by -0.00232 -0.00123 0.01477
N1 -0.00830 0.00824 0.01283
N2 -0.01056 0.00489 0.01550
N3 -0.01586 -0.07678 0.02029
N4 -0.01759 -0.07281 0.01711
O1 -0.00349 0.00107 0.00918
O2 -0.01761 0.00344 0.02528
O3 0.00725 0.01403 -0.01231
O4 -0.01448 0.00420 0.02776
O5 0.00982 -0.04016 -0.00583
O6 0.00759 0.02749 0.03620
O7 0.00210 -0.03232 -0.01663
O8 0.01231 0.02240 -0.01035
O9 0.00234 0.02292 0.03824
O10 0.00975 0.02124 -0.01844
O11 0.00177 0.00107 0.00815
O12 -0.01734 0.01623 0.01637
O13 0.00057 0.01929 0.01372
O14 -0.00052 0.00165 0.00834
O15 -0.00013 0.02093 0.01353
O16 0.01583 0.01922 -0.03077
Ag1 0.00028 -0.00596 0.00372
Ag2 0.00136 -0.00485 0.00058
Ag3 -0.00164 0.00449 0.01460
In1 -0.00105 0.00346 -0.01783
In2 0.00032 0.00091 -0.02198
In3 0.03729 0.01572 -0.14725

In3 moved by 0.00232 0.00123 -0.01477
N1 0.00565 -0.00601 -0.00478
N2 -0.00032 0.00048 -0.00587
N3 0.00762 0.07676 -0.01174
N4 0.02156 0.07470 -0.02127
O1 -0.01113 0.00426 0.02101
O2 0.01540 0.00045 -0.02727
O3 -0.01235 -0.01846 0.02110
O4 0.01649 -0.00594 -0.02816
O5 0.00768 -0.03124 0.00170
O6 -0.00712 -0.01791 -0.04044
O7 -0.00032 -0.02723 -0.00531
O8 0.01048 0.01979 -0.00098
O9 -0.00129 -0.02895 -0.03237
O10 -0.00804 -0.01396 0.01274
O11 0.00227 -0.00264 -0.00764
O12 -0.02455 0.02290 0.03010
O13 -0.00155 -0.02492 -0.01464
O14 -0.00079 -0.00150 -0.00497
O15 0.00299 -0.02234 -0.01390
O16 0.00997 0.01822 -0.02448
Ag1 0.00300 0.00429 -0.00193
Ag2 0.00079 0.00520 -0.00264
Ag3 -0.00056 -0.00237 -0.01338
In1 -0.00050 -0.00345 0.01539
In2 0.00085 -0.00117 0.01485
In3 -0.03626 -0.01896 0.14492
```

### The modes' shifts

Each relaxed mode's eigenvector was applied to the two cells' dynamical matrices, which gives its frequency in each to first order and keeps the modes paired. The bulk modulus from the two cells is 1.2474/0.02400 = 52.0 GPa. For the highest mode the slope is (1461.43 − 1453.73)/1.2474 = 6.17 cm⁻¹ per GPa, and its Grüneisen parameter, the modulus times the slope over the frequency, is 52.0 × 6.17/1459.0 = 0.22. An error bar is half the difference between the slopes from squeezing and from stretching, so it holds both the noise and the curvature.

| cm⁻¹ | Symmetry | Squeezed | Stretched | Slope (cm⁻¹ per GPa) | Grüneisen parameter | Kinetic energy and motion |
| --- | --- | --- | --- | --- | --- | --- |
| 29.05 | A | 32.19 | 30.11 | 1.66 ± 3.43 | 2.98 | Ag 79% |
| 35.14 | A | 38.89 | 34.28 | 3.69 ± 2.43 | 5.46 | O 35%, In 31%, Ag 29% |
| 39.68 | A | 40.60 | 39.35 | 1.01 ± 0.50 | 1.32 | Ag 57%, In 26%, O 15% |
| 42.30 | A | 46.26 | 41.35 | 3.93 ± 2.52 | 4.83 | Ag 76%, O 19% |
| 46.56 | A | 49.29 | 46.97 | 1.86 ± 2.58 | 2.08 | Ag 44%, In 29%, O 25% |
| 50.67 | A | 53.16 | 49.50 | 2.94 ± 1.14 | 3.01 | Ag 59%, In 23%, O 16% |
| 55.45 | A | 59.02 | 55.95 | 2.47 ± 3.34 | 2.31 | Ag 38%, O 37%, In 22% |
| 66.16 | A | 70.87 | 63.84 | 5.63 ± 2.07 | 4.42 | O 36%, Ag 33%, In 29% |
| 68.15 | A | 69.16 | 68.05 | 0.89 ± 0.75 | 0.68 | In 63%, O 29% |
| 70.10 | A | 74.43 | 71.51 | 2.35 ± 4.68 | 1.74 | O 56%, In 20%, Ag 17% |
| 79.90 | A | 83.00 | 79.07 | 3.15 ± 1.92 | 2.05 | O 59%, Ag 19%; shifts NO₃ groups |
| 85.39 | A | 87.90 | 83.98 | 3.15 ± 0.97 | 1.91 | Ag 43%, O 39% |
| 86.94 | A | 89.39 | 85.48 | 3.14 ± 0.88 | 1.88 | O 54%, In 29% |
| 89.93 | A | 94.82 | 88.91 | 4.73 ± 3.25 | 2.74 | O 58%, Ag 24% |
| 99.04 | A | 101.38 | 97.85 | 2.83 ± 1.01 | 1.49 | Ag 47%, O 33%, In 16% |
| 108.83 | A | 112.60 | 105.83 | 5.43 ± 0.78 | 2.59 | O 41%, In 31%, Ag 21% |
| 110.80 | A | 112.76 | 109.50 | 2.61 ± 0.61 | 1.23 | O 62% |
| 116.70 | A | 119.94 | 114.03 | 4.74 ± 0.58 | 2.11 | O 55%, Ag 22% |
| 120.09 | A | 122.84 | 118.97 | 3.11 ± 1.40 | 1.34 | O 53%, In 32% |
| 121.66 | A | 124.76 | 119.60 | 4.13 ± 0.95 | 1.77 | O 52%, In 32% |
| 127.51 | A | 130.13 | 126.77 | 2.70 ± 1.59 | 1.10 | O 56%, In 19%, Ag 16% |
| 135.78 | A | 139.53 | 134.09 | 4.37 ± 1.77 | 1.67 | O 53%, Ag 28% |
| 139.18 | A | 142.49 | 138.31 | 3.35 ± 2.05 | 1.25 | O 67%, Ag 19% |
| 147.77 | A | 151.38 | 144.54 | 5.48 ± 0.46 | 1.93 | O 70%, Ag 17% |
| 154.55 | A | 157.39 | 152.26 | 4.11 ± 0.56 | 1.38 | O 71% |
| 158.90 | A | 165.28 | 153.94 | 9.09 ± 1.39 | 2.97 | O 91%; turns NO₃ groups |
| 161.13 | A | 164.57 | 158.23 | 5.09 ± 0.58 | 1.64 | O 81%; turns NO₃ groups |
| 163.20 | A | 166.73 | 160.13 | 5.29 ± 0.52 | 1.69 | O 82% |
| 167.15 | A | 171.97 | 163.44 | 6.84 ± 1.08 | 2.13 | O 72%; shifts NO₃ groups |
| 173.53 | A | 177.52 | 170.27 | 5.81 ± 0.75 | 1.74 | O 79%; shifts NO₃ groups |
| 179.18 | A | 183.13 | 175.84 | 5.85 ± 0.65 | 1.70 | O 87%; turns NO₃ groups |
| 188.13 | A | 192.71 | 184.78 | 6.36 ± 1.17 | 1.76 | O 85%; turns NO₃ groups |
| 204.75 | A | 208.59 | 201.94 | 5.33 ± 0.97 | 1.35 | O 85% |
| 212.37 | A | 214.08 | 210.72 | 2.69 ± 0.13 | 0.66 | In 66%, O 29% |
| 215.77 | A | 217.71 | 213.88 | 3.07 ± 0.13 | 0.74 | In 76%, O 22% |
| 232.21 | A | 236.32 | 228.82 | 6.01 ± 0.74 | 1.35 | O 92%; turns NO₃ groups |
| 236.08 | A | 240.03 | 232.84 | 5.76 ± 0.73 | 1.27 | O 78%, In 16%; turns NO₃ groups |
| 244.43 | A | 249.25 | 240.66 | 6.89 ± 1.04 | 1.46 | O 92% |
| 250.26 | A | 256.81 | 245.15 | 9.35 ± 1.42 | 1.94 | O 88%; turns NO₃ groups |
| 259.78 | A | 263.35 | 256.39 | 5.58 ± 0.29 | 1.12 | O 73%, In 19%; stretches In–O |
| 274.49 | A | 276.68 | 272.61 | 3.26 ± 0.34 | 0.62 | O 90% |
| 339.13 | A | 343.96 | 334.31 | 7.74 ± 0.22 | 1.19 | O 100%; stretches In–O |
| 360.37 | A | 361.84 | 358.89 | 2.36 ± 0.06 | 0.34 | O 86%; stretches In–O |
| 422.16 | A | 426.16 | 418.24 | 6.35 ± 0.23 | 0.78 | O 93%; stretches In–O |
| 430.46 | A | 436.22 | 424.73 | 9.22 ± 0.28 | 1.11 | O 84%, In 16%; stretches In–O |
| 458.79 | A | 463.27 | 454.35 | 7.15 ± 0.23 | 0.81 | O 93%; stretches In–O |
| 493.88 | A | 499.80 | 488.07 | 9.41 ± 0.36 | 0.99 | O 91%; stretches In–O |
| 519.17 | A | 521.35 | 516.94 | 3.54 ± 0.07 | 0.35 | O 90%; stretches In–O |
| 578.46 | A | 581.06 | 575.81 | 4.21 ± 0.08 | 0.38 | O 94%; stretches In–O |
| 614.27 | A | 618.73 | 609.57 | 7.35 ± 0.02 | 0.62 | O 95%; stretches In–O |
| 700.03 | A | 700.76 | 698.57 | 1.75 ± 0.54 | 0.13 | O 94%; bends NO₃ groups |
| 705.29 | A | 707.03 | 703.16 | 3.10 ± 0.23 | 0.23 | O 93%; bends NO₃ groups |
| 708.55 | A | 709.46 | 707.47 | 1.60 ± 0.10 | 0.12 | O 93%; bends NO₃ groups |
| 708.92 | A | 709.75 | 707.97 | 1.42 ± 0.06 | 0.10 | O 94%; bends NO₃ groups |
| 713.31 | A | 716.32 | 710.09 | 4.99 ± 0.05 | 0.36 | O 95%; stretches In–O |
| 716.70 | A | 716.98 | 715.85 | 0.91 ± 0.44 | 0.07 | O 92%; bends NO₃ groups |
| 726.32 | A | 725.91 | 725.59 | 0.25 ± 0.91 | 0.02 | O 93%; bends NO₃ groups |
| 750.31 | A | 751.14 | 749.27 | 1.50 ± 0.13 | 0.10 | O 92%; bends NO₃ groups |
| 751.69 | A | 753.27 | 750.00 | 2.62 ± 0.02 | 0.18 | O 90%; bends NO₃ groups |
| 785.95 | A | 785.79 | 786.42 | -0.51 ± 0.23 | -0.03 | N 75%, O 25%; bends NO₃ groups |
| 786.16 | A | 785.35 | 787.05 | -1.36 ± 0.03 | -0.09 | N 75%, O 25%; bends NO₃ groups |
| 788.23 | A | 787.47 | 789.86 | -1.92 ± 0.65 | -0.13 | N 76%, O 24%; bends NO₃ groups |
| 791.13 | A | 790.84 | 791.65 | -0.65 ± 0.17 | -0.04 | N 73%, O 27%; bends NO₃ groups |
| 1050.82 | A | 1048.43 | 1049.15 | -0.57 ± 3.28 | -0.03 | O 95%; stretches N–O |
| 1068.22 | A | 1067.50 | 1064.26 | 2.60 ± 3.69 | 0.13 | O 99%; stretches N–O symmetrically |
| 1074.68 | A | 1075.61 | 1073.22 | 1.92 ± 0.37 | 0.09 | O 100%; stretches N–O symmetrically |
| 1077.44 | A | 1079.62 | 1074.84 | 3.84 ± 0.24 | 0.19 | O 99%; stretches N–O symmetrically |
| 1308.90 | A | 1308.02 | 1305.06 | 2.37 ± 3.74 | 0.09 | N 68%, O 32%; stretches N–O out of phase |
| 1326.12 | A | 1325.95 | 1321.84 | 3.30 ± 3.48 | 0.13 | N 71%, O 29%; stretches N–O out of phase |
| 1347.74 | A | 1350.74 | 1343.99 | 5.41 ± 0.47 | 0.21 | N 71%, O 29%; stretches N–O out of phase |
| 1371.84 | A | 1371.80 | 1370.15 | 1.32 ± 1.35 | 0.05 | N 71%, O 29%; stretches N–O out of phase |
| 1394.84 | A | 1396.14 | 1390.33 | 4.66 ± 2.45 | 0.17 | N 71%, O 29%; stretches N–O out of phase |
| 1409.98 | A | 1412.21 | 1406.54 | 4.55 ± 0.85 | 0.17 | N 71%, O 29%; stretches N–O out of phase |
| 1436.91 | A | 1437.91 | 1432.76 | 4.13 ± 2.41 | 0.15 | N 70%, O 30%; stretches N–O out of phase |
| 1459.01 | A | 1461.43 | 1453.73 | 6.17 ± 2.13 | 0.22 | N 70%, O 30%; stretches N–O out of phase |

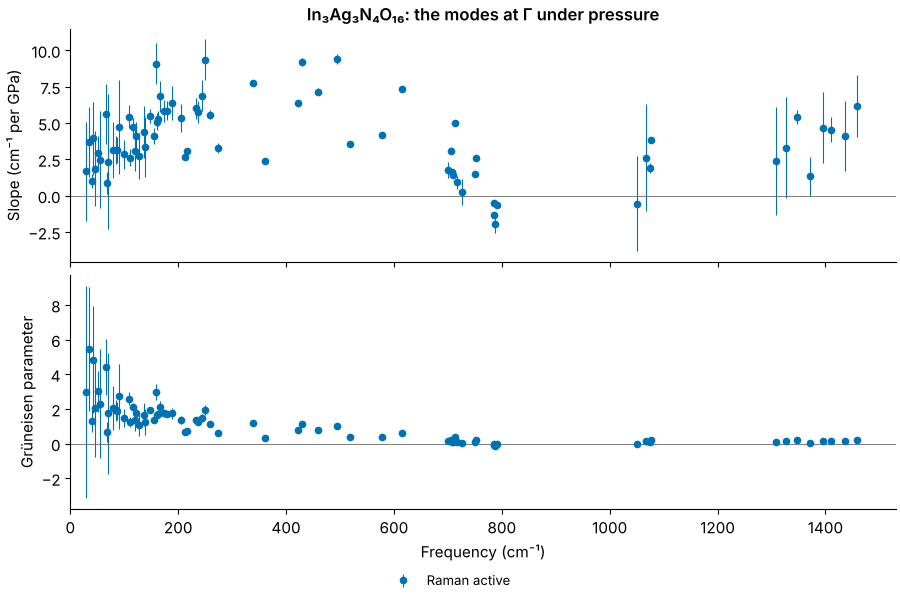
The slope with pressure (top) and the Grüneisen parameter (bottom) of each mode at Γ of polymorph S10 of In3Ag3N4O16. An error bar is half the difference between the slopes from squeezing and from stretching.

The error bars are numerical, and rounded up. They leave out the functional's own error, which is usually the larger, and all effects of temperature.


```
Our DFT code, r²SCAN+rVV10, the forces in the squeezed cell: 26 atoms (P1 at rest), 9×3×3 k-points, 500 eV, 3 s (median of 157 runs) on one NVIDIA H100 GPU
Our DFT code, r²SCAN+rVV10, the forces in the stretched cell: 26 atoms (P1 at rest), 9×3×3 k-points, 500 eV, 3 s (median of 157 runs) on one NVIDIA H100 GPU
```

## Optical properties of In3Ag3N4O16 in polymorph S10

It is one ordered structure, in space group P1.

#### Set-up

The cell has 26 atoms, and these vectors in Å, which fix the axes x, y and z and all fractional coordinates: a₁ = (3.3842, 0.0026, -0.0132); a₂ = (-1.5561, 9.2765, -0.0064); a₃ = (-1.6316, -0.8597, 10.2273). The ground state is that of r²SCAN+rVV10 in VASP, at 600 eV on a 7×3×3 mesh, with 212 valence electrons.

```
       N       E                     dE             d eps       ncg     rms          rms(c)
DAV:   1    -0.269824504588E+03   -0.26982E+03   -0.52834E+00 15816   0.241E+01    0.302E+00
DAV:   2    -0.269784287091E+03    0.40217E-01   -0.50173E-01 16160   0.894E+00    0.261E+00
DAV:   3    -0.269791300005E+03   -0.70129E-02   -0.11752E-01 16504   0.353E+00    0.197E+00
DAV:   4    -0.269797734892E+03   -0.64349E-02   -0.42104E-02 16256   0.331E+00    0.475E-01
DAV:   5    -0.269792124332E+03    0.56106E-02   -0.13829E-02 16376   0.172E+00    0.354E-01
DAV:   6    -0.269792450947E+03   -0.32661E-03   -0.64911E-03 16456   0.794E-01    0.734E-02
DAV:   7    -0.269792474500E+03   -0.23553E-04   -0.77011E-04 16352   0.349E-01    0.437E-02
DAV:   8    -0.269792468286E+03    0.62138E-05   -0.10618E-04 11744   0.140E-01    0.107E-02
DAV:   9    -0.269792468810E+03   -0.52424E-06   -0.32872E-05  8456   0.784E-02
   1 F= -.26979247E+03 E0= -.26979247E+03  d E =-.161877E-71
```

Its density was then held while many empty bands were found on other meshes. ε₂ is the sum of the squared dipoles of all the vertical transitions at each energy, broadened by Gaussians of 0.1 eV, since tetrahedra need too much memory in so large a cell. This treats electrons and holes as independent, so it has no excitons, no local fields and no transitions that need a phonon. These are the optical run's main settings.

```
ENCUT = 600
NBANDS = 209
ISMEAR = 0
SIGMA = 0.1
METAGGA = R2SCAN
LUSE_VDW = True
BPARAM = 11.95
CPARAM = 0.0093
ICHARG = 11
LOPTICS = True
OMEGAMAX = 120
NEDOS = 12001
CSHIFT = 1e-06
```

#### Convergence

Both meshes are moved off Γ by half a step, along each axis that has more than one point. A point that lies right on a light band's edge gives that edge too much weight, and here the edge is at Γ.

On the 8×3×2 mesh VASP's real part begins with the static tensor:

```
  frequency dependent      REAL DIELECTRIC FUNCTION (independent particle, no local field effects) density-density
     E(ev)        X           Y           Z
    0.000000    3.288254    4.307283    3.729507
```

On the 10×4×3 mesh VASP's real part begins with the static tensor:

```
  frequency dependent      REAL DIELECTRIC FUNCTION (independent particle, no local field effects) density-density
     E(ev)        X           Y           Z
    0.000000    3.306335    4.324098    3.745688
```

| Mesh | Distinct points | Bands | Complete to (eV) | Least direct gap (eV) | ε₁(0) along x | Along y | Along z | Mean |
| --- | --- | --- | --- | --- | --- | --- | --- | --- |
| 8×3×2 | 24 | 216 | 26.94 | 2.080 | 3.288 | 4.307 | 3.729 | 3.775 |
| 10×4×3 | 60 | 224 | 28.14 | 2.040 | 3.306 | 4.324 | 3.745 | 3.792 |

A run is complete up to its top band's lowest level, measured from the valence top. VASP rounds the number of bands up to suit its processors, so two meshes can have unlike numbers. The finer mesh is the one used from here on. As a check, the static limit was also summed directly from the dipoles at the mesh's points, as ε = 1 + (8π e²/V) Σ w r²/ΔE, where r² is the squared dipole as a mean over x, y and z, with e² = 14.400 eV Å, V = 320.87 Å³ and w each point's weight with its spins. That gives 3.792, against 3.792 from VASP. Up to 24 eV, where both runs are complete, this sum is 3.651 on the coarser mesh and 3.651 on the finer. The table shows how this sum and the oscillator strengths build up with the transitions' energy.

| Up to (eV) | ε₁(0) so far | Electrons' worth of strength |
| --- | --- | --- |
| 3 | 1.071 | 0.12 |
| 4 | 1.391 | 1.07 |
| 5 | 1.711 | 2.57 |
| 6 | 2.066 | 5.08 |
| 7 | 2.306 | 7.40 |
| 8 | 2.457 | 9.38 |
| 9 | 2.594 | 11.68 |
| 10 | 2.725 | 14.42 |
| 12 | 2.958 | 20.95 |
| 14 | 3.132 | 27.83 |
| 16 | 3.282 | 35.61 |
| 18 | 3.425 | 45.25 |
| 20 | 3.526 | 53.60 |
| 22 | 3.594 | 60.55 |
| 24 | 3.651 | 67.63 |
| 26 | 3.690 | 73.31 |
| 28 | 3.722 | 78.63 |
| 30 | 3.744 | 82.99 |
| all | 3.792 | 98.37 |

A complete set of bands would give about the cell's 212 electrons, so 114 are missing, all in transitions above 28.14 eV. One electron's strength at the energy ΔE adds (4π e² ħ²/mV)/ΔE² = 4.30 eV²/ΔE² to the static permittivity. So the permittivity here is too low, by at most 114 × 4.30/28.14² = 0.62, and by less as far as those transitions lie higher.

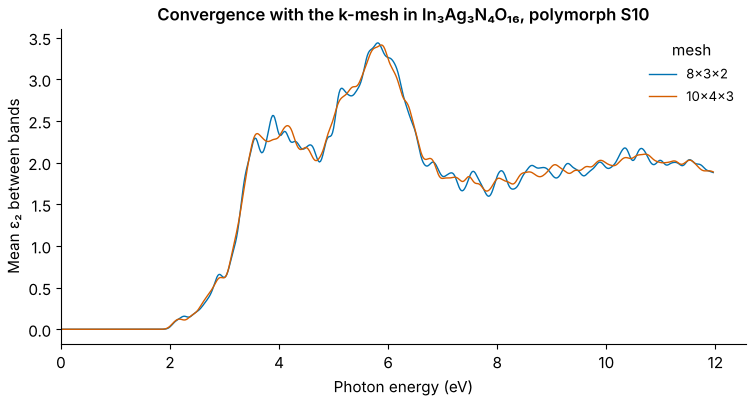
The mean ε₂ of transitions between bands on each k-mesh, as calculated, with no shift and no further smoothing.

#### The gap

The band edges were sought on the finer mesh and in a further run at the held density, at Γ and at the band edges' own points. These are VASP's levels in eV round the gap, where the edges and the least direct gap lie.

```
 k-point     2 :       0.5000    0.0000    0.0000
  band No.  band energies     occupation
    105       2.7242      2.00000
    106       2.9491      2.00000
    107       5.4297      0.00000
    108       5.5297      0.00000
 k-point     3 :       0.0000    0.0000    0.0000
  band No.  band energies     occupation
    105       2.6754      2.00000
    106       2.8363      2.00000
    107       4.8137      0.00000
    108       5.6742      0.00000
```

So r²SCAN+rVV10 has the valence top at (0.5, 0, 0) and the conduction bottom at Γ, and its gap is 4.8137 − 2.9491 = 1.865 eV. The least direct gap is 1.977 eV, at Γ.

A semilocal functional tends to make gaps too narrow, so the levels were calculated again in the hybrid HSE06. A gap needs fewer k-points than a spectrum does. It was run at 500 eV on a 5×2×2 mesh, with the band edges' own points added at no weight where the mesh lacks them. r²SCAN was run first with the same settings and no rVV10, to give the starting orbitals and a gap to compare with.

```
 k-point    13 :       0.5000    0.0000    0.0000
  band No.  band energies     occupation
    105       2.7346      2.00000
    106       2.9583      2.00000
    107       5.4473      0.00000
    108       5.5484      0.00000
 k-point     1 :       0.0000    0.0000    0.0000
  band No.  band energies     occupation
    105       2.6852      2.00000
    106       2.8466      2.00000
    107       4.8622      0.00000
    108       5.6919      0.00000
```

Its gap is 4.8622 − 2.9583 = 1.904 eV, and its least direct gap among these few points 2.016 eV. The hybrid then took these settings and cycles.

```
ENCUT = 500
NBANDS = 116
GGA = PE
LHFCALC = True
HFSCREEN = 0.20787
PRECFOCK = Fast
```

```
       N       E                     dE             d eps       ncg     rms          rms(c)
DAV:   1    -0.174747667461E+03   -0.17475E+03   -0.22822E+00  5516   0.167E+01    0.130E+00
DAV:   2    -0.174794912867E+03   -0.47245E-01   -0.32922E-01  5966   0.541E+00    0.928E-01
DAV:   3    -0.174794052232E+03    0.86063E-03   -0.55749E-02  5238   0.218E+00    0.648E-01
DAV:   4    -0.174793501215E+03    0.55102E-03   -0.16847E-02  4954   0.148E+00    0.445E-01
DAV:   5    -0.174793428581E+03    0.72633E-04   -0.62252E-03  3738   0.818E-01    0.342E-01
DAV:   6    -0.174793184557E+03    0.24402E-03   -0.84020E-04  1952   0.771E-01    0.250E-01
DAV:   7    -0.174793044924E+03    0.13963E-03   -0.68538E-04  1898   0.576E-01
   1 F= -.17479304E+03 E0= -.17479304E+03  d E =-.109535E-10
```

These are its levels at every point that was run.

```
 k-point     1 :       0.0000    0.0000    0.0000
  band No.  band energies     occupation
    105       1.7722      2.00000
    106       1.9183      2.00000
    107       5.1898      0.00000
    108       6.2139      0.00000
 k-point     2 :       0.2000    0.0000    0.0000
  band No.  band energies     occupation
    105       1.8125      2.00000
    106       1.9670      2.00000
    107       5.7435      0.00000
    108       6.0582      0.00000
 k-point     3 :       0.4000    0.0000    0.0000
  band No.  band energies     occupation
    105       1.8519      2.00000
    106       2.0217      2.00000
    107       5.9176      0.00000
    108       6.0252      0.00000
 k-point     4 :       0.0000    0.5000    0.0000
  band No.  band energies     occupation
    105       1.8228      2.00000
    106       1.9061      2.00000
    107       5.8554      0.00000
    108       6.1503      0.00000
 k-point     5 :       0.2000    0.5000    0.0000
  band No.  band energies     occupation
    105       1.8688      2.00000
    106       1.9296      2.00000
    107       5.9124      0.00000
    108       6.1468      0.00000
 k-point     6 :       0.4000    0.5000    0.0000
  band No.  band energies     occupation
    105       1.8464      2.00000
    106       1.9135      2.00000
    107       5.9621      0.00000
    108       6.1253      0.00000
 k-point     7 :       0.0000    0.0000    0.5000
  band No.  band energies     occupation
    105       1.8185      2.00000
    106       1.9939      2.00000
    107       5.2533      0.00000
    108       6.1777      0.00000
 k-point     8 :       0.2000    0.0000    0.5000
  band No.  band energies     occupation
    105       1.8212      2.00000
    106       1.9997      2.00000
    107       5.6725      0.00000
    108       6.2129      0.00000
 k-point     9 :       0.4000    0.0000    0.5000
  band No.  band energies     occupation
    105       1.8198      2.00000
    106       2.0133      2.00000
    107       5.7946      0.00000
    108       6.1756      0.00000
 k-point    10 :       0.0000    0.5000    0.5000
  band No.  band energies     occupation
    105       1.7139      2.00000
    106       1.9926      2.00000
    107       5.8617      0.00000
    108       6.1354      0.00000
 k-point    11 :       0.2000    0.5000    0.5000
  band No.  band energies     occupation
    105       1.7239      2.00000
    106       2.0067      2.00000
    107       5.8800      0.00000
    108       6.1286      0.00000
 k-point    12 :       0.4000    0.5000    0.5000
  band No.  band energies     occupation
    105       1.7726      2.00000
    106       1.9393      2.00000
    107       5.9336      0.00000
    108       6.1176      0.00000
 k-point    13 :       0.5000    0.0000    0.0000
  band No.  band energies     occupation
    105       1.8450      2.00000
    106       2.0319      2.00000
    107       5.9313      0.00000
    108       6.0296      0.00000
```

The valence top lies at (0.5, 0, 0) and the conduction bottom at Γ, so the gap is 5.1898 − 2.0319 = 3.158 eV. Among these points the least direct gap is 3.259 eV, at (0, 0, 0.5). At the same settings the hybrid thus changes the gap by +1.254 eV. Those settings, with no rVV10, a lower cutoff and fewer points, take the gap from r²SCAN+rVV10's 1.865 to 1.904 eV, which no error bar here covers. Against the gap of the spectrum's own bands, HSE06's lies 3.1579 − 1.8646 = 1.2933 eV higher. Moving all their empty levels up by that puts their least direct gap at 1.977 + 1.293 = 3.27 eV.

For an error bar both were run again on a 4×2×1 mesh. First r²SCAN, then HSE06:

```
 k-point     3 :       0.5000    0.0000    0.0000
  band No.  band energies     occupation
    105       2.7379      2.00000
    106       2.9555      2.00000
    107       5.4482      0.00000
    108       5.5475      0.00000
 k-point     1 :       0.0000    0.0000    0.0000
  band No.  band energies     occupation
    105       2.6860      2.00000
    106       2.8446      2.00000
    107       4.8637      0.00000
    108       5.6938      0.00000
```

```
 k-point     3 :       0.5000    0.0000    0.0000
  band No.  band energies     occupation
    105       1.8465      2.00000
    106       2.0303      2.00000
    107       5.9342      0.00000
    108       6.0315      0.00000
 k-point     1 :       0.0000    0.0000    0.0000
  band No.  band energies     occupation
    105       1.7720      2.00000
    106       1.9180      2.00000
    107       5.1943      0.00000
    108       6.2169      0.00000
```

Here the gaps are 4.8637 − 2.9555 = 1.908 eV and 5.1943 − 2.0303 = 3.164 eV, so the hybrid's change is +1.256 eV. HSE06's gaps on the two meshes differ by |3.1579 − 3.1640| = 0.0061 eV.

Heavy atoms' orbitals make up part of the band edges, so r²SCAN was also run with spinors and spin–orbit coupling, self-consistently on a 4×2×1 mesh with the band edges' own points added. These are the edges without the coupling, and then with it, where each level holds one electron.

```
 k-point     3 :       0.5000    0.0000    0.0000
  band No.  band energies     occupation
    105       2.7379      2.00000
    106       2.9554      2.00000
    107       5.4482      0.00000
    108       5.5475      0.00000
 k-point     1 :       0.0000    0.0000    0.0000
  band No.  band energies     occupation
    105       2.6859      2.00000
    106       2.8445      2.00000
    107       4.8638      0.00000
    108       5.6938      0.00000
```

```
 k-point     3 :       0.5000    0.0000    0.0000
  band No.  band energies     occupation
    209       2.7780      1.00000
    210       2.7780      1.00000
    211       2.9868      1.00000
    212       2.9868      1.00000
    213       5.4480      0.00000
    214       5.4480      0.00000
    215       5.5472      0.00000
    216       5.5472      0.00000
 k-point     1 :       0.0000    0.0000    0.0000
  band No.  band energies     occupation
    209       2.7261      1.00000
    210       2.7261      1.00000
    211       2.8839      1.00000
    212       2.8839      1.00000
    213       4.8640      0.00000
    214       4.8640      0.00000
    215       5.6939      0.00000
    216       5.6939      0.00000
```

The gap goes from 4.8638 − 2.9554 = 1.908 eV to 4.8640 − 2.9868 = 1.877 eV, a change of -0.031 eV. Added to HSE06's gap, that gives 3.13 eV. The spectrum below leaves the coupling out.

#### Which transitions are allowed

A transition's oscillator strength along an axis is f = ΔE |r|² / (ħ²/2m), with r the dipole between its two states, read from VASP's file WAVEDER. It is added up over degenerate levels, for one spin. ħ²/2m is 3.810 eV Å². Here and below, physical constants are CODATA's. V1 is the highest filled band and C1 the lowest empty one. Here a transition counts as allowed if f reaches 0.05 along some axis, as forbidden if it stays under 0.001, and as weak in between. These are the lowest at the points of the further run, among those from at most the 11 highest filled bands to at most the 7 lowest empty ones, with r²SCAN+rVV10's own energies.

At (0.05, -0.125, 0.167):

| ΔE (eV) | From | To | r² along x, y, z (Å²) | f along x | f along y | f along z | Kind |
| --- | --- | --- | --- | --- | --- | --- | --- |
| 2.039 | V1 (Ag d 55% and O p 43%) | C1 (In s 46%, O p 19% and O s 18%) | 0.0069, 0.0550, 0.0727 | 0.0037 | 0.0294 | 0.0389 | weak |
| 2.208 | V2 (Ag d 59% and O p 37%) | C1 (In s 46%, O p 19% and O s 18%) | 0.0183, 0.0061, 0.0573 | 0.0106 | 0.0036 | 0.0332 | weak |
| 2.344 | V3 (O p 55% and Ag d 43%) | C1 (In s 46%, O p 19% and O s 18%) | 0.0073, 0.0015, 0.0175 | 0.0045 | 0.0009 | 0.0108 | weak |
| 2.367 | V4 (Ag d 53% and O p 43%) | C1 (In s 46%, O p 19% and O s 18%) | 0.0130, 0.0367, 0.0225 | 0.0080 | 0.0228 | 0.0140 | weak |
| 2.633 | V5 (Ag d 63% and O p 34%) | C1 (In s 46%, O p 19% and O s 18%) | 0.0173, 0.0148, 0.0180 | 0.0120 | 0.0102 | 0.0124 | weak |
| 2.743 | V6 (Ag d 48% and O p 45%) | C1 (In s 46%, O p 19% and O s 18%) | 0.0109, 0.0158, 0.0093 | 0.0078 | 0.0114 | 0.0067 | weak |
| 2.789 | V7 (O p 58% and Ag d 31%) | C1 (In s 46%, O p 19% and O s 18%) | 0.0342, 0.0372, 0.0035 | 0.0250 | 0.0272 | 0.0026 | weak |
| 2.810 | V1 (Ag d 55% and O p 43%) | C2 (O p 53% and N p 38%) | 0.0024, 0.0016, 0.0007 | 0.0018 | 0.0012 | 0.0005 | weak |
| 2.832 | V8 (Ag d 56% and O p 40%) | C1 (In s 46%, O p 19% and O s 18%) | 0.0294, 0.0051, 0.0157 | 0.0219 | 0.0038 | 0.0117 | weak |
| 2.936 | V1 (Ag d 55% and O p 43%) | C3 (O p 50% and N p 35%) | 0.0003, 0.0026, 0.0126 | 0.0002 | 0.0020 | 0.0097 | weak |
| 2.979 | V2 (Ag d 59% and O p 37%) | C2 (O p 53% and N p 38%) | 0.0025, 0.0010, 0.0065 | 0.0020 | 0.0008 | 0.0051 | weak |
| 2.985 | V9 (O p 73% and Ag d 22%) | C1 (In s 46%, O p 19% and O s 18%) | 0.0190, 0.0798, 0.0061 | 0.0149 | 0.0625 | 0.0047 | allowed |

At (0.5, 0, 0):

| ΔE (eV) | From | To | r² along x, y, z (Å²) | f along x | f along y | f along z | Kind |
| --- | --- | --- | --- | --- | --- | --- | --- |
| 2.481 | V1 (Ag d 55% and O p 43%) | C1 (N p 44% and O p 43%) | 0.0018, 0.0076, 0.0027 | 0.0012 | 0.0050 | 0.0018 | weak |
| 2.581 | V1 (Ag d 55% and O p 43%) | C2 (N p 46% and O p 43%) | 0.0002, 0.0369, 0.0004 | 0.0001 | 0.0250 | 0.0002 | weak |
| 2.706 | V2 (Ag d 62% and O p 34%) | C1 (N p 44% and O p 43%) | 0.0163, 0.0953, 0.0089 | 0.0115 | 0.0677 | 0.0063 | allowed |
| 2.805 | V2 (Ag d 62% and O p 34%) | C2 (N p 46% and O p 43%) | 0.0161, 0.0106, 0.0475 | 0.0118 | 0.0078 | 0.0350 | weak |
| 2.914 | V3 (O p 53% and Ag d 46%) | C1 (N p 44% and O p 43%) | 0.0015, 0.0018, 0.0005 | 0.0011 | 0.0014 | 0.0004 | weak |
| 3.014 | V3 (O p 53% and Ag d 46%) | C2 (N p 46% and O p 43%) | 0.0003, 0.0093, 0.0015 | 0.0002 | 0.0074 | 0.0012 | weak |
| 3.050 | V4 (Ag d 68% and O p 28%) | C1 (N p 44% and O p 43%) | 0.0033, 0.0002, 0.0015 | 0.0027 | 0.0002 | 0.0012 | weak |
| 3.148 | V5 (Ag d 62% and O p 36%) | C1 (N p 44% and O p 43%) | 0.0079, 0.0014, 0.0064 | 0.0065 | 0.0011 | 0.0053 | weak |
| 3.150 | V4 (Ag d 68% and O p 28%) | C2 (N p 46% and O p 43%) | 0.0056, 0.0106, 0.0067 | 0.0046 | 0.0087 | 0.0055 | weak |
| 3.195 | V6 (Ag d 72% and O p 26%) | C1 (N p 44% and O p 43%) | 0.0017, 0.0017, 0.0017 | 0.0014 | 0.0014 | 0.0014 | weak |
| 3.239 | V1 (Ag d 55% and O p 43%) | C3 (O p 47% and N p 43%) | 0.0000, 0.0103, 0.0194 | 0.0000 | 0.0088 | 0.0165 | weak |
| 3.248 | V5 (Ag d 62% and O p 36%) | C2 (N p 46% and O p 43%) | 0.0003, 0.0512, 0.0000 | 0.0002 | 0.0437 | 0.0000 | weak |

At Γ:

| ΔE (eV) | From | To | r² along x, y, z (Å²) | f along x | f along y | f along z | Kind |
| --- | --- | --- | --- | --- | --- | --- | --- |
| 1.977 | V1 (Ag d 53% and O p 45%) | C1 (In s 51%, O s 20% and O p 15%) | 0.0041, 0.0681, 0.0495 | 0.0021 | 0.0353 | 0.0257 | weak |
| 2.138 | V2 (Ag d 63% and O p 33%) | C1 (In s 51%, O s 20% and O p 15%) | 0.0114, 0.0096, 0.0881 | 0.0064 | 0.0054 | 0.0495 | weak |
| 2.277 | V3 (O p 57% and Ag d 41%) | C1 (In s 51%, O s 20% and O p 15%) | 0.0022, 0.0000, 0.0102 | 0.0013 | 0.0000 | 0.0061 | weak |
| 2.285 | V4 (Ag d 53% and O p 44%) | C1 (In s 51%, O s 20% and O p 15%) | 0.0012, 0.0207, 0.0213 | 0.0007 | 0.0124 | 0.0128 | weak |
| 2.546 | V5 (Ag d 63% and O p 34%) | C1 (In s 51%, O s 20% and O p 15%) | 0.0441, 0.0032, 0.0131 | 0.0295 | 0.0021 | 0.0087 | weak |
| 2.647 | V6 (O p 80% and In d 15%) | C1 (In s 51%, O s 20% and O p 15%) | 0.0016, 0.0000, 0.0002 | 0.0011 | 0.0000 | 0.0001 | weak |
| 2.677 | V7 (Ag d 69% and O p 28%) | C1 (In s 51%, O s 20% and O p 15%) | 0.0210, 0.0049, 0.0000 | 0.0147 | 0.0034 | 0.0000 | weak |
| 2.798 | V8 (Ag d 58% and O p 38%) | C1 (In s 51%, O s 20% and O p 15%) | 0.0003, 0.0258, 0.0093 | 0.0002 | 0.0190 | 0.0068 | weak |
| 2.838 | V1 (Ag d 53% and O p 45%) | C2 (O p 52% and N p 37%) | 0.0007, 0.0002, 0.0068 | 0.0005 | 0.0001 | 0.0051 | weak |
| 2.897 | V1 (Ag d 53% and O p 45%) | C3 (O p 52% and N p 37%) | 0.0020, 0.0009, 0.0058 | 0.0015 | 0.0007 | 0.0044 | weak |
| 2.907 | V9 (O p 64% and Ag d 31%) | C1 (In s 51%, O s 20% and O p 15%) | 0.0194, 0.0707, 0.0060 | 0.0148 | 0.0540 | 0.0046 | allowed |
| 2.960 | V10 (Ag d 66% and O p 30%) | C1 (In s 51%, O s 20% and O p 15%) | 0.0675, 0.0000, 0.0036 | 0.0525 | 0.0000 | 0.0028 | allowed |

The lowest transition, at Γ, goes from Ag d 53% and O p 45% to In s 51%, O s 20% and O p 15%. It is weak, with f = 0.035 along y. The lowest allowed one at the points listed lies 0.729 eV higher, at (0.5, 0, 0).

#### The spectrum

These are rows of VASP's imaginary part, every 0.1 eV and then every 0.5, on the 10×4×3 mesh, from just under the gap, before any shift.

```
  frequency dependent IMAGINARY DIELECTRIC FUNCTION (independent particle, no local field effects) density-density
     E(ev)      X         Y         Z
    1.700000    0.000000    0.000000    0.000000
    1.800000    0.000009    0.000085    0.000111
    1.900000    0.000467    0.004937    0.006468
    2.000000    0.004299    0.047975    0.066225
    2.100000    0.012881    0.104215    0.177792
    2.200000    0.023433    0.107819    0.222413
    2.300000    0.031276    0.113499    0.207918
    2.400000    0.062957    0.204476    0.243892
    2.500000    0.093189    0.291089    0.281996
    2.600000    0.140455    0.403469    0.425714
    2.700000    0.209674    0.530445    0.502853
    2.800000    0.315130    0.586477    0.629093
    2.900000    0.374237    0.706058    0.760819
    3.000000    0.413300    0.802382    0.647095
    3.100000    0.643743    1.061025    0.695463
    3.200000    0.732932    1.525682    1.045233
    3.300000    0.818424    2.005786    1.496229
    3.400000    0.976162    2.574291    1.996964
    3.500000    1.120562    2.976709    2.529835
    3.600000    1.142842    3.206661    2.701875
    3.700000    1.384513    3.431840    2.091315
    3.800000    1.420999    3.491173    1.843636
    3.900000    1.216490    3.714176    1.908718
    4.000000    1.077820    4.142678    1.732790
    4.100000    1.070094    4.351910    1.828632
    4.200000    1.198385    3.963977    2.087357
    4.300000    1.319903    3.196711    2.242973
    4.400000    1.487837    2.802185    2.220524
    4.500000    1.758950    2.592579    2.200296
    4.600000    1.663943    2.581352    2.002355
    4.700000    1.478697    2.661489    1.946531
    4.800000    1.397106    2.835925    2.146350
    4.900000    1.420017    2.956766    2.676724
    5.000000    1.417769    3.175087    3.023044
    5.100000    1.459419    3.496856    3.232503
    5.200000    1.532291    3.674816    3.238389
    5.300000    1.656105    3.876829    3.083570
    5.400000    1.576958    4.236760    2.894193
    5.500000    1.671862    4.398374    2.978212
    5.600000    1.898633    4.439116    3.189893
    5.700000    2.064318    4.426491    3.531346
    5.800000    2.256450    4.364051    3.559319
    5.900000    2.527549    4.182038    3.520460
    6.000000    2.407864    3.776944    3.527044
    6.100000    2.212270    3.730322    3.358792
    6.200000    2.059312    3.679703    3.057982
    6.300000    2.054298    3.440850    2.746664
    6.400000    2.112127    3.349317    2.415462
    6.500000    2.127710    3.094346    1.912475
    6.600000    2.038257    2.728091    1.601619
    6.700000    2.019128    2.610785    1.480748
    6.800000    2.105289    2.555339    1.466517
    6.900000    1.925923    2.350758    1.412241
    7.000000    1.805742    2.274848    1.362054
    7.100000    1.776806    2.325527    1.333057
    7.200000    1.742434    2.431876    1.297086
    7.300000    1.791196    2.307974    1.316267
    7.400000    2.067570    2.011332    1.293768
    7.500000    2.282532    1.899891    1.298829
    7.600000    2.013491    1.890182    1.347240
    7.700000    1.793884    1.977993    1.405315
    7.800000    1.679505    1.970954    1.337283
    7.900000    1.767106    2.025146    1.342290
    8.000000    1.985672    2.023820    1.378720
    8.100000    1.985167    1.970693    1.404608
    8.200000    1.942791    1.945374    1.421309
    8.300000    1.927084    1.886190    1.431743
    8.400000    2.075820    2.005256    1.416227
    8.500000    2.099461    2.069610    1.480582
    8.600000    2.046689    2.123608    1.509164
    8.700000    1.951004    2.081804    1.520614
    8.800000    1.901031    2.043014    1.553148
    8.900000    1.954497    2.108839    1.574161
    9.000000    2.017867    2.242318    1.613471
    9.100000    2.073561    2.215853    1.605774
    9.200000    2.096107    2.088074    1.565511
    9.300000    2.051427    2.054091    1.498869
    9.400000    1.985925    2.108754    1.590076
    9.500000    1.894258    2.061383    1.755719
    9.600000    1.916019    2.060810    1.852403
    9.700000    1.951202    2.054273    1.850363
    9.800000    2.048479    2.070150    1.873016
    9.900000    2.190399    2.033201    1.840628
   10.000000    2.184341    1.986341    1.793217
   10.100000    2.109920    2.010375    1.764292
   10.200000    2.084096    2.120732    1.760835
   10.300000    2.025795    2.239470    1.885034
   10.400000    1.954797    2.286246    1.912747
   10.500000    1.952976    2.165518    2.063471
   10.600000    2.055069    2.063938    2.153368
   10.700000    2.112543    2.027689    2.162895
   10.800000    2.082907    1.993667    2.169287
   10.900000    2.044368    1.944011    2.076010
   11.000000    2.027349    1.928199    2.027881
   11.100000    1.997059    1.955152    2.048758
   11.200000    1.939914    2.031034    2.080697
   11.300000    1.927733    2.000796    2.095057
   11.400000    1.884659    1.943587    2.122146
   11.500000    1.888591    1.993666    2.193481
   11.600000    1.810592    2.006923    2.194306
   11.700000    1.762871    1.897200    2.162892
   11.800000    1.803168    1.759283    2.145325
   11.900000    1.844598    1.747453    2.100339
   12.000000    1.861790    1.767490    1.977531
   12.500000    1.788639    1.714943    1.705721
   13.000000    1.634315    1.429706    1.632112
   13.500000    1.731543    1.673576    1.732464
   14.000000    3.269118    1.687493    2.464801
   14.500000    1.534176    1.664792    1.828285
   15.000000    1.365215    1.678231    1.718485
   15.500000    1.491444    1.776994    1.786312
   16.000000    1.719601    1.929559    1.854401
   16.500000    1.716836    2.079463    1.862533
   17.000000    1.483374    2.190893    1.978094
   17.500000    1.591119    2.279345    2.106814
   18.000000    1.490391    1.992006    1.955109
   18.500000    1.422116    2.042246    1.723909
   19.000000    1.279547    1.531393    1.555942
   19.500000    1.234200    1.264302    1.308586
   20.000000    1.115983    1.134933    1.275826
   20.500000    1.101202    1.089228    1.233580
   21.000000    1.056109    1.078439    1.173502
   21.500000    1.082381    1.126438    1.147025
   22.000000    1.014672    1.161985    1.100048
   22.500000    1.012602    1.250032    1.160812
   23.000000    1.008835    1.123020    1.157484
   23.500000    0.917299    0.983712    1.007459
```

Every transition under 30 eV was moved up by the 1.293 eV that brings the gap to HSE06's, with its dipole kept, and ε₁ was found again. That takes the mean static permittivity from 3.79 to 3.37, with principal values from 2.74 to 3.79.

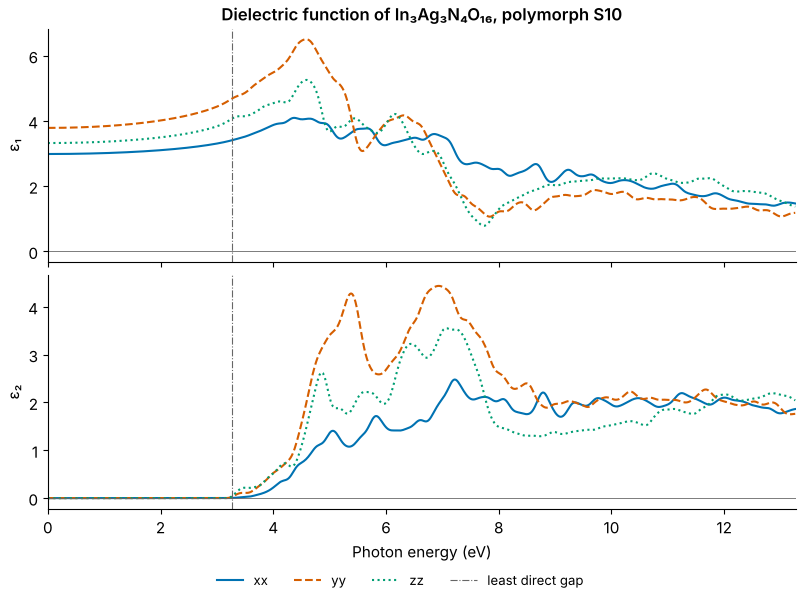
The real (top) and imaginary (bottom) diagonal parts of the dielectric tensor from independent transitions in r²SCAN+rVV10, moved up by 1.29 eV to HSE06's gap, smoothed by 0.05 eV.

The table gives the tensor that results, in the axes above, each value as a mean over 0.02 eV. The complex index is n + ik = √ε, the absorption coefficient is α = 4πk/λ, and the reflectance face on is |(√ε − 1)/(√ε + 1)|². In the table n, k and α are those of the mean of the tensor's diagonal, and R is the mean over its three principal polarisations.

| Energy (eV) | ε₁ xx | ε₁ yy | ε₁ zz | ε₁ xy | ε₁ xz | ε₁ yz | ε₂ xx | ε₂ yy | ε₂ zz | ε₂ xy | ε₂ xz | ε₂ yz | n | k | α (1/µm) | R (%) |
| --- | --- | --- | --- | --- | --- | --- | --- | --- | --- | --- | --- | --- | --- | --- | --- | --- |
| 0.0 | 2.99 | 3.79 | 3.32 | 0.02 | -0.38 | -0.01 | 0.00 | 0.00 | 0.00 | 0.00 | 0.00 | 0.00 | 1.835 | 0.000 | 0.00 | 8.6 |
| 0.5 | 2.99 | 3.80 | 3.33 | 0.02 | -0.38 | -0.01 | 0.00 | 0.00 | 0.00 | 0.00 | 0.00 | 0.00 | 1.838 | 0.000 | 0.00 | 8.7 |
| 1.0 | 3.01 | 3.84 | 3.36 | 0.02 | -0.39 | -0.01 | 0.00 | 0.00 | 0.00 | 0.00 | 0.00 | 0.00 | 1.845 | 0.000 | 0.00 | 8.8 |
| 1.5 | 3.05 | 3.91 | 3.42 | 0.02 | -0.40 | -0.01 | 0.00 | 0.00 | 0.00 | 0.00 | 0.00 | 0.00 | 1.860 | 0.000 | 0.00 | 9.0 |
| 2.0 | 3.10 | 4.02 | 3.50 | 0.02 | -0.42 | -0.01 | 0.00 | 0.00 | 0.00 | 0.00 | 0.00 | 0.00 | 1.881 | 0.000 | 0.00 | 9.3 |
| 2.3 | 3.15 | 4.10 | 3.57 | 0.02 | -0.44 | -0.01 | 0.00 | 0.00 | 0.00 | 0.00 | 0.00 | 0.00 | 1.899 | 0.000 | 0.00 | 9.6 |
| 2.4 | 3.17 | 4.14 | 3.59 | 0.02 | -0.44 | -0.01 | 0.00 | 0.00 | 0.00 | 0.00 | 0.00 | 0.00 | 1.906 | 0.000 | 0.00 | 9.7 |
| 2.5 | 3.19 | 4.18 | 3.62 | 0.01 | -0.45 | 0.00 | 0.00 | 0.00 | 0.00 | 0.00 | 0.00 | 0.00 | 1.914 | 0.000 | 0.00 | 9.8 |
| 2.6 | 3.21 | 4.22 | 3.66 | 0.01 | -0.46 | 0.00 | 0.00 | 0.00 | 0.00 | 0.00 | 0.00 | 0.00 | 1.922 | 0.000 | 0.00 | 9.9 |
| 2.7 | 3.23 | 4.27 | 3.69 | 0.01 | -0.47 | 0.00 | 0.00 | 0.00 | 0.00 | 0.00 | 0.00 | 0.00 | 1.931 | 0.000 | 0.00 | 10.0 |
| 2.8 | 3.25 | 4.32 | 3.73 | 0.01 | -0.48 | 0.00 | 0.00 | 0.00 | 0.00 | 0.00 | 0.00 | 0.00 | 1.941 | 0.000 | 0.00 | 10.2 |
| 2.9 | 3.28 | 4.37 | 3.78 | 0.01 | -0.49 | 0.01 | 0.00 | 0.00 | 0.00 | 0.00 | 0.00 | 0.00 | 1.952 | 0.000 | 0.00 | 10.3 |
| 3.0 | 3.31 | 4.44 | 3.84 | 0.00 | -0.50 | 0.01 | 0.00 | 0.00 | 0.00 | 0.00 | 0.00 | 0.00 | 1.965 | 0.000 | 0.00 | 10.5 |
| 3.1 | 3.34 | 4.52 | 3.90 | 0.00 | -0.51 | 0.03 | 0.00 | 0.00 | 0.00 | 0.00 | 0.00 | 0.00 | 1.980 | 0.000 | 0.00 | 10.7 |
| 3.2 | 3.38 | 4.61 | 4.00 | 0.00 | -0.52 | 0.05 | 0.00 | 0.00 | 0.00 | 0.00 | 0.00 | 0.00 | 1.999 | 0.000 | 0.00 | 11.0 |
| 3.3 | 3.42 | 4.72 | 4.11 | -0.01 | -0.54 | 0.09 | 0.00 | 0.05 | 0.07 | 0.01 | 0.01 | 0.06 | 2.022 | 0.010 | 0.34 | 11.3 |
| 3.4 | 3.47 | 4.79 | 4.16 | -0.03 | -0.58 | 0.05 | 0.01 | 0.11 | 0.19 | 0.01 | 0.01 | 0.13 | 2.034 | 0.026 | 0.89 | 11.5 |
| 3.5 | 3.52 | 4.85 | 4.13 | -0.05 | -0.61 | -0.03 | 0.02 | 0.11 | 0.22 | 0.00 | -0.01 | 0.14 | 2.042 | 0.029 | 1.03 | 11.6 |
| 3.6 | 3.58 | 5.01 | 4.20 | -0.06 | -0.63 | -0.03 | 0.03 | 0.12 | 0.21 | -0.01 | -0.01 | 0.11 | 2.065 | 0.029 | 1.06 | 11.9 |
| 3.7 | 3.65 | 5.15 | 4.28 | -0.08 | -0.67 | -0.05 | 0.06 | 0.21 | 0.24 | -0.02 | -0.02 | 0.13 | 2.089 | 0.041 | 1.53 | 12.3 |
| 3.8 | 3.72 | 5.26 | 4.42 | -0.10 | -0.72 | -0.07 | 0.09 | 0.30 | 0.29 | -0.05 | -0.06 | 0.14 | 2.114 | 0.054 | 2.06 | 12.7 |
| 3.9 | 3.80 | 5.40 | 4.49 | -0.11 | -0.74 | -0.11 | 0.14 | 0.41 | 0.43 | -0.11 | -0.12 | 0.15 | 2.138 | 0.076 | 3.02 | 13.0 |
| 4.0 | 3.88 | 5.48 | 4.54 | -0.07 | -0.74 | -0.15 | 0.22 | 0.53 | 0.51 | -0.17 | -0.15 | 0.13 | 2.155 | 0.098 | 3.96 | 13.3 |
| 4.1 | 3.93 | 5.60 | 4.61 | 0.00 | -0.77 | -0.18 | 0.33 | 0.60 | 0.64 | -0.16 | -0.21 | 0.14 | 2.174 | 0.120 | 4.99 | 13.6 |
| 4.2 | 3.93 | 5.76 | 4.56 | 0.02 | -0.71 | -0.27 | 0.37 | 0.72 | 0.76 | -0.11 | -0.27 | 0.09 | 2.184 | 0.141 | 6.02 | 13.8 |
| 4.3 | 4.07 | 5.97 | 4.60 | -0.06 | -0.71 | -0.26 | 0.42 | 0.81 | 0.64 | -0.09 | -0.22 | 0.01 | 2.213 | 0.141 | 6.15 | 14.2 |
| 4.4 | 4.10 | 6.30 | 4.97 | -0.07 | -0.81 | -0.28 | 0.66 | 1.09 | 0.71 | -0.21 | -0.26 | -0.01 | 2.271 | 0.181 | 8.06 | 15.1 |
| 4.5 | 4.04 | 6.47 | 5.20 | 0.00 | -0.85 | -0.29 | 0.74 | 1.56 | 1.07 | -0.22 | -0.36 | -0.14 | 2.301 | 0.244 | 11.11 | 15.7 |
| 4.6 | 4.07 | 6.53 | 5.29 | -0.01 | -0.86 | -0.11 | 0.83 | 2.05 | 1.54 | -0.25 | -0.51 | -0.18 | 2.323 | 0.317 | 14.78 | 16.3 |
| 4.7 | 4.07 | 6.38 | 5.15 | 0.06 | -0.74 | -0.07 | 1.00 | 2.62 | 2.04 | -0.34 | -0.69 | 0.07 | 2.317 | 0.407 | 19.39 | 16.7 |
| 4.8 | 3.95 | 6.04 | 4.79 | 0.20 | -0.48 | -0.40 | 1.12 | 3.00 | 2.56 | -0.30 | -0.75 | 0.10 | 2.272 | 0.490 | 23.83 | 16.8 |
| 4.9 | 3.94 | 5.75 | 3.94 | 0.24 | -0.27 | -0.50 | 1.16 | 3.21 | 2.67 | -0.22 | -0.56 | -0.20 | 2.197 | 0.534 | 26.53 | 16.3 |
| 5.0 | 3.86 | 5.46 | 3.60 | 0.18 | -0.28 | -0.36 | 1.39 | 3.43 | 2.04 | -0.17 | -0.32 | -0.41 | 2.142 | 0.534 | 27.06 | 15.4 |
| 5.1 | 3.55 | 5.21 | 3.85 | 0.20 | -0.48 | -0.19 | 1.41 | 3.50 | 1.85 | -0.26 | -0.21 | -0.40 | 2.118 | 0.532 | 27.50 | 15.0 |
| 5.2 | 3.43 | 5.11 | 3.80 | 0.34 | -0.59 | -0.23 | 1.20 | 3.74 | 1.90 | -0.23 | -0.32 | -0.36 | 2.100 | 0.543 | 28.60 | 14.9 |
| 5.3 | 3.53 | 4.75 | 3.87 | 0.42 | -0.57 | -0.24 | 1.07 | 4.16 | 1.73 | -0.10 | -0.35 | -0.55 | 2.088 | 0.555 | 29.84 | 15.0 |
| 5.4 | 3.67 | 3.97 | 4.09 | 0.29 | -0.62 | 0.01 | 1.08 | 4.35 | 1.85 | 0.07 | -0.34 | -0.68 | 2.063 | 0.588 | 32.17 | 15.4 |
| 5.5 | 3.77 | 3.19 | 4.07 | 0.13 | -0.67 | 0.20 | 1.22 | 3.92 | 2.11 | -0.02 | -0.42 | -0.62 | 2.010 | 0.601 | 33.51 | 15.3 |
| 5.6 | 3.75 | 3.04 | 3.87 | 0.20 | -0.64 | 0.37 | 1.33 | 3.16 | 2.24 | -0.17 | -0.50 | -0.52 | 1.969 | 0.569 | 32.32 | 14.4 |
| 5.7 | 3.80 | 3.27 | 3.75 | 0.32 | -0.62 | 0.44 | 1.50 | 2.77 | 2.21 | -0.11 | -0.53 | -0.34 | 1.976 | 0.546 | 31.55 | 13.9 |
| 5.8 | 3.58 | 3.53 | 3.63 | 0.32 | -0.53 | 0.40 | 1.76 | 2.59 | 2.18 | -0.06 | -0.55 | -0.22 | 1.971 | 0.552 | 32.48 | 13.6 |
| 5.9 | 3.28 | 3.75 | 3.65 | 0.31 | -0.52 | 0.37 | 1.65 | 2.58 | 1.99 | -0.01 | -0.42 | -0.22 | 1.960 | 0.530 | 31.67 | 13.2 |
| 6.0 | 3.25 | 3.97 | 3.91 | 0.24 | -0.67 | 0.49 | 1.47 | 2.67 | 1.96 | -0.01 | -0.38 | -0.21 | 1.992 | 0.510 | 31.02 | 13.4 |
| 6.1 | 3.33 | 4.04 | 4.20 | 0.25 | -0.83 | 0.56 | 1.41 | 2.86 | 2.19 | -0.12 | -0.47 | 0.02 | 2.033 | 0.529 | 32.68 | 14.0 |
| 6.2 | 3.35 | 4.10 | 4.21 | 0.39 | -0.88 | 0.40 | 1.41 | 2.98 | 2.70 | -0.16 | -0.71 | 0.18 | 2.054 | 0.575 | 36.16 | 14.6 |
| 6.3 | 3.41 | 4.20 | 3.95 | 0.51 | -0.76 | 0.30 | 1.42 | 3.19 | 3.04 | -0.08 | -0.84 | 0.16 | 2.058 | 0.619 | 39.55 | 15.1 |
| 6.4 | 3.44 | 4.11 | 3.58 | 0.56 | -0.68 | 0.27 | 1.47 | 3.52 | 3.24 | 0.02 | -0.87 | 0.20 | 2.040 | 0.672 | 43.59 | 15.5 |
| 6.5 | 3.50 | 3.95 | 3.23 | 0.61 | -0.66 | 0.16 | 1.54 | 3.67 | 3.21 | 0.12 | -0.89 | 0.27 | 2.012 | 0.697 | 45.95 | 15.5 |
| 6.6 | 3.44 | 3.93 | 3.00 | 0.66 | -0.63 | 0.01 | 1.66 | 3.91 | 3.08 | 0.27 | -0.95 | 0.21 | 1.995 | 0.723 | 48.35 | 15.6 |
| 6.7 | 3.42 | 3.63 | 2.99 | 0.59 | -0.66 | -0.06 | 1.58 | 4.26 | 2.90 | 0.47 | -0.96 | 0.10 | 1.973 | 0.738 | 50.15 | 15.5 |
| 6.8 | 3.60 | 3.25 | 3.09 | 0.44 | -0.72 | -0.10 | 1.68 | 4.38 | 2.99 | 0.62 | -1.15 | -0.09 | 1.975 | 0.764 | 52.64 | 16.0 |
| 6.9 | 3.60 | 2.91 | 3.08 | 0.21 | -0.62 | 0.13 | 1.91 | 4.44 | 3.21 | 0.68 | -1.37 | -0.31 | 1.963 | 0.812 | 56.80 | 16.7 |
| 7.0 | 3.52 | 2.54 | 2.82 | 0.03 | -0.39 | 0.49 | 2.08 | 4.43 | 3.54 | 0.56 | -1.56 | -0.13 | 1.926 | 0.869 | 61.64 | 17.5 |
| 7.1 | 3.46 | 2.20 | 2.38 | 0.03 | -0.11 | 0.40 | 2.27 | 4.35 | 3.55 | 0.46 | -1.57 | 0.24 | 1.871 | 0.906 | 65.19 | 17.7 |
| 7.2 | 3.15 | 1.80 | 2.15 | -0.03 | 0.08 | 0.18 | 2.53 | 4.15 | 3.52 | 0.49 | -1.53 | 0.21 | 1.805 | 0.942 | 68.74 | 17.9 |
| 7.3 | 2.78 | 1.71 | 1.78 | -0.19 | 0.26 | 0.26 | 2.40 | 3.77 | 3.52 | 0.39 | -1.48 | 0.16 | 1.723 | 0.938 | 69.38 | 17.4 |
| 7.4 | 2.66 | 1.72 | 1.40 | -0.20 | 0.45 | 0.30 | 2.19 | 3.74 | 3.34 | 0.15 | -1.41 | 0.35 | 1.669 | 0.926 | 69.44 | 17.1 |
| 7.5 | 2.69 | 1.47 | 1.11 | 0.04 | 0.62 | 0.05 | 2.06 | 3.66 | 3.04 | 0.00 | -1.26 | 0.50 | 1.606 | 0.908 | 69.02 | 16.9 |
| 7.6 | 2.74 | 1.38 | 0.97 | 0.26 | 0.69 | -0.15 | 2.07 | 3.44 | 2.73 | 0.18 | -1.09 | 0.34 | 1.569 | 0.875 | 67.43 | 16.4 |
| 7.7 | 2.68 | 1.22 | 0.77 | 0.20 | 0.80 | -0.14 | 2.12 | 3.33 | 2.38 | 0.40 | -0.95 | 0.22 | 1.515 | 0.861 | 67.19 | 16.2 |
| 7.8 | 2.59 | 1.07 | 0.82 | 0.02 | 0.81 | -0.18 | 2.12 | 3.08 | 1.89 | 0.46 | -0.73 | 0.18 | 1.464 | 0.808 | 63.84 | 14.9 |
| 7.9 | 2.51 | 1.08 | 1.06 | -0.05 | 0.76 | -0.19 | 2.03 | 2.72 | 1.59 | 0.37 | -0.55 | 0.07 | 1.445 | 0.732 | 58.60 | 13.0 |
| 8.0 | 2.55 | 1.25 | 1.31 | -0.04 | 0.63 | -0.15 | 2.03 | 2.62 | 1.48 | 0.37 | -0.44 | 0.03 | 1.477 | 0.691 | 56.01 | 11.7 |
| 8.1 | 2.42 | 1.22 | 1.45 | -0.13 | 0.54 | -0.11 | 2.10 | 2.54 | 1.46 | 0.41 | -0.49 | -0.07 | 1.474 | 0.690 | 56.68 | 11.5 |
| 8.2 | 2.29 | 1.27 | 1.52 | -0.23 | 0.61 | 0.04 | 1.91 | 2.32 | 1.41 | 0.31 | -0.47 | -0.08 | 1.453 | 0.647 | 53.81 | 10.8 |
| 8.3 | 2.39 | 1.46 | 1.62 | -0.17 | 0.60 | 0.11 | 1.80 | 2.27 | 1.36 | 0.21 | -0.36 | 0.05 | 1.482 | 0.611 | 51.39 | 10.1 |
| 8.4 | 2.44 | 1.53 | 1.69 | -0.13 | 0.56 | 0.05 | 1.78 | 2.34 | 1.33 | 0.25 | -0.29 | 0.15 | 1.500 | 0.605 | 51.51 | 10.0 |
| 8.5 | 2.51 | 1.44 | 1.80 | -0.20 | 0.51 | -0.03 | 1.75 | 2.43 | 1.30 | 0.27 | -0.23 | 0.16 | 1.510 | 0.604 | 52.06 | 10.2 |
| 8.6 | 2.65 | 1.23 | 1.86 | -0.24 | 0.47 | -0.07 | 1.80 | 2.28 | 1.31 | 0.20 | -0.19 | 0.13 | 1.506 | 0.596 | 51.96 | 10.2 |
| 8.7 | 2.70 | 1.32 | 1.91 | -0.22 | 0.41 | -0.09 | 2.08 | 2.00 | 1.29 | 0.13 | -0.16 | 0.11 | 1.524 | 0.587 | 51.76 | 9.8 |
| 8.8 | 2.35 | 1.46 | 1.99 | -0.20 | 0.35 | -0.12 | 2.27 | 1.90 | 1.30 | 0.12 | -0.14 | 0.10 | 1.515 | 0.601 | 53.64 | 9.6 |
| 8.9 | 2.11 | 1.66 | 2.06 | -0.20 | 0.30 | -0.16 | 2.00 | 1.90 | 1.35 | 0.10 | -0.14 | 0.05 | 1.510 | 0.580 | 52.33 | 9.3 |
| 9.0 | 2.15 | 1.68 | 2.02 | -0.19 | 0.26 | -0.12 | 1.78 | 1.98 | 1.40 | 0.05 | -0.13 | -0.01 | 1.509 | 0.570 | 51.98 | 9.1 |
| 9.1 | 2.34 | 1.71 | 2.05 | -0.14 | 0.18 | -0.08 | 1.68 | 1.97 | 1.33 | 0.04 | -0.14 | 0.00 | 1.526 | 0.544 | 50.14 | 8.8 |
| 9.2 | 2.52 | 1.75 | 2.12 | -0.11 | 0.13 | -0.12 | 1.78 | 2.03 | 1.35 | 0.06 | -0.22 | 0.02 | 1.559 | 0.551 | 51.39 | 9.2 |
| 9.3 | 2.47 | 1.69 | 2.14 | -0.14 | 0.18 | -0.14 | 2.01 | 2.03 | 1.39 | 0.08 | -0.29 | -0.06 | 1.561 | 0.579 | 54.59 | 9.7 |
| 9.4 | 2.31 | 1.70 | 2.15 | -0.13 | 0.23 | -0.06 | 1.99 | 1.98 | 1.40 | 0.05 | -0.29 | -0.10 | 1.546 | 0.579 | 55.19 | 9.5 |
| 9.5 | 2.30 | 1.71 | 2.18 | -0.11 | 0.25 | -0.02 | 1.93 | 1.94 | 1.42 | 0.05 | -0.28 | -0.06 | 1.545 | 0.571 | 55.03 | 9.4 |
| 9.6 | 2.36 | 1.82 | 2.17 | -0.11 | 0.28 | -0.03 | 1.93 | 1.88 | 1.43 | 0.06 | -0.26 | -0.06 | 1.560 | 0.560 | 54.53 | 9.3 |
| 9.7 | 2.34 | 1.90 | 2.21 | -0.09 | 0.30 | 0.00 | 2.08 | 2.01 | 1.42 | 0.07 | -0.21 | -0.06 | 1.578 | 0.583 | 57.29 | 9.8 |
| 9.8 | 2.18 | 1.86 | 2.25 | -0.10 | 0.26 | 0.02 | 2.09 | 2.07 | 1.48 | 0.10 | -0.17 | -0.05 | 1.567 | 0.600 | 59.61 | 10.0 |
| 9.9 | 2.12 | 1.81 | 2.23 | -0.16 | 0.24 | 0.05 | 2.03 | 2.12 | 1.51 | 0.11 | -0.17 | -0.02 | 1.555 | 0.607 | 60.87 | 10.1 |
| 10.0 | 2.09 | 1.75 | 2.24 | -0.21 | 0.20 | 0.04 | 1.95 | 2.08 | 1.52 | 0.04 | -0.16 | 0.03 | 1.544 | 0.599 | 60.72 | 9.9 |
| 10.1 | 2.15 | 1.80 | 2.24 | -0.18 | 0.18 | 0.01 | 1.90 | 2.05 | 1.55 | -0.02 | -0.22 | 0.04 | 1.553 | 0.590 | 60.43 | 9.8 |
| 10.2 | 2.19 | 1.84 | 2.25 | -0.15 | 0.25 | 0.00 | 1.96 | 2.11 | 1.58 | -0.06 | -0.23 | 0.07 | 1.567 | 0.601 | 62.11 | 10.1 |
| 10.3 | 2.18 | 1.78 | 2.22 | -0.07 | 0.27 | -0.08 | 2.02 | 2.24 | 1.61 | -0.09 | -0.18 | 0.09 | 1.566 | 0.625 | 65.26 | 10.4 |
| 10.4 | 2.13 | 1.60 | 2.19 | 0.00 | 0.27 | -0.10 | 2.08 | 2.21 | 1.60 | -0.04 | -0.16 | 0.00 | 1.542 | 0.637 | 67.11 | 10.5 |
| 10.5 | 2.03 | 1.60 | 2.18 | -0.01 | 0.27 | -0.04 | 2.10 | 2.08 | 1.56 | 0.04 | -0.11 | 0.01 | 1.526 | 0.627 | 66.73 | 10.2 |
| 10.6 | 1.95 | 1.65 | 2.26 | -0.05 | 0.23 | -0.10 | 2.05 | 2.07 | 1.50 | 0.06 | -0.05 | 0.06 | 1.527 | 0.613 | 65.88 | 9.9 |
| 10.7 | 1.91 | 1.62 | 2.41 | -0.08 | 0.13 | -0.15 | 1.98 | 2.12 | 1.60 | 0.04 | -0.06 | -0.01 | 1.537 | 0.618 | 67.01 | 10.2 |
| 10.8 | 1.95 | 1.59 | 2.38 | -0.05 | 0.11 | -0.13 | 1.90 | 2.05 | 1.76 | 0.03 | -0.14 | -0.05 | 1.536 | 0.621 | 67.93 | 10.1 |
| 10.9 | 2.02 | 1.61 | 2.29 | -0.06 | 0.17 | -0.15 | 1.92 | 2.06 | 1.85 | 0.06 | -0.16 | -0.11 | 1.541 | 0.631 | 69.73 | 10.3 |
| 11.0 | 2.05 | 1.59 | 2.21 | -0.09 | 0.19 | -0.08 | 1.95 | 2.05 | 1.85 | 0.06 | -0.09 | -0.18 | 1.534 | 0.635 | 70.79 | 10.2 |
| 11.1 | 2.09 | 1.59 | 2.18 | -0.10 | 0.11 | 0.00 | 2.05 | 2.06 | 1.87 | 0.03 | -0.05 | -0.17 | 1.540 | 0.647 | 72.78 | 10.5 |
| 11.2 | 2.00 | 1.56 | 2.10 | -0.09 | 0.05 | 0.02 | 2.20 | 2.04 | 1.84 | 0.03 | -0.10 | -0.12 | 1.525 | 0.664 | 75.40 | 10.6 |
| 11.3 | 1.82 | 1.59 | 2.11 | -0.10 | 0.03 | 0.01 | 2.18 | 1.99 | 1.80 | 0.04 | -0.18 | -0.12 | 1.508 | 0.660 | 75.59 | 10.4 |
| 11.4 | 1.76 | 1.66 | 2.12 | -0.11 | 0.09 | 0.04 | 2.11 | 2.02 | 1.76 | 0.02 | -0.22 | -0.13 | 1.507 | 0.652 | 75.34 | 10.3 |
| 11.5 | 1.72 | 1.68 | 2.22 | -0.12 | 0.09 | 0.05 | 2.08 | 2.12 | 1.76 | 0.02 | -0.20 | -0.11 | 1.518 | 0.654 | 76.28 | 10.5 |
| 11.6 | 1.69 | 1.61 | 2.24 | -0.14 | 0.07 | 0.07 | 2.02 | 2.24 | 1.89 | -0.02 | -0.25 | -0.13 | 1.518 | 0.675 | 79.36 | 10.8 |
| 11.7 | 1.70 | 1.42 | 2.24 | -0.11 | 0.12 | 0.12 | 1.96 | 2.29 | 1.92 | -0.05 | -0.29 | -0.11 | 1.502 | 0.684 | 81.08 | 11.0 |
| 11.8 | 1.79 | 1.30 | 2.25 | -0.10 | 0.16 | 0.15 | 1.96 | 2.16 | 2.08 | -0.06 | -0.32 | -0.07 | 1.500 | 0.688 | 82.29 | 11.1 |
| 11.9 | 1.78 | 1.30 | 2.10 | -0.08 | 0.25 | 0.17 | 2.06 | 2.06 | 2.16 | -0.08 | -0.34 | -0.02 | 1.490 | 0.703 | 84.76 | 11.3 |
| 12.0 | 1.68 | 1.32 | 2.00 | -0.04 | 0.33 | 0.14 | 2.11 | 2.02 | 2.17 | -0.09 | -0.28 | 0.04 | 1.475 | 0.712 | 86.65 | 11.4 |
| 12.1 | 1.59 | 1.30 | 1.89 | 0.00 | 0.35 | 0.11 | 2.07 | 1.99 | 2.16 | -0.05 | -0.20 | 0.05 | 1.450 | 0.715 | 87.64 | 11.3 |
| 12.2 | 1.57 | 1.33 | 1.82 | -0.01 | 0.35 | 0.12 | 2.04 | 1.95 | 2.07 | -0.03 | -0.17 | 0.07 | 1.438 | 0.703 | 86.87 | 10.9 |
| 12.3 | 1.53 | 1.35 | 1.85 | -0.02 | 0.39 | 0.08 | 2.03 | 1.93 | 2.03 | -0.02 | -0.11 | 0.11 | 1.435 | 0.697 | 86.85 | 10.8 |
| 12.4 | 1.47 | 1.38 | 1.86 | -0.01 | 0.35 | 0.02 | 2.00 | 1.96 | 2.05 | -0.03 | -0.03 | 0.11 | 1.434 | 0.698 | 87.67 | 10.8 |
| 12.5 | 1.46 | 1.35 | 1.84 | 0.02 | 0.31 | 0.00 | 1.94 | 2.03 | 2.08 | 0.01 | -0.01 | 0.09 | 1.431 | 0.705 | 89.28 | 10.8 |
| 12.6 | 1.45 | 1.24 | 1.81 | -0.02 | 0.29 | -0.01 | 1.92 | 2.00 | 2.09 | 0.05 | 0.00 | 0.07 | 1.415 | 0.708 | 90.42 | 10.8 |
| 12.7 | 1.45 | 1.27 | 1.80 | -0.06 | 0.28 | -0.02 | 1.88 | 1.94 | 2.13 | 0.02 | 0.05 | 0.08 | 1.414 | 0.702 | 90.32 | 10.7 |
| 12.8 | 1.42 | 1.26 | 1.73 | -0.05 | 0.21 | -0.07 | 1.89 | 2.00 | 2.20 | 0.00 | 0.06 | 0.07 | 1.409 | 0.719 | 93.26 | 10.9 |
| 12.9 | 1.39 | 1.15 | 1.62 | -0.03 | 0.19 | -0.09 | 1.81 | 2.00 | 2.19 | 0.00 | 0.02 | 0.03 | 1.382 | 0.724 | 94.66 | 10.9 |
| 13.0 | 1.47 | 1.05 | 1.55 | -0.03 | 0.20 | -0.08 | 1.76 | 1.88 | 2.16 | 0.03 | 0.03 | -0.02 | 1.364 | 0.709 | 93.44 | 10.6 |
| 13.1 | 1.51 | 1.11 | 1.50 | -0.07 | 0.18 | -0.06 | 1.80 | 1.76 | 2.14 | 0.03 | 0.07 | -0.03 | 1.363 | 0.697 | 92.60 | 10.3 |
| 13.2 | 1.50 | 1.18 | 1.39 | -0.07 | 0.15 | -0.05 | 1.85 | 1.75 | 2.10 | 0.00 | 0.08 | -0.03 | 1.359 | 0.699 | 93.54 | 10.2 |
| 13.5 | 1.41 | 1.21 | 1.42 | -0.06 | 0.03 | -0.01 | 1.81 | 1.72 | 2.03 | 0.02 | 0.00 | -0.13 | 1.348 | 0.687 | 94.00 | 9.9 |
| 14.0 | 1.39 | 1.16 | 1.43 | -0.07 | 0.08 | 0.08 | 1.70 | 1.62 | 1.59 | -0.04 | -0.07 | -0.03 | 1.310 | 0.624 | 88.55 | 8.6 |
| 14.5 | 1.50 | 1.44 | 1.53 | -0.04 | 0.19 | 0.14 | 1.54 | 1.52 | 1.71 | -0.07 | -0.13 | 0.00 | 1.354 | 0.588 | 86.45 | 8.1 |
| 15.0 | 1.92 | 1.34 | 1.72 | -0.01 | 0.54 | -0.02 | 2.10 | 1.60 | 1.93 | -0.14 | 0.13 | 0.09 | 1.443 | 0.651 | 98.95 | 10.0 |
| 15.5 | -0.11 | 1.25 | 0.97 | 0.14 | -0.69 | 0.06 | 2.29 | 1.73 | 2.07 | -0.05 | 0.44 | 0.08 | 1.193 | 0.851 | 133.70 | 15.2 |
| 16.0 | 0.62 | 1.35 | 1.11 | 0.09 | -0.29 | 0.00 | 1.45 | 1.72 | 1.77 | 0.00 | -0.04 | 0.13 | 1.219 | 0.676 | 109.56 | 10.0 |
| 16.5 | 0.97 | 1.39 | 1.19 | 0.06 | -0.19 | -0.04 | 1.46 | 1.73 | 1.73 | 0.07 | -0.11 | -0.03 | 1.266 | 0.649 | 108.55 | 9.0 |
| 17.0 | 1.06 | 1.38 | 1.23 | 0.03 | -0.13 | 0.08 | 1.59 | 1.82 | 1.79 | 0.00 | -0.13 | 0.03 | 1.294 | 0.670 | 115.42 | 9.4 |
| 17.5 | 0.87 | 1.23 | 1.08 | 0.08 | -0.16 | -0.08 | 1.69 | 2.02 | 1.91 | 0.03 | -0.16 | 0.04 | 1.268 | 0.739 | 131.10 | 11.0 |
| 18.0 | 0.71 | 1.12 | 1.06 | 0.05 | -0.10 | -0.06 | 1.64 | 2.14 | 2.04 | 0.10 | -0.25 | -0.13 | 1.250 | 0.776 | 141.61 | 11.8 |
| 18.5 | 0.76 | 0.81 | 0.91 | -0.02 | -0.11 | 0.03 | 1.53 | 2.01 | 1.98 | -0.02 | -0.25 | 0.01 | 1.192 | 0.771 | 144.57 | 11.7 |
| 19.0 | 0.65 | 0.64 | 0.52 | 0.07 | -0.02 | -0.01 | 1.53 | 2.31 | 2.17 | 0.06 | -0.40 | 0.03 | 1.161 | 0.863 | 166.21 | 14.1 |
| 19.5 | 0.57 | 0.41 | 0.29 | 0.01 | 0.18 | 0.03 | 1.48 | 2.24 | 1.86 | 0.10 | -0.37 | 0.01 | 1.079 | 0.861 | 170.11 | 14.6 |
| 20.0 | 0.49 | -0.09 | 0.22 | -0.01 | 0.29 | -0.05 | 1.38 | 1.86 | 1.66 | -0.04 | -0.21 | 0.07 | 0.962 | 0.850 | 172.29 | 16.0 |
| 20.5 | 0.47 | -0.06 | 0.16 | 0.01 | 0.25 | -0.09 | 1.30 | 1.36 | 1.37 | 0.05 | -0.07 | -0.01 | 0.881 | 0.764 | 158.78 | 15.1 |
| 21.0 | 0.44 | 0.09 | 0.29 | -0.04 | 0.19 | -0.04 | 1.17 | 1.17 | 1.33 | 0.05 | -0.06 | -0.09 | 0.874 | 0.699 | 148.88 | 13.0 |
| 21.5 | 0.47 | 0.24 | 0.32 | -0.04 | 0.16 | 0.04 | 1.11 | 1.13 | 1.24 | 0.01 | -0.02 | -0.04 | 0.881 | 0.659 | 143.60 | 11.5 |
| 22.0 | 0.48 | 0.31 | 0.36 | 0.00 | 0.12 | 0.05 | 1.06 | 1.08 | 1.21 | -0.01 | -0.01 | -0.02 | 0.884 | 0.630 | 140.48 | 10.5 |
| 22.5 | 0.48 | 0.40 | 0.34 | -0.03 | 0.08 | 0.06 | 1.00 | 1.14 | 1.15 | 0.01 | -0.06 | 0.00 | 0.887 | 0.618 | 140.91 | 10.1 |
| 23.0 | 0.45 | 0.39 | 0.36 | 0.00 | 0.11 | 0.04 | 1.04 | 1.09 | 1.11 | -0.01 | -0.04 | 0.01 | 0.881 | 0.613 | 142.93 | 10.1 |
| 23.5 | 0.46 | 0.40 | 0.39 | -0.01 | 0.09 | 0.03 | 0.99 | 1.22 | 1.11 | 0.04 | -0.08 | 0.00 | 0.894 | 0.619 | 147.42 | 9.9 |
| 24.0 | 0.44 | 0.20 | 0.29 | -0.06 | 0.15 | -0.01 | 1.02 | 1.19 | 1.19 | 0.01 | -0.10 | 0.07 | 0.861 | 0.657 | 159.82 | 11.7 |
| 24.5 | 0.35 | 0.09 | 0.16 | -0.02 | 0.13 | -0.05 | 0.96 | 1.06 | 1.07 | -0.02 | -0.03 | 0.03 | 0.790 | 0.652 | 161.92 | 13.1 |
| 25.0 | 0.34 | 0.09 | 0.09 | 0.01 | 0.14 | -0.01 | 0.86 | 0.89 | 0.94 | 0.00 | -0.02 | -0.01 | 0.737 | 0.609 | 154.31 | 13.3 |

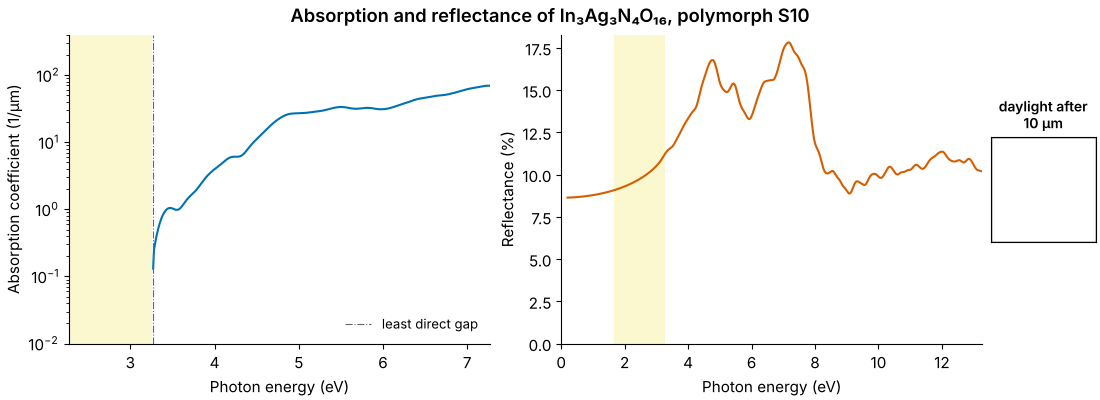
The absorption coefficient of the mean permittivity (left), and the reflectance face on as a mean over polarisations, smoothed by 0.05 eV (middle), moved up by 1.29 eV to HSE06's gap. Yellow marks the visible range. The square is the colour of daylight after 10 µm of the crystal, with no loss to reflection.

Daylight that has passed 10 µm of the crystal has the CIELAB coordinates L* 100, a* 0, b* 0, which is colourless. With no shift it has L* 29, a* 72, b* 50, which is dark red. Daylight and the eye are the CIE's standards, D65 and the observer of 1931. Excitons, which are left out, absorb below the gap, and so could colour it.

These are the most prominent peaks of the mean ε₂ between bands below 13 eV, after smoothing by 0.1 eV. The shares are those of the transitions within 0.25 eV of each, by the shells on which they start and end.

| Energy (eV) | ε₂ | Largest shares |
| --- | --- | --- |
| 5.42 | 2.38 | Ag d → O p 24%, Ag d → N p 19% and O p → O p 17% |
| 7.12 | 3.36 | O p → O p 31%, O p → N p 22% and Ag d → O p 9% |

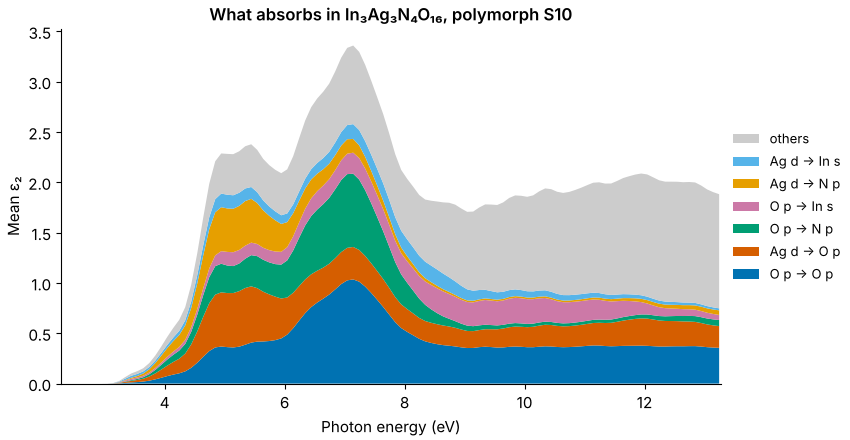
The mean ε₂, moved up by 1.29 eV to HSE06's gap, smoothed by 0.1 eV and split by the shells on which its transitions start and end. The shares are those at the coarser mesh's points, by the states' weights in the atoms' spheres.

#### Energy loss and films

A fast electron loses energy in proportion to −Im(1/ε), which peaks at a plasmon, where ε₁ passes through zero. A peak at which ε₁ stays far from zero comes from transitions between bands, and the main plasmon can lie above the range shown. Local fields, which are left out, move such peaks, and transitions above 30 eV count here only by their static part. The curve is highest near the end of its range, and isn't reliable there, since local fields can damp such a rise strongly and the calculated bands are running out.

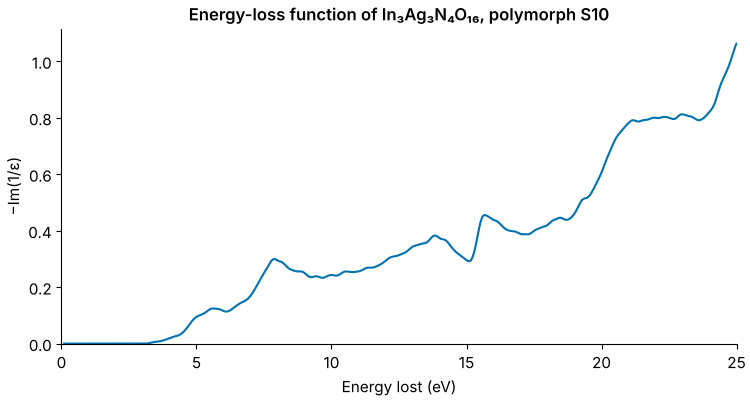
The loss function of the mean permittivity, as fast electrons would see it at small angles, moved up by 1.29 eV to HSE06's gap, smoothed by 0.1 eV.

A free-standing film of thickness d passes the share |(1 − r²) e^(iδ) / (1 − r² e^(2iδ))|² of the light, with r = (√ε − 1)/(√ε + 1) and δ = 2π √ε d/λ. The table gives it in %, for the mean permittivity.

| Wavelength (nm) | 50 nm | 200 nm | 1000 nm |
| --- | --- | --- | --- |
| 193 | 8.8 | 0.0 | 0.0 |
| 248 | 21.1 | 0.3 | 0.0 |
| 355 | 61.3 | 59.0 | 25.5 |
| 405 | 65.1 | 98.7 | 78.5 |
| 486 | 69.6 | 68.6 | 94.9 |
| 589 | 75.3 | 78.4 | 70.3 |
| 656 | 78.4 | 92.1 | 78.8 |
| 1064 | 89.6 | 77.7 | 70.1 |
| 1550 | 94.7 | 70.5 | 73.5 |
| 2500 | 97.9 | 79.0 | 70.7 |

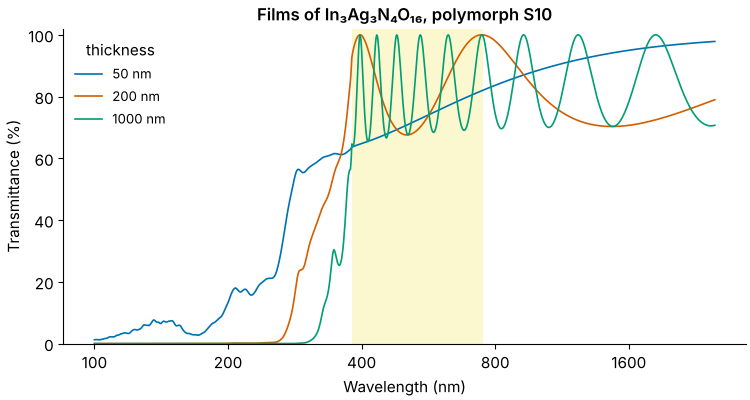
The transmittance of free-standing films of fine grains, with their interference fringes, moved up by 1.29 eV to HSE06's gap. Yellow marks the visible range.

#### Refractive index

Under the gap the principal indices are the roots of the tensor's eigenvalues, and the birefringence is the greatest less the least. The lattice's part, which lowers the index in the infrared, is left out.

| Wavelength (nm) | Least | Middle | Greatest | Mean | Birefringence |
| --- | --- | --- | --- | --- | --- |
| 405 | 1.740 | 2.044 | 2.118 | 1.967 | 0.378 |
| 486 | 1.706 | 1.981 | 2.049 | 1.912 | 0.343 |
| 589 | 1.688 | 1.947 | 2.011 | 1.882 | 0.324 |
| 656 | 1.681 | 1.934 | 1.997 | 1.871 | 0.317 |
| 1064 | 1.665 | 1.905 | 1.965 | 1.845 | 0.300 |
| 1550 | 1.660 | 1.897 | 1.955 | 1.837 | 0.296 |
| 2500 | 1.657 | 1.892 | 1.950 | 1.833 | 0.293 |
| 5000 | 1.656 | 1.890 | 1.948 | 1.831 | 0.292 |

The Abbe number is (n₅₈₉ − 1)/(n₄₈₆ − n₆₅₆) = 0.8819/0.04140 = 21. Infrared phonons and excitons, which are missing, would both lower it.

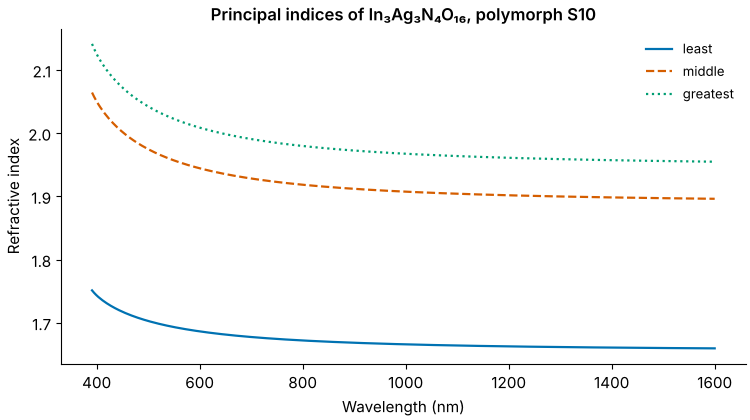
The three principal refractive indices where the crystal doesn't absorb by direct transitions, moved up by 1.29 eV to HSE06's gap. The lattice's part is left out.

Up to 2.45 eV the mean permittivity fits Sellmeier's form n² = 2.2340 + 1.1330 λ²/(λ² − 0.05080), with λ in µm, and misses by 1.1e-04 as a root mean square. From it come the group index, n − λ dn/dλ, and the dispersion of the group velocity, λ³/(2πc²) d²n/dλ². The lattice's part, which turns the dispersion negative in the infrared, is left out.

| Wavelength (nm) | Index | Group index | Dispersion (fs²/mm) |
| --- | --- | --- | --- |
| 589 | 1.887 | 2.008 | 456 |
| 656 | 1.876 | 1.967 | 371 |
| 1064 | 1.849 | 1.880 | 180 |
| 1550 | 1.842 | 1.855 | 115 |
| 2500 | 1.837 | 1.843 | 68 |

#### Excitons

The gap is indirect, so this is the exciton between the two band edges, and not the one that light makes directly. The band structure's run gave the edges' curvatures along x, y and z, as inverse masses in units of the free electron's: 0.084, 0.493, 0.147 for holes and 1.743, 2.667, 0.514 for electrons. Their means are 0.241 and 1.641, so the reduced mass is μ = 1/(0.241 + 1.641) = 0.531. With the electronic permittivity ε = 3.37, the hydrogen model binds an exciton by 13.606 eV × μ/ε² = 638 meV, at a radius of 0.529 Å × ε/μ = 3.4 Å. That radius is under 8 Å, the least at which the model is trusted here, so the number only says that the exciton is tightly bound.

#### As a solar absorber

A film of thickness d with a mirror behind it absorbs the share 1 − exp(−2αd) of each energy in the standard spectrum AM1.5G (ASTM G173, 1000 W/m²), which gives its short-circuit current J. Its dark current is taken as the emission of a perfect absorber with its gap of 3.1579 eV, without spin–orbit coupling, at 300 K: J₀ = 2πq (kT)³ (x² + 2x + 2) exp(−x)/(h³c²) = 3.70e-47 mA/cm², with q the electron's charge and x the gap over kT. So a weak edge lowers the current, and isn't allowed to raise the open-circuit voltage, V = kT ln(J/J₀ + 1)/q. The efficiency is the greatest power on the diode's curve, J × V × the fill factor, over the sunlight's. All the sunlight above the gap would give 1.2 mA/cm² and 3.1%, which is Shockley and Queisser's limit. Defects, reflection and transport are left out.

| Thickness (nm) | J (mA/cm²) | Share of the light above the gap (%) | V (V) | Fill factor | Efficiency (%) |
| --- | --- | --- | --- | --- | --- |
| 50 | 0.09 | 8 | 2.703 | 0.946 | 0.2 |
| 100 | 0.18 | 15 | 2.719 | 0.947 | 0.5 |
| 200 | 0.31 | 26 | 2.733 | 0.947 | 0.8 |
| 500 | 0.55 | 47 | 2.749 | 0.947 | 1.4 |
| 1000 | 0.73 | 62 | 2.756 | 0.947 | 1.9 |
| 2000 | 0.84 | 71 | 2.759 | 0.947 | 2.2 |
| 5000 | 0.89 | 75 | 2.761 | 0.947 | 2.3 |

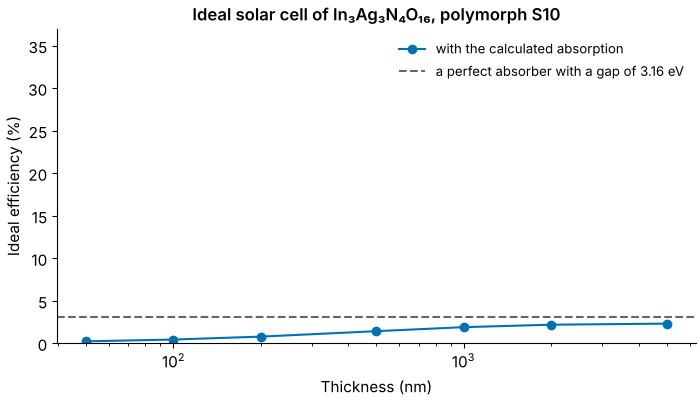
An ideal solar cell's efficiency against the film's thickness, with two passes of the light and a perfect absorber's dark current.

#### Error bars

Each value was found again from the coarser mesh's spectrum, and with the gap raised by its own error bar. Its error bar is the root of the sum of the two changes' squares. That covers the sampling of the Brillouin zone alone. The last column has each value with r²SCAN+rVV10's own gap, and so shows how much it hangs on the functional. Neither covers excitons, local fields or the lattice's motion.

|  | Finer mesh | Coarser mesh | Gap raised by its error bar | ± | With no shift |
| --- | --- | --- | --- | --- | --- |
| Mean electronic permittivity after the shift | 3.367 | 3.367 | 3.365 | 0.002 | 3.792 |
| Least principal permittivity | 2.741 | 2.740 | 2.740 | 0.001 | 3.006 |
| Greatest principal permittivity | 3.791 | 3.791 | 3.789 | 0.002 | 4.325 |
| Mean index at 589 nm | 1.8819 | 1.8818 | 1.8813 | 0.0006 | – |
| Birefringence at 589 nm without local fields | 0.3238 | 0.3238 | 0.3234 | 0.0003 | – |
| Abbe number | 21.3 | 21.3 | 21.4 | 0.1 | – |
| Energy at which absorption first reaches 1 per µm (eV) | 3.433 | 3.439 | 3.437 | 0.008 | 2.415 |
| Absorption 0.5 eV above the least direct gap (1/µm) | 1.87 | 1.86 | 1.87 | 0.00 | 1.20 |
| Absorption 1 eV above the least direct gap (1/µm) | 6.08 | 6.18 | 6.08 | 0.10 | 4.16 |
| Ideal solar efficiency of a 500 nm film (%) | 1.44 | 1.45 | 1.41 | 0.03 | 13.86 |
| Ideal solar efficiency of a 2 µm film (%) | 2.20 | 2.17 | 2.17 | 0.04 | 19.87 |
| Solar limit of a perfect absorber with the same gap (%) | 3.09 | 3.09 | 3.05 | 0.04 | 25.75 |
| Reflectance at 589 nm (%) | 9.38 | 9.38 | 9.37 | 0.01 | 12.26 |

The error bar of HSE06's gaps is the 0.0061 eV between its two meshes, and covers the mesh alone.

#### Limits

The least gap is 0.11 eV under the least direct one, and absorption between the two, which needs a phonon, is left out.

The shift rests on HSE06. Another hybrid can give another gap, which the error bars don't cover.

The exciton's radius is too small for the hydrogen model, so its binding is only a rough size.

Local fields differ between the axes, so they can change the birefringence by far more than its error bar here. A self-consistent response to a field includes them, and this spectrum doesn't.

Gaussians at a few k-points give the absorption just above the edge as separate bumps, and what they spill under the least direct gap is cut from ε₂ but kept in ε₁. So the onset and any thin film's efficiency are rough.



Further known sources of error: the limited number of empty bands.

## Carrier masses, polarons and mobility of In3Ag3N4O16 (S10)

The bands are VASP's, in r²SCAN, with a Hubbard U where the polymorph has one.

The values are those of state S10, which stands for the polymorph.

### The bands

The cell, in Å, is the one relaxed in r²SCAN+rVV10, with 26 atoms. Tensors below are in its Cartesian frame, directions in square brackets are the nearest short multiples of its vectors, within 8°, and k-points are fractions of its reciprocal vectors.

```
    3.3842     0.0026    -0.0132
   -1.5561     9.2765    -0.0064
   -1.6316    -0.8597    10.2273
```

The density was found in r²SCAN without spin–orbit coupling, in VASP, with plane waves to 500 eV on an 8×3×3 mesh. rVV10, which serves the forces, is left out.

VASP printed these iterations, with the energy, its change and the residuals:

```
       N       E                     dE             d eps       ncg     rms          rms(c)
DAV:   1    -0.276003524555E+03   -0.27600E+03   -0.48416E+00 15120   0.222E+01    0.276E+00
DAV:   2    -0.275967706375E+03    0.35818E-01   -0.63189E-01 18920   0.959E+00    0.201E+00
DAV:   3    -0.275973844346E+03   -0.61380E-02   -0.14322E-01 19232   0.352E+00    0.144E+00
DAV:   4    -0.275978406962E+03   -0.45626E-02   -0.46365E-02 18816   0.280E+00    0.569E-01
DAV:   5    -0.275974190874E+03    0.42161E-02   -0.11612E-02 18656   0.144E+00    0.253E-01
DAV:   6    -0.275974439563E+03   -0.24869E-03   -0.40811E-03 18784   0.616E-01    0.995E-02
DAV:   7    -0.275974455110E+03   -0.15547E-04   -0.29513E-04 11448   0.241E-01    0.620E-02
DAV:   8    -0.275974449261E+03    0.58497E-05   -0.56652E-05  7696   0.153E-01    0.880E-03
DAV:   9    -0.275974452076E+03   -0.28156E-05   -0.34094E-05  7696   0.133E-01
   1 F= -.27597445E+03 E0= -.27597445E+03  d E =-.202982E-56
```

Transport needs the bands' slopes within a few kT of each edge, which a uniform mesh smooths over where a valley is narrow. So the levels were found on a 12×6×4 mesh, and its spacing was then halved, up to three times, wherever a band bends sharply near an edge. That gave 218 distinct k-points, 148 of them on the uniform mesh. 13 valence and 3 conduction bands come within 1.2 eV of the edges, and BoltzTraP2 fitted each by a Fourier series that reaches 102 Å in real space.

These are the levels in eV that VASP returned at the 160 k-points that come nearest to either edge, with the nearest first. V1 is the highest valence level and C1 the lowest conduction level.

| k | V3 | V2 | V1 | C1 | C2 | C3 |
| --- | --- | --- | --- | --- | --- | --- |
| (0.5, 0, 0) | 2.5264 | 2.7345 | 2.9585 | 5.4472 | 5.5484 | 6.2046 |
| (0, 0, 0) | 2.5486 | 2.6852 | 2.8468 | 4.8618 | 5.6918 | 5.7523 |
| (0.417, 0, 0) | 2.5472 | 2.7376 | 2.9511 | 5.4402 | 5.5442 | 6.1840 |
| (0.417, 0, −0.25) | 2.5402 | 2.7425 | 2.9506 | 5.3899 | 5.6074 | 6.1836 |
| (0.333, 0.167, −0.25) | 2.5496 | 2.7332 | 2.9499 | 5.4367 | 5.6033 | 6.1593 |
| (0.5, 0, 0.25) | 2.5225 | 2.7267 | 2.9481 | 5.3819 | 5.6216 | 6.2025 |
| (0, 0, 0.125) | 2.5546 | 2.7055 | 2.8513 | 4.8722 | 5.6818 | 5.7700 |
| (0.417, 0.167, −0.25) | 2.5323 | 2.7314 | 2.9466 | 5.4203 | 5.6165 | 6.1935 |
| (0.417, 0.167, 0) | 2.5373 | 2.7327 | 2.9445 | 5.4685 | 5.5632 | 6.1902 |
| (0.417, 0, 0.25) | 2.5510 | 2.7071 | 2.9402 | 5.3588 | 5.6306 | 6.1824 |
| (0.417, 0, 0.5) | 2.5423 | 2.7132 | 2.9397 | 5.3347 | 5.6673 | 6.1845 |
| (0.333, 0, −0.25) | 2.5729 | 2.7504 | 2.9383 | 5.3866 | 5.5948 | 6.1355 |
| (0.333, 0.167, 0.5) | 2.5521 | 2.7035 | 2.9382 | 5.3835 | 5.6460 | 6.1738 |
| (0.5, 0, 0.5) | 2.5185 | 2.7159 | 2.9377 | 5.3437 | 5.6675 | 6.2029 |
| (0.333, 0.167, 0) | 2.5596 | 2.7339 | 2.9369 | 5.4700 | 5.5585 | 6.1480 |
| (0.5, 0.167, 0) | 2.5411 | 2.7324 | 2.9353 | 5.4584 | 5.5635 | 6.1999 |
| (0.333, 0, 0.5) | 2.5745 | 2.7159 | 2.9342 | 5.3111 | 5.6702 | 6.1387 |
| (0.417, 0.167, 0.5) | 2.5290 | 2.7058 | 2.9318 | 5.3814 | 5.6530 | 6.2026 |
| (0.333, 0, 0) | 2.5830 | 2.7355 | 2.9315 | 5.4153 | 5.5416 | 6.1306 |
| (0.25, 0.167, −0.25) | 2.5697 | 2.7264 | 2.9308 | 5.4479 | 5.6058 | 6.1106 |
| (0.333, 0.333, −0.25) | 2.5770 | 2.7192 | 2.9297 | 5.4822 | 5.6052 | 6.1591 |
| (0.417, 0.167, 0.25) | 2.5358 | 2.7075 | 2.9291 | 5.4090 | 5.6210 | 6.1960 |
| (0.25, 0.333, −0.25) | 2.5822 | 2.7095 | 2.9279 | 5.5022 | 5.6003 | 6.1400 |
| (0.333, 0, 0.25) | 2.5898 | 2.6912 | 2.9279 | 5.3198 | 5.6383 | 6.1315 |
| (0.5, 0.167, −0.25) | 2.5412 | 2.7227 | 2.9275 | 5.3951 | 5.6300 | 6.2001 |
| (0, 0.083, 0) | 2.5519 | 2.6867 | 2.8459 | 4.8936 | 5.6920 | 5.7547 |
| (0.333, 0.167, 0.25) | 2.5678 | 2.6996 | 2.9249 | 5.3976 | 5.6216 | 6.1602 |
| (0.25, 0.167, 0.5) | 2.5748 | 2.7139 | 2.9244 | 5.3797 | 5.6496 | 6.1340 |
| (0.5, 0.167, 0.25) | 2.5365 | 2.7270 | 2.9242 | 5.4085 | 5.6175 | 6.2011 |
| (0, 0, 0.25) | 2.5515 | 2.7345 | 2.8649 | 4.8974 | 5.6668 | 5.8055 |
| (0.042, 0, 0.125) | 2.5512 | 2.6973 | 2.8560 | 4.8981 | 5.6611 | 5.7903 |
| (0.25, 0.333, 0.5) | 2.5645 | 2.6853 | 2.9200 | 5.4793 | 5.5902 | 6.1770 |
| (0.042, −0.083, 0.125) | 2.5530 | 2.6892 | 2.8549 | 4.9015 | 5.6743 | 5.7880 |
| (0.042, 0, 0) | 2.5589 | 2.6851 | 2.8494 | 4.9018 | 5.6773 | 5.7620 |
| (0, 0.083, −0.125) | 2.5602 | 2.6932 | 2.8518 | 4.9020 | 5.6891 | 5.7657 |
| (0.333, 0.333, 0.5) | 2.5639 | 2.6851 | 2.9168 | 5.4608 | 5.6042 | 6.1949 |
| (0.5, 0.167, 0.5) | 2.5370 | 2.7146 | 2.9165 | 5.3665 | 5.6622 | 6.2038 |
| (0.25, 0, 0.5) | 2.5906 | 2.7280 | 2.9157 | 5.2767 | 5.6830 | 6.0854 |
| (0.417, −0.167, 0) | 2.5773 | 2.7405 | 2.9155 | 5.4364 | 5.5548 | 6.1696 |
| (0, 0.083, 0.125) | 2.5529 | 2.7166 | 2.8495 | 4.9049 | 5.6770 | 5.7769 |
| (0.25, 0.167, 0) | 2.5809 | 2.7212 | 2.9150 | 5.4625 | 5.5654 | 6.0776 |
| (0.417, −0.167, −0.25) | 2.5681 | 2.7495 | 2.9150 | 5.3954 | 5.6072 | 6.1702 |
| (0.042, −0.083, 0) | 2.5614 | 2.6925 | 2.8463 | 4.9069 | 5.6885 | 5.7615 |
| (0.25, 0, −0.25) | 2.5939 | 2.7505 | 2.9116 | 5.3685 | 5.6019 | 6.0686 |
| (0.417, −0.167, 0.25) | 2.5811 | 2.7038 | 2.9114 | 5.3552 | 5.6391 | 6.1666 |
| (0.417, −0.167, 0.5) | 2.5693 | 2.7162 | 2.9108 | 5.3358 | 5.6691 | 6.1694 |
| (0.25, 0, 0.25) | 2.6011 | 2.6894 | 2.9097 | 5.2663 | 5.6474 | 6.0666 |
| (0.25, 0.167, 0.25) | 2.5891 | 2.7053 | 2.9086 | 5.3797 | 5.6272 | 6.1044 |
| (0.167, 0.5, 0.5) | 2.6297 | 2.6373 | 2.9081 | 5.4200 | 5.6318 | 6.1112 |
| (0.167, 0.333, 0.5) | 2.5676 | 2.6914 | 2.9075 | 5.5036 | 5.5882 | 6.1394 |
| (0.333, −0.167, 0.5) | 2.5927 | 2.7180 | 2.9075 | 5.2931 | 5.6766 | 6.1125 |
| (0.167, 0.333, −0.25) | 2.5820 | 2.6920 | 2.9072 | 5.5197 | 5.6149 | 6.1282 |
| (0.417, 0.333, −0.25) | 2.5731 | 2.7216 | 2.9069 | 5.4636 | 5.6194 | 6.1865 |
| (0.25, 0.5, 0.5) | 2.6248 | 2.6526 | 2.9067 | 5.4276 | 5.6126 | 6.1281 |
| (0.333, 0.333, 0) | 2.5817 | 2.7385 | 2.9060 | 5.4954 | 5.5985 | 6.1406 |
| (0.25, 0.5, −0.25) | 2.6290 | 2.7128 | 2.9058 | 5.4544 | 5.6208 | 6.1031 |
| (0.25, 0, 0) | 2.6049 | 2.7179 | 2.9053 | 5.3676 | 5.5519 | 6.0521 |
| (0.042, 0, 0.25) | 2.5517 | 2.7249 | 2.8697 | 4.9153 | 5.6532 | 5.8235 |
| (0.167, −0.333, 0.5) | 2.5885 | 2.6896 | 2.9043 | 5.2605 | 5.6826 | 6.0536 |
| (0.042, −0.083, 0.25) | 2.5523 | 2.7136 | 2.8701 | 4.9168 | 5.6669 | 5.8214 |
| (0.25, −0.167, 0.5) | 2.5971 | 2.7213 | 2.9024 | 5.2421 | 5.6895 | 6.0578 |
| (0.333, −0.167, 0.25) | 2.6113 | 2.6811 | 2.9019 | 5.3006 | 5.6456 | 6.1057 |
| (0.167, 0.167, 0.5) | 2.5775 | 2.7295 | 2.9017 | 5.3601 | 5.6604 | 6.0896 |
| (0.333, −0.167, −0.25) | 2.5983 | 2.7649 | 2.9002 | 5.3714 | 5.5987 | 6.1144 |
| (0.083, −0.333, 0.5) | 2.5639 | 2.6940 | 2.9001 | 5.2202 | 5.7025 | 5.9643 |
| (0.167, 0.5, −0.25) | 2.6168 | 2.7026 | 2.9000 | 5.4395 | 5.6502 | 6.1221 |
| (0.167, −0.167, 0.5) | 2.5793 | 2.7262 | 2.9000 | 5.1668 | 5.7049 | 6.0293 |
| (0.167, 0.167, −0.25) | 2.5795 | 2.7165 | 2.8998 | 5.4310 | 5.6370 | 6.0084 |
| (0.083, 0.5, 0.5) | 2.6254 | 2.6338 | 2.8994 | 5.4232 | 5.6665 | 5.9875 |
| (0.417, 0.333, 0) | 2.5753 | 2.7299 | 2.8980 | 5.4859 | 5.6056 | 6.1757 |
| (0.167, 0, 0.5) | 2.5825 | 2.7412 | 2.8979 | 5.2096 | 5.6993 | 6.0452 |
| (0.25, −0.333, 0.5) | 2.6091 | 2.6901 | 2.8979 | 5.3061 | 5.6658 | 6.0726 |
| (0, 0, 0.375) | 2.5466 | 2.7496 | 2.8816 | 4.9226 | 5.6565 | 5.8400 |
| (0.25, 0.333, 0) | 2.5876 | 2.7369 | 2.8971 | 5.5074 | 5.5985 | 6.0943 |
| (0.083, −0.167, 0.5) | 2.5535 | 2.7338 | 2.8966 | 5.0531 | 5.6996 | 5.9303 |
| (0.042, 0, −0.125) | 2.5643 | 2.7124 | 2.8512 | 4.9249 | 5.6930 | 5.7530 |
| (0, 0.083, −0.25) | 2.5547 | 2.7216 | 2.8656 | 4.9251 | 5.6746 | 5.8004 |
| (0.25, −0.167, 0.25) | 2.6030 | 2.6738 | 2.8937 | 5.2326 | 5.6513 | 6.0412 |
| (0.333, −0.167, 0) | 2.6123 | 2.7428 | 2.8937 | 5.3962 | 5.5487 | 6.1103 |
| (0.083, 0.333, 0.5) | 2.5598 | 2.6979 | 2.8935 | 5.4670 | 5.6075 | 5.9347 |
| (0, 0.5, 0.5) | 2.6168 | 2.6351 | 2.8933 | 5.4428 | 5.6781 | 5.8543 |
| (0.333, 0.333, 0.25) | 2.5693 | 2.7044 | 2.8926 | 5.4718 | 5.5995 | 6.1733 |
| (0.417, 0.333, 0.5) | 2.5699 | 2.6955 | 2.8924 | 5.4451 | 5.6240 | 6.2127 |
| (0.333, 0.5, −0.25) | 2.6293 | 2.7206 | 2.8923 | 5.4642 | 5.6145 | 6.1231 |
| (0, 0.333, 0.5) | 2.5507 | 2.6970 | 2.8915 | 5.2851 | 5.6755 | 5.8525 |
| (0.167, 0, 0.25) | 2.5846 | 2.6986 | 2.8913 | 5.1727 | 5.6504 | 5.9761 |
| (0.042, −0.083, 0.5) | 2.5467 | 2.7482 | 2.8913 | 4.9670 | 5.6698 | 5.8694 |
| (0, 0.083, 0.25) | 2.5498 | 2.7427 | 2.8642 | 4.9294 | 5.6627 | 5.8117 |
| (0.083, −0.25, 0.375) | 2.5532 | 2.6959 | 2.8907 | 5.0999 | 5.6942 | 5.9113 |
| (0.083, −0.167, 0.375) | 2.5532 | 2.7137 | 2.8905 | 5.0247 | 5.6857 | 5.9009 |
| (0.083, 0, 0.5) | 2.5583 | 2.7503 | 2.8902 | 5.0495 | 5.6774 | 5.9045 |
| (0.042, −0.083, −0.125) | 2.5610 | 2.7272 | 2.8478 | 4.9305 | 5.6997 | 5.7581 |
| (0.083, −0.083, 0.375) | 2.5555 | 2.7273 | 2.8896 | 4.9947 | 5.6739 | 5.8935 |
| (0.25, 0.333, 0.25) | 2.5762 | 2.7119 | 2.8895 | 5.4831 | 5.5892 | 6.1318 |
| (0.042, 0, 0.5) | 2.5484 | 2.7527 | 2.8892 | 4.9664 | 5.6593 | 5.8653 |
| (0, 0.167, 0.5) | 2.5456 | 2.7394 | 2.8891 | 5.0393 | 5.6614 | 5.8541 |
| (0, 0, 0.5) | 2.5446 | 2.7535 | 2.8889 | 4.9331 | 5.6530 | 5.8553 |
| (0, 0.083, 0.5) | 2.5449 | 2.7501 | 2.8889 | 4.9608 | 5.6553 | 5.8550 |
| (0.333, 0.5, 0.5) | 2.6230 | 2.6688 | 2.8883 | 5.4400 | 5.6122 | 6.1489 |
| (0.167, 0.167, 0.25) | 2.5857 | 2.7164 | 2.8876 | 5.3442 | 5.6281 | 5.9987 |
| (0.083, 0.167, 0.5) | 2.5609 | 2.7394 | 2.8875 | 5.2304 | 5.6480 | 5.8982 |
| (0.083, 0, 0.375) | 2.5583 | 2.7365 | 2.8873 | 5.0176 | 5.6603 | 5.8885 |
| (0.167, 0.167, 0) | 2.5878 | 2.6964 | 2.8864 | 5.4255 | 5.5814 | 5.9349 |
| (0.042, −0.167, 0.375) | 2.5484 | 2.7205 | 2.8861 | 4.9984 | 5.6796 | 5.8550 |
| (0.167, −0.167, 0.25) | 2.5738 | 2.6784 | 2.8854 | 5.1336 | 5.6583 | 5.9728 |
| (0.042, −0.083, 0.375) | 2.5485 | 2.7348 | 2.8854 | 4.9436 | 5.6656 | 5.8537 |
| (0.042, 0, 0.375) | 2.5491 | 2.7435 | 2.8841 | 4.9433 | 5.6529 | 5.8536 |
| (0.25, −0.167, −0.25) | 2.6082 | 2.7688 | 2.8838 | 5.3314 | 5.6103 | 6.0491 |
| (0.125, 0, 0.25) | 2.5715 | 2.7058 | 2.8833 | 5.0902 | 5.6474 | 5.9087 |
| (0.167, 0, −0.25) | 2.5910 | 2.7493 | 2.8831 | 5.2919 | 5.6480 | 5.9405 |
| (0.167, −0.333, −0.25) | 2.6024 | 2.7452 | 2.8831 | 5.3132 | 5.6693 | 6.0432 |
| (0.125, −0.083, 0.25) | 2.5660 | 2.6955 | 2.8828 | 5.0533 | 5.6566 | 5.9127 |
| (0.083, 0.5, −0.25) | 2.6050 | 2.6882 | 2.8827 | 5.4265 | 5.6881 | 6.0689 |
| (0.417, 0.333, 0.25) | 2.5709 | 2.7060 | 2.8826 | 5.4642 | 5.6138 | 6.1991 |
| (0.333, −0.333, 0.5) | 2.6138 | 2.6994 | 2.8825 | 5.3475 | 5.6577 | 6.1129 |
| (0.042, −0.083, −0.375) | 2.5491 | 2.7551 | 2.8824 | 4.9734 | 5.6789 | 5.8468 |
| (0.042, 0.083, 0.375) | 2.5503 | 2.7465 | 2.8822 | 4.9989 | 5.6429 | 5.8538 |
| (0.083, 0.333, −0.25) | 2.5881 | 2.6722 | 2.8819 | 5.4723 | 5.6436 | 5.9277 |
| (0, 0.083, 0.375) | 2.5458 | 2.7516 | 2.8817 | 4.9526 | 5.6552 | 5.8435 |
| (0, 0.083, −0.375) | 2.5482 | 2.7411 | 2.8816 | 4.9494 | 5.6622 | 5.8366 |
| (0.25, −0.333, −0.25) | 2.6239 | 2.7518 | 2.8813 | 5.3700 | 5.6279 | 6.0606 |
| (0.125, −0.167, 0.25) | 2.5606 | 2.6843 | 2.8804 | 5.0670 | 5.6646 | 5.9202 |
| (0.042, 0, −0.375) | 2.5515 | 2.7538 | 2.8803 | 4.9710 | 5.6711 | 5.8391 |
| (0.167, 0, 0) | 2.6013 | 2.6950 | 2.8785 | 5.2518 | 5.5833 | 5.9178 |
| (0.167, 0.333, 0.25) | 2.5762 | 2.7190 | 2.8778 | 5.5065 | 5.5851 | 6.0401 |
| (0.5, 0.333, 0) | 2.5884 | 2.7287 | 2.8772 | 5.4750 | 5.6045 | 6.1847 |
| (0.125, −0.25, 0.25) | 2.5706 | 2.6724 | 2.8770 | 5.1255 | 5.6714 | 5.9318 |
| (0.167, 0.333, 0) | 2.5853 | 2.7212 | 2.8765 | 5.5255 | 5.6116 | 6.0068 |
| (0.083, −0.083, 0.25) | 2.5562 | 2.7043 | 2.8762 | 4.9704 | 5.6603 | 5.8574 |
| (0.083, 0, 0.25) | 2.5593 | 2.7148 | 2.8761 | 4.9922 | 5.6467 | 5.8544 |
| (0.167, −0.333, 0.25) | 2.6028 | 2.6634 | 2.8755 | 5.2464 | 5.6601 | 5.9917 |
| (0.083, −0.333, −0.25) | 2.5748 | 2.7373 | 2.8750 | 5.2420 | 5.7172 | 5.9482 |
| (0.083, −0.167, 0.25) | 2.5540 | 2.6918 | 2.8748 | 5.0044 | 5.6734 | 5.8637 |
| (0.25, −0.167, 0) | 2.6237 | 2.7335 | 2.8742 | 5.3312 | 5.5575 | 6.0366 |
| (0.083, 0.083, 0.25) | 2.5627 | 2.7230 | 2.8740 | 5.0689 | 5.6323 | 5.8540 |
| (0.083, 0.167, −0.25) | 2.5724 | 2.7110 | 2.8738 | 5.2513 | 5.6755 | 5.8019 |
| (0.25, −0.333, 0.25) | 2.6155 | 2.6688 | 2.8737 | 5.3053 | 5.6442 | 6.0448 |
| (0.125, 0, 0.125) | 2.5753 | 2.6839 | 2.8735 | 5.1013 | 5.6232 | 5.8711 |
| (0.5, 0.333, −0.25) | 2.5869 | 2.7194 | 2.8732 | 5.4388 | 5.6318 | 6.1940 |
| (0.083, −0.25, 0.25) | 2.5641 | 2.6771 | 2.8727 | 5.0856 | 5.6852 | 5.8742 |
| (0.167, −0.167, −0.25) | 2.5923 | 2.7663 | 2.8726 | 5.2416 | 5.6603 | 5.9628 |
| (0.333, −0.333, −0.25) | 2.6245 | 2.7563 | 2.8717 | 5.4054 | 5.6147 | 6.1055 |
| (0.167, 0.5, 0.25) | 2.5912 | 2.6932 | 2.8716 | 5.4177 | 5.6384 | 6.0348 |
| (0.083, 0.167, 0.25) | 2.5655 | 2.7283 | 2.8710 | 5.1902 | 5.6163 | 5.8562 |
| (0.083, −0.333, 0.25) | 2.5981 | 2.6621 | 2.8705 | 5.1971 | 5.6943 | 5.8895 |
| (0.25, 0.5, 0.25) | 2.6000 | 2.6973 | 2.8698 | 5.4293 | 5.6156 | 6.0878 |
| (0.125, −0.083, 0.125) | 2.5729 | 2.6800 | 2.8697 | 5.0646 | 5.6315 | 5.8772 |
| (0.042, −0.167, 0.25) | 2.5541 | 2.6989 | 2.8695 | 4.9756 | 5.6816 | 5.8216 |
| (0.042, 0.083, 0.25) | 2.5529 | 2.7326 | 2.8681 | 4.9728 | 5.6415 | 5.8269 |
| (0, 0.333, −0.25) | 2.5970 | 2.6601 | 2.8680 | 5.2723 | 5.6985 | 5.8093 |
| (0.5, 0.333, 0.25) | 2.5861 | 2.7238 | 2.8678 | 5.4530 | 5.6196 | 6.1967 |
| (0, 0.5, 0.25) | 2.5994 | 2.6764 | 2.8677 | 5.4377 | 5.6914 | 5.8642 |
| (0.083, 0.5, 0.25) | 2.5903 | 2.6842 | 2.8671 | 5.4201 | 5.6810 | 5.9157 |
| (0.125, 0, 0) | 2.5896 | 2.6880 | 2.8665 | 5.1389 | 5.6112 | 5.8414 |
| (0.042, 0, −0.25) | 2.5581 | 2.7422 | 2.8632 | 4.9539 | 5.6859 | 5.7880 |
| (0, 0.167, −0.25) | 2.5583 | 2.7045 | 2.8663 | 5.0080 | 5.6844 | 5.7974 |
| (0.083, 0.333, 0.25) | 2.5663 | 2.7216 | 2.8661 | 5.4729 | 5.5808 | 5.8749 |
| (0.083, −0.167, −0.25) | 2.5644 | 2.7594 | 2.8658 | 5.0769 | 5.7194 | 5.8240 |
| (0.083, 0, −0.25) | 2.5691 | 2.7469 | 2.8656 | 5.0685 | 5.7030 | 5.7796 |
| (0.333, −0.333, 0.25) | 2.6290 | 2.6796 | 2.8655 | 5.3560 | 5.6413 | 6.0999 |

BoltzTraP2 returned 2.9585 eV for the valence band's top and 4.8618 eV for the conduction band's bottom. Their difference is a gap of 1.903 eV, against 1.864 eV in the run that relaxed the cell, which had rVV10 and other settings. A semilocal gap is too narrow, and a hybrid functional widens it by mixing in exact exchange. In separate runs in our DFT code, the dielectric-dependent hybrid of r²SCAN made this state's gap 2.599 eV wider than r²SCAN did, so for transport the two sides were moved that much further apart. That matters only for carriers that heat excites across it, and leaves the masses as they are.

A series can swing between its points, so 40 further k-points beside the edges were calculated and kept out of the fit:

| k | V1 calculated | V1 fitted | C1 calculated | C1 fitted |
| --- | --- | --- | --- | --- |
| (−0.002, 0.007, 0.018) | 2.8468 | 2.8468 | 4.8624 | 4.8624 |
| (0.013, −0.019, 0.013) | 2.8470 | 2.8470 | 4.8652 | 4.8652 |
| (0.008, 0.047, −0.048) | 2.8476 | 2.8476 | 4.8788 | 4.8789 |
| (0.034, −0.038, −0.088) | 2.8478 | 2.8478 | 4.8992 | 4.8991 |
| (−0.002, 0.007, 0.268) | 2.8672 | 2.8671 | 4.9029 | 4.9029 |
| (0.013, −0.019, 0.263) | 2.8681 | 2.8681 | 4.8971 | 4.8971 |
| (0.008, 0.047, 0.202) | 2.8589 | 2.8589 | 4.8988 | 4.8988 |
| (0.034, −0.038, 0.162) | 2.8583 | 2.8583 | 4.8874 | 4.8874 |
| (−0.002, 0.007, −0.482) | 2.8888 | 2.8888 | 4.9329 | 4.9329 |
| (0.013, −0.019, −0.487) | 2.8890 | 2.8890 | 4.9364 | 4.9364 |
| (0.008, 0.047, 0.452) | 2.8878 | 2.8877 | 4.9441 | 4.9441 |
| (0.034, −0.038, 0.412) | 2.8872 | 2.8872 | 4.9375 | 4.9375 |
| (−0.002, 0.174, 0.018) | 2.8424 | 2.8424 | 4.9913 | 4.9913 |
| (0.013, 0.148, 0.013) | 2.8453 | 2.8452 | 4.9767 | 4.9766 |
| (0.008, 0.214, −0.048) | 2.8446 | 2.8446 | 5.0690 | 5.0689 |
| (0.034, 0.129, −0.088) | 2.8515 | 2.8515 | 5.0050 | 5.0044 |
| (0.081, 0.007, 0.268) | 2.8774 | 2.8774 | 4.9939 | 4.9940 |
| (0.096, −0.019, 0.263) | 2.8797 | 2.8798 | 5.0132 | 5.0131 |
| (0.091, 0.047, 0.202) | 2.8722 | 2.8722 | 5.0460 | 5.0462 |
| (0.117, −0.038, 0.162) | 2.8737 | 2.8737 | 5.0530 | 5.0528 |
| (0.331, 0.174, −0.232) | 2.9493 | 2.9492 | 5.4446 | 5.4442 |
| (0.346, 0.148, −0.237) | 2.9517 | 2.9516 | 5.4323 | 5.4320 |
| (0.341, 0.214, −0.298) | 2.9466 | 2.9469 | 5.4395 | 5.4411 |
| (0.367, 0.129, −0.338) | 2.9503 | 2.9505 | 5.3948 | 5.3958 |
| (0.414, 0.007, 0.018) | 2.9506 | 2.9507 | 5.4363 | 5.4385 |
| (0.43, −0.019, 0.013) | 2.9509 | 2.9510 | 5.4379 | 5.4392 |
| (0.425, 0.047, −0.048) | 2.9563 | 2.9558 | 5.4499 | 5.4473 |
| (0.451, −0.038, −0.088) | 2.9530 | 2.9526 | 5.4392 | 5.4367 |
| (0.414, 0.007, −0.232) | 2.9518 | 2.9517 | 5.3965 | 5.3964 |
| (0.43, −0.019, −0.237) | 2.9496 | 2.9496 | 5.3928 | 5.3930 |
| (0.425, 0.047, −0.298) | 2.9512 | 2.9512 | 5.3804 | 5.3800 |
| (0.451, −0.038, −0.338) | 2.9423 | 2.9426 | 5.3629 | 5.3630 |
| (0.498, 0.007, 0.018) | 2.9584 | 2.9584 | 5.4465 | 5.4467 |
| (−0.487, −0.019, 0.013) | 2.9584 | 2.9583 | 5.4474 | 5.4473 |
| (−0.492, 0.047, −0.048) | 2.9555 | 2.9555 | 5.4407 | 5.4431 |
| (−0.466, −0.038, −0.088) | 2.9544 | 2.9544 | 5.4304 | 5.4345 |
| (0.498, 0.007, 0.268) | 2.9466 | 2.9467 | 5.3770 | 5.3763 |
| (−0.487, −0.019, 0.263) | 2.9483 | 2.9483 | 5.3801 | 5.3798 |
| (−0.492, 0.047, 0.202) | 2.9490 | 2.9489 | 5.4014 | 5.4027 |
| (−0.466, −0.038, 0.162) | 2.9556 | 2.9552 | 5.4158 | 5.4181 |

Over all the bands, weighted by how near each level is to its edge, the root mean square miss is 0.3 meV. The series doesn't overshoot the calculated edges.

### Valleys and band edges

A valley is a minimum of a band's distance from the gap. Minima with a barrier of under 15 meV between them count as one valley, which is placed at a point of symmetry if it holds one, and its depth is that of its lowest point. These lie within 0.3 eV of their edge. Copies are those that symmetry makes, less any that are joined in that way, and more copies or bands hold more carriers at the same energy.

| Carriers | k | Depth (eV) | Copies | Bands |
| --- | --- | --- | --- | --- |
| holes | (0.5, 0, 0) | 0.000 | 1 | 1 |
| holes | (0.278, −0.312, −0.111) | 0.183 | 2 | 1 |
| electrons | (0, 0, 0) | 0.000 | 1 | 1 |

The highest valence band is 0.13 eV wide among the calculated points, and the lowest conduction band 0.66 eV.

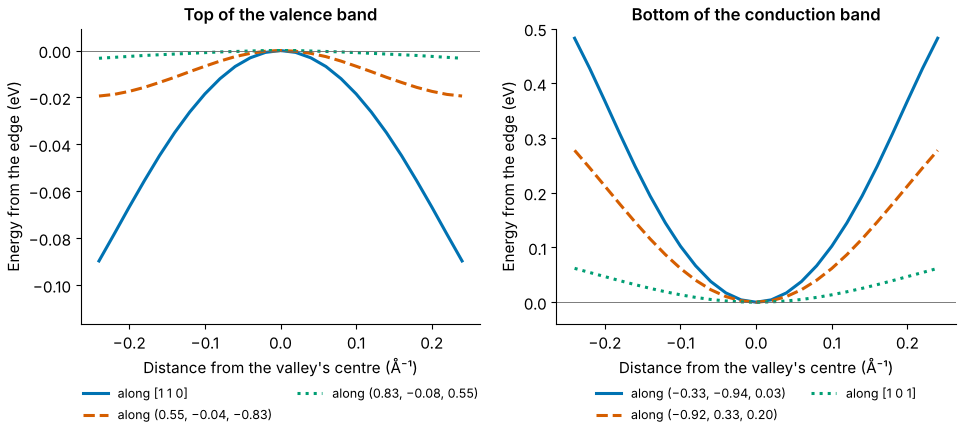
The interpolated bands of In3Ag3N4O16 (S10) near each edge, in r²SCAN, along the three principal axes of that side's conductivity. Thick lines are the band at the edge, and thin ones any of the next three that come into view. The two panels have their own scales.

The band at the holes' edge, in eV from that edge, through k = (0.5, 0, 0):

| Distance (Å⁻¹) | Along [1 1 0] | Along (0.55, −0.04, −0.83) | Along (0.83, −0.08, 0.55) |
| --- | --- | --- | --- |
| −0.24 | −0.0897 | −0.0194 | −0.0033 |
| −0.22 | −0.0783 | −0.0187 | −0.0029 |
| −0.20 | −0.0667 | −0.0174 | −0.0025 |
| −0.18 | −0.0555 | −0.0157 | −0.0021 |
| −0.16 | −0.0448 | −0.0136 | −0.0018 |
| −0.14 | −0.0350 | −0.0114 | −0.0015 |
| −0.12 | −0.0262 | −0.0090 | −0.0012 |
| −0.10 | −0.0185 | −0.0067 | −0.0009 |
| −0.08 | −0.0120 | −0.0045 | −0.0006 |
| −0.06 | −0.0068 | −0.0026 | −0.0004 |
| −0.04 | −0.0031 | −0.0012 | −0.0002 |
| −0.02 | −0.0008 | −0.0003 | 0.0000 |
| 0.00 | 0.0000 | 0.0000 | 0.0000 |
| 0.02 | −0.0008 | −0.0003 | 0.0000 |
| 0.04 | −0.0031 | −0.0012 | −0.0002 |
| 0.06 | −0.0068 | −0.0026 | −0.0004 |
| 0.08 | −0.0120 | −0.0045 | −0.0006 |
| 0.10 | −0.0185 | −0.0067 | −0.0009 |
| 0.12 | −0.0262 | −0.0090 | −0.0012 |
| 0.14 | −0.0350 | −0.0114 | −0.0015 |
| 0.16 | −0.0448 | −0.0136 | −0.0018 |
| 0.18 | −0.0555 | −0.0157 | −0.0021 |
| 0.20 | −0.0667 | −0.0174 | −0.0025 |
| 0.22 | −0.0783 | −0.0187 | −0.0029 |
| 0.24 | −0.0897 | −0.0194 | −0.0033 |

Its rise is its mean move away from the gap at ±0.04 Å⁻¹, and a parabola has m/mₑ = 3.81 eV Å² × k² over that rise. These masses are the fitted series' at this one point, and the next section's average over all the warm carriers.

| Along | Rise (meV) | Mass (mₑ) |
| --- | --- | --- |
| [1 1 0] | 3.10 | 2.0 |
| (0.55, −0.04, −0.83) | 1.20 | 5.1 |
| (0.83, −0.08, 0.55) | 0.20 | flat |

The band at the electrons' edge, in eV from that edge, through k = (0, 0, 0):

| Distance (Å⁻¹) | Along (−0.33, −0.94, 0.03) | Along (−0.92, 0.33, 0.20) | Along [1 0 1] |
| --- | --- | --- | --- |
| −0.24 | 0.4825 | 0.2776 | 0.0619 |
| −0.22 | 0.4273 | 0.2455 | 0.0543 |
| −0.20 | 0.3678 | 0.2123 | 0.0468 |
| −0.18 | 0.3071 | 0.1790 | 0.0393 |
| −0.16 | 0.2484 | 0.1465 | 0.0321 |
| −0.14 | 0.1939 | 0.1155 | 0.0253 |
| −0.12 | 0.1450 | 0.0870 | 0.0191 |
| −0.10 | 0.1024 | 0.0617 | 0.0135 |
| −0.08 | 0.0666 | 0.0402 | 0.0088 |
| −0.06 | 0.0379 | 0.0229 | 0.0050 |
| −0.04 | 0.0170 | 0.0103 | 0.0023 |
| −0.02 | 0.0043 | 0.0026 | 0.0006 |
| 0.00 | 0.0000 | 0.0000 | 0.0000 |
| 0.02 | 0.0043 | 0.0026 | 0.0006 |
| 0.04 | 0.0170 | 0.0103 | 0.0023 |
| 0.06 | 0.0379 | 0.0229 | 0.0050 |
| 0.08 | 0.0666 | 0.0402 | 0.0088 |
| 0.10 | 0.1024 | 0.0617 | 0.0135 |
| 0.12 | 0.1450 | 0.0870 | 0.0191 |
| 0.14 | 0.1939 | 0.1155 | 0.0253 |
| 0.16 | 0.2484 | 0.1465 | 0.0321 |
| 0.18 | 0.3071 | 0.1790 | 0.0393 |
| 0.20 | 0.3678 | 0.2123 | 0.0468 |
| 0.22 | 0.4273 | 0.2455 | 0.0543 |
| 0.24 | 0.4825 | 0.2776 | 0.0619 |

Its rises and masses are found in the same way.

| Along | Rise (meV) | Mass (mₑ) |
| --- | --- | --- |
| (−0.33, −0.94, 0.03) | 17.00 | 0.36 |
| (−0.92, 0.33, 0.20) | 10.30 | 0.59 |
| [1 0 1] | 2.30 | 2.7 |

### Effective masses

The mass that counts for conduction averages over every valley and band that the carriers occupy. With one time τ between collisions, σ = ne²τ/m, so the calculated σ/τ and n give the tensor 1/m without any knowledge of τ.

For holes at 300 K, BoltzTraP2 returned these densities and conductivities, with σ/τ in 10¹⁶ S/(m s):

| Fermi level into the band (eV) | Holes per cm³ | xx | xy | xz | yy | yz | zz |
| --- | --- | --- | --- | --- | --- | --- | --- |
| −0.290 | 1.13×10¹⁶ | 0.0012 | 0.0006 | −0.0007 | 0.0074 | 0.0002 | 0.0017 |
| −0.270 | 2.45×10¹⁶ | 0.0026 | 0.0012 | −0.0014 | 0.0160 | 0.0003 | 0.0037 |
| −0.250 | 5.30×10¹⁶ | 0.0056 | 0.0027 | −0.0031 | 0.0347 | 0.0007 | 0.0079 |
| −0.230 | 1.15×10¹⁷ | 0.0121 | 0.0058 | −0.0067 | 0.0751 | 0.0015 | 0.0172 |
| −0.210 | 2.49×10¹⁷ | 0.0261 | 0.0126 | −0.0145 | 0.1628 | 0.0033 | 0.0373 |
| −0.190 | 5.40×10¹⁷ | 0.0566 | 0.0273 | −0.0314 | 0.3529 | 0.0072 | 0.0808 |
| −0.170 | 1.17×10¹⁸ | 0.1227 | 0.0590 | −0.0680 | 0.7647 | 0.0157 | 0.1751 |
| −0.150 | 2.54×10¹⁸ | 0.2657 | 0.1279 | −0.1473 | 1.6562 | 0.0339 | 0.3793 |
| −0.130 | 5.49×10¹⁸ | 0.5748 | 0.2765 | −0.3188 | 3.5835 | 0.0735 | 0.8210 |
| −0.110 | 1.19×10¹⁹ | 1.2412 | 0.5966 | −0.6883 | 7.7370 | 0.1590 | 1.7744 |
| −0.090 | 2.56×10¹⁹ | 2.6683 | 1.2799 | −1.4792 | 16.6289 | 0.3434 | 3.8219 |
| −0.070 | 5.48×10¹⁹ | 5.6829 | 2.7139 | −3.1490 | 35.3980 | 0.7389 | 8.1736 |

Between those rows, the 1.0×10¹⁷ holes per cm³ of a net doping of 10¹⁷ have this σ/τ, in the same unit:

```
    0.010480     0.005046    -0.005813
    0.005046     0.065340     0.001337
   -0.005813     0.001337     0.014958
```

Dividing by ne²/mₑ = 0.2818, also in that unit, gives 1/m in 1/mₑ:

```
    0.03719     0.01791    -0.02063
    0.01791     0.23187     0.00474
   -0.02063     0.00474     0.05308
```

Its principal masses are 4.3 along [1 1 0], 15 along (−0.55, 0.04, 0.83) and over 30 along (0.83, −0.08, 0.55). The conductivity mass of grains side by side is their harmonic mean, 9.31 mₑ. The Fermi level lies 0.234 eV from the edge, inside the gap, where one parabolic band of free electrons would hold 2.99×10¹⁵ per cm³. The density-of-states mass is therefore (1.00×10¹⁷/2.99×10¹⁵)^(2/3) = 10.4 mₑ.

With four different tenths of the k-points left out of the fit, though never the two at the edges, the conductivity mass is 9.297, 9.295, 9.269 and 9.320. Its largest change, 0.044 mₑ, is taken as the error from the sampling.

For electrons at 300 K, BoltzTraP2 returned these densities and conductivities, with σ/τ in 10¹⁶ S/(m s):

| Fermi level into the band (eV) | Electrons per cm³ | xx | xy | xz | yy | yz | zz |
| --- | --- | --- | --- | --- | --- | --- | --- |
| −0.190 | 1.46×10¹⁶ | 0.0605 | 0.0159 | −0.0100 | 0.1014 | 0.0001 | 0.0115 |
| −0.170 | 3.17×10¹⁶ | 0.1311 | 0.0344 | −0.0216 | 0.2197 | 0.0002 | 0.0249 |
| −0.150 | 6.87×10¹⁶ | 0.2840 | 0.0745 | −0.0468 | 0.4760 | 0.0004 | 0.0539 |
| −0.130 | 1.49×10¹⁷ | 0.6148 | 0.1614 | −0.1013 | 1.0306 | 0.0008 | 0.1165 |
| −0.110 | 3.21×10¹⁷ | 1.3291 | 0.3489 | −0.2188 | 2.2282 | 0.0018 | 0.2518 |
| −0.090 | 6.93×10¹⁷ | 2.8644 | 0.7523 | −0.4709 | 4.8036 | 0.0038 | 0.5418 |
| −0.070 | 1.49×10¹⁸ | 6.1333 | 1.6125 | −1.0051 | 10.2919 | 0.0080 | 1.1562 |
| −0.050 | 3.15×10¹⁸ | 12.9596 | 3.4139 | −2.1093 | 21.7741 | 0.0163 | 2.4259 |
| −0.030 | 6.51×10¹⁸ | 26.6891 | 7.0587 | −4.2846 | 44.9553 | 0.0312 | 4.9250 |
| −0.010 | 1.29×10¹⁹ | 52.5556 | 14.0045 | −8.2176 | 88.9488 | 0.0534 | 9.4371 |
| +0.010 | 2.41×10¹⁹ | 96.7916 | 26.1229 | −14.4490 | 165.1600 | 0.0742 | 16.5680 |
| +0.030 | 4.18×10¹⁹ | 164.0920 | 45.1450 | −22.7731 | 283.4930 | 0.0663 | 26.0569 |
| +0.050 | 6.69×10¹⁹ | 255.2570 | 72.0448 | −32.0053 | 448.4610 | −0.0152 | 36.5265 |
| +0.070 | 9.95×10¹⁹ | 366.7490 | 106.7440 | −40.6117 | 657.8330 | −0.2128 | 46.2325 |

Between those rows, the 1.0×10¹⁷ electrons per cm³ of a net doping of 10¹⁷ have this σ/τ, in the same unit:

```
    0.4135     0.1085    -0.0681
    0.1085     0.6932     0.0006
   -0.0681     0.0006     0.0784
```

Dividing by ne²/mₑ = 0.2818, also in that unit, gives 1/m in 1/mₑ:

```
    1.467     0.385    -0.242
    0.385     2.460     0.002
   -0.242     0.002     0.278
```

Its principal masses are 0.39 along (0.33, 0.94, −0.03), 0.72 along (0.92, −0.33, −0.20) and 4.4 along [1 0 1]. The conductivity mass of grains side by side is their harmonic mean, 0.713 mₑ. The Fermi level lies 0.140 eV from the edge, inside the gap, where one parabolic band of free electrons would hold 1.10×10¹⁷ per cm³. The density-of-states mass is therefore (1.00×10¹⁷/1.10×10¹⁷)^(2/3) = 0.937 mₑ.

With four different tenths of the k-points left out of the fit, though never the two at the edges, the conductivity mass is 0.7138, 0.7134, 0.7136 and 0.7131. Its largest change, 4.8×10⁻⁴ mₑ, is taken as the error from the sampling. BoltzTraP2's four fits and sums, for both carriers, took 28 s on 4 CPUs (AMD EPYC).

Hotter carriers reach further from the edge, where a band is no longer a parabola and other valleys begin:

| Carriers | T (K) | Lightest | Middle | Heaviest | Conductivity mass | Density-of-states mass |
| --- | --- | --- | --- | --- | --- | --- |
| holes | 300 | 4.28 | 14.9 | over 30 | 9.31 | 10.4 |
| holes | 600 | 7.96 | 20.4 | over 30 | 15.9 | 9.33 |
| holes | 900 | 11.9 | 24.8 | over 30 | 22.4 | 8.32 |
| electrons | 300 | 0.385 | 0.723 | 4.38 | 0.713 | 0.937 |
| electrons | 600 | 0.418 | 0.888 | 6.87 | 0.819 | 0.994 |
| electrons | 900 | 0.471 | 1.11 | 9.01 | 0.957 | 1.04 |

### Polarons

A carrier in a polar crystal polarises the ions round it, and drags that cloud along. The coupling comes from the gap between the electronic permittivity ε∞ and the static one ε₀, which were calculated with the infrared response:

```
    3.250     0.001    -0.315
    0.001     4.075    -0.065
   -0.315    -0.065     3.526
```

```
    8.509     0.601    -1.155
    0.601     8.605     0.287
   -1.155     0.287    17.440
```

For long waves along x, y and z the longitudinal modes are the zeros of ε(ω), and each contributes a part of 1/ε∞ − 1/ε₀, here divided by three for the mean over the directions. The strongest are:

| Wave along | Energy (meV) | Frequency (THz) | Part of 1/ε∞ − 1/ε₀ |
| --- | --- | --- | --- |
| x | 68.5 | 16.56 | 0.0128 |
| x | 14.2 | 3.44 | 0.0119 |
| z | 23.9 | 5.79 | 0.0117 |
| z | 47.2 | 11.42 | 0.0076 |
| z | 6.8 | 1.64 | 0.0061 |
| x | 57.1 | 13.81 | 0.0059 |
| y | 22.6 | 5.46 | 0.0059 |
| z | 9.1 | 2.21 | 0.0058 |
| y | 78.8 | 19.06 | 0.0057 |
| y | 21.8 | 5.28 | 0.0045 |
| y | 178.4 | 43.15 | 0.0045 |
| y | 63.3 | 15.31 | 0.0044 |
| z | 53.7 | 12.98 | 0.0042 |
| x | 72.3 | 17.47 | 0.0037 |
| x | 13.1 | 3.17 | 0.0036 |
| z | 5.8 | 1.40 | 0.0035 |
| z | 62.0 | 14.99 | 0.0032 |
| z | 34.6 | 8.37 | 0.0031 |
| z | 176.2 | 42.59 | 0.0030 |
| y | 45.7 | 11.04 | 0.0026 |
| z | 6.9 | 1.67 | 0.0025 |
| x | 15.2 | 3.67 | 0.0025 |
| z | 14.0 | 3.38 | 0.0023 |
| x | 11.5 | 2.78 | 0.0021 |
| x | 22.5 | 5.44 | 0.0021 |
| z | 5.8 | 1.39 | 0.0019 |
| x | 20.3 | 4.90 | 0.0019 |
| z | 32.7 | 7.91 | 0.0018 |
| z | 181.6 | 43.91 | 0.0017 |
| z | 57.3 | 13.84 | 0.0016 |

All of them add up to 0.1818. They are replaced by the one phonon that a slow carrier would absorb as often, which is 22.3 meV at 300 K.

For holes, with their conductivity mass at 300 K, Fröhlich's coupling is α = (1/ε∞ − 1/ε₀) √(m Ry/ħω) = 0.1818 × √(9.31 × 13.606/0.0223) = 13.71. Feynman's model ties the carrier by a spring to a second particle that stands for the cloud, and chooses its two frequencies v and w, in units of ω, to make the energy least. At 0 K they are 24.87 and 1.09, which binds the polaron by 508 meV. At 300 K the free energy is least for 30.34 and 2.75. The length √(ħ/mω) is 6.1 Å, so the radius is 6.1 × √(3v/(2(v² − w²))) = 1.4 Å. That is under 5 Å, no more than a few bonds, so the continuum fails: its binding isn't to be believed, and its mass and mobility aren't given. Such a carrier is likely to trap itself on one site and move by hopping.

For electrons, with their conductivity mass at 300 K, Fröhlich's coupling is α = (1/ε∞ − 1/ε₀) √(m Ry/ħω) = 0.1818 × √(0.713 × 13.606/0.0223) = 3.80. Feynman's model ties the carrier by a spring to a second particle that stands for the cloud, and chooses its two frequencies v and w, in units of ω, to make the energy least. At 0 K they are 3.61 and 2.41, which binds the polaron by 89.6 meV. At 300 K the free energy is least for 9.90 and 6.51. The length √(ħ/mω) is 21.9 Å, so the radius is 21.9 × √(3v/(2(v² − w²))) = 11 Å. That spans many atoms, so the continuum applies. The mass rises by a factor of about (v/w)² = 2.32, and Hellwarth and Biaggio's formula gives a mobility of 6.9 cm²/(V s).

| Carriers | T (K) | Phonon (meV) | α | v | w | Radius (Å) | Mobility (cm²/(V s)) |
| --- | --- | --- | --- | --- | --- | --- | --- |
| holes | 300 | 22.3 | 13.71 | 30.34 | 2.75 | 1.4 | none |
| holes | 600 | 23.4 | 13.38 | 34.53 | 7.13 | 1.3 | none |
| holes | 900 | 23.5 | 13.34 | 41.24 | 12.69 | 1.2 | none |
| electrons | 300 | 22.3 | 3.80 | 9.90 | 6.51 | 11 | 6.9 |
| electrons | 600 | 23.4 | 3.70 | 17.07 | 12.79 | 9.6 | 5.4 |
| electrons | 900 | 23.5 | 3.69 | 24.53 | 19.47 | 8.7 | 4.7 |

The model takes one round, parabolic band, with its mass at 300 K in every row, and one phonon, and leaves out the short-range pull of the lattice, which can trap a carrier even where the radius is large. Unlike the Boltzmann solver below, it allows for a collision that only deflects a carrier slightly, and doesn't follow hot carriers into other parts of the bands.

### Deformation potentials

A sound wave scatters a carrier by moving its level. So the cell was stretched and sheared by 1% in each of the six ways, which takes 6 distinct runs, and every level was followed on a 7×3×3 mesh, without spin–orbit coupling. The atoms shift with each strain, as they would in a sound wave, by the linear response of the potential PET-MAD, at most 0.088 Å here. Without rVV10 the cell isn't quite at rest, so a strain can lower the energy. A periodic cell has no vacuum to measure from, so levels are measured from the mean electrostatic potential at the atoms' cores. The table has the highest valence and lowest conduction levels on that mesh.

For the unstrained cell VASP printed:

```
       N       E                     dE             d eps       ncg     rms          rms(c)
DAV:   1    -0.276002011490E+03   -0.27600E+03   -0.48377E+00 13120   0.221E+01    0.274E+00
DAV:   2    -0.275968183200E+03    0.33828E-01   -0.63526E-01 16360   0.951E+00    0.202E+00
DAV:   3    -0.275974217831E+03   -0.60346E-02   -0.14138E-01 16624   0.352E+00    0.144E+00
DAV:   4    -0.275978894966E+03   -0.46771E-02   -0.46112E-02 16280   0.277E+00    0.574E-01
DAV:   5    -0.275974668482E+03    0.42265E-02   -0.11560E-02 16136   0.143E+00    0.250E-01
DAV:   6    -0.275974894336E+03   -0.22585E-03   -0.41674E-03 16304   0.619E-01    0.102E-01
DAV:   7    -0.275974916494E+03   -0.22158E-04   -0.31712E-04 10192   0.242E-01    0.711E-02
DAV:   8    -0.275974908225E+03    0.82690E-05   -0.52217E-05  6672   0.145E-01    0.105E-02
DAV:   9    -0.275974910437E+03   -0.22117E-05   -0.34205E-05  6656   0.124E-01
   1 F= -.27597491E+03 E0= -.27597491E+03  d E =-.791804E-58
```

Its potentials at the cores, in eV, are N −129.1745, N −129.1615, N −129.8641, N −129.7604, O −121.4497, O −119.5733, O −122.0920, O −119.6237, O −121.5515, O −122.0897, O −121.5836, O −121.5523, O −122.2332, O −122.2367, O −119.9707, O −121.4723, O −122.0370, O −119.9452, O −122.1335, O −121.4920, Ag −93.7061, Ag −93.8082, Ag −93.9443, In −79.5578, In −79.5227 and In −79.4164. A shift in the table is the change in a level less the change in their mean.

| Strain | Energy change (meV) | Core potential (eV) | Valence top (eV) | Conduction bottom (eV) | Top's shift (meV) | Bottom's shift (meV) |
| --- | --- | --- | --- | --- | --- | --- |
| none | 0.0 | −114.5751 | 2.9533 | 4.8617 | 0.0 | 0.0 |
| +xx | −17.1 | −114.6633 | 2.8454 | 4.7278 | −19.6 | −45.6 |
| +yy | −12.3 | −114.6675 | 2.8447 | 4.7096 | −16.2 | −59.7 |
| +zz | −18.2 | −114.6664 | 2.8335 | 4.7242 | −28.5 | −46.2 |
| +yz | 1.3 | −114.5754 | 2.9526 | 4.8645 | −0.4 | +3.1 |
| +xz | 1.1 | −114.5749 | 2.9637 | 4.8715 | +10.2 | +9.6 |
| +xy | 3.6 | −114.5753 | 2.9429 | 4.8614 | −10.2 | −0.1 |

A deformation potential is the size of a level's shift over the strain. AMSET takes each level's own. To sum them up, each level counts by exp(−ΔE/30 meV), where ΔE is its distance from the edge. These levels have 66% of the weight at the holes' edge, with their potentials in eV:

| Level | k | ΔE (meV) | Weight | xx | yy | zz | yz | xz | xy |
| --- | --- | --- | --- | --- | --- | --- | --- | --- | --- |
| V1 | (0.429, 0, 0) | 0 | 0.079 | 1.96 | 1.62 | 2.85 | 0.04 | 1.02 | 1.02 |
| V1 | (−0.429, 0, 0) | 0 | 0.079 | 1.96 | 1.62 | 2.85 | 0.04 | 1.02 | 1.02 |
| V1 | (0.429, 0, −0.333) | 6 | 0.064 | 2.03 | 1.65 | 3.02 | 0.02 | 1.09 | 0.97 |
| V1 | (−0.429, 0, 0.333) | 6 | 0.064 | 2.03 | 1.65 | 3.02 | 0.02 | 1.09 | 0.97 |
| V1 | (0.429, 0, 0.333) | 14 | 0.049 | 1.84 | 1.37 | 1.86 | 0.10 | 0.84 | 1.04 |
| V1 | (−0.429, 0, −0.333) | 14 | 0.049 | 1.84 | 1.37 | 1.86 | 0.10 | 0.84 | 1.04 |
| V1 | (0.286, 0.333, −0.333) | 21 | 0.040 | 1.83 | 1.54 | 3.76 | 0.15 | 1.51 | 0.83 |
| V1 | (−0.286, −0.333, 0.333) | 21 | 0.040 | 1.83 | 1.54 | 3.76 | 0.15 | 1.51 | 0.83 |
| V1 | (0.286, 0, −0.333) | 28 | 0.031 | 1.77 | 1.61 | 3.08 | 0.08 | 1.43 | 0.96 |
| V1 | (−0.286, 0, 0.333) | 28 | 0.031 | 1.77 | 1.61 | 3.08 | 0.08 | 1.43 | 0.96 |
| V1 | (0.286, 0, 0.333) | 33 | 0.026 | 1.36 | 1.26 | 0.96 | 0.31 | 1.02 | 1.11 |
| V1 | (−0.286, 0, −0.333) | 33 | 0.026 | 1.36 | 1.26 | 0.96 | 0.31 | 1.02 | 1.11 |
| V1 | (0.286, 0, 0) | 36 | 0.024 | 1.55 | 1.51 | 1.89 | 0.15 | 0.96 | 1.09 |
| V1 | (−0.286, 0, 0) | 36 | 0.024 | 1.55 | 1.51 | 1.89 | 0.15 | 0.96 | 1.09 |
| V1 | (0.143, 0.333, −0.333) | 48 | 0.016 | 1.52 | 1.63 | 3.51 | 0.07 | 1.75 | 0.92 |
| V1 | (−0.143, −0.333, 0.333) | 48 | 0.016 | 1.52 | 1.63 | 3.51 | 0.07 | 1.75 | 0.92 |

The mean over all the levels is:

```
    1.68     0.99     1.22
    0.99     1.48     0.14
    1.22     0.14     2.57
```

These levels have 100% of the weight at the electrons' edge, with their potentials in eV:

| Level | k | ΔE (meV) | Weight | xx | yy | zz | yz | xz | xy |
| --- | --- | --- | --- | --- | --- | --- | --- | --- | --- |
| C1 | (0, 0, 0) | 0 | 0.748 | 4.56 | 5.97 | 4.62 | 0.31 | 0.96 | 0.01 |
| C1 | (0, 0, 0.333) | 53 | 0.126 | 4.57 | 5.93 | 4.45 | 0.02 | 0.97 | 0.01 |
| C1 | (0, 0, −0.333) | 53 | 0.126 | 4.57 | 5.93 | 4.45 | 0.02 | 0.97 | 0.01 |

The mean over all the levels is:

```
    4.57     0.01     0.97
    0.01     5.96     0.23
    0.97     0.23     4.57
```

### Mobility from the Boltzmann equation

AMSET 0.6.0 sums each state's rate of scattering into all the others, weighted by the overlaps of their orbitals (from the strained runs' mesh, without spin–orbit coupling), and then solves the Boltzmann equation with each state's own time. It counts polar optical phonons, from the permittivities and the one effective phonon above; sound waves, from the deformation potentials and the elastic constants; their piezoelectric fields; and ionised dopants, screened by the carriers. The carriers aren't allowed to screen the phonons' fields. To shorten its table of energies, AMSET is given a gap of 25 kT at most, which shows in the Fermi levels that it prints and lets heat excite too many carriers. That can spoil the conductivity and the Seebeck coefficient of the lightest doping, of which only the mobility is used. The elastic constants from the calculation of the elasticity, in GPa, were:

```
  102.3    63.7    35.8    -6.4    -3.8     3.6
   63.7   147.6    49.0     2.6    -4.3    -0.1
   35.8    49.0    71.5    -2.7   -10.5    10.1
   -6.4     2.6    -2.7    15.9     3.2    -1.0
   -3.8    -4.3   -10.5     3.2    12.5    -5.1
    3.6    -0.1    10.1    -1.0    -5.1    20.8
```

The piezoelectric constants from the calculation of the infrared response, in C/m², with rows for x, y and z and columns for the strains xx, yy, zz, yz, xz and xy, were:

```
    0.066     0.064     0.160     0.192     0.158    -0.092
    0.022     0.051    -0.019     0.100     0.133    -0.165
    0.056     0.102    -0.531     0.162     0.426    -0.138
```

For electrons at 300 K the rates were summed on a 69×25×23 mesh. Its first doping is so light that it stands for the pure crystal, and a negative one means electrons. AMSET printed:

```
DOS parameters:
  ├── emin: -0.13 eV
  ├── emax: 1.26 eV
  ├── dos weight: 2
  └── n points: 323
Generating tetrahedral DOS:
  └── time: 1.3005 s
Intrinsic DOS Fermi level: 0.3231 eV
Calculated Fermi levels:
  conc [cm⁻³]    temp [K]    E_fermi [eV]
-------------  ----------  --------------
    -1.00e+15         300          0.3936
    -3.00e+17         300          0.5363
    -1.00e+18         300          0.5677
    -3.00e+18         300          0.5968
    -1.00e+19         300          0.6304
    -3.00e+19         300          0.6655
    -1.00e+20         300          0.7180
    -3.00e+20         300          0.8032
Calculated Fermi–Dirac cut-offs:
  ├── min: -0.075 eV
  └── max: 1.058 eV
Scattering mechanisms to be calculated: ADP, IMP, PIE, POP
Initializing deformation potential interpolator
Inverse screening length (β) and impurity concentration (Nᵢᵢ):
  conc [cm⁻³]    temp [K]    β² [a₀⁻²]    Nᵢᵢ [cm⁻³]
-------------  ----------  -----------  ------------
    -1.00e+15         300     2.40e-07      1.00e+15
    -3.00e+17         300     5.08e-05      3.00e+17
    -1.00e+18         300     1.68e-04      1.00e+18
    -3.00e+18         300     4.90e-04      3.00e+18
    -1.00e+19         300     1.50e-03      1.00e+19
    -3.00e+19         300     3.70e-03      3.00e+19
    -1.00e+20         300     8.00e-03      1.00e+20
    -3.00e+20         300     1.20e-02      3.00e+20
Initializing POP scattering
  ├── average N_po: 0.7303
  ├── ω_po: 33.88 2π THz
  └── ħω: 0.0223 eV
Forking 16 processes to calculate scattering
  └── time: 0.9731 s
Scattering information:
  └── # ir k-points: 19838
Calculating rates for spin-up band 1
  ├── # k-points within Fermi–Dirac cut-offs: 0
  └── time: 0.0471 s
Calculating rates for spin-up band 2
  ├── # k-points within Fermi–Dirac cut-offs: 12477
  └── time: 1078.1424 s
Interpolating missing scattering rates
  └── time: 0.1656 s
Filling scattering rates [s⁻¹] outside FD cutoffs with:
  conc [cm⁻³]    temp [K]       ADP       IMP       PIE       POP
-------------  ----------  --------  --------  --------  --------
    -1.00e+15         300  9.50e+12  3.02e+10  2.29e+12  4.88e+14
    -3.00e+17         300  9.50e+12  8.48e+11  2.29e+12  4.88e+14
    -1.00e+18         300  9.50e+12  1.86e+12  2.29e+12  4.88e+14
    -3.00e+18         300  9.50e+12  3.80e+12  2.29e+12  4.88e+14
    -1.00e+19         300  9.50e+12  7.82e+12  2.29e+12  4.87e+14
    -3.00e+19         300  9.50e+12  1.41e+13  2.29e+12  4.87e+14
    -1.00e+20         300  9.50e+12  2.66e+13  2.29e+12  4.85e+14
    -3.00e+20         300  9.50e+12  5.58e+13  2.29e+12  4.82e+14
Calculating conductivity, Seebeck, and electronic thermal conductivity
  └── time: 0.9241 s
Calculating overall mobility
  └── time: 0.6827 s
Average conductivity (σ), Seebeck (S) and mobility (μ) results:
  conc [cm⁻³]    temp [K]    σ [S/m]    S [µV/K]    μ [cm²/Vs]
-------------  ----------  ---------  ----------  ------------
    -1.00e+15         300   1.16e-01   -9.89e+02           6.0
    -3.00e+17         300   2.78e+01   -5.52e+02           5.8
    -1.00e+18         300   9.04e+01   -4.50e+02           5.6
    -3.00e+18         300   2.62e+02   -3.59e+02           5.5
    -1.00e+19         300   8.29e+02   -2.61e+02           5.2
    -3.00e+19         300   2.30e+03   -1.79e+02           4.8
    -1.00e+20         300   6.81e+03   -1.03e+02           4.2
    -3.00e+20         300   1.84e+04   -5.27e+01           3.8
```

Without the dopants' scattering, the mobility that it returned for the pure crystal is, in cm²/(V s):

```
    6.32     1.47    -1.11
    1.47    10.31     0.06
   -1.11     0.06     1.29
```

Its mean is 5.97, and a coarser mesh of 53×19×17 gives 6.21. Single entries are less sure, and any that symmetry forbids come from the mesh. By how much the mobility falls as each cause's rates rise, the scattering is 95% by polar optical phonons, 3% by sound waves' deformation of the bands and 2% by sound waves' piezoelectric fields. With a mass of 0.713 mₑ the time between collisions is τ = μm/e = 2.4 fs. The thermal speed √(3kT/m) is 1.4 Å/fs, so the free path is 3.4 Å. That is only a few atomic spacings, so band transport is doubtful here. AMSET's two meshes together took 1385 s on 16 CPUs (AMD EPYC).

| Electrons per cm³ | Fermi level into the band (eV) | μ xx | μ yy | μ zz | Mean μ | Mean without the dopants' scattering |
| --- | --- | --- | --- | --- | --- | --- |
| 3×10¹⁷ | −0.110 | 6.12 | 10.0 | 1.23 | 5.78 | 5.96 |
| 10¹⁸ | −0.079 | 5.97 | 9.77 | 1.19 | 5.64 | 5.93 |
| 3×10¹⁸ | −0.050 | 5.77 | 9.46 | 1.14 | 5.46 | 5.84 |
| 10¹⁹ | −0.016 | 5.45 | 9.03 | 1.04 | 5.17 | 5.58 |
| 3×10¹⁹ | +0.019 | 5.00 | 8.47 | 0.857 | 4.78 | 5.15 |
| 10²⁰ | +0.072 | 4.39 | 7.82 | 0.535 | 4.25 | 4.66 |
| 3×10²⁰ | +0.157 | 3.70 | 7.48 | 0.290 | 3.82 | 4.43 |

For electrons at 600 K the rates were summed on a 49×19×17 mesh. Its first doping is so light that it stands for the pure crystal, and a negative one means electrons. AMSET printed:

```
Average conductivity (σ), Seebeck (S) and mobility (μ) results:
  conc [cm⁻³]    temp [K]    σ [S/m]    S [µV/K]    μ [cm²/Vs]
-------------  ----------  ---------  ----------  ------------
    -1.00e+15         600   7.41e-02   -1.02e+03           2.4
    -3.00e+17         600   1.13e+01   -6.53e+02           2.4
    -1.00e+18         600   3.75e+01   -5.50e+02           2.3
    -3.00e+18         600   1.11e+02   -4.56e+02           2.3
    -1.00e+19         600   3.64e+02   -3.54e+02           2.3
    -3.00e+19         600   1.06e+03   -2.63e+02           2.2
    -1.00e+20         600   3.33e+03   -1.70e+02           2.1
    -3.00e+20         600   8.94e+03   -9.82e+01           1.9
```

Without the dopants' scattering, the mobility that it returned for the pure crystal is, in cm²/(V s):

```
    2.36     0.68    -0.29
    0.68     4.43     0.01
   -0.29     0.01     0.33
```

Its mean is 2.37, and a coarser mesh of 39×15×13 gives 2.48. By how much the mobility falls as each cause's rates rise, the scattering is 96% by polar optical phonons, 3% by sound waves' deformation of the bands and 1% by sound waves' piezoelectric fields. With a mass of 0.819 mₑ the time between collisions is τ = μm/e = 1.1 fs. The thermal speed √(3kT/m) is 1.8 Å/fs, so the free path is 2.0 Å. That is no more than an atomic spacing, so the Boltzmann equation has failed here, and the value shows only that the mobility is low. AMSET's two meshes together took 1361 s on 16 CPUs (AMD EPYC).

| Electrons per cm³ | Fermi level into the band (eV) | μ xx | μ yy | μ zz | Mean μ | Mean without the dopants' scattering |
| --- | --- | --- | --- | --- | --- | --- |
| 3×10¹⁷ | −0.279 | 2.34 | 4.40 | 0.319 | 2.36 | 2.37 |
| 10¹⁸ | −0.217 | 2.33 | 4.38 | 0.315 | 2.34 | 2.37 |
| 3×10¹⁸ | −0.160 | 2.30 | 4.34 | 0.309 | 2.32 | 2.36 |
| 10¹⁹ | −0.096 | 2.25 | 4.26 | 0.296 | 2.27 | 2.34 |
| 3×10¹⁹ | −0.034 | 2.18 | 4.17 | 0.272 | 2.20 | 2.30 |
| 10²⁰ | +0.044 | 2.01 | 4.00 | 0.217 | 2.08 | 2.19 |
| 3×10²⁰ | +0.144 | 1.68 | 3.75 | 0.153 | 1.86 | 2.00 |

For electrons at 900 K the rates were summed on a 41×15×15 mesh. Its first doping is so light that it stands for the pure crystal, and a negative one means electrons. AMSET printed:

```
Average conductivity (σ), Seebeck (S) and mobility (μ) results:
  conc [cm⁻³]    temp [K]    σ [S/m]    S [µV/K]    μ [cm²/Vs]
-------------  ----------  ---------  ----------  ------------
    -1.00e+15         900   6.07e-02   -1.07e+03           1.4
    -3.00e+17         900   6.51e+00   -7.05e+02           1.4
    -1.00e+18         900   2.16e+01   -6.01e+02           1.3
    -3.00e+18         900   6.44e+01   -5.07e+02           1.3
    -1.00e+19         900   2.12e+02   -4.05e+02           1.3
    -3.00e+19         900   6.21e+02   -3.12e+02           1.3
    -1.00e+20         900   1.96e+03   -2.14e+02           1.2
    -3.00e+20         900   5.18e+03   -1.32e+02           1.1
    -1.00e+21         900   1.10e+04   -4.99e+01           0.7
```

Without the dopants' scattering, the mobility that it returned for the pure crystal is, in cm²/(V s):

```
    1.25     0.42    -0.13
    0.42     2.68     0.00
   -0.13     0.00     0.15
```

Its mean is 1.36, and a coarser mesh of 33×13×11 gives 1.39. By how much the mobility falls as each cause's rates rise, the scattering is 96% by polar optical phonons, 3% by sound waves' deformation of the bands and 1% by sound waves' piezoelectric fields. With a mass of 0.957 mₑ the time between collisions is τ = μm/e = 0.74 fs. The thermal speed √(3kT/m) is 2.1 Å/fs, so the free path is 1.5 Å. That is no more than an atomic spacing, so the Boltzmann equation has failed here, and the value shows only that the mobility is low. AMSET's two meshes together took 2043 s on 16 CPUs (AMD EPYC).

| Electrons per cm³ | Fermi level into the band (eV) | μ xx | μ yy | μ zz | Mean μ | Mean without the dopants' scattering |
| --- | --- | --- | --- | --- | --- | --- |
| 3×10¹⁷ | −0.472 | 1.25 | 2.67 | 0.149 | 1.35 | 1.36 |
| 10¹⁸ | −0.379 | 1.24 | 2.66 | 0.148 | 1.35 | 1.36 |
| 3×10¹⁸ | −0.293 | 1.23 | 2.64 | 0.146 | 1.34 | 1.36 |
| 10¹⁹ | −0.198 | 1.21 | 2.61 | 0.143 | 1.32 | 1.35 |
| 3×10¹⁹ | −0.110 | 1.18 | 2.56 | 0.136 | 1.29 | 1.33 |
| 10²⁰ | −0.004 | 1.10 | 2.45 | 0.121 | 1.22 | 1.27 |
| 3×10²⁰ | +0.113 | 0.911 | 2.22 | 0.0981 | 1.08 | 1.13 |
| 10²¹ | +0.289 | 0.473 | 1.52 | 0.0762 | 0.690 | 0.740 |

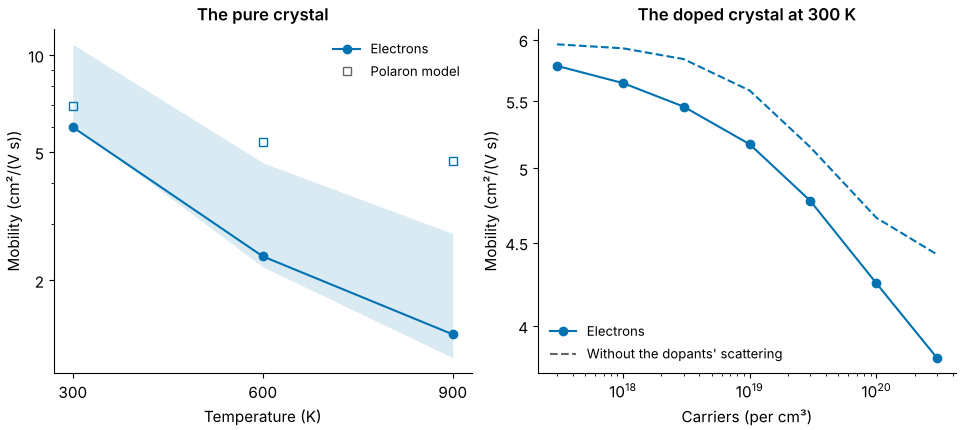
The mobility of electrons in In3Ag3N4O16 (S10), from the Boltzmann equation with calculated scattering rates. Lines are means over the three directions, and the shading on the left runs from the worst direction to the best, leaving out any along which the mass is over 3 at 300 K. Open squares are the polaron model's values, which count polar phonons alone and keep the mass at 300 K. On the right each carrier comes from one singly charged dopant. The free path is too short for the Boltzmann equation for electrons at 600 and 900 K.

### Rates of scattering

A carrier can emit a polar phonon only once it has that much energy, so that rate steps up there. Dopants scatter slow carriers most.

At 300 K AMSET returned these rates for electrons, per ps, averaged over the states in each range of energy. The dopants' are for 10¹⁹ per cm³.

| Energy from the edge (eV) | States | Deformation | Dopants | Piezoelectric | Polar phonons |
| --- | --- | --- | --- | --- | --- |
| 0.006 | 25 | 4.39 | 62.5 | 14.6 | 208 |
| 0.016 | 42 | 7.64 | 52.8 | 8.87 | 200 |
| 0.025 | 46 | 9.43 | 44.8 | 6.79 | 256 |
| 0.034 | 72 | 10.8 | 38.5 | 5.88 | 416 |
| 0.043 | 76 | 12.0 | 33.6 | 5.30 | 454 |
| 0.054 | 88 | 13.5 | 30.4 | 5.08 | 484 |
| 0.063 | 124 | 15.0 | 28.2 | 5.12 | 495 |
| 0.072 | 138 | 18.8 | 40.0 | 7.83 | 483 |
| 0.083 | 140 | 18.0 | 32.4 | 6.05 | 507 |
| 0.092 | 144 | 17.5 | 25.7 | 5.03 | 562 |
| 0.102 | 160 | 16.2 | 19.1 | 4.25 | 575 |
| 0.111 | 148 | 15.9 | 16.4 | 3.80 | 557 |
| 0.121 | 160 | 14.6 | 14.5 | 3.38 | 539 |
| 0.131 | 166 | 14.6 | 13.1 | 3.25 | 530 |
| 0.141 | 154 | 14.1 | 11.0 | 2.92 | 505 |
| 0.150 | 164 | 13.3 | 10.0 | 2.68 | 498 |
| 0.160 | 172 | 13.3 | 9.46 | 2.61 | 495 |
| 0.170 | 190 | 13.0 | 8.53 | 2.45 | 484 |
| 0.179 | 146 | 12.2 | 7.77 | 2.32 | 473 |
| 0.189 | 168 | 11.9 | 7.57 | 2.20 | 475 |
| 0.199 | 214 | 12.8 | 6.83 | 2.16 | 467 |
| 0.208 | 192 | 11.5 | 6.59 | 2.01 | 461 |
| 0.218 | 204 | 11.6 | 6.31 | 1.98 | 460 |
| 0.228 | 182 | 11.0 | 5.79 | 1.91 | 457 |

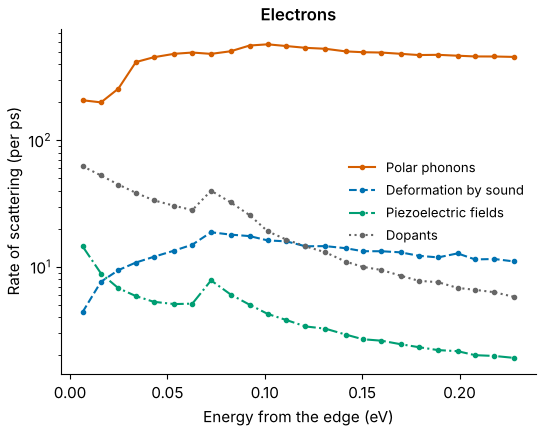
The rates at which electrons in In3Ag3N4O16 (S10) are scattered at 300 K, by cause, averaged over the states at each energy. The dopants' rate is for the doping that the table gives.

### The undoped crystal, and its dopants

A band holds carriers as N = 2(m kT/2πħ²)^(3/2) levels at its edge would, with m the density-of-states mass above. Heat then excites nᵢ = √(N_c N_v) exp(−E_g/2kT) of each kind. The gap is 1.903 + 2.599 = 4.502 eV, with the correction from the dielectric-dependent hybrid of r²SCAN, and is kept at its value for atoms at rest. Hybrids differ in how much exact exchange they mix in, and so in the gap. In the calculation of this polymorph's optics, HSE06 widens it by 3.158 − 1.865 = 1.293 eV. That would multiply nᵢ at 300 K by exp((2.599 − 1.293) eV/2kT), which is about 9.3×10¹⁰, and shows how uncertain nᵢ is.

| T (K) | N_c (per cm³) | N_v (per cm³) | E_g/2kT | nᵢ (per cm³) | Fermi level above the valence top (eV) |
| --- | --- | --- | --- | --- | --- |
| 300 | 2.28×10¹⁹ | 8.40×10²⁰ | 87.08 | 2.10×10⁻¹⁸ | 2.298 |
| 600 | 7.03×10¹⁹ | 2.02×10²¹ | 43.54 | 46.5 | 2.338 |
| 900 | 1.38×10²⁰ | 3.13×10²¹ | 29.03 | 1.63×10⁸ | 2.372 |

A singly charged acceptor that kept the band's shape would hold one of its holes as a hydrogen atom does. With the mean static permittivity of 11.52, it is bound by 13.606 eV × 9.31/11.52² = 955 meV, at a radius of 0.529 Å × 11.52/9.31 = 0.65 Å. That is under 5 Å, too small for this picture, so the real level depends on the dopant and is likely to be deep.

A singly charged donor that kept the band's shape would hold one of its electrons as a hydrogen atom does. With the mean static permittivity of 11.52, it is bound by 13.606 eV × 0.713/11.52² = 73.2 meV, at a radius of 0.529 Å × 11.52/0.713 = 8.5 Å. The band is far from round, and a carrier that can't spread along one axis is bound more tightly, so this is rough.

Doping fills the band, which moves the absorption edge up once the Fermi level is inside it, and the free carriers reflect light below their plasma energy ħ√((σ/τ)/(ε_vac ε∞)), where ε_vac is the vacuum's permittivity. Carriers with a mass over 3 are left out. With a mean ε∞ of 3.62, at 300 K:

| Carriers | Per cm³ | Fermi level into the band (eV) | Mean σ/τ (10¹⁶ S/(m s)) | Plasma energy (eV) |
| --- | --- | --- | --- | --- |
| electrons | 10¹⁸ | −0.080 | 3.95 | 0.0231 |
| electrons | 10¹⁹ | −0.018 | 39.1 | 0.0727 |
| electrons | 10²⁰ | +0.070 | 359 | 0.220 |
| electrons | 10²¹ | +0.340 | 2070 | 0.529 |

### The Hall effect

With one kind of carrier alone, a Hall measurement gives n/r in place of the carriers' density n. With one time between collisions, the factor r is 1 for a single parabolic band, and departs from it where bands are warped or where light and heavy carriers conduct together. The sums were taken on a mesh of 147×55×49. For each carrier, S is the sum of v²(−∂f/∂E) along an axis, in 1/mₑ, and A is that of the slopes times the band's curvature in the plane of two axes, in 1/mₑ². For a field along axis 3, r₃ = A₁₂/(S₁S₂), and likewise for the others. None is given where the carriers would have to move along an axis with a mass over 3, since they would hop. A time that changes with energy would raise r.

For electrons, axes 1, 2 and 3 lie along (−0.33, −0.94, 0.03), (−0.92, 0.33, 0.20) and [1 0 1].

| T (K) | Per cm³ | S₁ | S₂ | S₃ | A₂₃ | A₁₃ | A₁₂ | r₃ |
| --- | --- | --- | --- | --- | --- | --- | --- | --- |
| 300 | 10¹⁷ | 2.595 | 1.383 | 0.2283 | 0.3037 | 0.6017 | 3.617 | 1.01 |
| 300 | 10¹⁹ | 2.580 | 1.360 | 0.2182 | 0.2826 | 0.5721 | 3.538 | 1.01 |
| 300 | 10²⁰ | 2.471 | 1.196 | 0.1514 | 0.1446 | 0.3794 | 2.983 | 1.01 |
| 600 | 10¹⁷ | 2.391 | 1.123 | 0.1497 | 0.1409 | 0.3681 | 2.764 | 1.03 |
| 600 | 10¹⁹ | 2.382 | 1.112 | 0.1462 | 0.1337 | 0.3577 | 2.726 | 1.03 |
| 600 | 10²⁰ | 2.301 | 1.015 | 0.1212 | 0.08193 | 0.2822 | 2.413 | 1.03 |
| 900 | 10¹⁷ | 2.118 | 0.8989 | 0.1168 | 0.07234 | 0.2527 | 2.081 | 1.10 |
| 900 | 10¹⁹ | 2.109 | 0.8910 | 0.1154 | 0.06937 | 0.2480 | 2.056 | 1.10 |
| 900 | 10²⁰ | 2.030 | 0.8226 | 0.1047 | 0.04698 | 0.2114 | 1.846 | 1.11 |

### Limits

A mass's error bar is its largest change when a tenth of the k-points is left out of the fit. An error bar on a value with calculated scattering is its change on a coarser mesh. That covers the sampling alone, and not the functional or the model. The electrons' coupling to polar phonons is α = 3.8, and AMSET's rates are only of the first order in it, so their mobility from the Boltzmann equation is rough. Along [1 0 1] the electrons' mass is over 3, so their motion that way would be by hopping, and band transport's values along it aren't to be believed. At 600 and 900 K the electrons' free path is no more than an atomic spacing, so the Boltzmann equation fails there, with all that rests on it. Spin–orbit coupling is left out of S10, though heavy elements make up much of a band edge in the run that relaxed the cell, so that side's mass is uncertain. No Boltzmann mobility is given for holes. The holes' conductivity mass is over 3 electron masses, so they would go only about an atomic spacing between collisions, and band transport doesn't describe them. Scattering by optical phonons' short-range forces, by other defects and by grain boundaries is left out, which makes a mobility too high. AMSET counts each collision with a polar phonon in full, though most only deflect a carrier slightly, which makes it too low. These mobilities are of carriers that stay in their bands. One that traps itself on a site hops in every direction, and its band's mobility then doesn't apply. AMSET can't tell whether that happens. Whether the crystal can be doped is a question for its defects.

## The gap against temperature of In3Ag3N4O16 in polymorph S10

Structure: S10 (P1), 26 atoms

Atoms move even at 0 K, and that moves the band edges. The shift is found here by freezing the motion. In a supercell every phonon is given its root mean square amplitude at a temperature, with a random sign, and DFT gives the levels of that one arrangement. Each pattern of signs is calculated forward and reversed, which cancels every term that is odd in the displacements, and several patterns show how much is left of the cross terms between modes. The same signs serve at every temperature. Freezing the atoms is sound between levels that lie far more than a phonon's energy apart, and is rough for closer ones.

The levels are from VASP with r²SCAN+rVV10 at a cutoff of 500 eV. The density is summed at the one wave vector (¼, ¼, ¼) of the supercell, which can split degenerate levels a little, and the wave vectors of the band edges are added with no weight. The weighted point alone sets the Fermi level, so the occupations that VASP prints at the others mean nothing, and the edges are found by counting bands. Only differences from the same supercell at rest are used. A single edge's shift is measured from the cell's mean electrostatic potential, and only the gap's is free of that reference.

### The supercells and their phonons

A displaced supercell samples only the phonons whose waves fit it, so it should be wide in every direction. Among the multiples of the cell of its size, the roundest was taken, and a smaller one to show how much the size matters.

| Supercell | Atoms | Rows, in the cell's vectors | Lengths (Å) | Volume (Å³) |
| --- | --- | --- | --- | --- |
| Main | 130 | 2 −1 0; 3 1 0; 1 1 1 | 12.46, 12.65, 13.23 | 1604 |
| Small | 52 | 2 0 0; 1 1 0; 0 0 1 | 6.77, 9.46, 10.39 | 642 |

The phonons come from PET-MAD, a potential learned from r²SCAN, which is the one meant here unless another is named, by displacements of 0.02 Å at DFT's lattice. Its atoms were first relaxed, and moved by at most 0.100 Å. The modes are then laid on DFT's own positions. The main supercell has 387 modes besides the translations, of which 6 lie under 0.25 THz or are imaginary and are given no amplitude. Their frequencies in THz are:

```
1.23i 1.23i 0.21i 0.21i 0.19 0.19 0.82 0.82 0.93 0.94 0.94 1.01 1.01 1.05 1.16 1.24
1.24 1.29 1.29 1.29 1.30 1.30 1.35 1.42 1.42 1.46 1.52 1.52 1.64 1.64 1.66 1.66
1.74 1.75 1.75 1.84 1.84 1.87 1.87 1.93 1.93 1.95 1.96 1.98 1.98 2.02 2.02 2.02
2.15 2.15 2.19 2.19 2.23 2.23 2.29 2.31 2.31 2.38 2.38 2.41 2.41 2.48 2.52 2.57
2.57 2.61 2.61 2.68 2.68 2.68 2.76 2.76 2.81 2.81 2.93 2.93 2.95 3.03 3.03 3.05
3.05 3.25 3.28 3.28 3.35 3.35 3.37 3.42 3.42 3.43 3.43 3.50 3.53 3.63 3.63 3.63
3.63 3.68 3.71 3.77 3.77 3.77 3.77 3.87 3.87 3.90 3.90 3.98 3.98 4.00 4.05 4.05
4.05 4.05 4.11 4.11 4.18 4.18 4.20 4.20 4.20 4.22 4.22 4.31 4.32 4.32 4.34 4.34
4.41 4.41 4.41 4.41 4.41 4.59 4.59 4.61 4.61 4.66 4.66 4.70 4.74 4.74 4.77 4.81
4.81 4.83 4.90 4.90 4.92 4.92 4.99 5.03 5.03 5.04 5.04 5.10 5.10 5.13 5.15 5.15
5.26 5.26 5.29 5.29 5.34 5.37 5.37 5.46 5.51 5.51 5.61 5.61 6.05 6.05 6.09 6.09
6.17 6.23 6.23 6.35 6.39 6.57 6.57 6.64 6.64 6.67 6.67 6.82 6.84 6.84 6.89 6.89
6.90 6.90 7.01 7.10 7.10 7.25 7.25 7.27 7.34 7.34 7.36 7.36 7.45 7.54 7.54 7.65
7.65 7.70 7.71 7.71 8.08 8.08 8.11 8.11 8.28 10.20 10.20 10.23 10.49 10.49 10.97 11.91
11.91 12.01 12.01 12.64 12.64 12.95 13.01 13.44 13.44 13.50 13.50 13.73 13.73 13.92 14.00 14.00
14.36 14.36 15.01 15.01 15.05 15.25 15.25 15.58 16.88 16.88 17.52 17.56 17.56 18.03 18.03 18.07
18.07 18.43 18.75 18.75 18.79 18.79 20.92 20.92 20.93 20.95 20.95 20.95 20.95 20.96 20.96 20.99
21.03 21.03 21.06 21.06 21.07 21.10 21.10 21.13 21.13 21.13 21.14 21.14 21.15 21.15 21.26 21.27
21.27 21.30 21.30 21.36 21.60 21.60 21.60 21.60 21.60 22.28 22.28 22.31 22.31 22.31 22.33 22.33
22.36 22.36 22.37 23.05 23.05 23.06 23.07 23.07 23.11 23.11 23.17 23.17 23.18 23.21 23.29 23.29
23.37 23.38 23.38 23.42 23.42 23.44 23.44 31.05 31.05 31.14 31.14 31.16 31.75 31.75 31.76 31.77
31.77 32.06 32.06 32.14 32.14 32.15 32.15 32.15 32.20 32.20 32.22 37.81 37.81 38.48 38.48 38.78
38.81 38.81 39.22 39.22 39.28 39.55 39.55 39.66 39.66 39.93 40.11 40.11 40.76 40.76 41.00 41.09
41.09 41.39 41.39 41.46 41.46 41.61 41.90 41.90 42.18 42.87 42.87 42.95 42.95 43.05 43.56 43.56
43.94 43.94 44.07
```

A mode of angular frequency ω has the mean square amplitude σ² = (ħ/2ω) coth(ħω/2kT), in coordinates weighted by the square root of the mass. Summed over the modes, that gives each element's root mean square displacement along one axis, in pm:

| T (K) | N | O | Ag | In |
| --- | --- | --- | --- | --- |
| 0 | 5.7 | 7.0 | 4.8 | 3.6 |
| 75 | 6.7 | 8.6 | 7.1 | 4.8 |
| 150 | 8.4 | 10.9 | 9.7 | 6.3 |
| 300 | 11.2 | 14.7 | 13.6 | 8.8 |
| 600 | 15.6 | 20.6 | 19.2 | 12.3 |

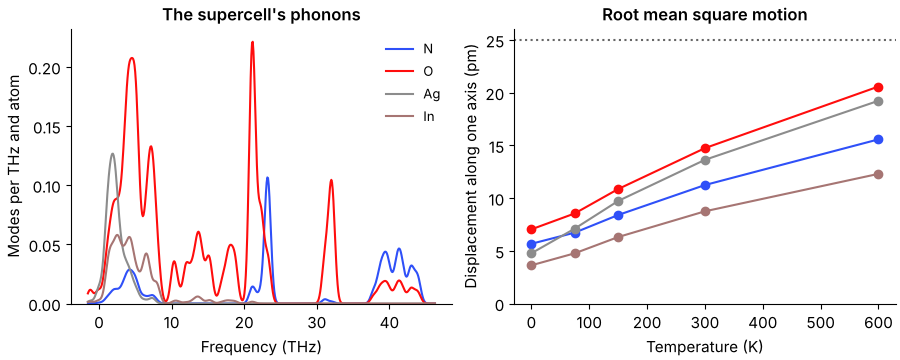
The phonons from which the supercell of 130 atoms is displaced, divided among the elements by their shares of each mode's kinetic energy (left), and each element's harmonic motion (right). Temperatures at which any element passes the dotted line aren't used.

Harmonic motion is taken as a guide only up to 25 pm, and the supercells are displaced as at 0, 300 and 600 K.

### The main supercell, of 130 atoms

At rest its 1060 electrons fill 530 bands. VASP's settings, its cycles and its levels round the gap were:

```
ENCUT = 500
EDIFF = 3.9e-05
NBANDS = 647
ISMEAR = 0
SIGMA = 0.02
METAGGA = R2SCAN
LUSE_VDW = True
BPARAM = 11.95
CPARAM = 0.0093
ISYM = -1
```

```
       N       E                     dE             d eps       ncg     rms          rms(c)
DAV:   1    -0.134861677667E+04   -0.13486E+04   -0.23953E+01  7080   0.224E+01    0.719E+00
DAV:   2    -0.134834541868E+04    0.27136E+00   -0.23963E+00  7800   0.101E+01    0.444E+00
DAV:   3    -0.134837284318E+04   -0.27424E-01   -0.79999E-01  7740   0.368E+00    0.303E+00
DAV:   4    -0.134837262061E+04    0.22257E-03   -0.12916E-01  7635   0.233E+00    0.163E+00
DAV:   5    -0.134837553774E+04   -0.29171E-02   -0.31478E-02  7815   0.722E-01    0.331E-01
DAV:   6    -0.134837570758E+04   -0.16984E-03   -0.85383E-03  7515   0.636E-01    0.324E-01
DAV:   7    -0.134837572308E+04   -0.15501E-04   -0.28347E-03  7485   0.232E-01    0.144E-01
DAV:   8    -0.134837574042E+04   -0.17339E-04   -0.76188E-04  5370   0.151E-01    0.723E-02
DAV:   9    -0.134837572088E+04    0.19543E-04   -0.22419E-04  4515   0.944E-02    0.328E-02
DAV:  10    -0.134837572641E+04   -0.55305E-05   -0.76386E-05  3330   0.768E-02    0.189E-02
DAV:  11    -0.134837573284E+04   -0.64260E-05   -0.31140E-05  3195   0.622E-02    0.395E-03
DAV:  12    -0.134837573500E+04   -0.21638E-05   -0.22440E-05  3195   0.524E-02
   1 F= -.13483757E+04 E0= -.13483757E+04  d E =-.333119E-21
```

```
 k-point     2 :       0.0000   -0.5000   -0.5000
  band No.  band energies     occupation
    525       2.7257      2.00000
    526       2.8590      2.00000
    527       2.8590      2.00000
    528       2.8835      2.00000
    529       2.8835      2.00000
    530       2.9503      2.00000
    531       5.2547      0.00000
    532       5.2547      0.00000
    533       5.3669      0.00000
    534       5.3669      0.00000
    535       5.4306      0.00000
    536       5.5309      0.00000
 k-point     3 :       0.0000    0.0000    0.0000
  band No.  band energies     occupation
    525       2.7479      2.00000
    526       2.8379      2.00000
    527       2.8913      2.00000
    528       2.8913      2.00000
    529       2.8933      2.00000
    530       2.8933      2.00000
    531       4.8146      0.00000
    532       5.3965      0.00000
    533       5.3965      0.00000
    534       5.4738      0.00000
    535       5.4738      0.00000
    536       5.5628      0.00000
```

In the supercell's zone the valence edge lies at (0, −0.5, −0.5), and the conduction edge at Γ. The gap at rest is 4.8146 − 2.9503 = 1.8643 eV, the energy is −1348.3757 eV, and the root mean square force 0.018 eV/Å.

Vibrations mix levels that are closer than a phonon's energy, which here reaches 182 meV. So each edge is followed as the mean of a group of levels, cut off at the widest spacing that starts within 100 meV of the edge and ends beyond 35 meV. That is the mean of 5 levels within 0.091 eV for the valence edge, at 2.8871 eV, and one level for the conduction edge, at 4.8146 eV. Their separation at rest is 1.9275 eV, and its change is taken as the gap's shift.

#### Main supercell at 0 K

Pattern 1, forward: 12 cycles, energy −1342.8233 eV, root mean square force 1.239 eV/Å.

```
 k-point     2 :       0.0000   -0.5000   -0.5000
  band No.  band energies     occupation
    525       2.9100      2.00000
    526       2.9801      2.00000
    527       2.9970      2.00000
    528       3.0477      2.00000
    529       3.1018      2.00000
    530       3.1362      2.00000
    531       5.1044      0.00000
    532       5.2104      0.00000
    533       5.2264      0.00000
    534       5.2640      0.00000
    535       5.3304      0.00000
    536       5.3915      0.00000
 k-point     3 :       0.0000    0.0000    0.0000
  band No.  band energies     occupation
    525       2.9048      2.00000
    526       2.9441      2.00000
    527       3.0132      2.00000
    528       3.0348      2.00000
    529       3.0905      2.00000
    530       3.1352      2.00000
    531       4.7520      0.00000
    532       5.2002      0.00000
    533       5.2657      0.00000
    534       5.3454      0.00000
    535       5.3996      0.00000
    536       5.4264      0.00000
```

Pattern 1, reversed: 12 cycles, energy −1342.8808 eV, root mean square force 1.241 eV/Å.

```
 k-point     2 :       0.0000   -0.5000   -0.5000
  band No.  band energies     occupation
    525       2.7647      2.00000
    526       2.8134      2.00000
    527       2.8157      2.00000
    528       2.8419      2.00000
    529       2.8730      2.00000
    530       2.9877      2.00000
    531       4.9005      0.00000
    532       5.0228      0.00000
    533       5.1605      0.00000
    534       5.2438      0.00000
    535       5.3482      0.00000
    536       5.3851      0.00000
 k-point     3 :       0.0000    0.0000    0.0000
  band No.  band energies     occupation
    525       2.7629      2.00000
    526       2.8023      2.00000
    527       2.8229      2.00000
    528       2.8511      2.00000
    529       2.8656      2.00000
    530       2.9822      2.00000
    531       4.7251      0.00000
    532       5.0358      0.00000
    533       5.0920      0.00000
    534       5.1634      0.00000
    535       5.3310      0.00000
    536       5.4255      0.00000
```

Pattern 2, forward: 12 cycles, energy −1342.7619 eV, root mean square force 1.306 eV/Å.

```
 k-point     2 :       0.0000   -0.5000   -0.5000
  band No.  band energies     occupation
    525       2.7750      2.00000
    526       2.8255      2.00000
    527       2.8635      2.00000
    528       3.0365      2.00000
    529       3.0679      2.00000
    530       3.1546      2.00000
    531       5.0907      0.00000
    532       5.1337      0.00000
    533       5.1998      0.00000
    534       5.2240      0.00000
    535       5.3255      0.00000
    536       5.3729      0.00000
 k-point     3 :       0.0000    0.0000    0.0000
  band No.  band energies     occupation
    525       2.7649      2.00000
    526       2.8135      2.00000
    527       2.8590      2.00000
    528       3.0344      2.00000
    529       3.0677      2.00000
    530       3.1485      2.00000
    531       4.7655      0.00000
    532       5.1682      0.00000
    533       5.1926      0.00000
    534       5.2271      0.00000
    535       5.3979      0.00000
    536       5.4054      0.00000
```

Pattern 2, reversed: 12 cycles, energy −1343.0184 eV, root mean square force 1.187 eV/Å.

```
 k-point     2 :       0.0000   -0.5000   -0.5000
  band No.  band energies     occupation
    525       2.8429      2.00000
    526       2.8566      2.00000
    527       2.8926      2.00000
    528       2.9523      2.00000
    529       3.1843      2.00000
    530       3.3380      2.00000
    531       5.0509      0.00000
    532       5.1463      0.00000
    533       5.1979      0.00000
    534       5.2937      0.00000
    535       5.4006      0.00000
    536       5.4275      0.00000
 k-point     3 :       0.0000    0.0000    0.0000
  band No.  band energies     occupation
    525       2.8442      2.00000
    526       2.8501      2.00000
    527       2.8834      2.00000
    528       2.9383      2.00000
    529       3.1818      2.00000
    530       3.3360      2.00000
    531       4.7565      0.00000
    532       5.0752      0.00000
    533       5.2524      0.00000
    534       5.3572      0.00000
    535       5.4545      0.00000
    536       5.4789      0.00000
```

Pattern 3, forward: 12 cycles, energy −1342.8562 eV, root mean square force 1.234 eV/Å.

```
 k-point     2 :       0.0000   -0.5000   -0.5000
  band No.  band energies     occupation
    525       2.7959      2.00000
    526       2.8415      2.00000
    527       2.9297      2.00000
    528       3.0180      2.00000
    529       3.0956      2.00000
    530       3.0992      2.00000
    531       4.9097      0.00000
    532       5.1169      0.00000
    533       5.1630      0.00000
    534       5.2007      0.00000
    535       5.2969      0.00000
    536       5.3503      0.00000
 k-point     3 :       0.0000    0.0000    0.0000
  band No.  band energies     occupation
    525       2.8123      2.00000
    526       2.8656      2.00000
    527       2.9070      2.00000
    528       3.0224      2.00000
    529       3.0717      2.00000
    530       3.1055      2.00000
    531       4.7608      0.00000
    532       4.9489      0.00000
    533       5.2059      0.00000
    534       5.2273      0.00000
    535       5.2569      0.00000
    536       5.3773      0.00000
```

Pattern 3, reversed: 12 cycles, energy −1342.8417 eV, root mean square force 1.279 eV/Å.

```
 k-point     2 :       0.0000   -0.5000   -0.5000
  band No.  band energies     occupation
    525       2.8179      2.00000
    526       2.8639      2.00000
    527       2.8821      2.00000
    528       2.8895      2.00000
    529       2.9860      2.00000
    530       3.2766      2.00000
    531       4.9925      0.00000
    532       5.1913      0.00000
    533       5.2310      0.00000
    534       5.3392      0.00000
    535       5.4088      0.00000
    536       5.4759      0.00000
 k-point     3 :       0.0000    0.0000    0.0000
  band No.  band energies     occupation
    525       2.8011      2.00000
    526       2.8684      2.00000
    527       2.8820      2.00000
    528       2.9062      2.00000
    529       2.9659      2.00000
    530       3.2689      2.00000
    531       4.7587      0.00000
    532       5.0366      0.00000
    533       5.3476      0.00000
    534       5.3869      0.00000
    535       5.4239      0.00000
    536       5.4783      0.00000
```

| Pattern | Separation, forward (eV) | Reversed (eV) | Their mean (eV) | Less that at rest (meV) | Valence edge's shift (meV) | Conduction edge's shift (meV) |
| --- | --- | --- | --- | --- | --- | --- |
| 1 | 1.6994 | 1.8588 | 1.7791 | −148.4 | +72.4 | −76.1 |
| 2 | 1.7759 | 1.7117 | 1.7438 | −183.7 | +130.1 | −53.6 |
| 3 | 1.7640 | 1.7791 | 1.7715 | −156.0 | +101.2 | −54.9 |

The mean shift of the gap is −162.7 meV, with a standard error of 10.7 meV over the 3 patterns.

#### Main supercell at 300 K

Pattern 1, forward: 12 cycles, energy −1337.6159 eV, root mean square force 1.386 eV/Å.

```
 k-point     2 :       0.0000   -0.5000   -0.5000
  band No.  band energies     occupation
    525       3.0153      2.00000
    526       3.0758      2.00000
    527       3.1099      2.00000
    528       3.1180      2.00000
    529       3.1966      2.00000
    530       3.3496      2.00000
    531       4.8583      0.00000
    532       4.8845      0.00000
    533       4.9745      0.00000
    534       5.1003      0.00000
    535       5.1460      0.00000
    536       5.1540      0.00000
 k-point     3 :       0.0000    0.0000    0.0000
  band No.  band energies     occupation
    525       2.9844      2.00000
    526       3.0445      2.00000
    527       3.1072      2.00000
    528       3.1334      2.00000
    529       3.1942      2.00000
    530       3.3466      2.00000
    531       4.7144      0.00000
    532       4.8706      0.00000
    533       4.9054      0.00000
    534       4.9975      0.00000
    535       5.1510      0.00000
    536       5.2518      0.00000
```

Pattern 1, reversed: 12 cycles, energy −1338.8787 eV, root mean square force 1.341 eV/Å.

```
 k-point     2 :       0.0000   -0.5000   -0.5000
  band No.  band energies     occupation
    525       2.7693      2.00000
    526       2.7864      2.00000
    527       2.8983      2.00000
    528       2.9254      2.00000
    529       3.0028      2.00000
    530       3.0650      2.00000
    531       4.6988      0.00000
    532       4.8058      0.00000
    533       4.9361      0.00000
    534       5.0987      0.00000
    535       5.2489      0.00000
    536       5.2708      0.00000
 k-point     3 :       0.0000    0.0000    0.0000
  band No.  band energies     occupation
    525       2.7754      2.00000
    526       2.7935      2.00000
    527       2.8886      2.00000
    528       2.9271      2.00000
    529       3.0113      2.00000
    530       3.0571      2.00000
    531       4.6613      0.00000
    532       4.7120      0.00000
    533       4.9077      0.00000
    534       4.9707      0.00000
    535       5.2057      0.00000
    536       5.2755      0.00000
```

Pattern 2, forward: 12 cycles, energy −1339.3395 eV, root mean square force 1.324 eV/Å.

```
 k-point     2 :       0.0000   -0.5000   -0.5000
  band No.  band energies     occupation
    525       2.8048      2.00000
    526       2.8480      2.00000
    527       2.9827      2.00000
    528       3.1117      2.00000
    529       3.2597      2.00000
    530       3.3475      2.00000
    531       4.8522      0.00000
    532       4.9948      0.00000
    533       5.0457      0.00000
    534       5.0999      0.00000
    535       5.2069      0.00000
    536       5.2183      0.00000
 k-point     3 :       0.0000    0.0000    0.0000
  band No.  band energies     occupation
    525       2.8031      2.00000
    526       2.8293      2.00000
    527       2.9821      2.00000
    528       3.1060      2.00000
    529       3.2578      2.00000
    530       3.3445      2.00000
    531       4.7298      0.00000
    532       4.8849      0.00000
    533       5.0275      0.00000
    534       5.0689      0.00000
    535       5.1770      0.00000
    536       5.3006      0.00000
```

Pattern 2, reversed: 12 cycles, energy −1339.8308 eV, root mean square force 1.252 eV/Å.

```
 k-point     2 :       0.0000   -0.5000   -0.5000
  band No.  band energies     occupation
    525       2.8330      2.00000
    526       2.8814      2.00000
    527       2.8996      2.00000
    528       3.0208      2.00000
    529       3.2607      2.00000
    530       3.6153      2.00000
    531       4.8612      0.00000
    532       5.0830      0.00000
    533       5.1173      0.00000
    534       5.2365      0.00000
    535       5.2681      0.00000
    536       5.3829      0.00000
 k-point     3 :       0.0000    0.0000    0.0000
  band No.  band energies     occupation
    525       2.8364      2.00000
    526       2.8686      2.00000
    527       2.9195      2.00000
    528       3.0002      2.00000
    529       3.2566      2.00000
    530       3.6151      2.00000
    531       4.7138      0.00000
    532       4.8749      0.00000
    533       5.1595      0.00000
    534       5.2642      0.00000
    535       5.3276      0.00000
    536       5.4019      0.00000
```

Pattern 3, forward: 12 cycles, energy −1339.4966 eV, root mean square force 1.273 eV/Å.

```
 k-point     2 :       0.0000   -0.5000   -0.5000
  band No.  band energies     occupation
    525       2.8496      2.00000
    526       2.8808      2.00000
    527       2.9913      2.00000
    528       3.0579      2.00000
    529       3.1532      2.00000
    530       3.3118      2.00000
    531       4.7748      0.00000
    532       4.9314      0.00000
    533       5.0560      0.00000
    534       5.0872      0.00000
    535       5.2043      0.00000
    536       5.3028      0.00000
 k-point     3 :       0.0000    0.0000    0.0000
  band No.  band energies     occupation
    525       2.8428      2.00000
    526       2.8850      2.00000
    527       2.9814      2.00000
    528       3.0480      2.00000
    529       3.1449      2.00000
    530       3.3131      2.00000
    531       4.6668      0.00000
    532       4.8369      0.00000
    533       5.0174      0.00000
    534       5.0844      0.00000
    535       5.1055      0.00000
    536       5.3198      0.00000
```

Pattern 3, reversed: 12 cycles, energy −1339.4590 eV, root mean square force 1.306 eV/Å.

```
 k-point     2 :       0.0000   -0.5000   -0.5000
  band No.  band energies     occupation
    525       2.8677      2.00000
    526       2.9481      2.00000
    527       2.9816      2.00000
    528       3.0760      2.00000
    529       3.0827      2.00000
    530       3.5881      2.00000
    531       4.7876      0.00000
    532       5.0522      0.00000
    533       5.1068      0.00000
    534       5.1870      0.00000
    535       5.3367      0.00000
    536       5.3937      0.00000
 k-point     3 :       0.0000    0.0000    0.0000
  band No.  band energies     occupation
    525       2.8900      2.00000
    526       2.9180      2.00000
    527       2.9842      2.00000
    528       3.0719      2.00000
    529       3.0799      2.00000
    530       3.5843      2.00000
    531       4.6618      0.00000
    532       4.8457      0.00000
    533       5.1175      0.00000
    534       5.2539      0.00000
    535       5.3600      0.00000
    536       5.3984      0.00000
```

| Pattern | Separation, forward (eV) | Reversed (eV) | Their mean (eV) | Less that at rest (meV) | Valence edge's shift (meV) | Conduction edge's shift (meV) |
| --- | --- | --- | --- | --- | --- | --- |
| 1 | 1.5444 | 1.7257 | 1.6351 | −292.5 | +165.7 | −126.8 |
| 2 | 1.6199 | 1.5782 | 1.5991 | −328.5 | +235.7 | −92.8 |
| 3 | 1.5878 | 1.5265 | 1.5572 | −370.4 | +220.1 | −150.3 |

The mean shift of the gap is −330.4 meV, with a standard error of 22.5 meV over the 3 patterns.

#### Main supercell at 600 K

Pattern 1, forward: 12 cycles, energy −1328.0757 eV, root mean square force 1.623 eV/Å.

```
 k-point     2 :       0.0000   -0.5000   -0.5000
  band No.  band energies     occupation
    525       3.0458      2.00000
    526       3.1388      2.00000
    527       3.2112      2.00000
    528       3.2444      2.00000
    529       3.2795      2.00000
    530       3.4642      2.00000
    531       4.4241      0.00000
    532       4.5171      0.00000
    533       4.6021      0.00000
    534       4.9220      0.00000
    535       4.9881      0.00000
    536       5.0502      0.00000
 k-point     3 :       0.0000    0.0000    0.0000
  band No.  band energies     occupation
    525       3.0255      2.00000
    526       3.1303      2.00000
    527       3.1912      2.00000
    528       3.2526      2.00000
    529       3.2757      2.00000
    530       3.4624      2.00000
    531       4.4236      0.00000
    532       4.5232      0.00000
    533       4.6084      0.00000
    534       4.6463      0.00000
    535       4.9497      0.00000
    536       5.0885      0.00000
```

Pattern 1, reversed: 12 cycles, energy −1329.8971 eV, root mean square force 1.649 eV/Å.

```
 k-point     2 :       0.0000   -0.5000   -0.5000
  band No.  band energies     occupation
    525       2.8563      2.00000
    526       2.8664      2.00000
    527       2.9802      2.00000
    528       2.9983      2.00000
    529       3.1112      2.00000
    530       3.1996      2.00000
    531       4.1734      0.00000
    532       4.6383      0.00000
    533       4.7221      0.00000
    534       4.9356      0.00000
    535       5.0779      0.00000
    536       5.1106      0.00000
 k-point     3 :       0.0000    0.0000    0.0000
  band No.  band energies     occupation
    525       2.8264      2.00000
    526       2.8807      2.00000
    527       2.9621      2.00000
    528       3.0123      2.00000
    529       3.1185      2.00000
    530       3.1982      2.00000
    531       4.1764      0.00000
    532       4.5456      0.00000
    533       4.6713      0.00000
    534       4.7795      0.00000
    535       5.0848      0.00000
    536       5.0898      0.00000
```

Pattern 2, forward: 12 cycles, energy −1331.5508 eV, root mean square force 1.687 eV/Å.

```
 k-point     2 :       0.0000   -0.5000   -0.5000
  band No.  band energies     occupation
    525       2.8901      2.00000
    526       2.9042      2.00000
    527       3.0327      2.00000
    528       3.2176      2.00000
    529       3.4855      2.00000
    530       3.5419      2.00000
    531       4.5361      0.00000
    532       4.5789      0.00000
    533       4.8787      0.00000
    534       4.9773      0.00000
    535       5.0434      0.00000
    536       5.1228      0.00000
 k-point     3 :       0.0000    0.0000    0.0000
  band No.  band energies     occupation
    525       2.8775      2.00000
    526       2.9042      2.00000
    527       3.0316      2.00000
    528       3.2081      2.00000
    529       3.4825      2.00000
    530       3.5371      2.00000
    531       4.5358      0.00000
    532       4.5706      0.00000
    533       4.7160      0.00000
    534       4.9186      0.00000
    535       5.0532      0.00000
    536       5.1010      0.00000
```

Pattern 2, reversed: 12 cycles, energy −1333.1398 eV, root mean square force 1.502 eV/Å.

```
 k-point     2 :       0.0000   -0.5000   -0.5000
  band No.  band energies     occupation
    525       2.9039      2.00000
    526       2.9108      2.00000
    527       2.9406      2.00000
    528       3.1113      2.00000
    529       3.3223      2.00000
    530       3.8291      2.00000
    531       4.6754      0.00000
    532       4.8945      0.00000
    533       4.9841      0.00000
    534       5.0158      0.00000
    535       5.1318      0.00000
    536       5.2290      0.00000
 k-point     3 :       0.0000    0.0000    0.0000
  band No.  band energies     occupation
    525       2.9063      2.00000
    526       2.9184      2.00000
    527       2.9373      2.00000
    528       3.1018      2.00000
    529       3.3176      2.00000
    530       3.8294      2.00000
    531       4.6416      0.00000
    532       4.7094      0.00000
    533       4.9024      0.00000
    534       5.0127      0.00000
    535       5.1862      0.00000
    536       5.2282      0.00000
```

Pattern 3, forward: 12 cycles, energy −1332.3014 eV, root mean square force 1.519 eV/Å.

```
 k-point     2 :       0.0000   -0.5000   -0.5000
  band No.  band energies     occupation
    525       2.9011      2.00000
    526       2.9689      2.00000
    527       3.0478      2.00000
    528       3.1157      2.00000
    529       3.2498      2.00000
    530       3.4581      2.00000
    531       4.5896      0.00000
    532       4.7238      0.00000
    533       4.8105      0.00000
    534       4.9100      0.00000
    535       4.9206      0.00000
    536       5.1022      0.00000
 k-point     3 :       0.0000    0.0000    0.0000
  band No.  band energies     occupation
    525       2.8915      2.00000
    526       2.9743      2.00000
    527       3.0361      2.00000
    528       3.1155      2.00000
    529       3.2439      2.00000
    530       3.4603      2.00000
    531       4.5173      0.00000
    532       4.6764      0.00000
    533       4.8066      0.00000
    534       4.8491      0.00000
    535       4.9148      0.00000
    536       4.9351      0.00000
```

Pattern 3, reversed: 12 cycles, energy −1332.3611 eV, root mean square force 1.537 eV/Å.

```
 k-point     2 :       0.0000   -0.5000   -0.5000
  band No.  band energies     occupation
    525       2.8862      2.00000
    526       2.9100      2.00000
    527       3.1472      2.00000
    528       3.2229      2.00000
    529       3.2999      2.00000
    530       3.8412      2.00000
    531       4.5503      0.00000
    532       4.8035      0.00000
    533       4.9331      0.00000
    534       5.0590      0.00000
    535       5.1117      0.00000
    536       5.2281      0.00000
 k-point     3 :       0.0000    0.0000    0.0000
  band No.  band energies     occupation
    525       2.8867      2.00000
    526       2.9033      2.00000
    527       3.1483      2.00000
    528       3.2224      2.00000
    529       3.2977      2.00000
    530       3.8330      2.00000
    531       4.5140      0.00000
    532       4.6612      0.00000
    533       4.8383      0.00000
    534       5.0604      0.00000
    535       5.1044      0.00000
    536       5.1805      0.00000
```

| Pattern | Separation, forward (eV) | Reversed (eV) | Their mean (eV) | Less that at rest (meV) | Valence edge's shift (meV) | Conduction edge's shift (meV) |
| --- | --- | --- | --- | --- | --- | --- |
| 1 | 1.1560 | 1.1453 | 1.1506 | −776.9 | +262.3 | −514.6 |
| 2 | 1.2994 | 1.4188 | 1.3591 | −568.4 | +342.5 | −225.9 |
| 3 | 1.3492 | 1.2298 | 1.2895 | −638.0 | +339.1 | −299.0 |

The mean shift of the gap is −661.1 meV, with a standard error of 61.3 meV over the 3 patterns.

### The small supercell, of 52 atoms

At rest its 424 electrons fill 212 bands. VASP's settings, its cycles and its levels round the gap were:

```
ENCUT = 500
EDIFF = 1.56e-05
NBANDS = 259
ISMEAR = 0
SIGMA = 0.02
METAGGA = R2SCAN
LUSE_VDW = True
BPARAM = 11.95
CPARAM = 0.0093
ISYM = -1
```

```
       N       E                     dE             d eps       ncg     rms          rms(c)
DAV:   1    -0.539469734573E+03   -0.53947E+03   -0.98223E+00  2805   0.210E+01    0.423E+00
DAV:   2    -0.539345999491E+03    0.12374E+00   -0.98368E-01  3195   0.870E+00    0.324E+00
DAV:   3    -0.539358314961E+03   -0.12315E-01   -0.25039E-01  3240   0.343E+00    0.234E+00
DAV:   4    -0.539368047364E+03   -0.97324E-02   -0.72909E-02  3150   0.270E+00    0.633E-01
DAV:   5    -0.539359975601E+03    0.80718E-02   -0.22170E-02  3165   0.134E+00    0.335E-01
DAV:   6    -0.539360593950E+03   -0.61835E-03   -0.67335E-03  3240   0.573E-01    0.112E-01
DAV:   7    -0.539360639347E+03   -0.45397E-04   -0.77378E-04  3150   0.240E-01    0.834E-02
DAV:   8    -0.539360618735E+03    0.20611E-04   -0.71933E-05  1680   0.124E-01    0.113E-02
DAV:   9    -0.539360624236E+03   -0.55006E-05   -0.35380E-05  1650   0.696E-02    0.548E-03
DAV:  10    -0.539360624976E+03   -0.74027E-06   -0.14046E-05  1350   0.691E-02    0.266E-03
DAV:  11    -0.539360625380E+03   -0.40329E-06   -0.14560E-05  1350   0.507E-02    0.449E-03
DAV:  12    -0.539360625611E+03   -0.23175E-06   -0.10279E-05  1350   0.537E-02
   1 F= -.53936063E+03 E0= -.53936063E+03  d E =-.167115-126
```

```
 k-point     2 :       0.0000   -0.5000    0.0000
  band No.  band energies     occupation
    207       2.5530      2.00000
    208       2.5874      2.00000
    209       2.7070      2.00000
    210       2.7234      2.00000
    211       2.8212      2.00000
    212       2.9510      2.00000
    213       5.4126      0.00000
    214       5.4322      0.00000
    215       5.5326      0.00000
    216       5.6865      0.00000
    217       5.8360      0.00000
    218       6.1606      0.00000
 k-point     3 :       0.0000    0.0000    0.0000
  band No.  band energies     occupation
    207       2.5408      2.00000
    208       2.6196      2.00000
    209       2.6767      2.00000
    210       2.7169      2.00000
    211       2.8267      2.00000
    212       2.8379      2.00000
    213       4.8123      0.00000
    214       5.4663      0.00000
    215       5.6166      0.00000
    216       5.6770      0.00000
    217       5.7366      0.00000
    218       6.1275      0.00000
```

In the supercell's zone the valence edge lies at (0, −0.5, 0), and the conduction edge at Γ. The gap at rest is 4.8123 − 2.9510 = 1.8613 eV, the energy is −539.3606 eV, and the root mean square force 0.020 eV/Å.

Vibrations mix levels that are closer than a phonon's energy, which here reaches 182 meV. So each edge is followed as the mean of a group of levels, cut off at the widest spacing that starts within 100 meV of the edge and ends beyond 35 meV. That is one level for the valence edge, at 2.9510 eV, and one level for the conduction edge, at 4.8123 eV. Their separation at rest is 1.8613 eV, and its change is taken as the gap's shift.

#### Small supercell at 300 K

Pattern 1, forward: 12 cycles, energy −535.4436 eV, root mean square force 1.227 eV/Å.

```
 k-point     2 :       0.0000   -0.5000    0.0000
  band No.  band energies     occupation
    207       2.5759      2.00000
    208       2.6784      2.00000
    209       2.7615      2.00000
    210       2.8787      2.00000
    211       2.9724      2.00000
    212       3.1562      2.00000
    213       5.0714      0.00000
    214       5.1730      0.00000
    215       5.3383      0.00000
    216       5.5002      0.00000
    217       5.6272      0.00000
    218       5.7689      0.00000
 k-point     3 :       0.0000    0.0000    0.0000
  band No.  band energies     occupation
    207       2.5178      2.00000
    208       2.6799      2.00000
    209       2.8254      2.00000
    210       2.8480      2.00000
    211       2.8896      2.00000
    212       3.0994      2.00000
    213       4.7076      0.00000
    214       5.1749      0.00000
    215       5.3679      0.00000
    216       5.4009      0.00000
    217       5.5029      0.00000
    218       5.7373      0.00000
```

Pattern 1, reversed: 12 cycles, energy −536.1071 eV, root mean square force 1.450 eV/Å.

```
 k-point     2 :       0.0000   -0.5000    0.0000
  band No.  band energies     occupation
    207       2.6300      2.00000
    208       2.7248      2.00000
    209       2.7979      2.00000
    210       2.8282      2.00000
    211       2.9311      2.00000
    212       3.1202      2.00000
    213       5.0464      0.00000
    214       5.2247      0.00000
    215       5.2834      0.00000
    216       5.4444      0.00000
    217       5.7488      0.00000
    218       5.9945      0.00000
 k-point     3 :       0.0000    0.0000    0.0000
  band No.  band energies     occupation
    207       2.5981      2.00000
    208       2.6933      2.00000
    209       2.7782      2.00000
    210       2.8294      2.00000
    211       2.9329      2.00000
    212       3.1245      2.00000
    213       4.8128      0.00000
    214       5.1081      0.00000
    215       5.2638      0.00000
    216       5.3654      0.00000
    217       5.4884      0.00000
    218       6.0057      0.00000
```

Pattern 2, forward: 12 cycles, energy −535.1808 eV, root mean square force 1.569 eV/Å.

```
 k-point     2 :       0.0000   -0.5000    0.0000
  band No.  band energies     occupation
    207       2.6306      2.00000
    208       2.6552      2.00000
    209       2.7141      2.00000
    210       2.7578      2.00000
    211       2.9045      2.00000
    212       2.9593      2.00000
    213       5.0710      0.00000
    214       5.2315      0.00000
    215       5.4334      0.00000
    216       5.4691      0.00000
    217       5.6215      0.00000
    218       5.7278      0.00000
 k-point     3 :       0.0000    0.0000    0.0000
  band No.  band energies     occupation
    207       2.5745      2.00000
    208       2.6663      2.00000
    209       2.6920      2.00000
    210       2.7533      2.00000
    211       2.8858      2.00000
    212       2.9136      2.00000
    213       4.6194      0.00000
    214       5.2279      0.00000
    215       5.3609      0.00000
    216       5.4615      0.00000
    217       5.4879      0.00000
    218       5.7174      0.00000
```

Pattern 2, reversed: 12 cycles, energy −535.9925 eV, root mean square force 1.323 eV/Å.

```
 k-point     2 :       0.0000   -0.5000    0.0000
  band No.  band energies     occupation
    207       2.6931      2.00000
    208       2.7236      2.00000
    209       2.8190      2.00000
    210       2.9183      2.00000
    211       2.9510      2.00000
    212       3.2954      2.00000
    213       4.9525      0.00000
    214       5.1661      0.00000
    215       5.1819      0.00000
    216       5.4593      0.00000
    217       5.9282      0.00000
    218       5.9854      0.00000
 k-point     3 :       0.0000    0.0000    0.0000
  band No.  band energies     occupation
    207       2.6384      2.00000
    208       2.7024      2.00000
    209       2.8417      2.00000
    210       2.8697      2.00000
    211       2.9500      2.00000
    212       3.2851      2.00000
    213       4.7912      0.00000
    214       5.1226      0.00000
    215       5.1971      0.00000
    216       5.3157      0.00000
    217       5.5170      0.00000
    218       5.9526      0.00000
```

| Pattern | Separation, forward (eV) | Reversed (eV) | Their mean (eV) | Less that at rest (meV) | Valence edge's shift (meV) | Conduction edge's shift (meV) |
| --- | --- | --- | --- | --- | --- | --- |
| 1 | 1.5514 | 1.6926 | 1.6220 | −239.3 | +187.2 | −52.1 |
| 2 | 1.6601 | 1.4958 | 1.5779 | −283.3 | +176.3 | −107.0 |

The mean shift of the gap is −261.3 meV, with a standard error of 22.0 meV over the 2 patterns.

### Wider groups of levels

Displacements also make the edge's levels repel those a little further out. That narrows the gap in the real crystal too, but a supercell holds only a few of those levels, and one that happens to lie close can push far too hard. In a flat band the outermost level is also just that of the site which the displacements favour most. The mean of a wider group, cut off at the widest spacing between 0.15 and 0.35 eV from the edge, has none of these effects among its own levels, real or not, though it keeps those with deeper ones, and may take in other bands that move differently. Its difference from the edge's own shift is counted as an error. In the main supercell the wide groups have 5 and 1 of the valence and conduction levels, whose means lie 1.9275 eV apart at rest. In the small supercell the wide groups have 4 and 1 of the valence and conduction levels, whose means lie 2.0116 eV apart at rest.

| Supercell | T (K) | Pattern | Separation, forward (eV) | Reversed (eV) | Their mean less that at rest (meV) |
| --- | --- | --- | --- | --- | --- |
| Main | 0 | 1 | 1.6994 | 1.8588 | −148.4 |
| Main | 0 | 2 | 1.7759 | 1.7117 | −183.7 |
| Main | 0 | 3 | 1.7640 | 1.7791 | −156.0 |
| Main | 300 | 1 | 1.5444 | 1.7257 | −292.5 |
| Main | 300 | 2 | 1.6199 | 1.5782 | −328.5 |
| Main | 300 | 3 | 1.5878 | 1.5265 | −370.4 |
| Main | 600 | 1 | 1.1560 | 1.1453 | −776.9 |
| Main | 600 | 2 | 1.2994 | 1.4188 | −568.4 |
| Main | 600 | 3 | 1.3492 | 1.2298 | −638.0 |
| Small | 300 | 1 | 1.7654 | 1.8935 | −182.2 |
| Small | 300 | 2 | 1.7855 | 1.7953 | −221.3 |

### The amplitudes against DFT's forces

The displaced supercells also test the amplitudes. DFT's forces F do the work W = −F·u against the displacements u, which for harmonic motion is twice the energy E above rest. So 2E − W/2 is the quadratic part of DFT's energy, which should equal the potential's harmonic energy, and W/2 − E is the quartic part.

| T (K) | Pattern | Potential's harmonic energy (eV) | E, mean of the pair (eV) | W, mean of the pair (eV) | Quadratic part (eV) | Quartic part (eV) |
| --- | --- | --- | --- | --- | --- | --- |
| 0 | 1 | 5.400 | 5.524 | 11.089 | 5.503 | 0.021 |
| 0 | 2 | 5.400 | 5.486 | 11.013 | 5.465 | 0.021 |
| 0 | 3 | 5.400 | 5.527 | 11.087 | 5.510 | 0.017 |
| 300 | 1 | 7.607 | 10.128 | 23.519 | 8.497 | 1.631 |
| 300 | 2 | 7.607 | 8.791 | 19.543 | 7.810 | 0.981 |
| 300 | 3 | 7.607 | 8.898 | 19.636 | 7.978 | 0.920 |
| 600 | 1 | 11.500 | 19.389 | 47.532 | 15.013 | 4.377 |
| 600 | 2 | 11.500 | 16.030 | 39.868 | 12.127 | 3.904 |
| 600 | 3 | 11.500 | 16.044 | 38.615 | 12.781 | 3.263 |

The mean work over twice the potential's mean harmonic energy is r = 1.024 at 0 K, r = 1.374 at 300 K and r = 1.826 at 600 K. A ratio above 1, from either part, means that DFT's own amplitudes would be smaller. Their squares, and with them the shift, go as 1/√r at 0 K and nearer to 1/r when warm.

### Along molecular dynamics at 300 K

Harmonic displacements can strain bonds that real motion would keep, both because they run in straight lines and because the potential's modes are laid on DFT's positions, which aren't quite its own. As a check, the main supercell was also run by classical Langevin dynamics in PET-MAD at the static lattice, in steps of 3 fs. Every atom was given a mass of 30 u, which leaves classical averages over positions unchanged. This has the potential's full anharmonicity, and no zero-point motion. The shifts are measured from the potential's own structure at rest, which cancels part of its error in the structure. In DFT that structure lies +0.065 eV from the one used above, with a root mean square force of 0.080 eV/Å, and its levels were:

```
 k-point     2 :       0.0000   -0.5000   -0.5000
  band No.  band energies     occupation
    525       2.7405      2.00000
    526       2.8916      2.00000
    527       2.8916      2.00000
    528       2.8935      2.00000
    529       2.8935      2.00000
    530       2.9831      2.00000
    531       5.2592      0.00000
    532       5.2592      0.00000
    533       5.3803      0.00000
    534       5.3803      0.00000
    535       5.4478      0.00000
    536       5.5403      0.00000
 k-point     3 :       0.0000    0.0000    0.0000
  band No.  band energies     occupation
    525       2.7650      2.00000
    526       2.8914      2.00000
    527       2.9083      2.00000
    528       2.9083      2.00000
    529       2.9172      2.00000
    530       2.9172      2.00000
    531       4.8083      0.00000
    532       5.4064      0.00000
    533       5.4064      0.00000
    534       5.4925      0.00000
    535       5.4925      0.00000
    536       5.5603      0.00000
```

Its gap is 1.8252 eV, −39.1 meV from that of DFT's structure. As above, the valence edge is the mean of 5 and the conduction edge of 1 of its levels, and their separation is 4.8083 − 2.9107 = 1.8976 eV.

Snapshot 1, at 3 ps:

```
 k-point     2 :       0.0000   -0.5000   -0.5000
  band No.  band energies     occupation
    525       2.8789      2.00000
    526       2.9260      2.00000
    527       2.9791      2.00000
    528       3.0531      2.00000
    529       3.1270      2.00000
    530       3.1573      2.00000
    531       5.1028      0.00000
    532       5.1346      0.00000
    533       5.1988      0.00000
    534       5.2640      0.00000
    535       5.3694      0.00000
    536       5.4057      0.00000
 k-point     3 :       0.0000    0.0000    0.0000
  band No.  band energies     occupation
    525       2.8846      2.00000
    526       2.9093      2.00000
    527       2.9912      2.00000
    528       3.0328      2.00000
    529       3.1198      2.00000
    530       3.1479      2.00000
    531       4.7467      0.00000
    532       5.1890      0.00000
    533       5.2140      0.00000
    534       5.3415      0.00000
    535       5.3548      0.00000
    536       5.3954      0.00000
```

Snapshot 2, at 4.2 ps:

```
 k-point     2 :       0.0000   -0.5000   -0.5000
  band No.  band energies     occupation
    525       2.8689      2.00000
    526       2.8807      2.00000
    527       2.9198      2.00000
    528       2.9545      2.00000
    529       3.0905      2.00000
    530       3.1081      2.00000
    531       5.0795      0.00000
    532       5.1015      0.00000
    533       5.2159      0.00000
    534       5.2470      0.00000
    535       5.2614      0.00000
    536       5.3891      0.00000
 k-point     3 :       0.0000    0.0000    0.0000
  band No.  band energies     occupation
    525       2.8485      2.00000
    526       2.8970      2.00000
    527       2.9204      2.00000
    528       2.9419      2.00000
    529       3.0866      2.00000
    530       3.1093      2.00000
    531       4.7240      0.00000
    532       5.1072      0.00000
    533       5.1788      0.00000
    534       5.2296      0.00000
    535       5.4018      0.00000
    536       5.4513      0.00000
```

Snapshot 3, at 5.4 ps:

```
 k-point     2 :       0.0000   -0.5000   -0.5000
  band No.  band energies     occupation
    525       2.7642      2.00000
    526       2.7769      2.00000
    527       2.8501      2.00000
    528       2.8759      2.00000
    529       2.9128      2.00000
    530       2.9331      2.00000
    531       5.1406      0.00000
    532       5.1700      0.00000
    533       5.2266      0.00000
    534       5.3366      0.00000
    535       5.3815      0.00000
    536       5.4495      0.00000
 k-point     3 :       0.0000    0.0000    0.0000
  band No.  band energies     occupation
    525       2.7566      2.00000
    526       2.7813      2.00000
    527       2.8385      2.00000
    528       2.8843      2.00000
    529       2.9062      2.00000
    530       2.9141      2.00000
    531       4.8161      0.00000
    532       5.1647      0.00000
    533       5.2351      0.00000
    534       5.3833      0.00000
    535       5.3912      0.00000
    536       5.4528      0.00000
```

Snapshot 4, at 6.6 ps:

```
 k-point     2 :       0.0000   -0.5000   -0.5000
  band No.  band energies     occupation
    525       2.8386      2.00000
    526       2.8740      2.00000
    527       2.9599      2.00000
    528       2.9936      2.00000
    529       3.1329      2.00000
    530       3.2045      2.00000
    531       5.1155      0.00000
    532       5.1709      0.00000
    533       5.2692      0.00000
    534       5.3651      0.00000
    535       5.4168      0.00000
    536       5.4673      0.00000
 k-point     3 :       0.0000    0.0000    0.0000
  band No.  band energies     occupation
    525       2.8344      2.00000
    526       2.8765      2.00000
    527       2.9818      2.00000
    528       3.0110      2.00000
    529       3.1191      2.00000
    530       3.1850      2.00000
    531       4.7804      0.00000
    532       5.1637      0.00000
    533       5.3326      0.00000
    534       5.3687      0.00000
    535       5.4422      0.00000
    536       5.5010      0.00000
```

Snapshot 5, at 7.8 ps:

```
 k-point     2 :       0.0000   -0.5000   -0.5000
  band No.  band energies     occupation
    525       2.8747      2.00000
    526       2.9351      2.00000
    527       2.9718      2.00000
    528       3.0118      2.00000
    529       3.0617      2.00000
    530       3.1350      2.00000
    531       5.1232      0.00000
    532       5.1779      0.00000
    533       5.2405      0.00000
    534       5.3939      0.00000
    535       5.4599      0.00000
    536       5.5324      0.00000
 k-point     3 :       0.0000    0.0000    0.0000
  band No.  band energies     occupation
    525       2.8748      2.00000
    526       2.9259      2.00000
    527       2.9616      2.00000
    528       2.9781      2.00000
    529       3.0537      2.00000
    530       3.1276      2.00000
    531       4.7435      0.00000
    532       5.2113      0.00000
    533       5.3344      0.00000
    534       5.4151      0.00000
    535       5.4969      0.00000
    536       5.5500      0.00000
```

Snapshot 6, at 9 ps:

```
 k-point     2 :       0.0000   -0.5000   -0.5000
  band No.  band energies     occupation
    525       2.9229      2.00000
    526       2.9653      2.00000
    527       3.1051      2.00000
    528       3.1440      2.00000
    529       3.1555      2.00000
    530       3.3465      2.00000
    531       5.0133      0.00000
    532       5.1231      0.00000
    533       5.1859      0.00000
    534       5.2136      0.00000
    535       5.2792      0.00000
    536       5.3752      0.00000
 k-point     3 :       0.0000    0.0000    0.0000
  band No.  band energies     occupation
    525       2.9192      2.00000
    526       2.9553      2.00000
    527       3.0907      2.00000
    528       3.1105      2.00000
    529       3.1846      2.00000
    530       3.3247      2.00000
    531       4.6691      0.00000
    532       5.1215      0.00000
    533       5.1794      0.00000
    534       5.2592      0.00000
    535       5.3025      0.00000
    536       5.3750      0.00000
```

Snapshot 7, at 10.2 ps:

```
 k-point     2 :       0.0000   -0.5000   -0.5000
  band No.  band energies     occupation
    525       2.8478      2.00000
    526       2.8996      2.00000
    527       3.0159      2.00000
    528       3.0505      2.00000
    529       3.0810      2.00000
    530       3.3196      2.00000
    531       5.0146      0.00000
    532       5.1824      0.00000
    533       5.2434      0.00000
    534       5.3173      0.00000
    535       5.3597      0.00000
    536       5.4053      0.00000
 k-point     3 :       0.0000    0.0000    0.0000
  band No.  band energies     occupation
    525       2.8353      2.00000
    526       2.8865      2.00000
    527       3.0282      2.00000
    528       3.0574      2.00000
    529       3.0599      2.00000
    530       3.3139      2.00000
    531       4.7648      0.00000
    532       5.0719      0.00000
    533       5.2705      0.00000
    534       5.3480      0.00000
    535       5.3675      0.00000
    536       5.4266      0.00000
```

Snapshot 8, at 11.4 ps:

```
 k-point     2 :       0.0000   -0.5000   -0.5000
  band No.  band energies     occupation
    525       2.8978      2.00000
    526       2.9539      2.00000
    527       3.0018      2.00000
    528       3.0506      2.00000
    529       3.1363      2.00000
    530       3.2020      2.00000
    531       5.0558      0.00000
    532       5.1385      0.00000
    533       5.3192      0.00000
    534       5.3621      0.00000
    535       5.3918      0.00000
    536       5.5729      0.00000
 k-point     3 :       0.0000    0.0000    0.0000
  band No.  band energies     occupation
    525       2.9032      2.00000
    526       2.9464      2.00000
    527       2.9887      2.00000
    528       3.0453      2.00000
    529       3.1302      2.00000
    530       3.2079      2.00000
    531       4.6748      0.00000
    532       5.2669      0.00000
    533       5.2966      0.00000
    534       5.3620      0.00000
    535       5.5736      0.00000
    536       5.5965      0.00000
```

| Snapshot | Potential's energy above rest (eV) | DFT's (eV) | Valence edge (eV) | Conduction edge (eV) | Shift of their separation (meV) | The same by the wide groups (meV) |
| --- | --- | --- | --- | --- | --- | --- |
| 1 | 4.779 | 4.745 | 3.0485 | 4.7467 | −199.4 | −199.4 |
| 2 | 4.432 | 4.494 | 2.9907 | 4.7240 | −164.4 | −164.4 |
| 3 | 5.216 | 5.130 | 2.8698 | 4.8161 | +48.7 | +48.7 |
| 4 | 5.292 | 5.209 | 3.0330 | 4.7804 | −150.2 | −150.2 |
| 5 | 4.086 | 4.022 | 3.0231 | 4.7435 | −177.2 | −177.2 |
| 6 | 5.466 | 5.397 | 3.1433 | 4.6691 | −371.8 | −371.8 |
| 7 | 4.670 | 4.608 | 3.0733 | 4.7648 | −206.2 | −206.2 |
| 8 | 4.875 | 4.950 | 3.0689 | 4.6748 | −291.8 | −291.8 |

The mean shift is −189.0 meV, with a standard error of 42.9 meV over the 8 snapshots. The wide groups, of 5 and 1 levels, give −189.0 meV, and that difference, the standard error and the difference between the two gaps at rest make an error bar of 58.1 meV in quadrature. DFT's mean energy above rest is 0.99 times the potential's. In the snapshots the root mean square displacements along one axis are 12.4 pm for N, 18.4 pm for O, 22.1 pm for Ag and 11.3 pm for In, and the farthest that any atom lies from its site is 1.28 Å.

### Polar waves longer than the supercell

A periodic supercell holds no wave longer than itself, and so misses the long-range field of those longitudinal optical phonons, which binds a free electron and a free hole. That part is added by Fröhlich's model, to lowest order, over a sphere of wave vectors with the volume of the supercell's zone. Its radius is q = (6π²/1604)^(1/3) = 0.3330 Å⁻¹. A phonon of energy ħω and strength s moves an edge of mass m into the gap by s (e²k/π) [(n + 1) arctan(q/k) + (n/2) ln|(q − k)/(q + k)|], where k = √(2mω/ħ), n is its Bose occupation and e² = 14.400 eV Å. The second term, for absorption, works against the first, so this part need not grow on warming. Its singularity at q = k is rounded off over a tenth of k.

The phonons and strengths are the poles of the inverse of the direction-averaged permittivity, from this structure's Born charges, modes at Γ and electronic permittivity, ε∞ = 3.617. Those three are taken from the calculation of the permittivity and Born charges, by perturbation theory and finite displacements. The strengths add up to 0.1892, which is 1/ε∞ less the inverse of the static permittivity. The bands' curvatures are second differences of VASP's r²SCAN levels in the relaxed structure, at each edge and 0.05 Å⁻¹ to either side of it:

| Inverse mass (1/mₑ) | Along x | Along y | Along z |
| --- | --- | --- | --- |
| Holes | 0.084 | 0.493 | 0.147 |
| Electrons | 1.743 | 2.667 | 0.514 |

The masses are the inverses of these, and are capped at 50 electron masses. An inverse mass under 0.1 means that the level moves by under 1 meV over that step, or the wrong way, so it shows little more than that the band is flat there. The formula is averaged over 400 directions d, along each of which the inverse mass is the sum of d²/m over x, y and z.

| Phonon (meV) | Strength s | Hole at 0 K (meV) | Electron at 0 K (meV) | Hole at 300 K (meV) | Electron at 300 K (meV) | Hole at 600 K (meV) | Electron at 600 K (meV) |
| --- | --- | --- | --- | --- | --- | --- | --- |
| 3.65 | 0.0014 | 0.6 | 0.2 | 3.9 | 1.8 | 7.4 | 3.4 |
| 4.79 | 0.0084 | 4.0 | 1.7 | 20.0 | 9.4 | 37.6 | 17.8 |
| 4.99 | 0.0053 | 2.6 | 1.1 | 12.2 | 5.7 | 22.8 | 10.9 |
| 5.40 | 0.0095 | 4.8 | 2.0 | 21.2 | 10.1 | 39.3 | 19.0 |
| 5.81 | 0.0023 | 1.2 | 0.5 | 5.0 | 2.4 | 9.2 | 4.5 |
| 6.40 | 0.0059 | 3.2 | 1.3 | 11.8 | 5.7 | 21.6 | 10.7 |
| 6.89 | 0.0006 | 0.3 | 0.1 | 1.1 | 0.5 | 2.0 | 1.0 |
| 8.26 | 0.0010 | 0.6 | 0.2 | 1.7 | 0.8 | 3.0 | 1.5 |
| 8.52 | 0.0013 | 0.8 | 0.3 | 2.3 | 1.1 | 4.0 | 2.1 |
| 8.86 | 0.0059 | 3.6 | 1.5 | 9.8 | 5.0 | 17.3 | 9.1 |
| 10.00 | 0.0022 | 1.4 | 0.6 | 3.5 | 1.8 | 6.0 | 3.2 |
| 10.60 | 0.0002 | 0.1 | 0.1 | 0.3 | 0.1 | 0.5 | 0.3 |
| 10.90 | 0.0021 | 1.4 | 0.6 | 3.2 | 1.7 | 5.4 | 3.0 |
| 11.27 | 0.0037 | 2.4 | 1.1 | 5.4 | 2.9 | 9.1 | 5.1 |
| 12.51 | 0.0053 | 3.6 | 1.6 | 7.4 | 4.0 | 12.1 | 6.9 |
| 13.64 | 0.0020 | 1.4 | 0.6 | 2.6 | 1.4 | 4.2 | 2.5 |
| 13.83 | 0.0037 | 2.7 | 1.2 | 5.0 | 2.7 | 8.0 | 4.7 |
| 14.48 | 0.0004 | 0.3 | 0.1 | 0.5 | 0.3 | 0.8 | 0.5 |
| 14.90 | 0.0003 | 0.2 | 0.1 | 0.4 | 0.2 | 0.6 | 0.4 |
| 15.10 | 0.0003 | 0.2 | 0.1 | 0.4 | 0.2 | 0.6 | 0.3 |
| 16.91 | 0.0009 | 0.7 | 0.3 | 1.1 | 0.6 | 1.7 | 1.1 |
| 17.29 | 0.0005 | 0.4 | 0.2 | 0.6 | 0.3 | 0.9 | 0.6 |
| 18.34 | 0.0002 | 0.2 | 0.1 | 0.2 | 0.1 | 0.3 | 0.2 |
| 19.40 | 0.0012 | 1.0 | 0.4 | 1.4 | 0.8 | 2.0 | 1.3 |
| 19.75 | 0.0002 | 0.2 | 0.1 | 0.3 | 0.2 | 0.4 | 0.3 |
| 20.21 | 0.0001 | 0.1 | 0.1 | 0.2 | 0.1 | 0.2 | 0.2 |
| 20.51 | 0.0021 | 1.7 | 0.8 | 2.4 | 1.4 | 3.4 | 2.2 |
| 21.18 | 0.0054 | 4.5 | 2.1 | 6.1 | 3.5 | 8.5 | 5.7 |
| 21.78 | 0.0044 | 3.7 | 1.8 | 5.0 | 2.9 | 6.9 | 4.6 |
| 22.92 | 0.0175 | 14.8 | 7.0 | 19.2 | 11.2 | 25.9 | 17.8 |
| 23.43 | 0.0066 | 5.6 | 2.7 | 7.2 | 4.2 | 9.6 | 6.6 |
| 25.53 | 0.0033 | 2.9 | 1.4 | 3.5 | 2.1 | 4.5 | 3.2 |
| 26.36 | 0.0006 | 0.5 | 0.2 | 0.6 | 0.4 | 0.8 | 0.5 |
| 26.80 | 0.0012 | 1.0 | 0.5 | 1.2 | 0.7 | 1.5 | 1.1 |
| 28.85 | 0.0008 | 0.8 | 0.4 | 0.9 | 0.5 | 1.0 | 0.8 |
| 29.31 | 0.0007 | 0.7 | 0.3 | 0.8 | 0.5 | 0.9 | 0.7 |
| 30.32 | 0.0002 | 0.2 | 0.1 | 0.2 | 0.1 | 0.2 | 0.2 |
| 31.09 | 0.0008 | 0.8 | 0.4 | 0.9 | 0.5 | 1.0 | 0.8 |
| 32.45 | 0.0033 | 3.1 | 1.6 | 3.4 | 2.1 | 3.8 | 3.0 |
| 34.21 | 0.0027 | 2.5 | 1.3 | 2.7 | 1.6 | 2.9 | 2.4 |
| 45.71 | 0.0083 | 8.5 | 4.4 | 8.3 | 5.1 | 7.9 | 6.8 |
| 52.46 | 0.0004 | 0.4 | 0.2 | 0.4 | 0.2 | 0.4 | 0.3 |
| 54.72 | 0.0090 | 9.6 | 5.2 | 9.3 | 5.7 | 8.4 | 7.2 |
| 57.32 | 0.0042 | 4.6 | 2.5 | 4.4 | 2.7 | 3.9 | 3.4 |
| 62.12 | 0.0056 | 6.2 | 3.4 | 6.0 | 3.6 | 5.3 | 4.4 |
| 65.80 | 0.0151 | 16.8 | 9.3 | 16.3 | 9.9 | 14.5 | 11.9 |
| 71.79 | 0.0006 | 0.7 | 0.4 | 0.7 | 0.4 | 0.6 | 0.5 |
| 77.32 | 0.0100 | 11.6 | 6.6 | 11.3 | 6.8 | 10.2 | 7.9 |
| 97.49 | 0.0001 | 0.1 | 0.1 | 0.1 | 0.1 | 0.1 | 0.1 |
| 97.75 | 0.0001 | 0.1 | 0.1 | 0.1 | 0.1 | 0.1 | 0.1 |
| 98.11 | 0.0001 | 0.2 | 0.1 | 0.2 | 0.1 | 0.1 | 0.1 |
| 130.36 | 0.0003 | 0.4 | 0.2 | 0.4 | 0.2 | 0.3 | 0.2 |
| 133.62 | 0.0002 | 0.2 | 0.1 | 0.2 | 0.1 | 0.2 | 0.1 |
| 162.87 | 0.0008 | 1.0 | 0.6 | 1.0 | 0.6 | 1.0 | 0.7 |
| 165.16 | 0.0012 | 1.6 | 1.1 | 1.6 | 1.1 | 1.6 | 1.1 |
| 168.61 | 0.0037 | 4.8 | 3.2 | 4.8 | 3.2 | 4.7 | 3.2 |
| 170.17 | 0.0003 | 0.4 | 0.3 | 0.4 | 0.3 | 0.4 | 0.3 |
| 174.45 | 0.0014 | 1.8 | 1.2 | 1.8 | 1.2 | 1.8 | 1.2 |
| 176.07 | 0.0083 | 10.9 | 7.2 | 10.9 | 7.2 | 10.8 | 7.3 |
| 178.54 | 0.0028 | 3.7 | 2.5 | 3.7 | 2.5 | 3.7 | 2.5 |
| 181.23 | 0.0022 | 2.9 | 2.0 | 2.9 | 2.0 | 2.9 | 2.0 |
| Sum | 0.1892 | 167.4 | 87.5 | 260.0 | 144.9 | 366.9 | 221.4 |

Both edges move into the gap, so its shift is minus their sum. A band isn't parabolic over the whole sphere, so the sum is repeated with every mass halved and doubled, and the larger change is its error bar.

| T (K) | Shift of the gap (meV) | With the masses halved | Doubled | Error bar |
| --- | --- | --- | --- | --- |
| 0 | −254.9 | −203.3 | −310.2 | 55.2 |
| 300 | −404.9 | −332.4 | −461.1 | 72.5 |
| 600 | −588.2 | −498.2 | −635.3 | 90.0 |

Fröhlich's coupling constant, the sum of s e²k/2ħω averaged over directions, is 10.97 for holes and 4.08 for electrons with these masses. The carriers' calculation uses its own bands' thermally averaged masses and one effective phonon, so its constants differ.

### Thermal expansion

The expansion hasn't been calculated up to these temperatures, so the shifts are at a fixed lattice.

### Error bars and the sum

The sampling error is the standard error over the patterns. The error from the choice of levels is the difference from the wide groups' mean shifts, of −162.7 meV at 0 K, −330.4 meV at 300 K and −661.1 meV at 600 K. The error from the size is the difference between the two supercells' wide groups at 300 K, |−330.4 − (−201.7)| = 128.7 meV, or that difference's standard error of 29.8 meV if it is more. It includes the smaller supercell's sampling noise and its coarser sum over the electrons' wave vectors, and tests no direction in which the two are equally long. At another temperature it is multiplied by the ratio of the wide groups' shifts, capped at 2. The error from the amplitudes is the shift times |1/√r − 1| at 0 K, and times |1/r − 1| above.

| T (K) | Sampling (meV) | Choice of levels (meV) | Supercell's size, by the wider groups (meV) | Amplitudes (meV) | In quadrature (meV) | DFT's restoring work over the harmonic one |
| --- | --- | --- | --- | --- | --- | --- |
| 0 | 10.7 | 0.0 | 63.4 | 1.9 | 64.3 | 1.02 |
| 300 | 22.5 | 0.0 | 128.7 | 89.9 | 158.6 | 1.37 |
| 600 | 61.3 | 0.0 | 257.4 | 299.1 | 399.3 | 1.83 |

The parts add up as follows, and their bars in quadrature.

| T (K) | In the supercell (meV) | By longer polar waves (meV) | In all (meV) |
| --- | --- | --- | --- |
| 0 | −163 ± 64 | −255 ± 55 | −418 ± 85 |
| 300 | −330 ± 159 | −405 ± 73 | −735 ± 174 |
| 600, with strained bonds | −661 ± 399 | −588 ± 90 | −1249 ± 409 |
| 300, by classical dynamics | −189 ± 58 | −405 ± 73 | −594 ± 93 |

Between 0 and 300 K the slope is (−735 − (−418))/300 = −1.057 meV/K. The patterns' own slopes in the supercell are −0.480, −0.483 and −0.715 meV/K, with a standard error of 0.078. The errors from the levels, the size and the amplitudes change between those temperatures by 0.000, 0.218 and 0.293 meV/K, and all four in quadrature give ±0.373 meV/K.

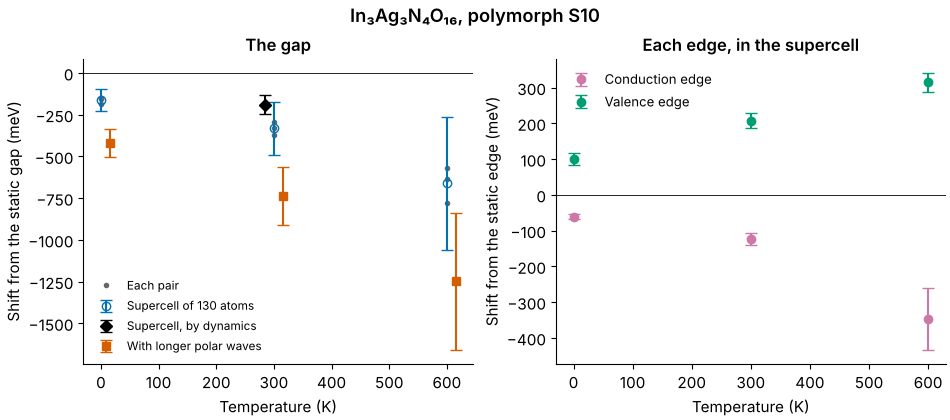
The gap's shift from its value with the atoms at rest, with its error bars (left), and each edge's shift in the main supercell, with its standard error (right). Points of one temperature are set a little apart. The diamond is measured from the potential's own structure at rest. The harmonic points at 600 K have strained bonds.

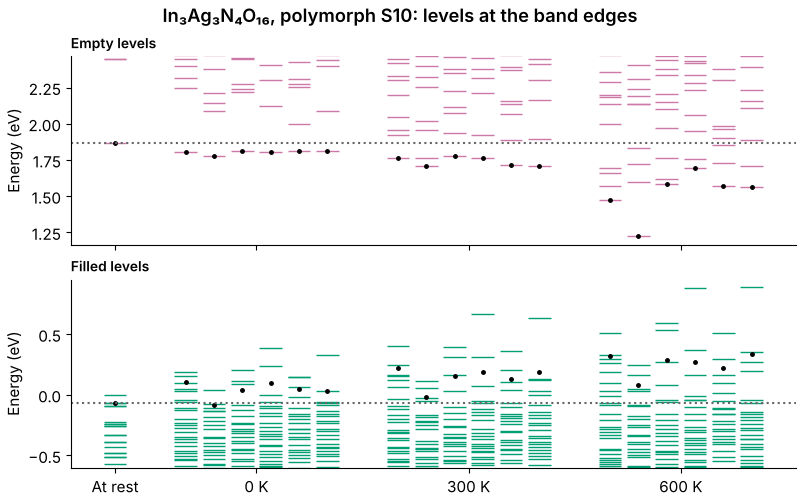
The levels at each band edge's wave vector in the main supercell, at rest and in each displaced arrangement that is used, measured from the highest filled level at rest. Black dots are the means that stand for the edges, and the dotted lines are those at rest.

### Limits

No bar covers the functional's error in the coupling. Self-trapping and spin–orbit coupling are left out. Each edge is followed at one wave vector, and another may pass it.

6 of the supercell's 387 modes are imaginary or under 0.25 THz in the potential. They are given no amplitude, so their part of the harmonic shift is missing and no bar covers it.

The phonons are those of the potential's own structure, whose atoms lie up to 0.10 Å from DFT's.

At 300 and 600 K DFT's restoring work is over 1.25 times the harmonic one. The amplitudes' error is then one-sided, towards a smaller shift. Rows where it is over 1.5 times are marked as strained. At 600 K the most shortened contact, O–Ag, closes from 2.77 to 1.80 Å.

The row by dynamics has 8 snapshots of the potential's anharmonic motion, in which DFT's energy above rest is 0.99 times the potential's and atoms lie up to 1.28 Å from their sites. It is measured from the potential's own structure, whose gap is 1.825 eV and on which DFT's root mean square force is 0.08 eV/Å. Its bar covers that gap's difference from DFT's structure's, sampling and the choice of levels. It lacks the supercell's zero-point motion, so it can't be set against the row at 0 K.

Fröhlich's coupling constant is 11.0 for holes and 4.1 for electrons, from the masses at the very edges and summed over all polar phonons (thermally averaged masses and one effective phonon, as used for mobility, give other values). The longer polar waves are taken only to lowest order, which no bar covers.

The longer polar waves' part is for a free electron and a free hole, and would be smaller for a bound pair. Its bar is from halving and doubling the masses.

Thermal expansion is left out.

Of the two rows at 300 K the harmonic one is the main result, as it has the zero-point motion, and the one by dynamics is a check on it.

### Wall time and hardware

Phonons by finite displacements in PET-MAD, supercells of 130 and 52 atoms: 171 s of wall time on 16 virtual x86-64 CPUs (Intel(R) Xeon(R) Processor), loading included
Molecular dynamics in PET-MAD, 130 atoms, 3800 steps: 1465 s of wall time on 16 virtual x86-64 CPUs (AMD EPYC), loading included

## NMR shieldings of In3Ag3N4O16, polymorph S10

A magnetic field drives currents in the electrons, whose own field at a nucleus is −σB. The shielding tensor σ has principal values σ₁₁ ≤ σ₂₂ ≤ σ₃₃. Their mean is the isotropic shielding, which places a line under fast spinning. The span σ₃₃ − σ₁₁ and the skew, 3(mean − σ₂₂)/span, give the shape of a powder's line at rest. A spectrum shows shifts and not shieldings, δ = σ(reference) − σ, so each reference here is calculated too.

VASP finds the currents by linear response with gauge-including projectors (GIPAW), at a cutoff of 600 eV and with scalar relativity. It has that response neither for hybrids nor with the kinetic-energy density, so the functional is r²SCAN-L, the form of r²SCAN that takes the density's Laplacian in its place, on the structures as r²SCAN+rVV10 relaxed them. Its gaps are too narrow, which tends to stretch the differences between sites. The k-meshes are moved off Γ, which makes them converge faster, and each crystal is run on two. Their difference is the error bar, which leaves out the functional's error, vibrations and spin–orbit coupling. That last omission matters at and beside In.

VASP lists each atom's tensor without and with the field of the sample's own magnetisation. The first is used here, and that field is added for a sphere from the valence electrons' susceptibility, since spherical cores add nothing to another nucleus's isotropic shielding. VASP has two approximations to that susceptibility, and this is the one called vGv, whereas its own second column takes pGv. The tensors are then averaged over the crystal's symmetry, of which VASP may use only a part.

Polymorph S10 has the space group P1 and 26 atoms in its cell.

For reference, AgNO3, In2O3 and InN5O14 are relaxed in the same way and put through the same calculation. They made up the lowest mixture of competing phases at 0 K in the learned potential of the structure search. DFT may favour another mixture, so a sample that split could hold other phases, with other spectra.

### In3Ag3N4O16, polymorph S10

Within 0.02 Å its space group is P1, and its cell of 26 atoms has these vectors in Å, which fix x, y and z: a₁ = (3.3842, 0.0000, 0.0000); a₂ = (-1.5489, 9.2777, 0.0000); a₃ = (-1.6722, -0.8721, 10.2197). Each atom's number in VASP's tables for this cell (a supercell has its own), its site and its fractional coordinates are:

```
  1 N1    0.54983 0.82858 0.24057
  2 N2    0.99257 0.38887 0.01072
  3 N3    0.17115 0.91827 0.85440
  4 N4    0.31676 0.27256 0.38014
  5 O1    0.10856 0.36378 0.90651
  6 O2    0.82229 0.23660 0.64513
  7 O3    0.45796 0.29085 0.27790
  8 O4    0.66811 0.95561 0.58676
  9 O5    0.53536 0.96032 0.24085
 10 O6    0.17034 0.14838 0.40400
 11 O7    0.05738 0.51988 0.06342
 12 O8    0.81067 0.29304 0.06867
 13 O9    0.29478 0.04761 0.83724
 14 O10   0.03634 0.88779 0.95671
 15 O11   0.53200 0.56451 0.71436
 16 O12   0.69773 0.76648 0.15517
 17 O13   0.31962 0.38207 0.45758
 18 O14   0.96664 0.62462 0.50863
 19 O15   0.18250 0.81667 0.77197
 20 O16   0.41519 0.75628 0.32814
 21 Ag1   0.81126 0.54100 0.27698
 22 Ag2   0.54322 0.64295 0.92901
 23 Ag3   0.02252 0.07922 0.11122
 24 In1   0.54893 0.73775 0.57125
 25 In2   0.94622 0.45318 0.64276
 26 In3   0.24674 0.09625 0.61896
```

| Site | Atoms in the cell | Neighbours (within 1.2 times either atom's nearest, as they are or scaled by covalent radii, with no atom but hydrogen between; a cation among anions lists only those) |
| --- | --- | --- |
| N1 | 1 | 3 O at 1.25–1.26 Å |
| N2 | 1 | 3 O at 1.23–1.29 Å |
| N3 | 1 | 3 O at 1.25 Å |
| N4 | 1 | 3 O at 1.24–1.27 Å |
| O1 | 1 | 1 N at 1.23 Å |
| O2 | 1 | 3 In at 2.01–2.14 Å |
| O3 | 1 | 1 N at 1.24 Å; 2 Ag at 2.46–2.64 Å |
| O4 | 1 | 3 In at 2.01–2.15 Å |
| O5 | 1 | 1 N at 1.25 Å; 2 Ag at 2.46–2.48 Å |
| O6 | 1 | 1 N at 1.25 Å; 1 In at 2.30 Å |
| O7 | 1 | 1 N at 1.29 Å; 3 Ag at 2.50–2.53 Å |
| O8 | 1 | 1 N at 1.25 Å; 1 Ag at 2.29 Å |
| O9 | 1 | 1 N at 1.25 Å; 1 In at 2.32 Å |
| O10 | 1 | 1 N at 1.25 Å; 2 Ag at 2.36–2.58 Å |
| O11 | 1 | 3 In at 2.08–2.27 Å; 1 Ag at 2.30 Å |
| O12 | 1 | 1 N at 1.25 Å; 2 Ag at 2.50–2.58 Å |
| O13 | 1 | 1 N at 1.27 Å |
| O14 | 1 | 3 In at 2.06–2.19 Å; 1 Ag at 2.44 Å |
| O15 | 1 | 1 N at 1.26 Å; 1 Ag at 2.67 Å |
| O16 | 1 | 1 N at 1.26 Å; 2 Ag at 2.59–2.68 Å |
| Ag1 | 1 | 6 O at 2.44–2.68 Å |
| Ag2 | 1 | 6 O at 2.30–2.67 Å |
| Ag3 | 1 | 5 O at 2.29–2.64 Å |
| In1 | 1 | 4 O at 2.01–2.27 Å |
| In2 | 1 | 4 O at 2.01–2.19 Å |
| In3 | 1 | 6 O at 2.13–2.32 Å |

The main mesh makes the crystal repeat after at least 20.3 Å, with 36 k-points. On it r²SCAN-L's least direct gap is 1.89 eV. VASP's susceptibility, in 10⁻⁶ cm³ per mole of cells, and its tensors, in ppm, are:

```
Approximate magnetic susceptibility, vGv (10^-6 cm^3/mole)
     1       -174.194052          0.563799         -7.040246
     2          0.599605       -167.651077          2.517331
     3         -6.007229          2.418159       -172.822302

CSA tensor (J. Mason, Solid State Nucl. Magn. Reson. 2, 285 (1993))
  for chemical shielding  (including the isotropic core contribution)
  BDIR labels direction of applied magnetic field (i.e. B0)
  For BDIR==1, B0 along x-axis, etc.
  Induced field listed along cartesian directions for each BDIR
 ------------------------------------------------------------------------------------------
                 EXCLUDING G=0 CONTRIBUTION              INCLUDING G=0 CONTRIBUTION
 ------------------------------------------------------------------------------------------
  ion  BDIR            X           Y           Z                X           Y           Z
          (   iso_shield        span        skew ) (   iso_shield        span        skew )
 ------------------------------------------------------------------------------------------
    1     1     -65.7797     16.7179     74.4900         -56.6151     16.7263     74.5855
          2      12.7076   -173.1591     33.1903          12.7093   -163.9841     33.1567
          3      79.9661     20.4980   -133.9432          80.0376     20.4832   -124.7736
          (    -124.2940    184.6947      0.6829 ) (    -115.1242    184.7806      0.6834 )
    2     1     -54.7351    -25.3126     61.9626         -45.5704    -25.3042     62.0581
          2     -20.1894   -209.1854    -36.0799         -20.1877   -200.0104    -36.1135
          3      61.3962    -16.2102   -123.1903          61.4677    -16.2250   -114.0207
          (    -129.0369    203.8474      0.4185 ) (    -119.8672    203.9228      0.4193 )
    3     1     -42.1750    -15.7588     65.2247         -33.0104    -15.7504     65.3202
          2     -16.1718   -181.6866     -7.5151         -16.1701   -172.5116     -7.5487
          3      73.7588    -28.6590   -160.3303          73.8303    -28.6737   -151.1607
          (    -128.0640    191.6712      0.7823 ) (    -118.8942    191.7913      0.7818 )
    4     1     -46.4483    -22.6679     65.3134         -37.2836    -22.6594     65.4089
          2     -14.9301   -185.3908    -23.1339         -14.9284   -176.2158    -23.1676
          3      70.4554    -31.3288   -147.0660          70.5268    -31.3435   -137.8964
          (    -126.3017    194.4955      0.6654 ) (    -117.1320    194.5978      0.6655 )
    5     1     -76.7365    -69.2873    144.6622         -67.5718    -69.2788    144.7577
          2     -53.3880   -299.9011    -25.8703         -53.3863   -290.7262    -25.9039
          3     131.4391     24.5839   -166.2272         131.5106     24.5691   -157.0576
          (    -180.9549    358.9822      0.5473 ) (    -171.7852    359.0600      0.5478 )
    6     1     257.7125    -11.8049    -37.2977         266.8771    -11.7964    -37.2022
          2     -12.4858    242.2689     15.8773         -12.4841    251.4439     15.8437
          3     -39.4886      6.4926    208.0972         -39.4171      6.4779    217.2668
          (     236.0262     97.7982     -0.0147 ) (     245.1959     97.6520     -0.0149 )
    7     1     -36.2629    -42.6658     72.0879         -27.0982    -42.6574     72.1834
          2     -32.8392   -306.8097    -27.5145         -32.8375   -297.6347    -27.5482
          3      70.4571    -26.0122   -142.5328          70.5286    -26.0270   -133.3632
          (    -161.8685    320.0414      0.1507 ) (    -152.6987    320.1027      0.1513 )
    8     1     256.7858     -5.7065    -32.9783         265.9505     -5.6981    -32.8828
          2      -5.9002    253.9778     14.5061          -5.8985    263.1528     14.4725
          3     -37.2492      1.3042    205.4622         -37.1777      1.2894    214.6318
          (     238.7419     90.5187     -0.4075 ) (     247.9117     90.3768     -0.4083 )
    9     1     -77.7627     30.3487    143.6275         -68.5980     30.3571    143.7230
          2      23.9509   -144.6536     42.4806          23.9526   -135.4786     42.4470
          3     166.2651     73.7415   -168.0352         166.3366     73.7268   -158.8656
          (    -130.1505    345.7251      0.2092 ) (    -120.9807    345.8581      0.2091 )
   10     1     -35.0745    -14.7376    144.0077         -25.9098    -14.7291    144.1032
          2     -16.7624   -188.1059    -33.3745         -16.7607   -178.9309    -33.4082
          3     124.9286    -19.3073   -234.7366         125.0000    -19.3221   -225.5670
          (    -152.6390    340.3229      0.3184 ) (    -143.4692    340.4595      0.3182 )
   11     1    -134.9332    -81.2135     84.3586        -125.7685    -81.2050     84.4541
          2     -45.9074    -22.0285    104.0228         -45.9057    -12.8535    103.9892
          3      95.4563     99.9452   -183.5735          95.5278     99.9304   -174.4039
          (    -113.5118    333.3685     -0.4168 ) (    -104.3420    333.3974     -0.4174 )
   12     1      -4.6751     34.5316    108.4163           4.4896     34.5401    108.5118
          2     -17.7921   -213.7094    -19.6946         -17.7904   -204.5344    -19.7282
          3     116.1837   -103.4325   -157.1298         116.2552   -103.4473   -147.9602
          (    -125.1714    330.7958      0.2971 ) (    -116.0017    330.9172      0.2971 )
   13     1     -50.6791    -16.5522    134.1374         -41.5144    -16.5437    134.2329
          2      -0.6044   -172.1545    -35.9438          -0.6027   -162.9795    -35.9775
          3     122.3370      1.0688   -248.9740         122.4084      1.0540   -239.8044
          (    -157.2692    326.4754      0.1393 ) (    -148.0994    326.6086      0.1391 )
   14     1     -36.1863    -11.6051     56.8323         -27.0216    -11.5967     56.9279
          2      12.3704   -270.8594    -72.6324          12.3721   -261.6844    -72.6660
          3      43.7778    -61.2032   -122.5379          43.8493    -61.2180   -113.3683
          (    -143.1945    288.1280     -0.2224 ) (    -134.0248    288.2111     -0.2218 )
   15     1     217.1547     18.1681      6.5970         226.3193     18.1765      6.6925
          2       0.2365    223.7344    -66.7042           0.2382    232.9093    -66.7378
          3      -1.0532    -61.1094    198.0838          -0.9818    -61.1242    207.2534
          (     212.9909    131.7323     -0.1038 ) (     222.1607    131.7864     -0.1042 )
   16     1     -55.3501      8.1828     53.5175         -46.1854      8.1912     53.6130
          2      18.9551   -273.0463     67.1552          18.9568   -263.8713     67.1216
          3      80.8189     53.0775   -150.1612          80.8904     53.0627   -140.9916
          (    -159.5192    284.1881      0.0695 ) (    -150.3494    284.2338      0.0704 )
   17     1     -88.1321    -46.0569     98.8592         -78.9674    -46.0485     98.9547
          2     -88.6902   -168.3247     70.8781         -88.6885   -159.1497     70.8445
          3      91.0789     53.1494   -167.3379          91.1504     53.1347   -158.1683
          (    -141.2649    273.7566     -0.3547 ) (    -132.0951    273.8552     -0.3542 )
   18     1     185.7543      7.6185     -0.3557         194.9190      7.6270     -0.2601
          2      -6.6727    188.5787    -58.6653          -6.6710    197.7537    -58.6989
          3       3.5691    -55.0589    212.6530           3.6406    -55.0737    221.8226
          (     195.6620    116.3007      0.2548 ) (     204.8318    116.3523      0.2547 )
   19     1     -54.6881    -37.3335    109.8743         -45.5235    -37.3251    109.9699
          2     -68.6167   -204.4498     64.0323         -68.6150   -195.2748     63.9987
          3      98.8556     30.4866   -174.9052          98.9271     30.4718   -165.7356
          (    -144.6810    297.8419      0.0795 ) (    -135.5113    297.9314      0.0799 )
   20     1     -74.5370     74.2570     85.4734         -65.3723     74.2655     85.5689
          2      75.5001   -212.7327    -62.6717          75.5018   -203.5577    -62.7053
          3      69.5619    -52.5947    -92.5821          69.6334    -52.6094    -83.4125
          (    -126.6172    280.6477     -0.3682 ) (    -117.4475    280.7700     -0.3678 )
   21     1    3794.7125     58.4135     82.2318        3803.8772     58.4219     82.3273
          2      60.3402   3859.3901     46.7603          60.3419   3868.5651     46.7267
          3      85.2997     50.7018   3832.7047          85.3711     50.6871   3841.8743
          (    3828.9358    232.3820      0.3242 ) (    3838.1055    232.5054      0.3235 )
   22     1    3694.7255    -25.0443     43.1604        3703.8901    -25.0358     43.2559
          2     -11.7128   3623.1408     -0.8063         -11.7111   3632.3158     -0.8399
          3      67.9065     51.1952   3932.9374          67.9780     51.1804   3942.1070
          (    3750.2679    332.6983      0.5402 ) (    3759.4376    332.7229      0.5405 )
   23     1    3832.6361   -157.4568     64.8098        3841.8008   -157.4483     64.9053
          2    -107.6954   3951.5026     -1.7299        -107.6937   3960.6776     -1.7635
          3      47.5294     -7.6461   3599.2526          47.6009     -7.6609   3608.4222
          (    3794.4638    455.7125      0.2340 ) (    3803.6336    455.7588      0.2338 )
   24     1    3572.4891      6.0419      2.0344        3581.6537      6.0503      2.1299
          2       5.4780   3751.3465    116.3916           5.4796   3760.5215    116.3580
          3       2.8585     93.0388   3127.4154           2.9300     93.0241   3136.5850
          (    3483.7503    658.3353     -0.4035 ) (    3492.9201    658.3267     -0.4035 )
   25     1    3521.6086     28.0019     10.6358        3530.7732     28.0103     10.7313
          2      17.1326   3749.5371     40.7176          17.1342   3758.7121     40.6840
          3       7.1305     18.2011   3174.9293           7.2020     18.1863   3184.0989
          (    3482.0250    580.0743     -0.1938 ) (    3491.1948    580.0802     -0.1938 )
   26     1    3919.2622      1.4654     -8.3934        3928.4268      1.4739     -8.2979
          2      16.4431   3679.1584     75.8317          16.4448   3688.3334     75.7980
          3       6.3070     96.0527   3381.4907           6.3785     96.0379   3390.6603
          (    3659.9704    561.1650     -0.2240 ) (    3669.1402    561.1478     -0.2239 )
```

The susceptibility's mean is -171.6. For a cell of 320.9 Å³ that is -0.888×10⁻⁶ by volume, so the sample's own field adds −(8π/3) × (-0.888) = 7.44 ppm. Atom 1's tensor without that term has the diagonal -65.78, -173.16, -133.94, whose mean is -124.29. With the term, and averaged over like atoms, N1 has -116.86 ppm. Like atoms differ by at most 0.00 ppm before they are averaged.

| Site | σ₁₁ | σ₂₂ | σ₃₃ | Isotropic |
| --- | --- | --- | --- | --- |
| N1 | -188.3 | -159.1 | -3.2 | -116.9 |
| N2 | -209.5 | -150.2 | -5.1 | -121.6 |
| N3 | -191.7 | -170.7 | 0.5 | -120.6 |
| N4 | -194.8 | -162.1 | 0.3 | -118.9 |
| O1 | -320.4 | -239.3 | 39.1 | -173.5 |
| O2 | 194.6 | 243.8 | 292.0 | 243.5 |
| O3 | -306.6 | -170.7 | 14.0 | -154.4 |
| O4 | 195.1 | 258.3 | 285.1 | 246.2 |
| O5 | -283.7 | -146.9 | 62.5 | -122.7 |
| O6 | -297.5 | -181.5 | 43.4 | -145.2 |
| O7 | -296.1 | -59.4 | 37.2 | -106.1 |
| O8 | -267.0 | -150.6 | 64.4 | -117.7 |
| O9 | -305.7 | -165.2 | 21.3 | -149.8 |
| O10 | -290.7 | -114.5 | -2.0 | -135.8 |
| O11 | 152.1 | 225.2 | 284.0 | 220.4 |
| O12 | -291.0 | -158.9 | -6.4 | -152.1 |
| O13 | -287.0 | -101.7 | -12.8 | -133.8 |
| O14 | 149.7 | 193.3 | 266.3 | 203.1 |
| O15 | -282.3 | -145.4 | 16.0 | -137.2 |
| O16 | -277.0 | -84.8 | 4.3 | -119.2 |
| Ag1 | 3732.6 | 3811.4 | 3965.2 | 3836.4 |
| Ag2 | 3621.2 | 3697.8 | 3954.2 | 3757.7 |
| Ag3 | 3591.8 | 3766.4 | 4047.5 | 3801.9 |
| In1 | 3117.8 | 3579.9 | 3775.9 | 3491.2 |
| In2 | 3180.7 | 3527.1 | 3760.6 | 3489.5 |
| In3 | 3366.0 | 3709.1 | 3927.2 | 3667.4 |

The coarser mesh makes the crystal repeat after at least 16.9 Å, with 20 k-points. On it r²SCAN-L's least direct gap is 1.99 eV. VASP's susceptibility, in 10⁻⁶ cm³ per mole of cells, and its tensors, in ppm, are:

```
Approximate magnetic susceptibility, vGv (10^-6 cm^3/mole)
     1       -173.441916          0.481268         -7.254757
     2          0.444221       -167.392807          3.048950
     3         -7.168958          3.023916       -170.057388

CSA tensor (J. Mason, Solid State Nucl. Magn. Reson. 2, 285 (1993))
  for chemical shielding  (including the isotropic core contribution)
  BDIR labels direction of applied magnetic field (i.e. B0)
  For BDIR==1, B0 along x-axis, etc.
  Induced field listed along cartesian directions for each BDIR
 ------------------------------------------------------------------------------------------
                 EXCLUDING G=0 CONTRIBUTION              INCLUDING G=0 CONTRIBUTION
 ------------------------------------------------------------------------------------------
  ion  BDIR            X           Y           Z                X           Y           Z
          (   iso_shield        span        skew ) (   iso_shield        span        skew )
 ------------------------------------------------------------------------------------------
    1     1     -65.6071     16.7765     74.5392         -56.5207     16.7923     74.6443
          2      12.8733   -173.3125     33.1884          12.8799   -164.1749     33.1363
          3      80.1396     20.3615   -134.0799          80.2661     20.3203   -125.0784
          (    -124.3332    184.9348      0.6855 ) (    -115.2580    185.0449      0.6861 )
    2     1     -54.7547    -25.4740     62.0922         -45.6683    -25.4581     62.1972
          2     -20.2566   -209.3003    -36.0558         -20.2500   -200.1627    -36.1078
          3      61.5395    -16.2696   -123.2511          61.6659    -16.3108   -114.2497
          (    -129.1021    204.0936      0.4198 ) (    -120.0269    204.1527      0.4216 )
    3     1     -42.2694    -16.2232     65.4924         -33.1829    -16.2073     65.5974
          2     -16.2009   -181.8458     -7.4040         -16.1944   -172.7082     -7.4561
          3      74.0326    -28.6980   -160.7416          74.1591    -28.7393   -151.7401
          (    -128.2856    192.0997      0.7840 ) (    -119.2104    192.3103      0.7826 )
    4     1     -46.5501    -23.1116     65.6652         -37.4637    -23.0957     65.7702
          2     -14.9501   -185.5522    -23.0422         -14.9436   -176.4145    -23.0943
          3      70.7277    -31.3254   -147.4371          70.8542    -31.3667   -138.4356
          (    -126.5131    194.8346      0.6701 ) (    -117.4380    194.9828      0.6701 )
    5     1     -76.3148    -69.3410    145.2352         -67.2284    -69.3251    145.3402
          2     -53.4257   -299.7729    -25.5673         -53.4192   -290.6352    -25.6193
          3     131.0466     24.6923   -165.9101         131.1731     24.6511   -156.9086
          (    -180.6659    359.3998      0.5457 ) (    -171.5907    359.4530      0.5468 )
    6     1     260.5289    -11.2175    -37.9202         269.6153    -11.2017    -37.8152
          2     -11.6537    243.2257     16.3315         -11.6472    252.3634     16.2794
          3     -38.4759      5.5841    214.6388         -38.3494      5.5428    223.6403
          (     239.4645     94.7803      0.0400 ) (     248.5397     94.6181      0.0380 )
    7     1     -36.6461    -44.9818     75.0727         -27.5597    -44.9659     75.1777
          2     -33.2314   -307.8574    -26.5277         -33.2248   -298.7197    -26.5797
          3      71.4081    -27.1045   -142.8504          71.5346    -27.1458   -133.8490
          (    -162.4513    322.8625      0.1626 ) (    -153.3761    322.8974      0.1639 )
    8     1     259.1049     -4.9615    -33.7667         268.1913     -4.9456    -33.6617
          2      -5.1917    254.8870     14.7189          -5.1852    264.0246     14.6669
          3     -36.2597      0.9285    212.3235         -36.1333      0.8873    221.3249
          (     242.1051     87.1810     -0.3608 ) (     251.1803     87.0257     -0.3636 )
    9     1     -77.3530     30.5262    144.2324         -68.2666     30.5420    144.3374
          2      24.2140   -144.8472     42.4818          24.2205   -135.7095     42.4298
          3     166.6522     73.6606   -168.0389         166.7787     73.6194   -159.0374
          (    -130.0797    346.7274      0.2115 ) (    -121.0045    346.9316      0.2110 )
   10     1     -33.6564    -15.5536    144.3696         -24.5700    -15.5378    144.4747
          2     -16.4199   -188.1129    -33.0923         -16.4133   -178.9752    -33.1443
          3     125.1343    -19.5036   -235.1258         125.2608    -19.5448   -226.1244
          (    -152.2984    341.8453      0.3205 ) (    -143.2232    342.0923      0.3197 )
   11     1    -134.1512    -81.3656     84.5273        -125.0648    -81.3498     84.6323
          2     -45.7731    -22.0749    103.9645         -45.7665    -12.9373    103.9125
          3      95.6121    100.1787   -183.0929          95.7386    100.1375   -174.0915
          (    -113.1064    333.1560     -0.4208 ) (    -104.0312    333.2393     -0.4216 )
   12     1      -4.4326     33.1424    110.0953           4.6538     33.1582    110.2003
          2     -17.5905   -214.3528    -19.2362         -17.5840   -205.2152    -19.2882
          3     116.1874   -104.0817   -156.7595         116.3139   -104.1230   -147.7581
          (    -125.1817    332.1678      0.3030 ) (    -116.1065    332.3495      0.3028 )
   13     1     -48.8605    -17.4231    134.3403         -39.7741    -17.4073    134.4453
          2      -0.1145   -172.2309    -35.5927          -0.1080   -163.0932    -35.6447
          3     122.0592      0.9220   -249.7002         122.1856      0.8807   -240.6988
          (    -156.9305    327.9623      0.1427 ) (    -147.8554    328.2047      0.1420 )
   14     1     -36.4727    -13.7012     59.8482         -27.3863    -13.6854     59.9532
          2      12.3985   -271.9252    -71.7947          12.4050   -262.7875    -71.8467
          3      44.5251    -62.1641   -123.0834          44.6515    -62.2053   -114.0820
          (    -143.8271    290.5284     -0.2033 ) (    -134.7519    290.6165     -0.2022 )
   15     1     223.5445     21.8761      5.3419         232.6310     21.8920      5.4469
          2       1.6275    228.7021    -67.6559           1.6341    237.8397    -67.7079
          3      -4.3021    -60.1192    212.1856          -4.1757    -60.1604    221.1871
          (     221.4774    130.9769     -0.0431 ) (     230.5526    131.0895     -0.0442 )
   16     1     -54.6071      7.7563     53.0052         -45.5207      7.7722     53.1103
          2      19.5662   -273.2111     67.0151          19.5727   -264.0734     66.9631
          3      81.1779     52.8531   -150.2893          81.3044     52.8118   -141.2878
          (    -159.3692    284.6395      0.0708 ) (    -150.2940    284.6540      0.0724 )
   17     1     -87.3892    -45.0752     99.3675         -78.3028    -45.0594     99.4725
          2     -88.6387   -167.8702     70.8767         -88.6321   -158.7325     70.8246
          3      91.7072     53.7661   -166.5449          91.8337     53.7249   -157.5434
          (    -140.6014    274.3763     -0.3537 ) (    -131.5263    274.5092     -0.3529 )
   18     1     191.9781     11.7281     -2.0553         201.0645     11.7440     -1.9502
          2      -5.3070    195.2580    -59.4128          -5.3004    204.3957    -59.4648
          3      -0.0702    -54.5259    223.9627           0.0563    -54.5671    232.9641
          (     203.7329    117.6881      0.3001 ) (     212.8081    117.7465      0.2993 )
   19     1     -53.9414    -36.5429    110.4754         -44.8549    -36.5271    110.5804
          2     -68.5131   -203.9608     64.1019         -68.5066   -194.8231     64.0499
          3      99.1668     31.0086   -174.2984          99.2933     30.9673   -165.2969
          (    -144.0669    298.4798      0.0800 ) (    -134.9917    298.5962      0.0806 )
   20     1     -73.4876     74.9395     85.2492         -64.4011     74.9554     85.3542
          2      76.1385   -212.0173    -62.2356          76.1451   -202.8797    -62.2876
          3      69.2335    -52.6509    -91.9706          69.3599    -52.6922    -82.9692
          (    -125.8252    280.8865     -0.3710 ) (    -116.7500    281.0250     -0.3705 )
   21     1    3796.2165     58.9252     80.7715        3805.3029     58.9410     80.8765
          2      61.6880   3858.4306     46.3366          61.6946   3867.5683     46.2845
          3      88.5441     51.4047   3834.2974          88.6705     51.3634   3843.2989
          (    3829.6482    233.8240      0.3338 ) (    3838.7234    234.0015      0.3325 )
   22     1    3690.0867    -25.3578     41.8408        3699.1731    -25.3420     41.9458
          2     -14.1158   3624.0757     -0.5210         -14.1093   3633.2134     -0.5730
          3      68.2991     51.4755   3935.1666          68.4256     51.4342   3944.1681
          (    3749.7763    334.8905      0.5570 ) (    3758.8515    334.7987      0.5575 )
   23     1    3839.2375   -154.5446     64.9415        3848.3239   -154.5287     65.0465
          2    -105.6146   3952.4655     -2.0232        -105.6081   3961.6032     -2.0752
          3      47.7469     -7.7654   3600.1189          47.8733     -7.8067   3609.1204
          (    3797.2740    454.8621      0.2089 ) (    3806.3492    455.0308      0.2084 )
   24     1    3573.3793      5.9953      0.4867        3582.4658      6.0111      0.5918
          2       5.9605   3751.1930    116.3929           5.9670   3760.3307    116.3409
          3       1.8018     93.1074   3132.2025           1.9282     93.0662   3141.2039
          (    3485.5916    653.6724     -0.4020 ) (    3494.6668    653.7735     -0.4020 )
   25     1    3522.7257     27.9529      9.6084        3531.8121     27.9687      9.7134
          2      17.5563   3749.8812     40.5017          17.5629   3759.0189     40.4496
          3       6.8736     18.8049   3179.9952           7.0001     18.7636   3188.9967
          (    3484.2007    575.4293     -0.1895 ) (    3493.2759    575.5628     -0.1895 )
   26     1    3918.9790      1.3257     -9.1883        3928.0654      1.3415     -9.0833
          2      16.3633   3681.9181     74.0984          16.3698   3691.0558     74.0464
          3       8.2974     91.8347   3400.5969           8.4238     91.7934   3409.5983
          (    3667.1647    541.3854     -0.2054 ) (    3676.2398    541.4383     -0.2055 )
```

The susceptibility's mean is -170.3. For a cell of 320.9 Å³ that is -0.881×10⁻⁶ by volume, so the sample's own field adds −(8π/3) × (-0.881) = 7.38 ppm. Atom 1's tensor without that term has the diagonal -65.61, -173.31, -134.08, whose mean is -124.33. With the term, and averaged over like atoms, N1 has -116.95 ppm. Like atoms differ by at most 0.00 ppm before they are averaged.

| Site | σ₁₁ | σ₂₂ | σ₃₃ | Isotropic |
| --- | --- | --- | --- | --- |
| N1 | -188.4 | -159.5 | -3.0 | -117.0 |
| N2 | -209.7 | -150.5 | -5.0 | -121.7 |
| N3 | -192.1 | -171.2 | 0.6 | -120.9 |
| N4 | -195.0 | -162.8 | 0.4 | -119.1 |
| O1 | -320.4 | -239.0 | 39.5 | -173.3 |
| O2 | 200.4 | 245.5 | 294.7 | 246.8 |
| O3 | -307.9 | -172.8 | 15.5 | -155.1 |
| O4 | 201.0 | 259.9 | 287.7 | 249.5 |
| O5 | -284.0 | -147.2 | 63.2 | -122.7 |
| O6 | -297.8 | -181.5 | 44.6 | -144.9 |
| O7 | -295.8 | -58.6 | 37.3 | -105.7 |
| O8 | -267.4 | -151.4 | 65.4 | -117.8 |
| O9 | -306.0 | -165.3 | 22.6 | -149.5 |
| O10 | -291.8 | -116.9 | -0.6 | -136.4 |
| O11 | 162.2 | 231.0 | 293.4 | 228.9 |
| O12 | -291.0 | -159.0 | -6.0 | -152.0 |
| O13 | -286.7 | -101.1 | -11.8 | -133.2 |
| O14 | 157.9 | 199.5 | 275.9 | 211.1 |
| O15 | -282.1 | -144.9 | 16.9 | -136.7 |
| O16 | -276.5 | -83.8 | 5.0 | -118.4 |
| Ag1 | 3732.9 | 3811.2 | 3967.0 | 3837.0 |
| Ag2 | 3620.7 | 3695.0 | 3955.8 | 3757.2 |
| Ag3 | 3592.9 | 3773.1 | 4047.9 | 3804.7 |
| In1 | 3122.4 | 3580.7 | 3775.8 | 3493.0 |
| In2 | 3185.7 | 3528.1 | 3761.0 | 3491.6 |
| In3 | 3385.4 | 3711.4 | 3926.8 | 3674.5 |

| Site | Atoms | Isotropic shielding (ppm) | Span (ppm) | Skew |
| --- | --- | --- | --- | --- |
| N1 | 1 | -116.9 ± 0.1 | 185.1 ± 0.3 | +0.69 |
| N2 | 1 | -121.6 ± 0.1 | 204.4 ± 0.2 | +0.42 |
| N3 | 1 | -120.6 ± 0.3 | 192.2 ± 0.5 | +0.78 |
| N4 | 1 | -118.9 ± 0.3 | 195.1 ± 0.4 | +0.67 |
| O1 | 1 | -173.5 ± 0.2 | 359.5 ± 0.4 | +0.55 |
| O2 | 1 | 243.5 ± 3.4 | 97.3 ± 3.0 | -0.01 |
| O3 | 1 | -154.4 ± 0.6 | 320.6 ± 2.8 | +0.15 |
| O4 | 1 | 246.2 ± 3.3 | 90.1 ± 3.4 | -0.40 |
| O5 | 1 | -122.7 ± <0.1 | 346.2 ± 1.1 | +0.21 |
| O6 | 1 | -145.2 ± 0.3 | 340.8 ± 1.6 | +0.32 |
| O7 | 1 | -106.1 ± 0.4 | 333.3 ± 0.2 | -0.42 |
| O8 | 1 | -117.7 ± 0.1 | 331.4 ± 1.4 | +0.30 |
| O9 | 1 | -149.8 ± 0.3 | 327.0 ± 1.6 | +0.14 |
| O10 | 1 | -135.8 ± 0.7 | 288.7 ± 2.4 | -0.22 |
| O11 | 1 | 220.4 ± 8.4 | 131.9 ± 0.7 | -0.11 |
| O12 | 1 | -152.1 ± 0.1 | 284.6 ± 0.4 | +0.07 |
| O13 | 1 | -133.8 ± 0.6 | 274.2 ± 0.7 | -0.35 |
| O14 | 1 | 203.1 ± 8.0 | 116.6 ± 1.4 | +0.25 |
| O15 | 1 | -137.2 ± 0.6 | 298.3 ± 0.7 | +0.08 |
| O16 | 1 | -119.2 ± 0.7 | 281.2 ± 0.3 | -0.37 |
| Ag1 | 1 | 3836.4 ± 0.7 | 232.6 ± 1.5 | +0.32 |
| Ag2 | 1 | 3757.7 ± 0.5 | 333.0 ± 2.1 | +0.54 |
| Ag3 | 1 | 3801.9 ± 2.8 | 455.8 ± 0.7 | +0.23 |
| In1 | 1 | 3491.2 ± 1.8 | 658.1 ± 4.6 | -0.40 |
| In2 | 1 | 3489.5 ± 2.1 | 579.8 ± 4.5 | -0.19 |
| In3 | 1 | 3667.4 ± 7.1 | 561.2 ± 19.7 | -0.22 |

### AgNO3, a competing phase

Within 0.02 Å its space group is R3c, and its cell of 10 atoms has these vectors in Å, which fix x, y and z: a₁ = (-2.5622, -4.4379, 0.0000); a₂ = (2.5622, -4.4379, 0.0000); a₃ = (2.5622, 1.4793, 5.2785). Each atom's number in VASP's tables for this cell (a supercell has its own), its site and its fractional coordinates are:

```
  1 N1    0.44286 0.77857 0.66429
  2 N1    0.44286 0.27857 0.16429
  3 O1    0.51394 0.00605 0.16188
  4 O1    0.16793 0.85206 0.66188
  5 O1    0.64189 0.35206 0.16188
  6 O1    0.16793 0.48001 0.16188
  7 O1    0.51394 0.98001 0.66188
  8 O1    0.64189 0.50605 0.66188
  9 Ag1   0.00709 0.99646 0.01063
 10 Ag1   0.00709 0.49646 0.51063
```

| Site | Atoms in the cell | Neighbours (within 1.2 times either atom's nearest, as they are or scaled by covalent radii, with no atom but hydrogen between; a cation among anions lists only those) |
| --- | --- | --- |
| N1 | 2 | 3 O at 1.26 Å |
| O1 | 6 | 1 N at 1.26 Å; 2 Ag at 2.39–2.56 Å |
| Ag1 | 2 | 6 O at 2.39–2.56 Å |

The main mesh makes the crystal repeat after at least 35.9 Å, with 441 k-points. On it r²SCAN-L's least direct gap is 2.25 eV. VASP's susceptibility, in 10⁻⁶ cm³ per mole of cells, and its tensors, in ppm, are:

```
Approximate magnetic susceptibility, vGv (10^-6 cm^3/mole)
     1        -56.421178          0.000000          0.000000
     2          0.000000        -56.372591         -0.440505
     3          0.000000         -0.412239        -63.817421

CSA tensor (J. Mason, Solid State Nucl. Magn. Reson. 2, 285 (1993))
  for chemical shielding  (including the isotropic core contribution)
  BDIR labels direction of applied magnetic field (i.e. B0)
  For BDIR==1, B0 along x-axis, etc.
  Induced field listed along cartesian directions for each BDIR
 ------------------------------------------------------------------------------------------
                 EXCLUDING G=0 CONTRIBUTION              INCLUDING G=0 CONTRIBUTION
 ------------------------------------------------------------------------------------------
  ion  BDIR            X           Y           Z                X           Y           Z
          (   iso_shield        span        skew ) (   iso_shield        span        skew )
 ------------------------------------------------------------------------------------------
    1     1    -187.1505    -10.8202      0.0005        -178.8555    -10.8202      0.0005
          2      10.8208   -187.1555     -0.0008          10.8208   -178.8646     -0.0228
          3       0.0006     -0.0022    -11.1020           0.0006      0.0380     -2.3690
          (    -128.4693    176.0535      0.9999 ) (    -120.0297    176.4955      0.9999 )
    2     1    -187.1505     10.8202     -0.0005        -178.8555     10.8202     -0.0005
          2     -10.8208   -187.1555     -0.0008         -10.8208   -178.8646     -0.0228
          3      -0.0006     -0.0022    -11.1020          -0.0006      0.0380     -2.3690
          (    -128.4693    176.0535      0.9999 ) (    -120.0297    176.4955      0.9999 )
    3     1    -188.3016    -95.8269     16.4419        -180.0066    -95.8269     16.4419
          2     -86.9523   -214.6705     13.5901         -86.9523   -206.3795     13.5681
          3      -7.2990      1.3925     20.1197          -7.2990      1.4327     28.8527
          (    -127.6175    314.4346     -0.1760 ) (    -119.1778    314.8751     -0.1744 )
    4     1    -188.3016     95.8269    -16.4419        -180.0066     95.8269    -16.4419
          2      86.9523   -214.6705     13.5901          86.9523   -206.3795     13.5681
          3       7.2990      1.3925     20.1197           7.2990      1.4327     28.8527
          (    -127.6175    314.4346     -0.1760 ) (    -119.1778    314.8751     -0.1744 )
    5     1    -287.2275     29.8459    -19.9897        -278.9325     29.8459    -19.9897
          2      38.7149   -115.7449      7.4410          38.7149   -107.4540      7.4191
          3       2.4477     -7.0230     20.1399           2.4477     -6.9828     28.8729
          (    -127.6108    314.4592     -0.1760 ) (    -119.1712    314.8966     -0.1743 )
    6     1    -128.9506     52.6762      3.5478        -120.6557     52.6762      3.5478
          2      61.5431   -274.0448    -21.0288          61.5431   -265.7538    -21.0508
          3       4.8549      5.6253     20.1219           4.8549      5.6654     28.8549
          (    -127.6245    314.4411     -0.1759 ) (    -119.1849    314.8811     -0.1743 )
    7     1    -287.2275    -29.8459     19.9897        -278.9325    -29.8459     19.9897
          2     -38.7149   -115.7449      7.4410         -38.7149   -107.4540      7.4191
          3      -2.4477     -7.0230     20.1399          -2.4477     -6.9828     28.8729
          (    -127.6108    314.4592     -0.1760 ) (    -119.1712    314.8966     -0.1743 )
    8     1    -128.9506    -52.6762     -3.5478        -120.6557    -52.6762     -3.5478
          2     -61.5431   -274.0448    -21.0288         -61.5431   -265.7538    -21.0508
          3      -4.8549      5.6253     20.1219          -4.8549      5.6654     28.8549
          (    -127.6245    314.4411     -0.1759 ) (    -119.1849    314.8811     -0.1743 )
    9     1    3772.0453    -20.3243      0.0006        3780.3403    -20.3243      0.0006
          2      20.3139   3772.0254      0.0104          20.3139   3780.3163     -0.0115
          3      -0.0103      0.0084   3792.5100          -0.0103      0.0485   3801.2430
          (    3778.8602     20.4859      0.9978 ) (    3787.2999     20.9278      0.9975 )
   10     1    3772.0453     20.3243     -0.0006        3780.3403     20.3243     -0.0006
          2     -20.3139   3772.0254      0.0104         -20.3139   3780.3163     -0.0115
          3       0.0103      0.0084   3792.5100           0.0103      0.0485   3801.2430
          (    3778.8602     20.4859      0.9978 ) (    3787.2999     20.9278      0.9975 )
```

The susceptibility's mean is -58.9. For a cell of 120.0 Å³ that is -0.814×10⁻⁶ by volume, so the sample's own field adds −(8π/3) × (-0.814) = 6.82 ppm. Atom 1's tensor without that term has the diagonal -187.15, -187.16, -11.10, whose mean is -128.47. With the term, and averaged over like atoms, N1 has -121.65 ppm. Like atoms differ by at most 0.01 ppm before they are averaged.

| Site | σ₁₁ | σ₂₂ | σ₃₃ | Isotropic |
| --- | --- | --- | --- | --- |
| N1 | -180.6 | -180.6 | -3.7 | -121.6 |
| O1 | -287.5 | -102.6 | 27.8 | -120.8 |
| Ag1 | 3778.6 | 3778.6 | 3799.9 | 3785.7 |

The coarser mesh makes the crystal repeat after at least 25.6 Å, with 150 k-points. On it r²SCAN-L's least direct gap is 2.29 eV. VASP's susceptibility, in 10⁻⁶ cm³ per mole of cells, and its tensors, in ppm, are:

```
Approximate magnetic susceptibility, vGv (10^-6 cm^3/mole)
     1        -56.227199          0.000000          0.000000
     2          0.000000        -56.290065         -0.476391
     3          0.000000         -0.433873        -63.381644

CSA tensor (J. Mason, Solid State Nucl. Magn. Reson. 2, 285 (1993))
  for chemical shielding  (including the isotropic core contribution)
  BDIR labels direction of applied magnetic field (i.e. B0)
  For BDIR==1, B0 along x-axis, etc.
  Induced field listed along cartesian directions for each BDIR
 ------------------------------------------------------------------------------------------
                 EXCLUDING G=0 CONTRIBUTION              INCLUDING G=0 CONTRIBUTION
 ------------------------------------------------------------------------------------------
  ion  BDIR            X           Y           Z                X           Y           Z
          (   iso_shield        span        skew ) (   iso_shield        span        skew )
 ------------------------------------------------------------------------------------------
    1     1    -187.1472    -10.8272      0.0010        -178.8697    -10.8272      0.0010
          2      10.8239   -187.1436      0.0005          10.8239   -178.8568     -0.0187
          3       0.0104      0.0122    -11.2205           0.0104      0.0564     -2.5341
          (    -128.5038    175.9273      0.9999 ) (    -120.0869    176.3358      0.9998 )
    2     1    -187.1472     10.8272     -0.0010        -178.8697     10.8272     -0.0010
          2     -10.8239   -187.1436      0.0005         -10.8239   -178.8568     -0.0187
          3      -0.0104      0.0122    -11.2205          -0.0104      0.0564     -2.5341
          (    -128.5038    175.9273      0.9999 ) (    -120.0869    176.3358      0.9998 )
    3     1    -188.3098    -95.8527     16.4498        -180.0322    -95.8527     16.4498
          2     -86.9553   -214.6929     13.5949         -86.9553   -206.4062     13.5757
          3      -7.2211      1.3755     20.0438          -7.2211      1.4196     28.7302
          (    -127.6530    314.3911     -0.1764 ) (    -119.2361    314.7953     -0.1749 )
    4     1    -188.3098     95.8527    -16.4498        -180.0322     95.8527    -16.4498
          2      86.9553   -214.6929     13.5949          86.9553   -206.4062     13.5757
          3       7.2211      1.3755     20.0438           7.2211      1.4196     28.7302
          (    -127.6530    314.3911     -0.1764 ) (    -119.2361    314.7953     -0.1749 )
    5     1    -287.2463     29.8553    -20.0025        -278.9688     29.8553    -20.0025
          2      38.7219   -115.7491      7.4324          38.7219   -107.4624      7.4132
          3       2.4592     -6.9396     20.0678           2.4592     -6.8954     28.7542
          (    -127.6426    314.4085     -0.1763 ) (    -119.2257    314.8163     -0.1749 )
    6     1    -128.9385     52.6831      3.5536        -120.6609     52.6831      3.5536
          2      61.5367   -274.0584    -21.0161          61.5367   -265.7716    -21.0353
          3       4.8231      5.6376     20.0525           4.8231      5.6817     28.7389
          (    -127.6481    314.3808     -0.1763 ) (    -119.2312    314.7797     -0.1747 )
    7     1    -287.2463    -29.8553     20.0025        -278.9688    -29.8553     20.0025
          2     -38.7219   -115.7491      7.4324         -38.7219   -107.4624      7.4132
          3      -2.4592     -6.9396     20.0678          -2.4592     -6.8954     28.7542
          (    -127.6426    314.4085     -0.1763 ) (    -119.2257    314.8163     -0.1749 )
    8     1    -128.9385    -52.6831     -3.5536        -120.6609    -52.6831     -3.5536
          2     -61.5367   -274.0584    -21.0161         -61.5367   -265.7716    -21.0353
          3      -4.8231      5.6376     20.0525          -4.8231      5.6817     28.7389
          (    -127.6481    314.3808     -0.1763 ) (    -119.2312    314.7797     -0.1747 )
    9     1    3771.8256    -20.3504      0.0123        3780.1032    -20.3504      0.0123
          2      20.3356   3771.7585      0.0769          20.3356   3780.0452      0.0577
          3       0.0358      0.1671   3792.4356           0.0358      0.2112   3801.1220
          (    3778.6732     20.6794      0.9933 ) (    3787.0902     21.0795      0.9942 )
   10     1    3771.8256     20.3504     -0.0123        3780.1032     20.3504     -0.0123
          2     -20.3356   3771.7585      0.0769         -20.3356   3780.0452      0.0577
          3      -0.0358      0.1671   3792.4356          -0.0358      0.2112   3801.1220
          (    3778.6732     20.6794      0.9933 ) (    3787.0902     21.0795      0.9942 )
```

The susceptibility's mean is -58.6. For a cell of 120.0 Å³ that is -0.811×10⁻⁶ by volume, so the sample's own field adds −(8π/3) × (-0.811) = 6.79 ppm. Atom 1's tensor without that term has the diagonal -187.15, -187.14, -11.22, whose mean is -128.50. With the term, and averaged over like atoms, N1 has -121.71 ppm. Like atoms differ by at most 0.01 ppm before they are averaged.

| Site | σ₁₁ | σ₂₂ | σ₃₃ | Isotropic |
| --- | --- | --- | --- | --- |
| N1 | -180.6 | -180.6 | -3.9 | -121.7 |
| O1 | -287.6 | -102.6 | 27.7 | -120.9 |
| Ag1 | 3778.3 | 3778.3 | 3799.8 | 3785.5 |

| Site | Atoms | Isotropic shielding (ppm) | Span (ppm) | Skew |
| --- | --- | --- | --- | --- |
| N1 | 2 | -121.6 ± 0.1 | 176.9 ± 0.2 | +1.00 |
| O1 | 6 | -120.8 ± 0.1 | 315.3 ± 0.1 | -0.17 |
| Ag1 | 2 | 3785.7 ± 0.2 | 21.3 ± 0.1 | +1.00 |

### In2O3, a competing phase

Within 0.02 Å its space group is Ia-3, and its cell of 40 atoms has these vectors in Å, which fix x, y and z: a₁ = (-5.0680, 5.0680, 5.0680); a₂ = (5.0680, -5.0680, 5.0680); a₃ = (5.0680, 5.0680, -5.0680). Each atom's number in VASP's tables for this cell (a supercell has its own), its site and its fractional coordinates are:

```
  1 O1    0.95492 0.72764 0.96327
  2 O1    0.96327 0.95492 0.72764
  3 O1    0.53673 0.26437 0.99165
  4 O1    0.23563 0.77236 0.72728
  5 O1    0.03673 0.04508 0.27236
  6 O1    0.45492 0.49165 0.22728
  7 O1    0.27236 0.03673 0.04508
  8 O1    0.50835 0.77272 0.54508
  9 O1    0.22764 0.27272 0.76437
 10 O1    0.26437 0.99165 0.53673
 11 O1    0.99165 0.53673 0.26437
 12 O1    0.49165 0.22728 0.45492
 13 O1    0.73563 0.00835 0.46327
 14 O1    0.54508 0.50835 0.77272
 15 O1    0.27272 0.76437 0.22764
 16 O1    0.77272 0.54508 0.50835
 17 O1    0.72728 0.23563 0.77236
 18 O1    0.77236 0.72728 0.23563
 19 O1    0.76437 0.22764 0.27272
 20 O1    0.46327 0.73563 0.00835
 21 O1    0.22728 0.45492 0.49165
 22 O1    0.00835 0.46327 0.73563
 23 O1    0.72764 0.96327 0.95492
 24 O1    0.04508 0.27236 0.03673
 25 In1   0.75000 0.96604 0.21604
 26 In1   0.25000 0.03396 0.78396
 27 In2   0.50000 0.00000 0.50000
 28 In2   0.00000 0.50000 0.50000
 29 In1   0.96604 0.21604 0.75000
 30 In1   0.03396 0.78396 0.25000
 31 In1   0.75000 0.46604 0.71604
 32 In1   0.25000 0.53396 0.28396
 33 In1   0.21604 0.75000 0.96604
 34 In1   0.46604 0.71604 0.75000
 35 In2   0.50000 0.50000 0.00000
 36 In2   0.00000 0.00000 0.00000
 37 In1   0.53396 0.28396 0.25000
 38 In1   0.78396 0.25000 0.03396
 39 In1   0.28396 0.25000 0.53396
 40 In1   0.71604 0.75000 0.46604
```

| Site | Atoms in the cell | Neighbours (within 1.2 times either atom's nearest, as they are or scaled by covalent radii, with no atom but hydrogen between; a cation among anions lists only those) |
| --- | --- | --- |
| O1 | 24 | 4 In at 2.13–2.23 Å |
| In1 | 12 | 6 O at 2.13–2.23 Å |
| In2 | 4 | 6 O at 2.18 Å |

The main mesh makes the crystal repeat after at least 40.5 Å, with 128 k-points. On it r²SCAN-L's least direct gap is 1.73 eV. VASP's susceptibility, in 10⁻⁶ cm³ per mole of cells, and its tensors, in ppm, are:

```
Approximate magnetic susceptibility, vGv (10^-6 cm^3/mole)
     1       -374.446454          0.000000         -0.000000
     2          0.000000       -374.446454          0.000000
     3         -0.000000          0.000000       -374.446454

CSA tensor (J. Mason, Solid State Nucl. Magn. Reson. 2, 285 (1993))
  for chemical shielding  (including the isotropic core contribution)
  BDIR labels direction of applied magnetic field (i.e. B0)
  For BDIR==1, B0 along x-axis, etc.
  Induced field listed along cartesian directions for each BDIR
 ------------------------------------------------------------------------------------------
                 EXCLUDING G=0 CONTRIBUTION              INCLUDING G=0 CONTRIBUTION
 ------------------------------------------------------------------------------------------
  ion  BDIR            X           Y           Z                X           Y           Z
          (   iso_shield        span        skew ) (   iso_shield        span        skew )
 ------------------------------------------------------------------------------------------
    1     1     185.6609    -16.5856    -12.3599         198.0551    -16.5856    -12.3599
          2     -21.9186    139.1614     19.6700         -21.9186    151.5556     19.6700
          3     -22.1015     21.4127    135.9174         -22.1015     21.4127    148.3116
          (     153.5799     84.2421      0.3897 ) (     165.9741     84.2421      0.3897 )
    2     1     135.9174    -22.1015     21.4127         148.3116    -22.1015     21.4127
          2     -12.3599    185.6609    -16.5856         -12.3599    198.0551    -16.5856
          3      19.6700    -21.9186    139.1614          19.6700    -21.9186    151.5556
          (     153.5799     84.2421      0.3897 ) (     165.9741     84.2421      0.3897 )
    3     1     135.9174     22.1015    -21.4127         148.3116     22.1015    -21.4127
          2      12.3599    185.6609    -16.5856          12.3599    198.0551    -16.5856
          3     -19.6700    -21.9186    139.1614         -19.6700    -21.9186    151.5556
          (     153.5799     84.2421      0.3897 ) (     165.9741     84.2421      0.3897 )
    4     1     185.6609     16.5856    -12.3599         198.0551     16.5856    -12.3599
          2      21.9186    139.1614    -19.6700          21.9186    151.5556    -19.6700
          3     -22.1015    -21.4127    135.9174         -22.1015    -21.4127    148.3116
          (     153.5799     84.2421      0.3897 ) (     165.9741     84.2421      0.3897 )
    5     1     135.9174    -22.1015     21.4127         148.3116    -22.1015     21.4127
          2     -12.3599    185.6609    -16.5856         -12.3599    198.0551    -16.5856
          3      19.6700    -21.9186    139.1614          19.6700    -21.9186    151.5556
          (     153.5799     84.2421      0.3897 ) (     165.9741     84.2421      0.3897 )
    6     1     185.6609     16.5856     12.3599         198.0551     16.5856     12.3599
          2      21.9186    139.1614     19.6700          21.9186    151.5556     19.6700
          3      22.1015     21.4127    135.9174          22.1015     21.4127    148.3116
          (     153.5799     84.2421      0.3897 ) (     165.9741     84.2421      0.3897 )
    7     1     139.1614     19.6700    -21.9186         151.5556     19.6700    -21.9186
          2      21.4127    135.9174    -22.1015          21.4127    148.3116    -22.1015
          3     -16.5856    -12.3599    185.6609         -16.5856    -12.3599    198.0551
          (     153.5799     84.2421      0.3897 ) (     165.9741     84.2421      0.3897 )
    8     1     139.1614     19.6700     21.9186         151.5556     19.6700     21.9186
          2      21.4127    135.9174     22.1015          21.4127    148.3116     22.1015
          3      16.5856     12.3599    185.6609          16.5856     12.3599    198.0551
          (     153.5799     84.2421      0.3897 ) (     165.9741     84.2421      0.3897 )
    9     1     139.1614    -19.6700     21.9186         151.5556    -19.6700     21.9186
          2     -21.4127    135.9174    -22.1015         -21.4127    148.3116    -22.1015
          3      16.5856    -12.3599    185.6609          16.5856    -12.3599    198.0551
          (     153.5799     84.2421      0.3897 ) (     165.9741     84.2421      0.3897 )
   10     1     185.6609    -16.5856     12.3599         198.0551    -16.5856     12.3599
          2     -21.9186    139.1614    -19.6700         -21.9186    151.5556    -19.6700
          3      22.1015    -21.4127    135.9174          22.1015    -21.4127    148.3116
          (     153.5799     84.2421      0.3897 ) (     165.9741     84.2421      0.3897 )
   11     1     139.1614    -19.6700    -21.9186         151.5556    -19.6700    -21.9186
          2     -21.4127    135.9174     22.1015         -21.4127    148.3116     22.1015
          3     -16.5856     12.3599    185.6609         -16.5856     12.3599    198.0551
          (     153.5799     84.2421      0.3897 ) (     165.9741     84.2421      0.3897 )
   12     1     139.1614     19.6700     21.9186         151.5556     19.6700     21.9186
          2      21.4127    135.9174     22.1015          21.4127    148.3116     22.1015
          3      16.5856     12.3599    185.6609          16.5856     12.3599    198.0551
          (     153.5799     84.2421      0.3897 ) (     165.9741     84.2421      0.3897 )
   13     1     185.6609    -16.5856     12.3599         198.0551    -16.5856     12.3599
          2     -21.9186    139.1614    -19.6700         -21.9186    151.5556    -19.6700
          3      22.1015    -21.4127    135.9174          22.1015    -21.4127    148.3116
          (     153.5799     84.2421      0.3897 ) (     165.9741     84.2421      0.3897 )
   14     1     185.6609     16.5856     12.3599         198.0551     16.5856     12.3599
          2      21.9186    139.1614     19.6700          21.9186    151.5556     19.6700
          3      22.1015     21.4127    135.9174          22.1015     21.4127    148.3116
          (     153.5799     84.2421      0.3897 ) (     165.9741     84.2421      0.3897 )
   15     1     135.9174    -22.1015    -21.4127         148.3116    -22.1015    -21.4127
          2     -12.3599    185.6609     16.5856         -12.3599    198.0551     16.5856
          3     -19.6700     21.9186    139.1614         -19.6700     21.9186    151.5556
          (     153.5799     84.2421      0.3897 ) (     165.9741     84.2421      0.3897 )
   16     1     135.9174     22.1015     21.4127         148.3116     22.1015     21.4127
          2      12.3599    185.6609     16.5856          12.3599    198.0551     16.5856
          3      19.6700     21.9186    139.1614          19.6700     21.9186    151.5556
          (     153.5799     84.2421      0.3897 ) (     165.9741     84.2421      0.3897 )
   17     1     135.9174    -22.1015    -21.4127         148.3116    -22.1015    -21.4127
          2     -12.3599    185.6609     16.5856         -12.3599    198.0551     16.5856
          3     -19.6700     21.9186    139.1614         -19.6700     21.9186    151.5556
          (     153.5799     84.2421      0.3897 ) (     165.9741     84.2421      0.3897 )
   18     1     139.1614    -19.6700     21.9186         151.5556    -19.6700     21.9186
          2     -21.4127    135.9174    -22.1015         -21.4127    148.3116    -22.1015
          3      16.5856    -12.3599    185.6609          16.5856    -12.3599    198.0551
          (     153.5799     84.2421      0.3897 ) (     165.9741     84.2421      0.3897 )
   19     1     185.6609     16.5856    -12.3599         198.0551     16.5856    -12.3599
          2      21.9186    139.1614    -19.6700          21.9186    151.5556    -19.6700
          3     -22.1015    -21.4127    135.9174         -22.1015    -21.4127    148.3116
          (     153.5799     84.2421      0.3897 ) (     165.9741     84.2421      0.3897 )
   20     1     135.9174     22.1015    -21.4127         148.3116     22.1015    -21.4127
          2      12.3599    185.6609    -16.5856          12.3599    198.0551    -16.5856
          3     -19.6700    -21.9186    139.1614         -19.6700    -21.9186    151.5556
          (     153.5799     84.2421      0.3897 ) (     165.9741     84.2421      0.3897 )
   21     1     135.9174     22.1015     21.4127         148.3116     22.1015     21.4127
          2      12.3599    185.6609     16.5856          12.3599    198.0551     16.5856
          3      19.6700     21.9186    139.1614          19.6700     21.9186    151.5556
          (     153.5799     84.2421      0.3897 ) (     165.9741     84.2421      0.3897 )
   22     1     139.1614    -19.6700    -21.9186         151.5556    -19.6700    -21.9186
          2     -21.4127    135.9174     22.1015         -21.4127    148.3116     22.1015
          3     -16.5856     12.3599    185.6609         -16.5856     12.3599    198.0551
          (     153.5799     84.2421      0.3897 ) (     165.9741     84.2421      0.3897 )
   23     1     139.1614     19.6700    -21.9186         151.5556     19.6700    -21.9186
          2      21.4127    135.9174    -22.1015          21.4127    148.3116    -22.1015
          3     -16.5856    -12.3599    185.6609         -16.5856    -12.3599    198.0551
          (     153.5799     84.2421      0.3897 ) (     165.9741     84.2421      0.3897 )
   24     1     185.6609    -16.5856    -12.3599         198.0551    -16.5856    -12.3599
          2     -21.9186    139.1614     19.6700         -21.9186    151.5556     19.6700
          3     -22.1015     21.4127    135.9174         -22.1015     21.4127    148.3116
          (     153.5799     84.2421      0.3897 ) (     165.9741     84.2421      0.3897 )
   25     1    3503.2875     -0.0000      0.0000        3515.6817     -0.0000      0.0000
          2      -0.0000   3470.4722      0.7169          -0.0000   3482.8664      0.7169
          3      -0.0000    -21.4444   3488.0827          -0.0000    -21.4444   3500.4769
          (    3487.2808     37.6092     -0.4464 ) (    3499.6750     37.6092     -0.4464 )
   26     1    3503.2875     -0.0000      0.0000        3515.6817     -0.0000      0.0000
          2      -0.0000   3470.4722      0.7169          -0.0000   3482.8664      0.7169
          3      -0.0000    -21.4444   3488.0827          -0.0000    -21.4444   3500.4769
          (    3487.2808     37.6092     -0.4464 ) (    3499.6750     37.6092     -0.4464 )
   27     1    3482.5730    -59.5588     38.0982        3494.9672    -59.5588     38.0982
          2     -38.0982   3482.5730     59.5588         -38.0982   3494.9672     59.5588
          3      59.5588     38.0982   3482.5730          59.5588     38.0982   3494.9672
          (    3482.5730    146.4855     -1.0000 ) (    3494.9672    146.4855     -1.0000 )
   28     1    3482.5730     59.5588    -38.0982        3494.9672     59.5588    -38.0982
          2      38.0982   3482.5730     59.5588          38.0982   3494.9672     59.5588
          3     -59.5588     38.0982   3482.5730         -59.5588     38.0982   3494.9672
          (    3482.5730    146.4855     -1.0000 ) (    3494.9672    146.4855     -1.0000 )
   29     1    3470.4722      0.7169     -0.0000        3482.8664      0.7169     -0.0000
          2     -21.4444   3488.0827      0.0000         -21.4444   3500.4769      0.0000
          3       0.0000      0.0000   3503.2875           0.0000      0.0000   3515.6817
          (    3487.2808     37.6092     -0.4464 ) (    3499.6750     37.6092     -0.4464 )
   30     1    3470.4722      0.7169     -0.0000        3482.8664      0.7169     -0.0000
          2     -21.4444   3488.0827     -0.0000         -21.4444   3500.4769     -0.0000
          3       0.0000     -0.0000   3503.2875           0.0000     -0.0000   3515.6817
          (    3487.2808     37.6092     -0.4464 ) (    3499.6750     37.6092     -0.4464 )
   31     1    3503.2875     -0.0000      0.0000        3515.6817     -0.0000      0.0000
          2       0.0000   3470.4722     -0.7169           0.0000   3482.8664     -0.7169
          3      -0.0000     21.4444   3488.0827          -0.0000     21.4444   3500.4769
          (    3487.2808     37.6092     -0.4464 ) (    3499.6750     37.6092     -0.4464 )
   32     1    3503.2875      0.0000      0.0000        3515.6817      0.0000      0.0000
          2       0.0000   3470.4722     -0.7169           0.0000   3482.8664     -0.7169
          3      -0.0000     21.4444   3488.0827          -0.0000     21.4444   3500.4769
          (    3487.2808     37.6092     -0.4464 ) (    3499.6750     37.6092     -0.4464 )
   33     1    3488.0827      0.0000    -21.4444        3500.4769      0.0000    -21.4444
          2       0.0000   3503.2875      0.0000           0.0000   3515.6817      0.0000
          3       0.7169      0.0000   3470.4722           0.7169      0.0000   3482.8664
          (    3487.2808     37.6092     -0.4464 ) (    3499.6750     37.6092     -0.4464 )
   34     1    3470.4722     -0.7169      0.0000        3482.8664     -0.7169      0.0000
          2      21.4444   3488.0827      0.0000          21.4444   3500.4769      0.0000
          3       0.0000      0.0000   3503.2875           0.0000      0.0000   3515.6817
          (    3487.2808     37.6092     -0.4464 ) (    3499.6750     37.6092     -0.4464 )
   35     1    3482.5730     59.5588     38.0982        3494.9672     59.5588     38.0982
          2      38.0982   3482.5730    -59.5588          38.0982   3494.9672    -59.5588
          3      59.5588    -38.0982   3482.5730          59.5588    -38.0982   3494.9672
          (    3482.5730    146.4855     -1.0000 ) (    3494.9672    146.4855     -1.0000 )
   36     1    3482.5730    -59.5588    -38.0982        3494.9672    -59.5588    -38.0982
          2     -38.0982   3482.5730    -59.5588         -38.0982   3494.9672    -59.5588
          3     -59.5588    -38.0982   3482.5730         -59.5588    -38.0982   3494.9672
          (    3482.5730    146.4855     -1.0000 ) (    3494.9672    146.4855     -1.0000 )
   37     1    3470.4722     -0.7169      0.0000        3482.8664     -0.7169      0.0000
          2      21.4444   3488.0827     -0.0000          21.4444   3500.4769     -0.0000
          3      -0.0000      0.0000   3503.2875          -0.0000      0.0000   3515.6817
          (    3487.2808     37.6092     -0.4464 ) (    3499.6750     37.6092     -0.4464 )
   38     1    3488.0827      0.0000    -21.4444        3500.4769      0.0000    -21.4444
          2       0.0000   3503.2875      0.0000           0.0000   3515.6817      0.0000
          3       0.7169     -0.0000   3470.4722           0.7169     -0.0000   3482.8664
          (    3487.2808     37.6092     -0.4464 ) (    3499.6750     37.6092     -0.4464 )
   39     1    3488.0827     -0.0000     21.4444        3500.4769     -0.0000     21.4444
          2      -0.0000   3503.2875      0.0000          -0.0000   3515.6817      0.0000
          3      -0.7169     -0.0000   3470.4722          -0.7169     -0.0000   3482.8664
          (    3487.2808     37.6092     -0.4464 ) (    3499.6750     37.6092     -0.4464 )
   40     1    3488.0827      0.0000     21.4444        3500.4769      0.0000     21.4444
          2       0.0000   3503.2875      0.0000           0.0000   3515.6817      0.0000
          3      -0.7169      0.0000   3470.4722          -0.7169      0.0000   3482.8664
          (    3487.2808     37.6092     -0.4464 ) (    3499.6750     37.6092     -0.4464 )
```

The susceptibility's mean is -374.4. For a cell of 520.7 Å³ that is -1.194×10⁻⁶ by volume, so the sample's own field adds −(8π/3) × (-1.194) = 10.00 ppm. Atom 1's tensor without that term has the diagonal 185.66, 139.16, 135.92, whose mean is 153.58. With the term, and averaged over like atoms, O1 has 163.58 ppm. Like atoms differ by at most 0.00 ppm before they are averaged.

| Site | σ₁₁ | σ₂₂ | σ₃₃ | Isotropic |
| --- | --- | --- | --- | --- |
| O1 | 126.9 | 152.6 | 211.2 | 163.6 |
| In1 | 3475.7 | 3502.9 | 3513.3 | 3497.3 |
| In2 | 3394.9 | 3541.4 | 3541.4 | 3492.6 |

The coarser mesh makes the crystal repeat after at least 30.4 Å, with 54 k-points. On it r²SCAN-L's least direct gap is 1.94 eV. VASP's susceptibility, in 10⁻⁶ cm³ per mole of cells, and its tensors, in ppm, are:

```
Approximate magnetic susceptibility, vGv (10^-6 cm^3/mole)
     1       -370.159633          0.000000         -0.000000
     2          0.000000       -370.159633         -0.000000
     3         -0.000000         -0.000000       -370.159633

CSA tensor (J. Mason, Solid State Nucl. Magn. Reson. 2, 285 (1993))
  for chemical shielding  (including the isotropic core contribution)
  BDIR labels direction of applied magnetic field (i.e. B0)
  For BDIR==1, B0 along x-axis, etc.
  Induced field listed along cartesian directions for each BDIR
 ------------------------------------------------------------------------------------------
                 EXCLUDING G=0 CONTRIBUTION              INCLUDING G=0 CONTRIBUTION
 ------------------------------------------------------------------------------------------
  ion  BDIR            X           Y           Z                X           Y           Z
          (   iso_shield        span        skew ) (   iso_shield        span        skew )
 ------------------------------------------------------------------------------------------
    1     1     188.4480    -16.7241    -12.2568         200.7263    -16.7241    -12.2568
          2     -22.0884    141.9227     19.4900         -22.0884    154.2011     19.4900
          3     -22.1450     21.4275    138.4583         -22.1450     21.4275    150.7367
          (     156.2763     84.3339      0.3945 ) (     168.5547     84.3339      0.3945 )
    2     1     138.4583    -22.1450     21.4275         150.7367    -22.1450     21.4275
          2     -12.2568    188.4480    -16.7241         -12.2568    200.7263    -16.7241
          3      19.4900    -22.0884    141.9227          19.4900    -22.0884    154.2011
          (     156.2763     84.3339      0.3945 ) (     168.5547     84.3339      0.3945 )
    3     1     138.4583     22.1450    -21.4275         150.7367     22.1450    -21.4275
          2      12.2568    188.4480    -16.7241          12.2568    200.7263    -16.7241
          3     -19.4900    -22.0884    141.9227         -19.4900    -22.0884    154.2011
          (     156.2763     84.3339      0.3945 ) (     168.5547     84.3339      0.3945 )
    4     1     188.4480     16.7241    -12.2568         200.7263     16.7241    -12.2568
          2      22.0884    141.9227    -19.4900          22.0884    154.2011    -19.4900
          3     -22.1450    -21.4275    138.4583         -22.1450    -21.4275    150.7367
          (     156.2763     84.3339      0.3945 ) (     168.5547     84.3339      0.3945 )
    5     1     138.4583    -22.1450     21.4275         150.7367    -22.1450     21.4275
          2     -12.2568    188.4480    -16.7241         -12.2568    200.7263    -16.7241
          3      19.4900    -22.0884    141.9227          19.4900    -22.0884    154.2011
          (     156.2763     84.3339      0.3945 ) (     168.5547     84.3339      0.3945 )
    6     1     188.4480     16.7241     12.2568         200.7263     16.7241     12.2568
          2      22.0884    141.9227     19.4900          22.0884    154.2011     19.4900
          3      22.1450     21.4275    138.4583          22.1450     21.4275    150.7367
          (     156.2763     84.3339      0.3945 ) (     168.5547     84.3339      0.3945 )
    7     1     141.9227     19.4900    -22.0884         154.2011     19.4900    -22.0884
          2      21.4275    138.4583    -22.1450          21.4275    150.7367    -22.1450
          3     -16.7241    -12.2568    188.4480         -16.7241    -12.2568    200.7263
          (     156.2763     84.3339      0.3945 ) (     168.5547     84.3339      0.3945 )
    8     1     141.9227     19.4900     22.0884         154.2011     19.4900     22.0884
          2      21.4275    138.4583     22.1450          21.4275    150.7367     22.1450
          3      16.7241     12.2568    188.4480          16.7241     12.2568    200.7263
          (     156.2763     84.3339      0.3945 ) (     168.5547     84.3339      0.3945 )
    9     1     141.9227    -19.4900     22.0884         154.2011    -19.4900     22.0884
          2     -21.4275    138.4583    -22.1450         -21.4275    150.7367    -22.1450
          3      16.7241    -12.2568    188.4480          16.7241    -12.2568    200.7263
          (     156.2763     84.3339      0.3945 ) (     168.5547     84.3339      0.3945 )
   10     1     188.4480    -16.7241     12.2568         200.7263    -16.7241     12.2568
          2     -22.0884    141.9227    -19.4900         -22.0884    154.2011    -19.4900
          3      22.1450    -21.4275    138.4583          22.1450    -21.4275    150.7367
          (     156.2763     84.3339      0.3945 ) (     168.5547     84.3339      0.3945 )
   11     1     141.9227    -19.4900    -22.0884         154.2011    -19.4900    -22.0884
          2     -21.4275    138.4583     22.1450         -21.4275    150.7367     22.1450
          3     -16.7241     12.2568    188.4480         -16.7241     12.2568    200.7263
          (     156.2763     84.3339      0.3945 ) (     168.5547     84.3339      0.3945 )
   12     1     141.9227     19.4900     22.0884         154.2011     19.4900     22.0884
          2      21.4275    138.4583     22.1450          21.4275    150.7367     22.1450
          3      16.7241     12.2568    188.4480          16.7241     12.2568    200.7263
          (     156.2763     84.3339      0.3945 ) (     168.5547     84.3339      0.3945 )
   13     1     188.4480    -16.7241     12.2568         200.7263    -16.7241     12.2568
          2     -22.0884    141.9227    -19.4900         -22.0884    154.2011    -19.4900
          3      22.1450    -21.4275    138.4583          22.1450    -21.4275    150.7367
          (     156.2763     84.3339      0.3945 ) (     168.5547     84.3339      0.3945 )
   14     1     188.4480     16.7241     12.2568         200.7263     16.7241     12.2568
          2      22.0884    141.9227     19.4900          22.0884    154.2011     19.4900
          3      22.1450     21.4275    138.4583          22.1450     21.4275    150.7367
          (     156.2763     84.3339      0.3945 ) (     168.5547     84.3339      0.3945 )
   15     1     138.4583    -22.1450    -21.4275         150.7367    -22.1450    -21.4275
          2     -12.2568    188.4480     16.7241         -12.2568    200.7263     16.7241
          3     -19.4900     22.0884    141.9227         -19.4900     22.0884    154.2011
          (     156.2763     84.3339      0.3945 ) (     168.5547     84.3339      0.3945 )
   16     1     138.4583     22.1450     21.4275         150.7367     22.1450     21.4275
          2      12.2568    188.4480     16.7241          12.2568    200.7263     16.7241
          3      19.4900     22.0884    141.9227          19.4900     22.0884    154.2011
          (     156.2763     84.3339      0.3945 ) (     168.5547     84.3339      0.3945 )
   17     1     138.4583    -22.1450    -21.4275         150.7367    -22.1450    -21.4275
          2     -12.2568    188.4480     16.7241         -12.2568    200.7263     16.7241
          3     -19.4900     22.0884    141.9227         -19.4900     22.0884    154.2011
          (     156.2763     84.3339      0.3945 ) (     168.5547     84.3339      0.3945 )
   18     1     141.9227    -19.4900     22.0884         154.2011    -19.4900     22.0884
          2     -21.4275    138.4583    -22.1450         -21.4275    150.7367    -22.1450
          3      16.7241    -12.2568    188.4480          16.7241    -12.2568    200.7263
          (     156.2763     84.3339      0.3945 ) (     168.5547     84.3339      0.3945 )
   19     1     188.4480     16.7241    -12.2568         200.7263     16.7241    -12.2568
          2      22.0884    141.9227    -19.4900          22.0884    154.2011    -19.4900
          3     -22.1450    -21.4275    138.4583         -22.1450    -21.4275    150.7367
          (     156.2763     84.3339      0.3945 ) (     168.5547     84.3339      0.3945 )
   20     1     138.4583     22.1450    -21.4275         150.7367     22.1450    -21.4275
          2      12.2568    188.4480    -16.7241          12.2568    200.7263    -16.7241
          3     -19.4900    -22.0884    141.9227         -19.4900    -22.0884    154.2011
          (     156.2763     84.3339      0.3945 ) (     168.5547     84.3339      0.3945 )
   21     1     138.4583     22.1450     21.4275         150.7367     22.1450     21.4275
          2      12.2568    188.4480     16.7241          12.2568    200.7263     16.7241
          3      19.4900     22.0884    141.9227          19.4900     22.0884    154.2011
          (     156.2763     84.3339      0.3945 ) (     168.5547     84.3339      0.3945 )
   22     1     141.9227    -19.4900    -22.0884         154.2011    -19.4900    -22.0884
          2     -21.4275    138.4583     22.1450         -21.4275    150.7367     22.1450
          3     -16.7241     12.2568    188.4480         -16.7241     12.2568    200.7263
          (     156.2763     84.3339      0.3945 ) (     168.5547     84.3339      0.3945 )
   23     1     141.9227     19.4900    -22.0884         154.2011     19.4900    -22.0884
          2      21.4275    138.4583    -22.1450          21.4275    150.7367    -22.1450
          3     -16.7241    -12.2568    188.4480         -16.7241    -12.2568    200.7263
          (     156.2763     84.3339      0.3945 ) (     168.5547     84.3339      0.3945 )
   24     1     188.4480    -16.7241    -12.2568         200.7263    -16.7241    -12.2568
          2     -22.0884    141.9227     19.4900         -22.0884    154.2011     19.4900
          3     -22.1450     21.4275    138.4583         -22.1450     21.4275    150.7367
          (     156.2763     84.3339      0.3945 ) (     168.5547     84.3339      0.3945 )
   25     1    3504.2451      0.0000     -0.0000        3516.5234      0.0000     -0.0000
          2       0.0000   3471.1588      1.1735           0.0000   3483.4371      1.1735
          3      -0.0000    -21.0379   3488.7368          -0.0000    -21.0379   3501.0152
          (    3488.0469     37.5598     -0.4124 ) (    3500.3253     37.5598     -0.4124 )
   26     1    3504.2451      0.0000     -0.0000        3516.5234      0.0000     -0.0000
          2       0.0000   3471.1588      1.1735           0.0000   3483.4371      1.1735
          3      -0.0000    -21.0379   3488.7368          -0.0000    -21.0379   3501.0152
          (    3488.0469     37.5598     -0.4124 ) (    3500.3253     37.5598     -0.4124 )
   27     1    3483.1363    -59.3261     37.7186        3495.4146    -59.3261     37.7186
          2     -37.7186   3483.1363     59.3261         -37.7186   3495.4146     59.3261
          3      59.3261     37.7186   3483.1363          59.3261     37.7186   3495.4146
          (    3483.1363    145.5671     -1.0000 ) (    3495.4146    145.5671     -1.0000 )
   28     1    3483.1363     59.3261    -37.7186        3495.4146     59.3261    -37.7186
          2      37.7186   3483.1363     59.3261          37.7186   3495.4146     59.3261
          3     -59.3261     37.7186   3483.1363         -59.3261     37.7186   3495.4146
          (    3483.1363    145.5671     -1.0000 ) (    3495.4146    145.5671     -1.0000 )
   29     1    3471.1588      1.1735     -0.0000        3483.4371      1.1735     -0.0000
          2     -21.0379   3488.7368     -0.0000         -21.0379   3501.0152     -0.0000
          3      -0.0000     -0.0000   3504.2451          -0.0000     -0.0000   3516.5234
          (    3488.0469     37.5598     -0.4124 ) (    3500.3253     37.5598     -0.4124 )
   30     1    3471.1588      1.1735     -0.0000        3483.4371      1.1735     -0.0000
          2     -21.0379   3488.7368     -0.0000         -21.0379   3501.0152     -0.0000
          3      -0.0000     -0.0000   3504.2451          -0.0000     -0.0000   3516.5234
          (    3488.0469     37.5598     -0.4124 ) (    3500.3253     37.5598     -0.4124 )
   31     1    3504.2451      0.0000     -0.0000        3516.5234      0.0000     -0.0000
          2       0.0000   3471.1588     -1.1735           0.0000   3483.4371     -1.1735
          3      -0.0000     21.0379   3488.7368          -0.0000     21.0379   3501.0152
          (    3488.0469     37.5598     -0.4124 ) (    3500.3253     37.5598     -0.4124 )
   32     1    3504.2451      0.0000     -0.0000        3516.5234      0.0000     -0.0000
          2       0.0000   3471.1588     -1.1735           0.0000   3483.4371     -1.1735
          3      -0.0000     21.0379   3488.7368          -0.0000     21.0379   3501.0152
          (    3488.0469     37.5598     -0.4124 ) (    3500.3253     37.5598     -0.4124 )
   33     1    3488.7368      0.0000    -21.0379        3501.0152      0.0000    -21.0379
          2       0.0000   3504.2451     -0.0000           0.0000   3516.5234     -0.0000
          3       1.1735     -0.0000   3471.1588           1.1735     -0.0000   3483.4371
          (    3488.0469     37.5598     -0.4124 ) (    3500.3253     37.5598     -0.4124 )
   34     1    3471.1588     -1.1735     -0.0000        3483.4371     -1.1735     -0.0000
          2      21.0379   3488.7368     -0.0000          21.0379   3501.0152     -0.0000
          3      -0.0000     -0.0000   3504.2451          -0.0000     -0.0000   3516.5234
          (    3488.0469     37.5598     -0.4124 ) (    3500.3253     37.5598     -0.4124 )
   35     1    3483.1363     59.3261     37.7186        3495.4146     59.3261     37.7186
          2      37.7186   3483.1363    -59.3261          37.7186   3495.4146    -59.3261
          3      59.3261    -37.7186   3483.1363          59.3261    -37.7186   3495.4146
          (    3483.1363    145.5671     -1.0000 ) (    3495.4146    145.5671     -1.0000 )
   36     1    3483.1363    -59.3261    -37.7186        3495.4146    -59.3261    -37.7186
          2     -37.7186   3483.1363    -59.3261         -37.7186   3495.4146    -59.3261
          3     -59.3261    -37.7186   3483.1363         -59.3261    -37.7186   3495.4146
          (    3483.1363    145.5671     -1.0000 ) (    3495.4146    145.5671     -1.0000 )
   37     1    3471.1588     -1.1735     -0.0000        3483.4371     -1.1735     -0.0000
          2      21.0379   3488.7368     -0.0000          21.0379   3501.0152     -0.0000
          3      -0.0000     -0.0000   3504.2451          -0.0000     -0.0000   3516.5234
          (    3488.0469     37.5598     -0.4124 ) (    3500.3253     37.5598     -0.4124 )
   38     1    3488.7368      0.0000    -21.0379        3501.0152      0.0000    -21.0379
          2       0.0000   3504.2451     -0.0000           0.0000   3516.5234     -0.0000
          3       1.1735     -0.0000   3471.1588           1.1735     -0.0000   3483.4371
          (    3488.0469     37.5598     -0.4124 ) (    3500.3253     37.5598     -0.4124 )
   39     1    3488.7368      0.0000     21.0379        3501.0152      0.0000     21.0379
          2       0.0000   3504.2451     -0.0000           0.0000   3516.5234     -0.0000
          3      -1.1735     -0.0000   3471.1588          -1.1735     -0.0000   3483.4371
          (    3488.0469     37.5598     -0.4124 ) (    3500.3253     37.5598     -0.4124 )
   40     1    3488.7368      0.0000     21.0379        3501.0152      0.0000     21.0379
          2       0.0000   3504.2451     -0.0000           0.0000   3516.5234     -0.0000
          3      -1.1735     -0.0000   3471.1588          -1.1735     -0.0000   3483.4371
          (    3488.0469     37.5598     -0.4124 ) (    3500.3253     37.5598     -0.4124 )
```

The susceptibility's mean is -370.2. For a cell of 520.7 Å³ that is -1.181×10⁻⁶ by volume, so the sample's own field adds −(8π/3) × (-1.181) = 9.89 ppm. Atom 1's tensor without that term has the diagonal 188.45, 141.92, 138.46, whose mean is 156.28. With the term, and averaged over like atoms, O1 has 166.17 ppm. Like atoms differ by at most 0.00 ppm before they are averaged.

| Site | σ₁₁ | σ₂₂ | σ₃₃ | Isotropic |
| --- | --- | --- | --- | --- |
| O1 | 129.5 | 155.1 | 213.9 | 166.2 |
| In1 | 3476.6 | 3503.1 | 3514.1 | 3497.9 |
| In2 | 3396.0 | 3541.5 | 3541.5 | 3493.0 |

| Site | Atoms | Isotropic shielding (ppm) | Span (ppm) | Skew |
| --- | --- | --- | --- | --- |
| O1 | 24 | 163.6 ± 2.6 | 84.2 ± 0.1 | +0.39 |
| In1 | 12 | 3497.3 ± 0.7 | 37.6 ± <0.1 | -0.45 |
| In2 | 4 | 3492.6 ± 0.4 | 146.5 ± 0.9 | -1.00 |

### InN5O14, a competing phase

Within 0.02 Å its space group is I-4, and its cell of 20 atoms has these vectors in Å, which fix x, y and z: a₁ = (0.0000, 0.0000, 5.8688); a₂ = (-4.5526, -4.5526, 2.9344); a₃ = (4.5526, -4.5526, -2.9344). Each atom's number in VASP's tables for this cell (a supercell has its own), its site and its fractional coordinates are:

```
  1 N1    0.79624 0.47768 0.19205
  2 N1    0.39581 0.80795 0.47768
  3 N1    0.08187 0.52232 0.80795
  4 N1    0.72608 0.19205 0.52232
  5 N2    0.00000 0.00000 0.00000
  6 O1    0.55002 0.29706 0.35727
  7 O2    0.44854 0.95480 0.47625
  8 O2    0.02771 0.52375 0.95480
  9 O3    0.07462 0.68478 0.74577
 10 O1    0.15292 0.35727 0.70294
 11 O2    0.92709 0.04520 0.52375
 12 O3    0.67116 0.25423 0.68478
 13 O3    0.01362 0.31522 0.25423
 14 O2    0.59666 0.47625 0.04520
 15 O4    0.80933 0.00000 0.00000
 16 O3    0.24061 0.74577 0.31522
 17 O1    0.80725 0.64273 0.29706
 18 O1    0.48981 0.70294 0.64273
 19 O4    0.19067 0.00000 0.00000
 20 In1   0.25000 0.50000 0.50000
```

| Site | Atoms in the cell | Neighbours (within 1.2 times either atom's nearest, as they are or scaled by covalent radii, with no atom but hydrogen between; a cation among anions lists only those) |
| --- | --- | --- |
| N1 | 4 | 3 O at 1.20–1.28 Å |
| N2 | 1 | 2 O at 1.12 Å |
| O1 | 4 | 1 N at 1.28 Å; 1 In at 2.25 Å |
| O2 | 4 | 1 N at 1.20 Å |
| O3 | 4 | 1 N at 1.28 Å; 1 In at 2.32 Å |
| O4 | 2 | 1 N at 1.12 Å |
| In1 | 1 | 8 O at 2.25–2.32 Å |

The main mesh makes the crystal repeat after at least 35.2 Å, with 192 k-points. On it r²SCAN-L's least direct gap is 1.99 eV. VASP's susceptibility, in 10⁻⁶ cm³ per mole of cells, and its tensors, in ppm, are:

```
Approximate magnetic susceptibility, vGv (10^-6 cm^3/mole)
     1       -103.105983          0.013341          0.000000
     2         -0.013341       -103.105983         -0.000000
     3          0.000000         -0.000000       -105.009563

CSA tensor (J. Mason, Solid State Nucl. Magn. Reson. 2, 285 (1993))
  for chemical shielding  (including the isotropic core contribution)
  BDIR labels direction of applied magnetic field (i.e. B0)
  For BDIR==1, B0 along x-axis, etc.
  Induced field listed along cartesian directions for each BDIR
 ------------------------------------------------------------------------------------------
                 EXCLUDING G=0 CONTRIBUTION              INCLUDING G=0 CONTRIBUTION
 ------------------------------------------------------------------------------------------
  ion  BDIR            X           Y           Z                X           Y           Z
          (   iso_shield        span        skew ) (   iso_shield        span        skew )
 ------------------------------------------------------------------------------------------
    1     1    -125.8773    -63.8714    -69.4009        -119.3460    -63.8705    -69.4009
          2     -61.7525   -183.4333     18.3313         -61.7534   -176.9020     18.3313
          3     -73.2642     18.4919    -67.0134         -73.2642     18.4919    -60.6099
          (    -125.4413    223.6169      0.2498 ) (    -118.9526    223.5481      0.2500 )
    2     1    -183.4333     61.7525     18.3313        -176.9020     61.7534     18.3313
          2      63.8714   -125.8773     69.4009          63.8705   -119.3460     69.4009
          3      18.4919     73.2642    -67.0134          18.4919     73.2642    -60.6099
          (    -125.4413    223.6169      0.2498 ) (    -118.9526    223.5481      0.2500 )
    3     1    -125.8773    -63.8714     69.4009        -119.3460    -63.8705     69.4009
          2     -61.7525   -183.4333    -18.3313         -61.7534   -176.9020    -18.3313
          3      73.2642    -18.4919    -67.0134          73.2642    -18.4919    -60.6099
          (    -125.4413    223.6169      0.2498 ) (    -118.9526    223.5481      0.2500 )
    4     1    -183.4333     61.7525    -18.3313        -176.9020     61.7534    -18.3313
          2      63.8714   -125.8773    -69.4009          63.8705   -119.3460    -69.4009
          3     -18.4919    -73.2642    -67.0134         -18.4919    -73.2642    -60.6099
          (    -125.4413    223.6169      0.2498 ) (    -118.9526    223.5481      0.2500 )
    5     1    -185.3830     -0.4450      0.0000        -178.8517     -0.4440      0.0000
          2       0.4450   -185.3830     -0.0000           0.4440   -178.8517     -0.0000
          3       0.0000     -0.0000    298.4613           0.0000     -0.0000    304.8649
          (     -24.1016    483.8443      1.0000 ) (     -17.6129    483.7166      1.0000 )
    6     1     -36.6545    -89.4815    -27.1900         -30.1232    -89.4806    -27.1900
          2     -36.8748   -219.5828    -91.2253         -36.8758   -213.0515    -91.2253
          3     -16.3029    -98.3036   -198.4756         -16.3029    -98.3036   -192.0720
          (    -151.5710    301.4586     -0.3128 ) (    -145.0823    301.5090     -0.3124 )
    7     1    -283.0292     38.1542    137.2005        -276.4980     38.1552    137.2005
          2      39.7522   -164.4525    237.6066          39.7513   -157.9212    237.6066
          3     114.4238    209.5903    -59.8846         114.4238    209.5903    -53.4810
          (    -169.1221    529.8114      0.6417 ) (    -162.6334    529.7829      0.6415 )
    8     1    -164.4525    -39.7522    237.6066        -157.9212    -39.7513    237.6066
          2     -38.1542   -283.0292   -137.2005         -38.1552   -276.4980   -137.2005
          3     209.5903   -114.4238    -59.8846         209.5903   -114.4238    -53.4810
          (    -169.1221    529.8114      0.6417 ) (    -162.6334    529.7829      0.6415 )
    9     1     -96.1253    101.1732     15.8043         -89.5940    101.1741     15.8043
          2      59.2087   -229.4654    -92.5330          59.2077   -222.9341    -92.5330
          3      -5.6230   -116.0032   -150.8355          -5.6230   -116.0032   -144.4319
          (    -158.8087    286.1002     -0.4461 ) (    -152.3200    286.1044     -0.4459 )
   10     1    -219.5828     36.8748     91.2253        -213.0515     36.8758     91.2253
          2      89.4815    -36.6545    -27.1900          89.4806    -30.1232    -27.1900
          3      98.3036    -16.3029   -198.4756          98.3036    -16.3029   -192.0720
          (    -151.5710    301.4586     -0.3128 ) (    -145.0823    301.5090     -0.3124 )
   11     1    -283.0292     38.1542   -137.2005        -276.4980     38.1552   -137.2005
          2      39.7522   -164.4525   -237.6066          39.7513   -157.9212   -237.6066
          3    -114.4238   -209.5903    -59.8846        -114.4238   -209.5903    -53.4810
          (    -169.1221    529.8114      0.6417 ) (    -162.6334    529.7829      0.6415 )
   12     1    -229.4654    -59.2087    -92.5330        -222.9341    -59.2077    -92.5330
          2    -101.1732    -96.1253    -15.8043        -101.1741    -89.5940    -15.8043
          3    -116.0032      5.6230   -150.8355        -116.0032      5.6230   -144.4319
          (    -158.8087    286.1002     -0.4461 ) (    -152.3200    286.1044     -0.4459 )
   13     1     -96.1253    101.1732    -15.8043         -89.5940    101.1741    -15.8043
          2      59.2087   -229.4654     92.5330          59.2077   -222.9341     92.5330
          3       5.6230    116.0032   -150.8355           5.6230    116.0032   -144.4319
          (    -158.8087    286.1002     -0.4461 ) (    -152.3200    286.1044     -0.4459 )
   14     1    -164.4525    -39.7522   -237.6066        -157.9212    -39.7513   -237.6066
          2     -38.1542   -283.0292    137.2005         -38.1552   -276.4980    137.2005
          3    -209.5903    114.4238    -59.8846        -209.5903    114.4238    -53.4810
          (    -169.1221    529.8114      0.6417 ) (    -162.6334    529.7829      0.6415 )
   15     1     -93.8107      4.9495      0.0000         -87.2794      4.9505      0.0000
          2       1.4157    -93.5686     -0.0000           1.4148    -87.0373     -0.0000
          3       0.0000     -0.0000    309.8202           0.0000     -0.0000    316.2238
          (      40.8136    406.6948      0.9687 ) (      47.3023    406.5671      0.9687 )
   16     1    -229.4654    -59.2087     92.5330        -222.9341    -59.2077     92.5330
          2    -101.1732    -96.1253     15.8043        -101.1741    -89.5940     15.8043
          3     116.0032     -5.6230   -150.8355         116.0032     -5.6230   -144.4319
          (    -158.8087    286.1002     -0.4461 ) (    -152.3200    286.1044     -0.4459 )
   17     1    -219.5828     36.8748    -91.2253        -213.0515     36.8758    -91.2253
          2      89.4815    -36.6545     27.1900          89.4806    -30.1232     27.1900
          3     -98.3036     16.3029   -198.4756         -98.3036     16.3029   -192.0720
          (    -151.5710    301.4586     -0.3128 ) (    -145.0823    301.5090     -0.3124 )
   18     1     -36.6545    -89.4815     27.1900         -30.1232    -89.4806     27.1900
          2     -36.8748   -219.5828     91.2253         -36.8758   -213.0515     91.2253
          3      16.3029     98.3036   -198.4756          16.3029     98.3036   -192.0720
          (    -151.5710    301.4586     -0.3128 ) (    -145.0823    301.5090     -0.3124 )
   19     1     -93.5686     -1.4157      0.0000         -87.0373     -1.4148      0.0000
          2      -4.9495    -93.8107     -0.0000          -4.9505    -87.2794     -0.0000
          3       0.0000     -0.0000    309.8202           0.0000     -0.0000    316.2238
          (      40.8136    406.6948      0.9687 ) (      47.3023    406.5671      0.9687 )
   20     1    3891.7547     10.1374      0.0000        3898.2860     10.1384      0.0000
          2     -10.1374   3891.7547     -0.0000         -10.1384   3898.2860     -0.0000
          3       0.0000     -0.0000   4055.5216           0.0000     -0.0000   4061.9251
          (    3946.3437    163.7668      1.0000 ) (    3952.8324    163.6391      1.0000 )
```

The susceptibility's mean is -103.7. For a cell of 243.3 Å³ that is -0.708×10⁻⁶ by volume, so the sample's own field adds −(8π/3) × (-0.708) = 5.93 ppm. Atom 1's tensor without that term has the diagonal -125.88, -183.43, -67.01, whose mean is -125.44. With the term, and averaged over like atoms, N1 has -119.51 ppm. Like atoms differ by at most 0.00 ppm before they are averaged.

| Site | σ₁₁ | σ₂₂ | σ₃₃ | Isotropic |
| --- | --- | --- | --- | --- |
| N1 | -222.0 | -138.1 | 1.6 | -119.5 |
| N2 | -179.5 | -179.5 | 304.5 | -18.2 |
| O1 | -312.1 | -114.2 | -10.7 | -145.6 |
| O2 | -371.4 | -276.5 | 158.4 | -163.2 |
| O3 | -317.2 | -110.3 | -31.1 | -152.9 |
| O4 | -91.0 | -84.6 | 315.8 | 46.7 |
| In1 | 3897.7 | 3897.7 | 4061.5 | 3952.3 |

The coarser mesh makes the crystal repeat after at least 27.3 Å, with 90 k-points. On it r²SCAN-L's least direct gap is 1.99 eV. VASP's susceptibility, in 10⁻⁶ cm³ per mole of cells, and its tensors, in ppm, are:

```
Approximate magnetic susceptibility, vGv (10^-6 cm^3/mole)
     1       -103.905129         -0.011701          0.000000
     2          0.011701       -103.905129          0.000000
     3         -0.000000          0.000000       -106.234176

CSA tensor (J. Mason, Solid State Nucl. Magn. Reson. 2, 285 (1993))
  for chemical shielding  (including the isotropic core contribution)
  BDIR labels direction of applied magnetic field (i.e. B0)
  For BDIR==1, B0 along x-axis, etc.
  Induced field listed along cartesian directions for each BDIR
 ------------------------------------------------------------------------------------------
                 EXCLUDING G=0 CONTRIBUTION              INCLUDING G=0 CONTRIBUTION
 ------------------------------------------------------------------------------------------
  ion  BDIR            X           Y           Z                X           Y           Z
          (   iso_shield        span        skew ) (   iso_shield        span        skew )
 ------------------------------------------------------------------------------------------
    1     1    -125.8752    -63.8776    -69.4249        -119.2894    -63.8784    -69.4249
          2     -61.7595   -183.4432     18.3410         -61.7587   -176.8574     18.3410
          3     -73.2851     18.5004    -66.9970         -73.2851     18.5004    -60.5292
          (    -125.4384    223.6656      0.2500 ) (    -118.8920    223.6020      0.2502 )
    2     1    -183.4432     61.7595     18.3410        -176.8574     61.7587     18.3410
          2      63.8776   -125.8752     69.4249          63.8784   -119.2894     69.4249
          3      18.5004     73.2851    -66.9970          18.5004     73.2851    -60.5292
          (    -125.4384    223.6656      0.2500 ) (    -118.8920    223.6020      0.2502 )
    3     1    -125.8752    -63.8776     69.4249        -119.2894    -63.8784     69.4249
          2     -61.7595   -183.4432    -18.3410         -61.7587   -176.8574    -18.3410
          3      73.2851    -18.5004    -66.9970          73.2851    -18.5004    -60.5292
          (    -125.4384    223.6656      0.2500 ) (    -118.8920    223.6020      0.2502 )
    4     1    -183.4432     61.7595    -18.3410        -176.8574     61.7587    -18.3410
          2      63.8776   -125.8752    -69.4249          63.8784   -119.2894    -69.4249
          3     -18.5004    -73.2851    -66.9970         -18.5004    -73.2851    -60.5292
          (    -125.4384    223.6656      0.2500 ) (    -118.8920    223.6020      0.2502 )
    5     1    -185.3745     -0.4436      0.0000        -178.7887     -0.4445      0.0000
          2       0.4436   -185.3745      0.0000           0.4445   -178.7887     -0.0000
          3      -0.0000      0.0000    298.4995          -0.0000     -0.0000    304.9673
          (     -24.0832    483.8741      1.0000 ) (     -17.5367    483.7561      1.0000 )
    6     1     -36.6325    -89.4629    -27.2049         -30.0468    -89.4638    -27.2049
          2     -36.8636   -219.5622    -91.2554         -36.8627   -212.9764    -91.2554
          3     -16.3056    -98.3296   -198.4335         -16.3056    -98.3296   -191.9657
          (    -151.5427    301.4663     -0.3132 ) (    -144.9963    301.5128     -0.3128 )
    7     1    -283.0235     38.1512    137.2114        -276.4377     38.1504    137.2114
          2      39.7700   -164.4127    237.6023          39.7709   -157.8269    237.6023
          3     114.4302    209.6003    -59.8366         114.4302    209.6003    -53.3688
          (    -169.0909    529.8345      0.6418 ) (    -162.5444    529.8082      0.6416 )
    8     1    -164.4127    -39.7700    237.6023        -157.8269    -39.7709    237.6023
          2     -38.1512   -283.0235   -137.2114         -38.1504   -276.4377   -137.2114
          3     209.6003   -114.4302    -59.8366         209.6003   -114.4302    -53.3688
          (    -169.0909    529.8345      0.6418 ) (    -162.5444    529.8082      0.6416 )
    9     1     -96.0950    101.1805     15.8139         -89.5093    101.1796     15.8139
          2      59.2149   -229.4590    -92.5360          59.2158   -222.8732    -92.5360
          3      -5.6099   -116.0129   -150.8045          -5.6099   -116.0129   -144.3368
          (    -158.7862    286.1216     -0.4463 ) (    -152.2397    286.1255     -0.4460 )
   10     1    -219.5622     36.8636     91.2554        -212.9764     36.8627     91.2554
          2      89.4629    -36.6325    -27.2049          89.4638    -30.0468    -27.2049
          3      98.3296    -16.3056   -198.4335          98.3296    -16.3056   -191.9657
          (    -151.5427    301.4663     -0.3132 ) (    -144.9963    301.5128     -0.3128 )
   11     1    -283.0235     38.1512   -137.2114        -276.4377     38.1504   -137.2114
          2      39.7700   -164.4127   -237.6023          39.7709   -157.8269   -237.6023
          3    -114.4302   -209.6003    -59.8366        -114.4302   -209.6003    -53.3688
          (    -169.0909    529.8345      0.6418 ) (    -162.5444    529.8082      0.6416 )
   12     1    -229.4590    -59.2149    -92.5360        -222.8732    -59.2158    -92.5360
          2    -101.1805    -96.0950    -15.8139        -101.1796    -89.5093    -15.8139
          3    -116.0129      5.6099   -150.8045        -116.0129      5.6099   -144.3368
          (    -158.7862    286.1216     -0.4463 ) (    -152.2397    286.1255     -0.4460 )
   13     1     -96.0950    101.1805    -15.8139         -89.5093    101.1796    -15.8139
          2      59.2149   -229.4590     92.5360          59.2158   -222.8732     92.5360
          3       5.6099    116.0129   -150.8045           5.6099    116.0129   -144.3368
          (    -158.7862    286.1216     -0.4463 ) (    -152.2397    286.1255     -0.4460 )
   14     1    -164.4127    -39.7700   -237.6023        -157.8269    -39.7709   -237.6023
          2     -38.1512   -283.0235    137.2114         -38.1504   -276.4377    137.2114
          3    -209.6003    114.4302    -59.8366        -209.6003    114.4302    -53.3688
          (    -169.0909    529.8345      0.6418 ) (    -162.5444    529.8082      0.6416 )
   15     1     -93.7897      4.9458      0.0000         -87.2039      4.9449      0.0000
          2       1.4091    -93.5789     -0.0000           1.4099    -86.9931     -0.0000
          3      -0.0000      0.0000    309.8665          -0.0000     -0.0000    316.3343
          (      40.8327    406.7300      0.9687 ) (      47.3791    406.6120      0.9687 )
   16     1    -229.4590    -59.2149     92.5360        -222.8732    -59.2158     92.5360
          2    -101.1805    -96.0950     15.8139        -101.1796    -89.5093     15.8139
          3     116.0129     -5.6099   -150.8045         116.0129     -5.6099   -144.3368
          (    -158.7862    286.1216     -0.4463 ) (    -152.2397    286.1255     -0.4460 )
   17     1    -219.5622     36.8636    -91.2554        -212.9764     36.8627    -91.2554
          2      89.4629    -36.6325     27.2049          89.4638    -30.0468     27.2049
          3     -98.3296     16.3056   -198.4335         -98.3296     16.3056   -191.9657
          (    -151.5427    301.4663     -0.3132 ) (    -144.9963    301.5128     -0.3128 )
   18     1     -36.6325    -89.4629     27.2049         -30.0468    -89.4638     27.2049
          2     -36.8636   -219.5622     91.2554         -36.8627   -212.9764     91.2554
          3      16.3056     98.3296   -198.4335          16.3056     98.3296   -191.9657
          (    -151.5427    301.4663     -0.3132 ) (    -144.9963    301.5128     -0.3128 )
   19     1     -93.5789     -1.4091      0.0000         -86.9931     -1.4099      0.0000
          2      -4.9458    -93.7897      0.0000          -4.9449    -87.2039     -0.0000
          3      -0.0000      0.0000    309.8665          -0.0000     -0.0000    316.3343
          (      40.8327    406.7300      0.9687 ) (      47.3791    406.6120      0.9687 )
   20     1    3891.8293     10.1311      0.0000        3898.4151     10.1302      0.0000
          2     -10.1311   3891.8293      0.0000         -10.1302   3898.4151     -0.0000
          3      -0.0000      0.0000   4055.5746          -0.0000     -0.0000   4062.0424
          (    3946.4111    163.7453      1.0000 ) (    3952.9575    163.6273      1.0000 )
```

The susceptibility's mean is -104.7. For a cell of 243.3 Å³ that is -0.715×10⁻⁶ by volume, so the sample's own field adds −(8π/3) × (-0.715) = 5.99 ppm. Atom 1's tensor without that term has the diagonal -125.88, -183.44, -67.00, whose mean is -125.44. With the term, and averaged over like atoms, N1 has -119.45 ppm. Like atoms differ by at most 0.00 ppm before they are averaged.

| Site | σ₁₁ | σ₂₂ | σ₃₃ | Isotropic |
| --- | --- | --- | --- | --- |
| N1 | -222.0 | -138.1 | 1.7 | -119.5 |
| N2 | -179.4 | -179.4 | 304.6 | -18.1 |
| O1 | -312.0 | -114.0 | -10.6 | -145.6 |
| O2 | -371.3 | -276.5 | 158.5 | -163.1 |
| O3 | -317.2 | -110.2 | -31.0 | -152.8 |
| O4 | -90.9 | -84.6 | 315.9 | 46.8 |
| In1 | 3897.8 | 3897.8 | 4061.6 | 3952.4 |

| Site | Atoms | Isotropic shielding (ppm) | Span (ppm) | Skew |
| --- | --- | --- | --- | --- |
| N1 | 4 | -119.5 ± 0.1 | 223.7 ± 0.1 | +0.25 |
| N2 | 1 | -18.2 ± 0.1 | 484.0 ± 0.1 | +1.00 |
| O1 | 4 | -145.6 ± 0.1 | 301.4 ± <0.1 | -0.31 |
| O2 | 4 | -163.2 ± 0.1 | 529.8 ± <0.1 | +0.64 |
| O3 | 4 | -152.9 ± 0.1 | 286.1 ± <0.1 | -0.45 |
| O4 | 2 | 46.7 ± 0.1 | 406.8 ± 0.1 | +0.97 |
| In1 | 1 | 3952.3 ± 0.1 | 163.9 ± <0.1 | +1.00 |

### Shifts

N's mean shielding in AgNO3 is -121.6 ppm, so N1 has a shift of -121.6 − (-116.9) = -4.8 ppm. The others follow in the same way.

| Element | Reference | Its mean shielding (ppm) |
| --- | --- | --- |
| N | AgNO3 | -121.6 |
| O | AgNO3 | -120.8 |
| Ag | AgNO3 | 3785.7 |
| In | In2O3 | 3496.1 |

| Phase | Site | Reference | Shift (ppm) |
| --- | --- | --- | --- |
| S10 | N1 | AgNO3 | -4.8 ± <0.1 |
| S10 | N2 | AgNO3 | +0.0 ± 0.1 |
| S10 | N3 | AgNO3 | -1.0 ± 0.2 |
| S10 | N4 | AgNO3 | -2.8 ± 0.2 |
| InN5O14 | N1 | AgNO3 | -2.1 ± 0.1 |
| InN5O14 | N2 | AgNO3 | -103.5 ± 0.1 |
| S10 | O1 | AgNO3 | +52.7 ± 0.3 |
| S10 | O2 | AgNO3 | -364.3 ± 3.4 |
| S10 | O3 | AgNO3 | +33.6 ± 0.6 |
| S10 | O4 | AgNO3 | -367.0 ± 3.4 |
| S10 | O5 | AgNO3 | +1.9 ± 0.1 |
| S10 | O6 | AgNO3 | +24.4 ± 0.3 |
| S10 | O7 | AgNO3 | -14.7 ± 0.4 |
| S10 | O8 | AgNO3 | -3.1 ± <0.1 |
| S10 | O9 | AgNO3 | +29.0 ± 0.3 |
| S10 | O10 | AgNO3 | +15.0 ± 0.6 |
| S10 | O11 | AgNO3 | -341.2 ± 8.5 |
| S10 | O12 | AgNO3 | +31.3 ± 0.2 |
| S10 | O13 | AgNO3 | +13.0 ± 0.7 |
| S10 | O14 | AgNO3 | -323.9 ± 8.1 |
| S10 | O15 | AgNO3 | +16.4 ± 0.6 |
| S10 | O16 | AgNO3 | -1.6 ± 0.8 |
| In2O3 | O1 | AgNO3 | -284.4 ± 2.6 |
| InN5O14 | O1 | AgNO3 | +24.8 ± 0.1 |
| InN5O14 | O2 | AgNO3 | +42.4 ± 0.1 |
| InN5O14 | O3 | AgNO3 | +32.1 ± 0.1 |
| InN5O14 | O4 | AgNO3 | -167.5 ± 0.1 |
| S10 | Ag1 | AgNO3 | -50.7 ± 0.9 |
| S10 | Ag2 | AgNO3 | +28.0 ± 0.3 |
| S10 | Ag3 | AgNO3 | -16.2 ± 3.0 |
| S10 | In1 | In2O3 | +4.9 ± 1.2 |
| S10 | In2 | In2O3 | +6.6 ± 1.5 |
| S10 | In3 | In2O3 | -171.3 ± 6.5 |
| In2O3 | In1 | In2O3 | -1.2 ± 0.1 |
| In2O3 | In2 | In2O3 | +3.5 ± 0.2 |
| InN5O14 | In1 | In2O3 | -456.2 ± 0.5 |

### Pictures

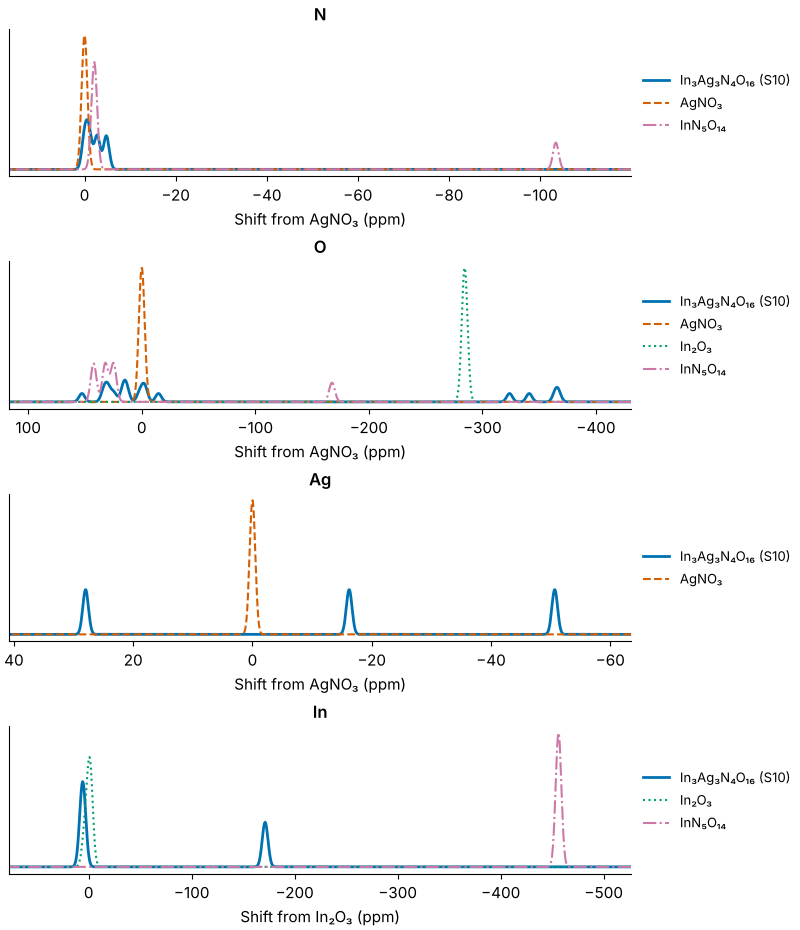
The isotropic NMR lines of In3Ag3N4O16 (S10) and of its competing phases, as fast spinning would leave them, in r²SCAN-L. Areas follow the numbers of atoms. The widths are only for drawing, and quadrupolar shifts and broadening are left out.

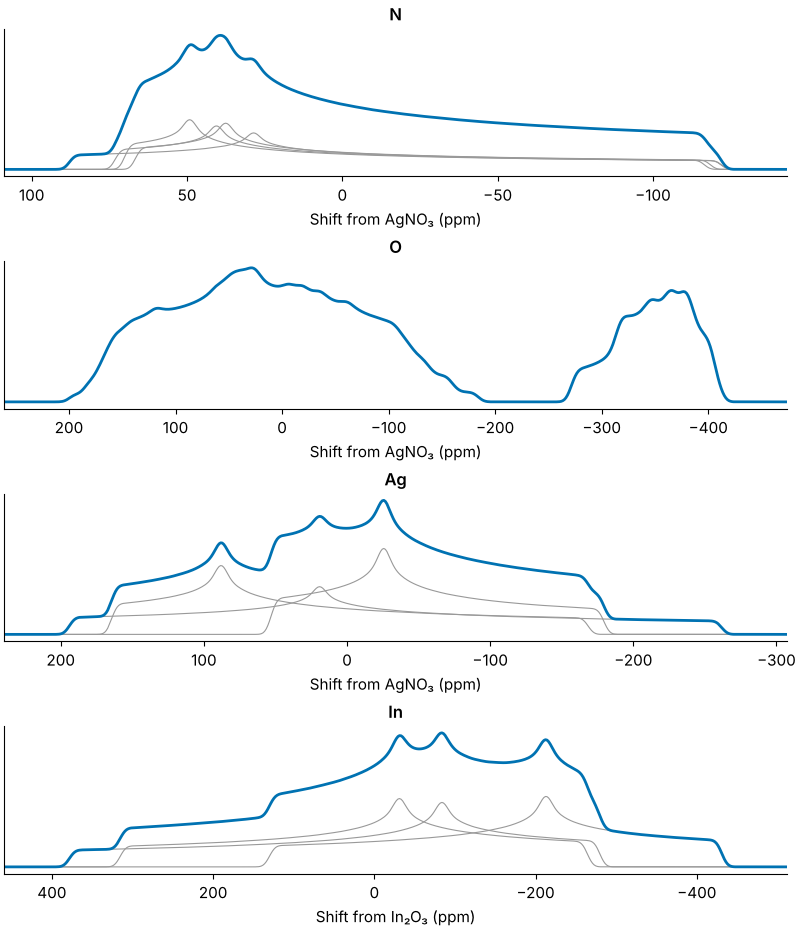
The lines of a powder of In3Ag3N4O16 (S10) at rest, from the shieldings' anisotropy alone. Thick lines are the sums, and thin ones single sites. Quadrupolar and dipolar broadening are left out.


Each is the whole time from the start to the converged result. Like runs can differ several times over from one machine to another.

```
```

## Core-level photoemission of In3Ag3N4O16, polymorph S10

A core electron's binding energy is the cost of taking it out, and has two parts. The first is the depth of its level in the ground state, which follows the electrostatic potential at the atom. The second is the energy that the other electrons gain as they screen the hole. The second's change between crystals can outweigh the first's, so both are calculated. What the hole adds to the depth is E(hole) − E(ground) + the level in that supercell + the images' correction, or in a metal less the Fermi level in place of that correction. Softer PAW files move the zero of all levels, so a supercell's level differs from that in the crystal's own cell.

The depths come from the crystal's own cell, in r²SCAN at a cutoff of 500 eV, on the structure that r²SCAN+rVV10 relaxed. They are repeated in LAK, a meta-GGA of another design, for an error bar. A level includes exchange and correlation, and feels the potential over its own shell, so its shifts differ from shell to shell, and from those of the electrostatic potential at the core. The holes are made one at a time in supercells, in the same functional at 450 eV with the atoms held, and with softer PAW files for the atoms that only screen. They are made on sites that are picked to differ in depth and in neighbours, and each other site takes the screening of the one that is most like it in both.

Every energy with a hole holds a constant of that atom's PAW file, so the sums below aren't binding energies, and only their differences between crystals or sites have meaning. Each crystal's energies are counted from its own valence top, or from its Fermi level if it has no gap. A spectrometer counts from the Fermi level, whose place in a gap depends on the sample, so a measurement would shift all of one insulator's lines together, and their spacings are the safer test. Spin–orbit partners, multiplets and satellites aren't calculated.

Polymorph S10 has the space group P1 and 26 atoms in its cell.

For reference, AgNO3, In2O3 and InN5O14 are relaxed in the same way and put through the same calculation. They made up the lowest mixture of competing phases at 0 K in the learned potential of the structure search. DFT may favour another mixture, so a sample that split could hold other phases, with other spectra.

### In3Ag3N4O16, polymorph S10

Within 0.02 Å its space group is P1, and its cell of 26 atoms has these vectors in Å, which fix x, y and z: a₁ = (3.3842, 0.0026, -0.0132); a₂ = (-1.5561, 9.2765, -0.0064); a₃ = (-1.6316, -0.8597, 10.2273). Each atom's number in VASP's tables for this cell (a supercell has its own), its site and its fractional coordinates are:

```
  1 N1    0.54983 0.82858 0.24057
  2 N2    0.99257 0.38887 0.01072
  3 N3    0.17115 0.91827 0.85440
  4 N4    0.31676 0.27256 0.38014
  5 O1    0.10856 0.36378 0.90651
  6 O2    0.82229 0.23660 0.64513
  7 O3    0.45796 0.29085 0.27790
  8 O4    0.66811 0.95560 0.58676
  9 O5    0.53536 0.96032 0.24085
 10 O6    0.17035 0.14838 0.40400
 11 O7    0.05738 0.51988 0.06342
 12 O8    0.81067 0.29304 0.06867
 13 O9    0.29478 0.04761 0.83724
 14 O10   0.03634 0.88779 0.95671
 15 O11   0.53200 0.56451 0.71436
 16 O12   0.69773 0.76648 0.15517
 17 O13   0.31962 0.38207 0.45758
 18 O14   0.96664 0.62462 0.50863
 19 O15   0.18250 0.81666 0.77197
 20 O16   0.41519 0.75628 0.32814
 21 Ag1   0.81126 0.54100 0.27698
 22 Ag2   0.54322 0.64295 0.92901
 23 Ag3   0.02252 0.07922 0.11122
 24 In1   0.54893 0.73775 0.57125
 25 In2   0.94622 0.45318 0.64276
 26 In3   0.24674 0.09625 0.61896
```

(This table is printed above, under “NMR shieldings of In3Ag3N4O16, polymorph S10”.)

The ground state in r²SCAN, on a 7×3×3 mesh, where the highest filled level is at 2.9535 and the lowest empty one at 4.8616 eV. Its core levels, by atom, are:

```
       N       E                     dE             d eps       ncg     rms          rms(c)
DAV:   9    -0.275974922265E+03   -0.20255E-05   -0.28771E-05  8904   0.724E-02
   1 F= -.27597492E+03 E0= -.27597492E+03  d E =-.241725E-60

the core state eigenenergies are
   1-  1s   -390.9439
   2-  1s   -390.9183
   3-  1s   -391.6176
   4-  1s   -391.5103
   5-  1s   -516.1355
   6-  1s   -514.4138
   7-  1s   -516.7914
   8-  1s   -514.4763
   9-  1s   -516.2515
  10-  1s   -516.7428
  11-  1s   -516.3449
  12-  1s   -516.2316
  13-  1s   -516.9296
  14-  1s   -516.9420
  15-  1s   -514.8229
  16-  1s   -516.1438
  17-  1s   -516.7036
  18-  1s   -514.7549
  19-  1s   -516.7957
  20-  1s   -516.1690
  21-  1s -25426.1754  2s  -3759.5264  2p  -3377.1988  3s   -692.2796  3p   -565.4471
       3d   -365.3803
  22-  1s -25426.2603  2s  -3759.6184  2p  -3377.2902  3s   -692.3759  3p   -565.5433
       3d   -365.4764
  23-  1s -25426.3993  2s  -3759.7560  2p  -3377.4279  3s   -692.5132  3p   -565.6807
       3d   -365.6138
  24-  1s -27854.5174  2s  -4187.7958  2p  -3763.9549  3s   -798.3908  3p   -658.3649
       3d   -440.9967  4s   -118.2383  4p    -76.0531
  25-  1s -27854.4747  2s  -4187.7533  2p  -3763.9123  3s   -798.3507  3p   -658.3248
       3d   -440.9564  4s   -118.2031  4p    -76.0185
  26-  1s -27854.3971  2s  -4187.6473  2p  -3763.8077  3s   -798.2406  3p   -658.2146
       3d   -440.8453  4s   -118.0898  4p    -75.9034
```

The ground state in LAK, on a 7×3×3 mesh, where the highest filled level is at 3.0387 and the lowest empty one at 5.1583 eV. Its core levels, by atom, are:

```
       N       E                     dE             d eps       ncg     rms          rms(c)
DAV:  13     0.445763989778E+02    0.27654E-05   -0.19696E-06  6584   0.323E-02
   1 F= 0.44576399E+02 E0= 0.44576399E+02  d E =-.337937E-30

the core state eigenenergies are
   1-  1s   -391.4657
   2-  1s   -391.4314
   3-  1s   -392.1523
   4-  1s   -392.0410
   5-  1s   -516.7797
   6-  1s   -514.8541
   7-  1s   -517.4075
   8-  1s   -514.9156
   9-  1s   -516.8570
  10-  1s   -517.3799
  11-  1s   -516.9135
  12-  1s   -516.8572
  13-  1s   -517.5739
  14-  1s   -517.5532
  15-  1s   -515.2156
  16-  1s   -516.7681
  17-  1s   -517.3270
  18-  1s   -515.1454
  19-  1s   -517.4229
  20-  1s   -516.7759
  21-  1s -25447.4287  2s  -3771.1604  2p  -3389.8863  3s   -696.9018  3p   -570.0832
       3d   -370.2738
  22-  1s -25447.4988  2s  -3771.2369  2p  -3389.9622  3s   -696.9841  3p   -570.1655
       3d   -370.3557
  23-  1s -25447.6573  2s  -3771.3954  2p  -3390.1207  3s   -697.1411  3p   -570.3226
       3d   -370.5130
  24-  1s -27876.1749  2s  -4199.5938  2p  -3776.8376  3s   -802.9017  3p   -662.9452
       3d   -445.9751  4s   -120.0426  4p    -77.7501
  25-  1s -27876.1326  2s  -4199.5518  2p  -3776.7955  3s   -802.8622  3p   -662.9057
       3d   -445.9354  4s   -120.0088  4p    -77.7171
  26-  1s -27876.0774  2s  -4199.4674  2p  -3776.7126  3s   -802.7659  3p   -662.8094
       3d   -445.8394  4s   -119.8970  4p    -77.6020
```

A level's depth is the highest filled level less its own energy:

| Site | Shell | Depth in r²SCAN (eV) | Depth in LAK (eV) |
| --- | --- | --- | --- |
| N1 | 1s | 393.897 | 394.504 |
| N2 | 1s | 393.872 | 394.470 |
| N3 | 1s | 394.571 | 395.191 |
| N4 | 1s | 394.464 | 395.080 |
| O1 | 1s | 519.089 | 519.818 |
| O2 | 1s | 517.367 | 517.893 |
| O3 | 1s | 519.745 | 520.446 |
| O4 | 1s | 517.430 | 517.954 |
| O5 | 1s | 519.205 | 519.896 |
| O6 | 1s | 519.696 | 520.419 |
| O7 | 1s | 519.298 | 519.952 |
| O8 | 1s | 519.185 | 519.896 |
| O9 | 1s | 519.883 | 520.613 |
| O10 | 1s | 519.895 | 520.592 |
| O11 | 1s | 517.776 | 518.254 |
| O12 | 1s | 519.097 | 519.807 |
| O13 | 1s | 519.657 | 520.366 |
| O14 | 1s | 517.708 | 518.184 |
| O15 | 1s | 519.749 | 520.462 |
| O16 | 1s | 519.122 | 519.815 |
| Ag1 | 3d | 368.334 | 373.312 |
| Ag2 | 3d | 368.430 | 373.394 |
| Ag3 | 3d | 368.567 | 373.552 |
| In1 | 3d | 443.950 | 449.014 |
| In2 | 3d | 443.910 | 448.974 |
| In3 | 3d | 443.799 | 448.878 |

Its holes are made in a supercell of 78 atoms, in which a hole's images lie at least 10.2 Å away. The electron leaves the cell, whose charge a uniform background cancels.

The charge's images are screened by the electrons' permittivity, which r²SCAN gives, for independent particles and at zero frequency, as:

```
  frequency dependent      REAL DIELECTRIC FUNCTION (independent particle, no local field effects) density-density
     E(ev)        X           Y           Z
  ------------------------------------------------
    0.000000    3.358802    4.384880    3.788318
```

Only the diagonal is shown and used.

With it, Ewald's sum for a point charge in this supercell gives 0.546 eV, which the images have taken off the hole's energy and is added back.

A hole in N2's 1s shell, on a 3×2×3 mesh. The hole pulls an empty level down to the valence top or below it, and the gap, which is negative if an empty level of one spin lies under a filled one of the other, goes from 1.84 to 0.06 eV. Electrons flow into that level, and the charge may spread. The settings with the hole are below, and then the last cycles without it and with it.

```
ENCUT = 450
LREAL = Auto
NBANDS = 249
ISMEAR = 0
SIGMA = 0.03
METAGGA = R2SCAN
ICORELEVEL = 2
CLNT = 1
CLN = 1
CLL = 0
CLZ = 1
NELECT = 474.0

       N       E                     dE             d eps       ncg     rms          rms(c)
DAV:   7    -0.842638160943E+03    0.15063E-03   -0.34668E-03  5760   0.145E-01    0.558E-02
DAV:   8    -0.842638158613E+03    0.23299E-05   -0.24424E-04  3408   0.553E-02
   1 F= -.84263816E+03 E0= -.84263816E+03  d E =-.780153E-27
the core state eigenenergies are
   1-  1s   -391.6061

       N       E                     dE             d eps       ncg     rms          rms(c)
DAV:  23    -0.921044588071E+03    0.10652E-03   -0.61883E-04  4808   0.721E-02    0.275E-01
DAV:  24    -0.921044652988E+03   -0.64917E-04   -0.95380E-05  2992   0.454E-02
   1 F= -.92104465E+03 E0= -.92104314E+03  d E =-.302824E-02
```

VASP's list of core levels for the supercell without the hole has it at -391.6061 eV. So the hole adds (-921.043) − (-842.638) + (-391.606) + 0.546 = -469.465 eV to the level's depth.

A hole in N3's 1s shell, on a 3×2×3 mesh. The hole pulls an empty level down to the valence top or below it, and the gap, which is negative if an empty level of one spin lies under a filled one of the other, goes from 1.84 to 0.05 eV. Electrons flow into that level, and the charge may spread. The settings with the hole are below, and then the last cycles without it and with it.

```
ENCUT = 450
LREAL = Auto
NBANDS = 249
ISMEAR = 0
SIGMA = 0.03
METAGGA = R2SCAN
ICORELEVEL = 2
CLNT = 1
CLN = 1
CLL = 0
CLZ = 1
NELECT = 474.0

       N       E                     dE             d eps       ncg     rms          rms(c)
DAV:   7    -0.842637877563E+03    0.16407E-03   -0.39509E-03  5872   0.153E-01    0.583E-02
DAV:   8    -0.842637873946E+03    0.36171E-05   -0.27541E-04  3792   0.564E-02
   1 F= -.84263787E+03 E0= -.84263787E+03  d E =-.254436E-27
the core state eigenenergies are
   1-  1s   -392.3179

       N       E                     dE             d eps       ncg     rms          rms(c)
DAV:  18    -0.920685980307E+03   -0.88933E-03   -0.18341E-03  6296   0.142E-01    0.128E-01
DAV:  19    -0.920685928562E+03    0.51745E-04   -0.45930E-04  4600   0.913E-02
   1 F= -.92068593E+03 E0= -.92068229E+03  d E =-.726814E-02
```

VASP's list of core levels for the supercell without the hole has it at -392.3179 eV. So the hole adds (-920.682) − (-842.638) + (-392.318) + 0.546 = -469.817 eV to the level's depth.

A hole in N4's 1s shell, on a 3×2×3 mesh. The hole pulls an empty level down to the valence top or below it, and the gap, which is negative if an empty level of one spin lies under a filled one of the other, goes from 1.84 to 0.05 eV. Electrons flow into that level, and the charge may spread. The settings with the hole are below, and then the last cycles without it and with it.

```
ENCUT = 450
LREAL = Auto
NBANDS = 249
ISMEAR = 0
SIGMA = 0.03
METAGGA = R2SCAN
ICORELEVEL = 2
CLNT = 1
CLN = 1
CLL = 0
CLZ = 1
NELECT = 474.0

       N       E                     dE             d eps       ncg     rms          rms(c)
DAV:   7    -0.842638273338E+03    0.15566E-03   -0.36942E-03  5904   0.148E-01    0.571E-02
DAV:   8    -0.842638269463E+03    0.38757E-05   -0.25872E-04  3568   0.555E-02
   1 F= -.84263827E+03 E0= -.84263827E+03  d E =-.128401E-10
the core state eigenenergies are
   1-  1s   -392.2058

       N       E                     dE             d eps       ncg     rms          rms(c)
DAV:  19    -0.920693559193E+03   -0.11597E-03   -0.51197E-04  4872   0.686E-02    0.401E-02
DAV:  20    -0.920693632395E+03   -0.73202E-04   -0.35209E-04  3136   0.369E-02
   1 F= -.92069363E+03 E0= -.92069090E+03  d E =-.547370E-02
```

VASP's list of core levels for the supercell without the hole has it at -392.2058 eV. So the hole adds (-920.691) − (-842.638) + (-392.206) + 0.546 = -469.713 eV to the level's depth.

A hole in O1's 1s shell, on a 3×2×3 mesh. The settings with the hole are below, and then the last cycles without it and with it.

```
ENCUT = 450
LREAL = Auto
NBANDS = 249
ISMEAR = 0
SIGMA = 0.03
METAGGA = R2SCAN
ICORELEVEL = 2
CLNT = 2
CLN = 1
CLL = 0
CLZ = 1
NELECT = 474.0

       N       E                     dE             d eps       ncg     rms          rms(c)
DAV:   7    -0.842694341030E+03    0.12204E-03   -0.34119E-03  5920   0.144E-01    0.574E-02
DAV:   8    -0.842694339682E+03    0.13478E-05   -0.22630E-04  3256   0.530E-02
   1 F= -.84269434E+03 E0= -.84269434E+03  d E =-.347182E-28
the core state eigenenergies are
  13-  1s   -516.9028

       N       E                     dE             d eps       ncg     rms          rms(c)
DAV:  14    -0.970731944011E+03   -0.11202E-03   -0.57237E-04  5288   0.761E-02    0.417E-02
DAV:  15    -0.970731989744E+03   -0.45733E-04   -0.10759E-04  3440   0.398E-02
   1 F= -.97073199E+03 E0= -.97073199E+03  d E =-.715725E-23
```

VASP's list of core levels for the supercell without the hole has it at -516.9028 eV. So the hole adds (-970.732) − (-842.694) + (-516.903) + 0.546 = -644.395 eV to the level's depth.

A hole in O2's 1s shell, on a 3×2×3 mesh. The settings with the hole are below, and then the last cycles without it and with it.

```
ENCUT = 450
LREAL = Auto
NBANDS = 249
ISMEAR = 0
SIGMA = 0.03
METAGGA = R2SCAN
ICORELEVEL = 2
CLNT = 2
CLN = 1
CLL = 0
CLZ = 1
NELECT = 474.0

       N       E                     dE             d eps       ncg     rms          rms(c)
DAV:   7    -0.842605470690E+03    0.98009E-04   -0.30210E-03  6344   0.136E-01    0.583E-02
DAV:   8    -0.842605460272E+03    0.10418E-04   -0.19184E-04  3168   0.529E-02
   1 F= -.84260546E+03 E0= -.84260546E+03  d E =-.510995E-28
the core state eigenenergies are
  13-  1s   -515.1445

       N       E                     dE             d eps       ncg     rms          rms(c)
DAV:  13    -0.973153000238E+03   -0.33267E-05   -0.99552E-04  6760   0.105E-01    0.479E-02
DAV:  14    -0.973153008770E+03   -0.85319E-05   -0.14713E-04  3056   0.399E-02
   1 F= -.97315301E+03 E0= -.97315301E+03  d E =-.268109E-11
```

VASP's list of core levels for the supercell without the hole has it at -515.1445 eV. So the hole adds (-973.153) − (-842.605) + (-515.144) + 0.546 = -645.146 eV to the level's depth.

A hole in O5's 1s shell, on a 3×2×3 mesh. The settings with the hole are below, and then the last cycles without it and with it.

```
ENCUT = 450
LREAL = Auto
NBANDS = 249
ISMEAR = 0
SIGMA = 0.03
METAGGA = R2SCAN
ICORELEVEL = 2
CLNT = 2
CLN = 1
CLL = 0
CLZ = 1
NELECT = 474.0

       N       E                     dE             d eps       ncg     rms          rms(c)
DAV:   7    -0.842683849022E+03    0.14941E-03   -0.34922E-03  5968   0.146E-01    0.574E-02
DAV:   8    -0.842683846226E+03    0.27963E-05   -0.23973E-04  3344   0.540E-02
   1 F= -.84268385E+03 E0= -.84268385E+03  d E =-.808998E-13
the core state eigenenergies are
  13-  1s   -517.0137

       N       E                     dE             d eps       ncg     rms          rms(c)
DAV:  14    -0.970695809805E+03   -0.79518E-05   -0.84665E-04  5600   0.991E-02    0.394E-02
DAV:  15    -0.970695819949E+03   -0.10144E-04   -0.14118E-04  3456   0.395E-02
   1 F= -.97069582E+03 E0= -.97069582E+03  d E =-.577663E-24
```

VASP's list of core levels for the supercell without the hole has it at -517.0137 eV. So the hole adds (-970.696) − (-842.684) + (-517.014) + 0.546 = -644.480 eV to the level's depth.

A hole in O7's 1s shell, on a 3×2×3 mesh. The settings with the hole are below, and then the last cycles without it and with it.

```
ENCUT = 450
LREAL = Auto
NBANDS = 249
ISMEAR = 0
SIGMA = 0.03
METAGGA = R2SCAN
ICORELEVEL = 2
CLNT = 2
CLN = 1
CLL = 0
CLZ = 1
NELECT = 474.0

       N       E                     dE             d eps       ncg     rms          rms(c)
DAV:   7    -0.842662584179E+03    0.15874E-03   -0.35538E-03  5936   0.145E-01    0.591E-02
DAV:   8    -0.842662582227E+03    0.19517E-05   -0.25722E-04  3528   0.584E-02
   1 F= -.84266258E+03 E0= -.84266258E+03  d E =-.214168E-23
the core state eigenenergies are
  13-  1s   -517.1138

       N       E                     dE             d eps       ncg     rms          rms(c)
DAV:  14    -0.970696844765E+03    0.86997E-04   -0.81912E-04  5520   0.848E-02    0.372E-02
DAV:  15    -0.970696816579E+03    0.28186E-04   -0.93432E-05  3288   0.339E-02
   1 F= -.97069682E+03 E0= -.97069682E+03  d E =-.109513E-10
```

VASP's list of core levels for the supercell without the hole has it at -517.1138 eV. So the hole adds (-970.697) − (-842.663) + (-517.114) + 0.546 = -644.602 eV to the level's depth.

A hole in O9's 1s shell, on a 3×2×3 mesh. The settings with the hole are below, and then the last cycles without it and with it.

```
ENCUT = 450
LREAL = Auto
NBANDS = 249
ISMEAR = 0
SIGMA = 0.03
METAGGA = R2SCAN
ICORELEVEL = 2
CLNT = 2
CLN = 1
CLL = 0
CLZ = 1
NELECT = 474.0

       N       E                     dE             d eps       ncg     rms          rms(c)
DAV:   7    -0.842682807833E+03    0.14092E-03   -0.36145E-03  6040   0.147E-01    0.590E-02
DAV:   8    -0.842682802494E+03    0.53392E-05   -0.25194E-04  3544   0.540E-02
   1 F= -.84268280E+03 E0= -.84268280E+03  d E =-.837334E-28
the core state eigenenergies are
  13-  1s   -517.6986

       N       E                     dE             d eps       ncg     rms          rms(c)
DAV:  14    -0.970008917660E+03   -0.12199E-04   -0.10684E-03  5680   0.963E-02    0.461E-02
DAV:  15    -0.970008933762E+03   -0.16102E-04   -0.16062E-04  3400   0.385E-02
   1 F= -.97000893E+03 E0= -.97000893E+03  d E =-.260364E-06
```

VASP's list of core levels for the supercell without the hole has it at -517.6986 eV. So the hole adds (-970.009) − (-842.683) + (-517.699) + 0.546 = -644.479 eV to the level's depth.

A hole in O10's 1s shell, on a 3×2×3 mesh. The settings with the hole are below, and then the last cycles without it and with it.

```
ENCUT = 450
LREAL = Auto
NBANDS = 249
ISMEAR = 0
SIGMA = 0.03
METAGGA = R2SCAN
ICORELEVEL = 2
CLNT = 2
CLN = 1
CLL = 0
CLZ = 1
NELECT = 474.0

       N       E                     dE             d eps       ncg     rms          rms(c)
DAV:   7    -0.842680950302E+03    0.13264E-03   -0.35128E-03  6064   0.143E-01    0.587E-02
DAV:   8    -0.842680940778E+03    0.95244E-05   -0.24587E-04  3496   0.545E-02
   1 F= -.84268094E+03 E0= -.84268094E+03  d E =-.280325E-15
the core state eigenenergies are
  13-  1s   -517.7222

       N       E                     dE             d eps       ncg     rms          rms(c)
DAV:  16    -0.970020020181E+03    0.15975E-03   -0.16304E-03  5200   0.119E-01    0.652E-02
DAV:  17    -0.970019993649E+03    0.26531E-04   -0.21973E-04  3368   0.490E-02
   1 F= -.97001999E+03 E0= -.97001986E+03  d E =-.277121E-03
```

VASP's list of core levels for the supercell without the hole has it at -517.7222 eV. So the hole adds (-970.020) − (-842.681) + (-517.722) + 0.546 = -644.515 eV to the level's depth.

A hole in O11's 1s shell, on a 3×2×3 mesh. The settings with the hole are below, and then the last cycles without it and with it.

```
ENCUT = 450
LREAL = Auto
NBANDS = 249
ISMEAR = 0
SIGMA = 0.03
METAGGA = R2SCAN
ICORELEVEL = 2
CLNT = 2
CLN = 1
CLL = 0
CLZ = 1
NELECT = 474.0

       N       E                     dE             d eps       ncg     rms          rms(c)
DAV:   7    -0.842606538370E+03    0.73139E-04   -0.27936E-03  6336   0.132E-01    0.586E-02
DAV:   8    -0.842606533802E+03    0.45678E-05   -0.19781E-04  3128   0.518E-02
   1 F= -.84260653E+03 E0= -.84260653E+03  d E =-.267460E-27
the core state eigenenergies are
  13-  1s   -515.5211

       N       E                     dE             d eps       ncg     rms          rms(c)
DAV:  12    -0.972961591088E+03    0.13190E-03   -0.12363E-03  5984   0.126E-01    0.871E-02
DAV:  13    -0.972961616585E+03   -0.25497E-04   -0.64396E-04  5592   0.677E-02
   1 F= -.97296162E+03 E0= -.97296162E+03  d E =-.744034E-18
```

VASP's list of core levels for the supercell without the hole has it at -515.5211 eV. So the hole adds (-972.962) − (-842.607) + (-515.521) + 0.546 = -645.330 eV to the level's depth.

A hole in O13's 1s shell, on a 3×2×3 mesh. The settings with the hole are below, and then the last cycles without it and with it.

```
ENCUT = 450
LREAL = Auto
NBANDS = 249
ISMEAR = 0
SIGMA = 0.03
METAGGA = R2SCAN
ICORELEVEL = 2
CLNT = 2
CLN = 1
CLL = 0
CLZ = 1
NELECT = 474.0

       N       E                     dE             d eps       ncg     rms          rms(c)
DAV:   7    -0.842667012958E+03    0.15064E-03   -0.38543E-03  6168   0.153E-01    0.585E-02
DAV:   8    -0.842667003964E+03    0.89936E-05   -0.26754E-04  3624   0.549E-02
   1 F= -.84266700E+03 E0= -.84266700E+03  d E =-.128550E-13
the core state eigenenergies are
  13-  1s   -517.4696

       N       E                     dE             d eps       ncg     rms          rms(c)
DAV:  15    -0.970122390473E+03    0.14838E-03   -0.20444E-03  6112   0.130E-01    0.582E-02
DAV:  16    -0.970122393626E+03   -0.31536E-05   -0.39544E-04  4872   0.581E-02
   1 F= -.97012239E+03 E0= -.97012239E+03  d E =-.299073E-09
```

VASP's list of core levels for the supercell without the hole has it at -517.4696 eV. So the hole adds (-970.122) − (-842.667) + (-517.470) + 0.546 = -644.379 eV to the level's depth.

A hole in Ag1's 3d shell, on a 3×2×3 mesh. The settings with the hole are below, and then the last cycles without it and with it.

```
ENCUT = 450
LREAL = Auto
NBANDS = 253
ISMEAR = 0
SIGMA = 0.03
NELECT = 482.0
METAGGA = R2SCAN
ICORELEVEL = 2
CLNT = 3
CLN = 3
CLL = 2
CLZ = 1

       N       E                     dE             d eps       ncg     rms          rms(c)
DAV:   7    -0.840515439366E+03    0.32002E-04   -0.11717E-03  5608   0.106E-01    0.583E-02
DAV:   8    -0.840515390834E+03    0.48532E-04   -0.18255E-04  3392   0.543E-02
   1 F= -.84051539E+03 E0= -.84051539E+03  d E =-.174624E-11
the core state eigenenergies are
  61-  1s -25426.6569  2s  -3760.0405  2p  -3377.7081  3s   -692.8510  3p   -566.0184
       3d   -365.9473

       N       E                     dE             d eps       ncg     rms          rms(c)
DAV:  11    -0.126808561768E+04    0.43621E-03   -0.22691E-03  6200   0.186E-01    0.652E-02
DAV:  12    -0.126808558440E+04    0.33279E-04   -0.50430E-04  4904   0.821E-02
   1 F= -.12680856E+04 E0= -.12680856E+04  d E =-.106025E-48
```

VASP's list of core levels for the supercell without the hole has it at -365.9473 eV. So the hole adds (-1268.086) − (-840.515) + (-365.947) + 0.546 = -792.972 eV to the level's depth.

A hole in Ag3's 3d shell, on a 3×2×3 mesh. The settings with the hole are below, and then the last cycles without it and with it.

```
ENCUT = 450
LREAL = Auto
NBANDS = 253
ISMEAR = 0
SIGMA = 0.03
NELECT = 482.0
METAGGA = R2SCAN
ICORELEVEL = 2
CLNT = 3
CLN = 3
CLL = 2
CLZ = 1

       N       E                     dE             d eps       ncg     rms          rms(c)
DAV:   7    -0.840515374192E+03   -0.21484E-04   -0.11651E-03  6448   0.109E-01    0.521E-02
DAV:   8    -0.840515368759E+03    0.54327E-05   -0.10068E-04  2960   0.604E-02
   1 F= -.84051537E+03 E0= -.84051537E+03  d E =-.303946E-18
the core state eigenenergies are
  61-  1s -25426.8891  2s  -3760.2781  2p  -3377.9451  3s   -693.0925  3p   -566.2599
       3d   -366.1886

       N       E                     dE             d eps       ncg     rms          rms(c)
DAV:  12    -0.126787346357E+04   -0.20884E-04   -0.84008E-04  5832   0.913E-02    0.592E-02
DAV:  13    -0.126787339621E+04    0.67361E-04   -0.13779E-04  3032   0.726E-02
   1 F= -.12678734E+04 E0= -.12678734E+04  d E =-.782441E-44
```

VASP's list of core levels for the supercell without the hole has it at -366.1886 eV. So the hole adds (-1267.873) − (-840.515) + (-366.189) + 0.546 = -793.001 eV to the level's depth.

A hole in In1's 3d shell, on a 3×2×3 mesh. The settings with the hole are below, and then the last cycles without it and with it.

```
ENCUT = 450
LREAL = Auto
NBANDS = 254
ISMEAR = 0
SIGMA = 0.03
NELECT = 484.0
METAGGA = R2SCAN
ICORELEVEL = 2
CLNT = 4
CLN = 3
CLL = 2
CLZ = 1

       N       E                     dE             d eps       ncg     rms          rms(c)
DAV:   7    -0.842725074945E+03    0.25569E-04   -0.40879E-03  9094   0.188E-01    0.804E-02
DAV:   8    -0.842725020559E+03    0.54386E-04   -0.27992E-04  4174   0.664E-02
   1 F= -.84272502E+03 E0= -.84272502E+03  d E =-.116678E-22
the core state eigenenergies are
  70-  1s -27855.0971  2s  -4188.3787  2p  -3764.5371  3s   -798.9840  3p   -658.9581
       3d   -441.5888  4s   -118.8460  4p    -76.6616

       N       E                     dE             d eps       ncg     rms          rms(c)
DAV:  15    -0.106474007631E+04    0.24046E-03   -0.11485E-03  7448   0.240E-01    0.146E-01
DAV:  16    -0.106474008869E+04   -0.12372E-04   -0.28245E-04  4076   0.680E-02
   1 F= -.10647401E+04 E0= -.10647401E+04  d E =-.286705E-16
```

VASP's list of core levels for the supercell without the hole has it at -441.5888 eV. So the hole adds (-1064.740) − (-842.725) + (-441.589) + 0.546 = -663.058 eV to the level's depth.

A hole in In3's 3d shell, on a 3×2×3 mesh. The settings with the hole are below, and then the last cycles without it and with it.

```
ENCUT = 450
LREAL = Auto
NBANDS = 254
ISMEAR = 0
SIGMA = 0.03
NELECT = 484.0
METAGGA = R2SCAN
ICORELEVEL = 2
CLNT = 4
CLN = 3
CLL = 2
CLZ = 1

       N       E                     dE             d eps       ncg     rms          rms(c)
DAV:   7    -0.842644789324E+03    0.51919E-04   -0.62908E-03  8624   0.219E-01    0.829E-02
DAV:   8    -0.842644719039E+03    0.70285E-04   -0.47533E-04  4992   0.789E-02
   1 F= -.84264472E+03 E0= -.84264472E+03  d E =-.269987E-19
the core state eigenenergies are
  70-  1s -27854.9961  2s  -4188.2492  2p  -3764.4089  3s   -798.8534  3p   -658.8274
       3d   -441.4570  4s   -118.7181  4p    -76.5326

       N       E                     dE             d eps       ncg     rms          rms(c)
DAV:  14    -0.106471456457E+04    0.83424E-04   -0.41758E-04  4760   0.151E-01    0.728E-02
DAV:  15    -0.106471457790E+04   -0.13325E-04   -0.20620E-04  3774   0.731E-02
   1 F= -.10647146E+04 E0= -.10647146E+04  d E =-.812380E-29
```

VASP's list of core levels for the supercell without the hole has it at -441.4570 eV. So the hole adds (-1064.715) − (-842.645) + (-441.457) + 0.546 = -662.981 eV to the level's depth.

| Site | Depth (eV) | Hole taken from | What it adds (eV) | Sum (eV) |
| --- | --- | --- | --- | --- |
| N1 | 393.897 | N2 | -469.465 | -75.568 |
| N2 | 393.872 | N2 | -469.465 | -75.594 |
| N3 | 394.571 | N3 | -469.817 | -75.246 |
| N4 | 394.464 | N4 | -469.713 | -75.249 |
| O1 | 519.089 | O1 | -644.395 | -125.306 |
| O2 | 517.367 | O2 | -645.146 | -127.779 |
| O3 | 519.745 | O10 | -644.515 | -124.771 |
| O4 | 517.430 | O2 | -645.146 | -127.717 |
| O5 | 519.205 | O5 | -644.480 | -125.275 |
| O6 | 519.696 | O9 | -644.479 | -124.783 |
| O7 | 519.298 | O7 | -644.602 | -125.304 |
| O8 | 519.185 | O5 | -644.480 | -125.295 |
| O9 | 519.883 | O9 | -644.479 | -124.596 |
| O10 | 519.895 | O10 | -644.515 | -124.620 |
| O11 | 517.776 | O11 | -645.330 | -127.554 |
| O12 | 519.097 | O5 | -644.480 | -125.383 |
| O13 | 519.657 | O13 | -644.379 | -124.722 |
| O14 | 517.708 | O11 | -645.330 | -127.622 |
| O15 | 519.749 | O13 | -644.379 | -124.630 |
| O16 | 519.122 | O5 | -644.480 | -125.357 |
| Ag1 | 368.334 | Ag1 | -792.972 | -424.638 |
| Ag2 | 368.430 | Ag1 | -792.972 | -424.542 |
| Ag3 | 368.567 | Ag3 | -793.001 | -424.434 |
| In1 | 443.950 | In1 | -663.058 | -219.108 |
| In2 | 443.910 | In1 | -663.058 | -219.148 |
| In3 | 443.799 | In3 | -662.981 | -219.182 |

### AgNO3, a competing phase

Within 0.02 Å its space group is R3c, and its cell of 10 atoms has these vectors in Å, which fix x, y and z: a₁ = (-2.5622, 4.4379, 0.0000); a₂ = (2.5622, 4.4379, 0.0000); a₃ = (2.5622, -1.4793, -5.2785). Each atom's number in VASP's tables for this cell (a supercell has its own), its site and its fractional coordinates are:

(This output is printed above, under “NMR shieldings of In3Ag3N4O16, polymorph S10”.)

(This table is printed above, under “NMR shieldings of In3Ag3N4O16, polymorph S10”.)

The ground state in r²SCAN, on a 6×6×5 mesh, where the highest filled level is at 2.5783 and the lowest empty one at 4.7430 eV. Its core levels, by atom, are:

```
       N       E                     dE             d eps       ncg     rms          rms(c)
DAV:   8    -0.959084883251E+02    0.71763E-07   -0.14857E-06  4508   0.160E-02
   1 F= -.95908488E+02 E0= -.95908488E+02  d E =-.112355E-69

the core state eigenenergies are
   1-  1s   -391.4611
   2-  1s   -391.4610
   3-  1s   -516.8585
   4-  1s   -516.8584
   5-  1s   -516.8585
   6-  1s   -516.8585
   7-  1s   -516.8585
   8-  1s   -516.8585
   9-  1s -25426.5020  2s  -3759.8552  2p  -3377.5270  3s   -692.6175  3p   -565.7849
       3d   -365.7174
  10-  1s -25426.5021  2s  -3759.8553  2p  -3377.5271  3s   -692.6176  3p   -565.7850
       3d   -365.7174
```

The ground state in LAK, on a 6×6×5 mesh, where the highest filled level is at 2.6369 and the lowest empty one at 4.9449 eV. Its core levels, by atom, are:

```
       N       E                     dE             d eps       ncg     rms          rms(c)
DAV:  10     0.911248078249E+01   -0.13390E-05   -0.87116E-07  3748   0.107E-02
   1 F= 0.91124808E+01 E0= 0.91124808E+01  d E =-.945165E-69

the core state eigenenergies are
   1-  1s   -392.0002
   2-  1s   -392.0006
   3-  1s   -517.4807
   4-  1s   -517.4778
   5-  1s   -517.4775
   6-  1s   -517.4778
   7-  1s   -517.4808
   8-  1s   -517.4774
   9-  1s -25447.7712  2s  -3771.5055  2p  -3390.2307  3s   -697.2562  3p   -570.4376
       3d   -370.6274
  10-  1s -25447.7713  2s  -3771.5056  2p  -3390.2307  3s   -697.2563  3p   -570.4377
       3d   -370.6275
```

A level's depth is the highest filled level less its own energy:

| Site | Shell | Depth in r²SCAN (eV) | Depth in LAK (eV) |
| --- | --- | --- | --- |
| N1 | 1s | 394.039 | 394.637 |
| O1 | 1s | 519.437 | 520.116 |
| Ag1 | 3d | 368.296 | 373.264 |

Its holes are made in a supercell of 60 atoms, in which a hole's images lie at least 9.4 Å away. The electron leaves the cell, whose charge a uniform background cancels.

The charge's images are screened by the electrons' permittivity, which r²SCAN gives, for independent particles and at zero frequency, as:

```
  frequency dependent      REAL DIELECTRIC FUNCTION (independent particle, no local field effects) density-density
     E(ev)        X           Y           Z
  ------------------------------------------------
    0.000000    4.567282    4.567282    2.790642
```

Only the diagonal is shown and used.

With it, Ewald's sum for a point charge in this supercell gives 0.594 eV, which the images have taken off the hole's energy and is added back.

A hole in N1's 1s shell, on a 2×2×2 mesh. The settings with the hole are below, and then the last cycles without it and with it.

```
ENCUT = 450
LREAL = Auto
NBANDS = 213
ISMEAR = 0
SIGMA = 0.03
METAGGA = R2SCAN
ICORELEVEL = 2
CLNT = 1
CLN = 1
CLL = 0
CLZ = 1
NELECT = 408.0

       N       E                     dE             d eps       ncg     rms          rms(c)
DAV:   7    -0.597247208276E+03   -0.89907E-05   -0.76469E-04  3432   0.694E-02    0.204E-02
DAV:   8    -0.597247205531E+03    0.27450E-05   -0.44872E-05  2016   0.252E-02
   1 F= -.59724721E+03 E0= -.59724721E+03  d E =-.312399E-11
the core state eigenenergies are
   1-  1s   -391.9844

       N       E                     dE             d eps       ncg     rms          rms(c)
DAV:  12    -0.675604230048E+03    0.45043E-04   -0.12426E-03  4312   0.115E-01    0.662E-02
DAV:  13    -0.675604234898E+03   -0.48497E-05   -0.16856E-04  2451   0.596E-02
   1 F= -.67560423E+03 E0= -.67560423E+03  d E =-.743446E-06
```

VASP's list of core levels for the supercell without the hole has it at -391.9844 eV. So the hole adds (-675.604) − (-597.247) + (-391.984) + 0.594 = -469.748 eV to the level's depth.

A hole in O1's 1s shell, on a 2×2×2 mesh. The settings with the hole are below, and then the last cycles without it and with it.

```
ENCUT = 450
LREAL = Auto
NBANDS = 213
ISMEAR = 0
SIGMA = 0.03
METAGGA = R2SCAN
ICORELEVEL = 2
CLNT = 2
CLN = 1
CLL = 0
CLZ = 1
NELECT = 408.0

       N       E                     dE             d eps       ncg     rms          rms(c)
DAV:   7    -0.597287659498E+03   -0.22519E-05   -0.72442E-04  3232   0.703E-02    0.204E-02
DAV:   8    -0.597287657435E+03    0.20626E-05   -0.51353E-05  2016   0.299E-02
   1 F= -.59728766E+03 E0= -.59728766E+03  d E =-.246788E-11
the core state eigenenergies are
  13-  1s   -517.4686

       N       E                     dE             d eps       ncg     rms          rms(c)
DAV:  11    -0.724981369797E+03   -0.12127E-03   -0.19488E-03  3952   0.236E-01    0.798E-02
DAV:  12    -0.724981319644E+03    0.50153E-04   -0.53174E-04  3544   0.732E-02
   1 F= -.72498132E+03 E0= -.72498132E+03  d E =-.593162E-29
```

VASP's list of core levels for the supercell without the hole has it at -517.4686 eV. So the hole adds (-724.981) − (-597.288) + (-517.469) + 0.594 = -644.568 eV to the level's depth.

A hole in Ag1's 3d shell, on a 2×2×2 mesh. The settings with the hole are below, and then the last cycles without it and with it.

```
ENCUT = 450
LREAL = Auto
NBANDS = 217
ISMEAR = 0
SIGMA = 0.03
NELECT = 416.0
METAGGA = R2SCAN
ICORELEVEL = 2
CLNT = 3
CLN = 3
CLL = 2
CLZ = 1

       N       E                     dE             d eps       ncg     rms          rms(c)
DAV:   6    -0.595126757360E+03    0.25126E-03   -0.16818E-03  5208   0.164E-01    0.542E-02
DAV:   7    -0.595126740027E+03    0.17333E-04   -0.31608E-04  2661   0.809E-02
   1 F= -.59512674E+03 E0= -.59512674E+03  d E =-.292563E-22
the core state eigenenergies are
  49-  1s -25426.8434  2s  -3760.2292  2p  -3377.8962  3s   -693.0488  3p   -566.2162
       3d   -366.1442

       N       E                     dE             d eps       ncg     rms          rms(c)
DAV:  10    -0.102256862999E+04    0.27204E-03   -0.10029E-03  4808   0.161E-01    0.941E-02
DAV:  11    -0.102256860187E+04    0.28118E-04   -0.56062E-04  4192   0.108E-01
   1 F= -.10225686E+04 E0= -.10225686E+04  d E =-.259717E-31
```

VASP's list of core levels for the supercell without the hole has it at -366.1442 eV. So the hole adds (-1022.569) − (-595.127) + (-366.144) + 0.594 = -792.992 eV to the level's depth.

| Site | Depth (eV) | Hole taken from | What it adds (eV) | Sum (eV) |
| --- | --- | --- | --- | --- |
| N1 | 394.039 | N1 | -469.748 | -75.708 |
| O1 | 519.437 | O1 | -644.568 | -125.132 |
| Ag1 | 368.296 | Ag1 | -792.992 | -424.697 |

### In2O3, a competing phase

Within 0.02 Å its space group is Ia-3, and its cell of 40 atoms has these vectors in Å, which fix x, y and z: a₁ = (-5.0680, 5.0680, 5.0680); a₂ = (5.0680, -5.0680, 5.0680); a₃ = (5.0680, 5.0680, -5.0680). Each atom's number in VASP's tables for this cell (a supercell has its own), its site and its fractional coordinates are:

(This output is printed above, under “NMR shieldings of In3Ag3N4O16, polymorph S10”.)

(This table is printed above, under “NMR shieldings of In3Ag3N4O16, polymorph S10”.)

The ground state in r²SCAN, on a 3×3×3 mesh, where the highest filled level is at 3.9157 and the lowest empty one at 5.6070 eV. Its core levels, by atom, are:

```
       N       E                     dE             d eps       ncg     rms          rms(c)
DAV:  23    -0.580054222093E+03    0.31484E-05   -0.71998E-06  1112   0.987E-02
   1 F= -.58005422E+03 E0= -.58005422E+03  d E =-.714801E-26

the core state eigenenergies are
   1-  1s   -512.9419
   2-  1s   -512.9419
   3-  1s   -512.9419
   4-  1s   -512.9419
   5-  1s   -512.9419
   6-  1s   -512.9419
   7-  1s   -512.9419
   8-  1s   -512.9419
   9-  1s   -512.9419
  10-  1s   -512.9419
  11-  1s   -512.9419
  12-  1s   -512.9419
  13-  1s   -512.9419
  14-  1s   -512.9419
  15-  1s   -512.9419
  16-  1s   -512.9419
  17-  1s   -512.9419
  18-  1s   -512.9419
  19-  1s   -512.9419
  20-  1s   -512.9419
  21-  1s   -512.9419
  22-  1s   -512.9419
  23-  1s   -512.9419
  24-  1s   -512.9419
  25-  1s -27852.4585  2s  -4185.7227  2p  -3761.8817  3s   -796.3289  3p   -656.3030
       3d   -438.9329  4s   -116.2018  4p    -74.0190
  26-  1s -27852.4585  2s  -4185.7227  2p  -3761.8817  3s   -796.3289  3p   -656.3030
       3d   -438.9329  4s   -116.2018  4p    -74.0190
  27-  1s -27852.4035  2s  -4185.6670  2p  -3761.8258  3s   -796.2783  3p   -656.2522
       3d   -438.8816  4s   -116.1621  4p    -73.9810
  28-  1s -27852.4035  2s  -4185.6670  2p  -3761.8258  3s   -796.2783  3p   -656.2522
       3d   -438.8816  4s   -116.1621  4p    -73.9810
  29-  1s -27852.4585  2s  -4185.7227  2p  -3761.8817  3s   -796.3289  3p   -656.3030
       3d   -438.9329  4s   -116.2018  4p    -74.0190
  30-  1s -27852.4585  2s  -4185.7227  2p  -3761.8817  3s   -796.3289  3p   -656.3030
       3d   -438.9329  4s   -116.2018  4p    -74.0190
  31-  1s -27852.4585  2s  -4185.7226  2p  -3761.8817  3s   -796.3289  3p   -656.3029
       3d   -438.9329  4s   -116.2018  4p    -74.0190
  32-  1s -27852.4585  2s  -4185.7226  2p  -3761.8817  3s   -796.3289  3p   -656.3029
       3d   -438.9329  4s   -116.2018  4p    -74.0190
  33-  1s -27852.4585  2s  -4185.7227  2p  -3761.8817  3s   -796.3289  3p   -656.3030
       3d   -438.9329  4s   -116.2018  4p    -74.0190
  34-  1s -27852.4585  2s  -4185.7226  2p  -3761.8817  3s   -796.3289  3p   -656.3029
       3d   -438.9329  4s   -116.2018  4p    -74.0190
  35-  1s -27852.4035  2s  -4185.6670  2p  -3761.8258  3s   -796.2783  3p   -656.2522
       3d   -438.8816  4s   -116.1621  4p    -73.9810
  36-  1s -27852.4035  2s  -4185.6670  2p  -3761.8258  3s   -796.2783  3p   -656.2523
       3d   -438.8816  4s   -116.1621  4p    -73.9810
  37-  1s -27852.4585  2s  -4185.7226  2p  -3761.8817  3s   -796.3289  3p   -656.3029
       3d   -438.9329  4s   -116.2018  4p    -74.0190
  38-  1s -27852.4585  2s  -4185.7227  2p  -3761.8817  3s   -796.3289  3p   -656.3030
       3d   -438.9329  4s   -116.2018  4p    -74.0190
  39-  1s -27852.4585  2s  -4185.7226  2p  -3761.8817  3s   -796.3289  3p   -656.3029
       3d   -438.9329  4s   -116.2018  4p    -74.0190
  40-  1s -27852.4585  2s  -4185.7226  2p  -3761.8817  3s   -796.3289  3p   -656.3029
       3d   -438.9329  4s   -116.2018  4p    -74.0190
```

The ground state in LAK, on a 3×3×3 mesh, where the highest filled level is at 4.1340 and the lowest empty one at 6.0865 eV. Its core levels, by atom, are:

```
       N       E                     dE             d eps       ncg     rms          rms(c)
DAV:  48     0.268963002159E+03   -0.22593E-05   -0.11895E-05  1016   0.614E-02
   1 F= 0.26896300E+03 E0= 0.26896300E+03  d E =-.244926E-21

the core state eigenenergies are
   1-  1s   -513.2585
   2-  1s   -513.2585
   3-  1s   -513.2586
   4-  1s   -513.2585
   5-  1s   -513.2585
   6-  1s   -513.2586
   7-  1s   -513.2585
   8-  1s   -513.2586
   9-  1s   -513.2585
  10-  1s   -513.2586
  11-  1s   -513.2586
  12-  1s   -513.2586
  13-  1s   -513.2586
  14-  1s   -513.2586
  15-  1s   -513.2585
  16-  1s   -513.2586
  17-  1s   -513.2585
  18-  1s   -513.2585
  19-  1s   -513.2585
  20-  1s   -513.2586
  21-  1s   -513.2586
  22-  1s   -513.2586
  23-  1s   -513.2585
  24-  1s   -513.2585
  25-  1s -27874.0562  2s  -4197.4620  2p  -3774.7057  3s   -800.7774  3p   -660.8208
       3d   -443.8496  4s   -117.9425  4p    -75.6531
  26-  1s -27874.0562  2s  -4197.4620  2p  -3774.7057  3s   -800.7774  3p   -660.8208
       3d   -443.8496  4s   -117.9425  4p    -75.6531
  27-  1s -27874.0169  2s  -4197.4214  2p  -3774.6650  3s   -800.7378  3p   -660.7812
       3d   -443.8098  4s   -117.9074  4p    -75.6192
  28-  1s -27874.0169  2s  -4197.4214  2p  -3774.6650  3s   -800.7378  3p   -660.7812
       3d   -443.8098  4s   -117.9073  4p    -75.6192
  29-  1s -27874.0562  2s  -4197.4620  2p  -3774.7057  3s   -800.7774  3p   -660.8208
       3d   -443.8496  4s   -117.9425  4p    -75.6531
  30-  1s -27874.0562  2s  -4197.4620  2p  -3774.7057  3s   -800.7774  3p   -660.8208
       3d   -443.8496  4s   -117.9425  4p    -75.6531
  31-  1s -27874.0561  2s  -4197.4620  2p  -3774.7056  3s   -800.7773  3p   -660.8208
       3d   -443.8496  4s   -117.9424  4p    -75.6531
  32-  1s -27874.0561  2s  -4197.4620  2p  -3774.7056  3s   -800.7773  3p   -660.8208
       3d   -443.8496  4s   -117.9424  4p    -75.6531
  33-  1s -27874.0562  2s  -4197.4620  2p  -3774.7057  3s   -800.7774  3p   -660.8208
       3d   -443.8496  4s   -117.9425  4p    -75.6531
  34-  1s -27874.0562  2s  -4197.4620  2p  -3774.7057  3s   -800.7774  3p   -660.8208
       3d   -443.8496  4s   -117.9425  4p    -75.6531
  35-  1s -27874.0169  2s  -4197.4214  2p  -3774.6650  3s   -800.7378  3p   -660.7812
       3d   -443.8098  4s   -117.9073  4p    -75.6192
  36-  1s -27874.0170  2s  -4197.4215  2p  -3774.6651  3s   -800.7379  3p   -660.7813
       3d   -443.8099  4s   -117.9074  4p    -75.6193
  37-  1s -27874.0562  2s  -4197.4620  2p  -3774.7057  3s   -800.7774  3p   -660.8208
       3d   -443.8496  4s   -117.9425  4p    -75.6531
  38-  1s -27874.0562  2s  -4197.4620  2p  -3774.7057  3s   -800.7774  3p   -660.8208
       3d   -443.8496  4s   -117.9425  4p    -75.6531
  39-  1s -27874.0561  2s  -4197.4620  2p  -3774.7056  3s   -800.7773  3p   -660.8208
       3d   -443.8496  4s   -117.9425  4p    -75.6531
  40-  1s -27874.0561  2s  -4197.4620  2p  -3774.7056  3s   -800.7773  3p   -660.8208
       3d   -443.8496  4s   -117.9425  4p    -75.6531
```

A level's depth is the highest filled level less its own energy:

| Site | Shell | Depth in r²SCAN (eV) | Depth in LAK (eV) |
| --- | --- | --- | --- |
| O1 | 1s | 516.858 | 517.393 |
| In1 | 3d | 442.849 | 447.984 |
| In2 | 3d | 442.797 | 447.944 |

Its holes are made in a supercell of 40 atoms, in which a hole's images lie at least 8.8 Å away. The electron leaves the cell, whose charge a uniform background cancels.

The charge's images are screened by the electrons' permittivity, which r²SCAN gives, for independent particles and at zero frequency, as:

```
  frequency dependent      REAL DIELECTRIC FUNCTION (independent particle, no local field effects) density-density
     E(ev)        X           Y           Z          XY          YZ          ZX
  --------------------------------------------------------------------------------------------------------------
    0.000000    4.000208    4.000208    4.000208   -0.000000    0.000000    0.000000
```

With it, Ewald's sum for a point charge in this supercell gives 0.646 eV, which the images have taken off the hole's energy and is added back.

A hole in O1's 1s shell, on a 3×3×3 mesh. The settings with the hole are below, and then the last cycles without it and with it.

```
ENCUT = 450
LREAL = Auto
NBANDS = 104
ISMEAR = 0
SIGMA = 0.03
METAGGA = R2SCAN
ICORELEVEL = 2
CLNT = 1
CLN = 1
CLL = 0
CLZ = 1
NELECT = 192.0

       N       E                     dE             d eps       ncg     rms          rms(c)
DAV:   8    -0.579878407920E+03    0.44976E-04   -0.52985E-04  4000   0.873E-02    0.224E-02
DAV:   9    -0.579878408276E+03   -0.35606E-06   -0.16354E-05  1792   0.264E-02
   1 F= -.57987841E+03 E0= -.57987841E+03  d E =-.306907E-22
the core state eigenenergies are
   1-  1s   -513.7582

       N       E                     dE             d eps       ncg     rms          rms(c)
DAV:  12    -0.712019935809E+03    0.47801E-04   -0.71299E-04  3528   0.119E-01    0.538E-02
DAV:  13    -0.712019918507E+03    0.17302E-04   -0.10989E-04  2224   0.476E-02
   1 F= -.71201992E+03 E0= -.71201992E+03  d E =-.133417E-13
```

VASP's list of core levels for the supercell without the hole has it at -513.7582 eV. So the hole adds (-712.020) − (-579.878) + (-513.758) + 0.646 = -645.253 eV to the level's depth.

A hole in In2's 3d shell, on a 3×3×3 mesh. The settings with the hole are below, and then the last cycles without it and with it.

```
ENCUT = 450
LREAL = Auto
NBANDS = 109
ISMEAR = 0
SIGMA = 0.03
NELECT = 202.0
METAGGA = R2SCAN
ICORELEVEL = 2
CLNT = 2
CLN = 3
CLL = 2
CLZ = 1

       N       E                     dE             d eps       ncg     rms          rms(c)
DAV:   6    -0.579899360689E+03    0.28764E-04   -0.57459E-04  1949   0.245E-01    0.420E-02
DAV:   7    -0.579899373245E+03   -0.12556E-04   -0.34035E-05   872   0.767E-02
   1 F= -.57989937E+03 E0= -.57989937E+03  d E =-.519491E-12
the core state eigenenergies are
  25-  1s -27853.0938  2s  -4186.3603  2p  -3762.5184  3s   -796.9823  3p   -656.9562
       3d   -439.5845  4s   -116.8811  4p    -74.7008

       N       E                     dE             d eps       ncg     rms          rms(c)
DAV:  12    -0.804021400672E+03    0.24899E-03   -0.10663E-03  2022   0.170E-01    0.150E-01
DAV:  13    -0.804021403211E+03   -0.25383E-05   -0.15744E-04  1278   0.255E-01
   1 F= -.80402140E+03 E0= -.80402140E+03  d E =-.131044E-16
```

VASP's list of core levels for the supercell without the hole has it at -439.5845 eV. So the hole adds (-804.021) − (-579.899) + (-439.584) + 0.646 = -663.060 eV to the level's depth.

| Site | Depth (eV) | Hole taken from | What it adds (eV) | Sum (eV) |
| --- | --- | --- | --- | --- |
| O1 | 516.858 | O1 | -645.253 | -128.396 |
| In1 | 442.849 | In2 | -663.060 | -220.212 |
| In2 | 442.797 | In2 | -663.060 | -220.263 |

### InN5O14, a competing phase

Within 0.02 Å its space group is I-4, and its cell of 20 atoms has these vectors in Å, which fix x, y and z: a₁ = (0.0000, 0.0000, -5.8688); a₂ = (4.5526, -4.5526, -2.9344); a₃ = (-4.5526, -4.5526, 2.9344). Each atom's number in VASP's tables for this cell (a supercell has its own), its site and its fractional coordinates are:

(This output is printed above, under “NMR shieldings of In3Ag3N4O16, polymorph S10”.)

(This table is printed above, under “NMR shieldings of In3Ag3N4O16, polymorph S10”.)

The ground state in r²SCAN, on a 5×4×4 mesh, where the highest filled level is at 0.3580 and the lowest empty one at 2.7510 eV. Its core levels, by atom, are:

```
       N       E                     dE             d eps       ncg     rms          rms(c)
DAV:   9    -0.160769088233E+03    0.37809E-05   -0.61930E-06  4941   0.253E-02
   1 F= -.16076909E+03 E0= -.16076909E+03  d E =-.154521E-11

the core state eigenenergies are
   1-  1s   -392.5843
   2-  1s   -392.5843
   3-  1s   -392.5843
   4-  1s   -392.5839
   5-  1s   -395.5128
   6-  1s   -517.8942
   7-  1s   -517.8098
   8-  1s   -517.8098
   9-  1s   -517.8791
  10-  1s   -517.8942
  11-  1s   -517.8098
  12-  1s   -517.8791
  13-  1s   -517.8791
  14-  1s   -517.8098
  15-  1s   -523.2352
  16-  1s   -517.8791
  17-  1s   -517.8942
  18-  1s   -517.8942
  19-  1s   -523.2352
  20-  1s -27856.9147  2s  -4190.1468  2p  -3766.3085  3s   -800.7313  3p   -660.7054
       3d   -443.3363  4s   -120.5662  4p    -78.3772
```

The ground state in LAK, on a 5×4×4 mesh, where the highest filled level is at 0.3501 and the lowest empty one at 2.9596 eV. Its core levels, by atom, are:

```
       N       E                     dE             d eps       ncg     rms          rms(c)
DAV:  12    -0.883369787856E+02   -0.19094E-05   -0.84646E-07  4622   0.203E-02
   1 F= -.88336979E+02 E0= -.88336979E+02  d E =-.151003E-31

the core state eigenenergies are
   1-  1s   -393.1917
   2-  1s   -393.1914
   3-  1s   -393.1932
   4-  1s   -393.1936
   5-  1s   -396.1750
   6-  1s   -518.6024
   7-  1s   -518.5630
   8-  1s   -518.5628
   9-  1s   -518.5961
  10-  1s   -518.6036
  11-  1s   -518.5607
  12-  1s   -518.5948
  13-  1s   -518.5967
  14-  1s   -518.5615
  15-  1s   -523.9134
  16-  1s   -518.5956
  17-  1s   -518.6019
  18-  1s   -518.6031
  19-  1s   -523.9134
  20-  1s -27878.7645  2s  -4202.1363  2p  -3779.3829  3s   -805.4226  3p   -665.4661
       3d   -448.4968  4s   -122.5337  4p    -80.2355
```

A level's depth is the highest filled level less its own energy:

| Site | Shell | Depth in r²SCAN (eV) | Depth in LAK (eV) |
| --- | --- | --- | --- |
| N1 | 1s | 392.942 | 393.543 |
| N2 | 1s | 395.871 | 396.525 |
| O1 | 1s | 518.252 | 518.953 |
| O2 | 1s | 518.168 | 518.912 |
| O3 | 1s | 518.237 | 518.946 |
| O4 | 1s | 523.593 | 524.264 |
| In1 | 3d | 443.694 | 448.847 |

Its holes are made in a supercell of 60 atoms, in which a hole's images lie at least 9.1 Å away. The electron leaves the cell, whose charge a uniform background cancels.

The charge's images are screened by the electrons' permittivity, which r²SCAN gives, for independent particles and at zero frequency, as:

```
  frequency dependent      REAL DIELECTRIC FUNCTION (independent particle, no local field effects) density-density
     E(ev)        X           Y           Z
  ------------------------------------------------
    0.000000    3.009593    3.009593    3.118325
```

Only the diagonal is shown and used.

With it, Ewald's sum for a point charge in this supercell gives 0.755 eV, which the images have taken off the hole's energy and is added back.

A hole in N1's 1s shell, on a 2×2×2 mesh. The hole pulls an empty level down to the valence top or below it, and the gap, which is negative if an empty level of one spin lies under a filled one of the other, goes from 2.39 to 0.06 eV. Electrons flow into that level, and the charge may spread. The settings with the hole are below, and then the last cycles without it and with it.

```
ENCUT = 450
LREAL = Auto
NBANDS = 177
ISMEAR = 0
SIGMA = 0.03
METAGGA = R2SCAN
ICORELEVEL = 2
CLNT = 1
CLN = 1
CLL = 0
CLZ = 1
NELECT = 336.0

       N       E                     dE             d eps       ncg     rms          rms(c)
DAV:   6    -0.477624203937E+03    0.22130E-03   -0.31454E-03  3904   0.158E-01    0.820E-02
DAV:   7    -0.477624242290E+03   -0.38353E-04   -0.31176E-04  2528   0.533E-02
   1 F= -.47762424E+03 E0= -.47762424E+03  d E =-.216207E-13
the core state eigenenergies are
   1-  1s   -393.6355

       N       E                     dE             d eps       ncg     rms          rms(c)
DAV:  16    -0.553318294606E+03    0.14553E-03   -0.85815E-05  1720   0.426E-02    0.228E-01
DAV:  17    -0.553318261312E+03    0.33293E-04   -0.29074E-04  2608   0.616E-02
   1 F= -.55331826E+03 E0= -.55331489E+03  d E =-.673596E-02
```

VASP's list of core levels for the supercell without the hole has it at -393.6355 eV. So the hole adds (-553.315) − (-477.624) + (-393.635) + 0.755 = -468.571 eV to the level's depth.

A hole in N2's 1s shell, on a 2×2×2 mesh. The hole pulls an empty level down to the valence top or below it, and the gap, which is negative if an empty level of one spin lies under a filled one of the other, goes from 2.38 to 0.03 eV. Electrons flow into that level, and the charge may spread. The settings with the hole are below, and then the last cycles without it and with it.

```
ENCUT = 450
LREAL = Auto
NBANDS = 177
ISMEAR = 0
SIGMA = 0.03
METAGGA = R2SCAN
ICORELEVEL = 2
CLNT = 1
CLN = 1
CLL = 0
CLZ = 1
NELECT = 336.0

       N       E                     dE             d eps       ncg     rms          rms(c)
DAV:   6    -0.477647422346E+03    0.25439E-03   -0.28725E-03  1880   0.160E-01    0.853E-02
DAV:   7    -0.477647433757E+03   -0.11411E-04   -0.34538E-04  1376   0.555E-02
   1 F= -.47764743E+03 E0= -.47764743E+03  d E =-.861883E-11
the core state eigenenergies are
   1-  1s   -396.5954

       N       E                     dE             d eps       ncg     rms          rms(c)
DAV:  75    -0.551683391296E+03   -0.39284E-03   -0.21651E-04  1152   0.495E-02    0.152E-01
DAV:  76    -0.551683440335E+03   -0.49039E-04   -0.74081E-05   864   0.209E-02
   1 F= -.55168344E+03 E0= -.55167001E+03  d E =-.268645E-01
```

VASP's list of core levels for the supercell without the hole has it at -396.5954 eV. So the hole adds (-551.670) − (-477.647) + (-396.595) + 0.755 = -469.863 eV to the level's depth.

A hole in O1's 1s shell, on a 2×2×2 mesh. The settings with the hole are below, and then the last cycles without it and with it.

```
ENCUT = 450
LREAL = Auto
NBANDS = 177
ISMEAR = 0
SIGMA = 0.03
METAGGA = R2SCAN
ICORELEVEL = 2
CLNT = 2
CLN = 1
CLL = 0
CLZ = 1
NELECT = 336.0

       N       E                     dE             d eps       ncg     rms          rms(c)
DAV:   6    -0.477659251214E+03    0.27456E-03   -0.32425E-03  3856   0.172E-01    0.865E-02
DAV:   7    -0.477659298290E+03   -0.47077E-04   -0.41502E-04  2711   0.614E-02
   1 F= -.47765930E+03 E0= -.47765930E+03  d E =-.613262E-19
the core state eigenenergies are
  16-  1s   -519.0136

       N       E                     dE             d eps       ncg     rms          rms(c)
DAV:  14    -0.603431866501E+03   -0.30064E-03   -0.19104E-04  2192   0.625E-02    0.209E-02
DAV:  15    -0.603431831765E+03    0.34735E-04   -0.20765E-04  2519   0.478E-02
   1 F= -.60343183E+03 E0= -.60343183E+03  d E =-.298299E-18
```

VASP's list of core levels for the supercell without the hole has it at -519.0136 eV. So the hole adds (-603.432) − (-477.659) + (-519.014) + 0.755 = -644.031 eV to the level's depth.

A hole in O2's 1s shell, on a 2×2×2 mesh. The settings with the hole are below, and then the last cycles without it and with it.

```
ENCUT = 450
LREAL = Auto
NBANDS = 177
ISMEAR = 0
SIGMA = 0.03
METAGGA = R2SCAN
ICORELEVEL = 2
CLNT = 2
CLN = 1
CLL = 0
CLZ = 1
NELECT = 336.0

       N       E                     dE             d eps       ncg     rms          rms(c)
DAV:   6    -0.477699887668E+03    0.23286E-03   -0.31283E-03  3960   0.166E-01    0.872E-02
DAV:   7    -0.477699924418E+03   -0.36750E-04   -0.40472E-04  2640   0.602E-02
   1 F= -.47769992E+03 E0= -.47769992E+03  d E =-.167929E-22
the core state eigenenergies are
  16-  1s   -518.9371

       N       E                     dE             d eps       ncg     rms          rms(c)
DAV:  13    -0.603315188336E+03    0.66136E-04   -0.65493E-04  2968   0.954E-02    0.343E-02
DAV:  14    -0.603315222385E+03   -0.34049E-04   -0.40523E-04  3024   0.612E-02
   1 F= -.60331522E+03 E0= -.60331522E+03  d E =-.138485E-17
```

VASP's list of core levels for the supercell without the hole has it at -518.9371 eV. So the hole adds (-603.315) − (-477.700) + (-518.937) + 0.755 = -643.797 eV to the level's depth.

A hole in O4's 1s shell, on a 2×2×2 mesh. The settings with the hole are below, and then the last cycles without it and with it.

```
ENCUT = 450
LREAL = Auto
NBANDS = 177
ISMEAR = 0
SIGMA = 0.03
METAGGA = R2SCAN
ICORELEVEL = 2
CLNT = 2
CLN = 1
CLL = 0
CLZ = 1
NELECT = 336.0

       N       E                     dE             d eps       ncg     rms          rms(c)
DAV:   6    -0.477798617444E+03    0.31722E-03   -0.31064E-03  2776   0.161E-01    0.857E-02
DAV:   7    -0.477798667292E+03   -0.49848E-04   -0.36714E-04  2008   0.586E-02
   1 F= -.47779867E+03 E0= -.47779867E+03  d E =-.291144E-14
the core state eigenenergies are
  16-  1s   -524.3486

       N       E                     dE             d eps       ncg     rms          rms(c)
DAV:  67    -0.598761009749E+03    0.89730E-02   -0.81543E-04  2526   0.145E-01    0.149E+00
DAV:  68    -0.598761059298E+03   -0.49548E-04   -0.37588E-04  2216   0.655E-02
   1 F= -.59876106E+03 E0= -.59876106E+03  d E =-.369738E-08
```

VASP's list of core levels for the supercell without the hole has it at -524.3486 eV. So the hole adds (-598.761) − (-477.799) + (-524.349) + 0.755 = -644.556 eV to the level's depth.

A hole in In1's 3d shell, on a 2×2×2 mesh. The settings with the hole are below, and then the last cycles without it and with it.

```
ENCUT = 450
LREAL = Auto
NBANDS = 182
ISMEAR = 0
SIGMA = 0.03
NELECT = 346.0
METAGGA = R2SCAN
ICORELEVEL = 2
CLNT = 3
CLN = 3
CLL = 2
CLZ = 1

       N       E                     dE             d eps       ncg     rms          rms(c)
DAV:   6    -0.477468238269E+03    0.26333E-04   -0.93638E-04  2048   0.140E-01    0.113E-01
DAV:   7    -0.477468266817E+03   -0.28548E-04   -0.12759E-04  1056   0.624E-02
   1 F= -.47746827E+03 E0= -.47746827E+03  d E =-.530494E-23
the core state eigenenergies are
  58-  1s -27857.8783  2s  -4191.1134  2p  -3767.2744  3s   -801.7090  3p   -661.6830
       3d   -444.3128  4s   -121.5601  4p    -79.3722

       N       E                     dE             d eps       ncg     rms          rms(c)
DAV:  13    -0.696589895573E+03   -0.10828E-04   -0.10632E-03  2096   0.110E-01    0.133E-01
DAV:  14    -0.696589854665E+03    0.40907E-04   -0.16318E-04  1248   0.993E-02
   1 F= -.69658985E+03 E0= -.69658985E+03  d E =-.215664E-26
```

VASP's list of core levels for the supercell without the hole has it at -444.3128 eV. So the hole adds (-696.590) − (-477.468) + (-444.313) + 0.755 = -662.679 eV to the level's depth.

| Site | Depth (eV) | Hole taken from | What it adds (eV) | Sum (eV) |
| --- | --- | --- | --- | --- |
| N1 | 392.942 | N1 | -468.571 | -75.629 |
| N2 | 395.871 | N2 | -469.863 | -73.992 |
| O1 | 518.252 | O1 | -644.031 | -125.779 |
| O2 | 518.168 | O2 | -643.797 | -125.630 |
| O3 | 518.237 | O1 | -644.031 | -125.794 |
| O4 | 523.593 | O4 | -644.556 | -120.963 |
| In1 | 443.694 | In1 | -662.679 | -218.985 |

### Shifts

The mean of N's sums in AgNO3, weighted by atoms, is -75.708 eV. So N1's line lies at -75.568 − (-75.708) = +0.14 eV from it. The column without the hole is the same difference of the depths alone, and the error bar is how much that changes in LAK.

| Element | Reference | Mean of its sums (eV) |
| --- | --- | --- |
| N | AgNO3 | -75.708 |
| O | AgNO3 | -125.132 |
| Ag | AgNO3 | -424.697 |
| In | In2O3 | -220.225 |

| Line | Phase | Site | Atoms | Reference | Shift (eV) | That shell's level, without the hole (eV) | Own hole |
| --- | --- | --- | --- | --- | --- | --- | --- |
| N 1s | S10 | N1 | 1 | AgNO3 | +0.14 ± 0.55 | -0.14 | no |
| N 1s | S10 | N2 | 1 | AgNO3 | +0.11 ± 0.55 | -0.17 | yes |
| N 1s | S10 | N3 | 1 | AgNO3 | +0.46 ± 0.57 | +0.53 | yes |
| N 1s | S10 | N4 | 1 | AgNO3 | +0.46 ± 0.56 | +0.42 | yes |
| N 1s | InN5O14 | N1 | 4 | AgNO3 | +0.08 ± 0.76 | -1.10 | yes |
| N 1s | InN5O14 | N2 | 1 | AgNO3 | +1.72 ± 0.81 | +1.83 | yes |
| O 1s | S10 | O1 | 1 | AgNO3 | -0.17 ± 0.05 | -0.35 | yes |
| O 1s | S10 | O2 | 1 | AgNO3 | -2.65 ± 0.15 | -2.07 | yes |
| O 1s | S10 | O3 | 1 | AgNO3 | +0.36 ± 0.02 | +0.31 | no |
| O 1s | S10 | O4 | 1 | AgNO3 | -2.58 ± 0.15 | -2.01 | no |
| O 1s | S10 | O5 | 1 | AgNO3 | -0.14 ± 0.01 | -0.23 | yes |
| O 1s | S10 | O6 | 1 | AgNO3 | +0.35 ± 0.04 | +0.26 | no |
| O 1s | S10 | O7 | 1 | AgNO3 | -0.17 ± 0.02 | -0.14 | yes |
| O 1s | S10 | O8 | 1 | AgNO3 | -0.16 ± 0.03 | -0.25 | no |
| O 1s | S10 | O9 | 1 | AgNO3 | +0.54 ± 0.05 | +0.45 | yes |
| O 1s | S10 | O10 | 1 | AgNO3 | +0.51 ± 0.02 | +0.46 | yes |
| O 1s | S10 | O11 | 1 | AgNO3 | -2.42 ± 0.20 | -1.66 | yes |
| O 1s | S10 | O12 | 1 | AgNO3 | -0.25 ± 0.03 | -0.34 | no |
| O 1s | S10 | O13 | 1 | AgNO3 | +0.41 ± 0.03 | +0.22 | yes |
| O 1s | S10 | O14 | 1 | AgNO3 | -2.49 ± 0.20 | -1.73 | no |
| O 1s | S10 | O15 | 1 | AgNO3 | +0.50 ± 0.03 | +0.31 | no |
| O 1s | S10 | O16 | 1 | AgNO3 | -0.23 ± 0.01 | -0.31 | no |
| O 1s | In2O3 | O1 | 24 | AgNO3 | -3.26 ± 0.14 | -2.58 | yes |
| O 1s | InN5O14 | O1 | 4 | AgNO3 | -0.65 ± 0.02 | -1.18 | yes |
| O 1s | InN5O14 | O2 | 4 | AgNO3 | -0.50 ± 0.07 | -1.27 | yes |
| O 1s | InN5O14 | O3 | 4 | AgNO3 | -0.66 ± 0.03 | -1.20 | no |
| O 1s | InN5O14 | O4 | 2 | AgNO3 | +4.17 ± 0.01 | +4.16 | yes |
| Ag 3d | S10 | Ag1 | 1 | AgNO3 | +0.06 ± 0.01 | +0.04 | yes |
| Ag 3d | S10 | Ag2 | 1 | AgNO3 | +0.15 ± <0.01 | +0.13 | no |
| Ag 3d | S10 | Ag3 | 1 | AgNO3 | +0.26 ± 0.02 | +0.27 | yes |
| In 3d | S10 | In1 | 1 | In2O3 | +1.12 ± 0.07 | +1.11 | yes |
| In 3d | S10 | In2 | 1 | In2O3 | +1.08 ± 0.07 | +1.07 | no |
| In 3d | S10 | In3 | 1 | In2O3 | +1.04 ± 0.06 | +0.96 | yes |
| In 3d | In2O3 | In1 | 12 | In2O3 | +0.01 ± <0.01 | +0.01 | no |
| In 3d | In2O3 | In2 | 4 | In2O3 | -0.04 ± 0.01 | -0.04 | yes |
| In 3d | InN5O14 | In1 | 1 | In2O3 | +1.24 ± 0.01 | +0.86 | yes |

Where a hole closes the gap in one of two crystals that are compared, that crystal's correction for images is added to the ± of that line's shifts and spacings, and where it does in both, the difference between their corrections is.

The spacing of two elements' lines needs no valence top, and no correction for images while both holes stay compact, so its change from a competing phase is the surer mark. Its error bar is how much the same change, taken from the depths alone, differs in LAK.

| Lines | Phase | Competing phase | Difference of the mean sums (eV) | The same in the competing phase (eV) | Change (eV) |
| --- | --- | --- | --- | --- | --- |
| O 1s − N 1s | S10 | AgNO3 | -50.256 | -49.423 | -0.83 ± 0.58 |
| O 1s − N 1s | S10 | InN5O14 | -50.256 | -49.751 | -0.50 ± 0.27 |
| Ag 3d − N 1s | S10 | AgNO3 | -349.124 | -348.988 | -0.14 ± 0.55 |
| In 3d − N 1s | S10 | InN5O14 | -143.732 | -143.683 | -0.05 ± 0.29 |
| Ag 3d − O 1s | S10 | AgNO3 | -298.868 | -299.565 | +0.70 ± 0.03 |
| In 3d − O 1s | S10 | In2O3 | -93.477 | -91.829 | -1.65 ± 0.19 |
| In 3d − O 1s | S10 | InN5O14 | -93.477 | -93.933 | +0.46 ± 0.03 |

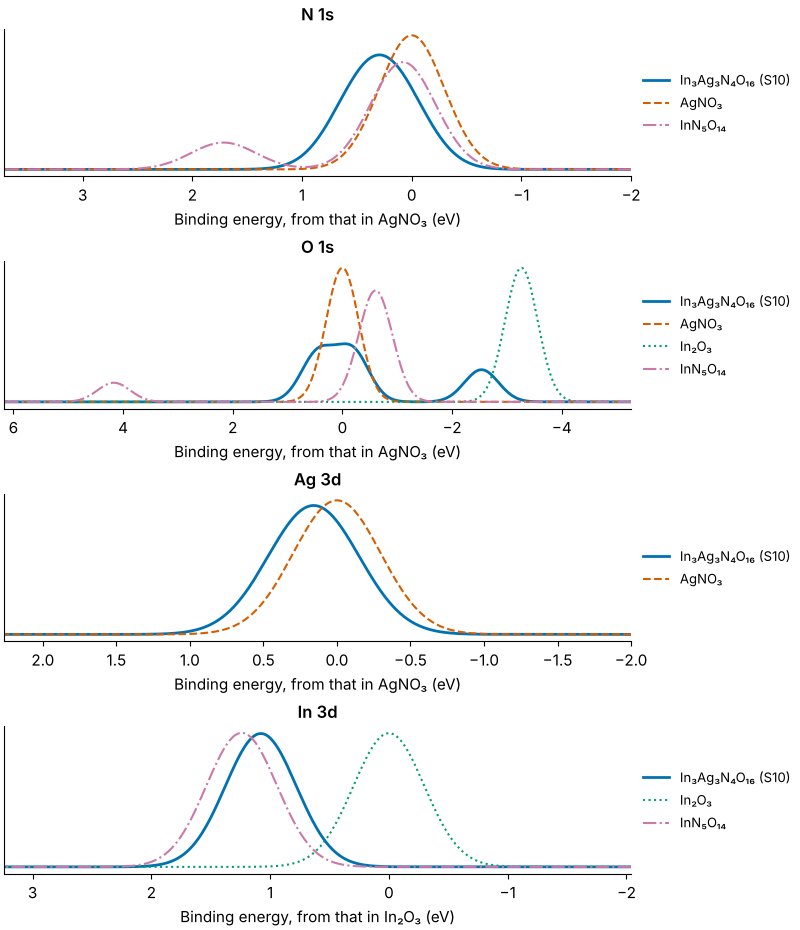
The core-level photoemission lines of In3Ag3N4O16 (S10) and of its competing phases, with a core hole, in r²SCAN. Each crystal's energies are counted from its own valence top, or Fermi level if it has no gap, so unless both are metals, an offset between two crystals' lines includes the difference between those zeros. Each panel's zero is the mean line of the phase that its axis names. Lines are drawn 0.7 eV wide, without spin–orbit partners or satellites.


Each is the whole time from the start to the converged result. Like runs can differ several times over from one machine to another.

```
```

## Valence photoemission of In3Ag3N4O16, polymorph S10

An X-ray ejects a valence electron from close to a nucleus, where its orbital is much as in the free atom. So the spectrum is the density of filled states, with each element's s, p, d and f parts weighted by that atomic shell's cross-section: I(E) = Σ (σ/s) × D(E), with s the share that is explained below. The weights fall at different rates as the photons harden, so two photon energies tell the orbitals apart.

The states are from r²SCAN, at a cutoff of 500 eV, on the structure that r²SCAN+rVV10 relaxed, and are repeated in LAK, a meta-GGA of another design, for an error bar. Their energies are Kohn–Sham levels, which put localised bands at too small a binding energy. Spin–orbit splitting, satellites, lifetimes and the angle of emission are left out. Spectra are broadened to 0.6 eV at half height.

A cross-section is for a whole electron, while D(E) counts only the part of each state that lies inside the atoms' spheres. So each cross-section is divided by the share of the free atom's orbital that lies inside the same sphere. That is rough where the share is small, as for a cation's empty outer shells.

Nothing bound by more than 34 eV is shown.

Polymorph S10 has the space group P1 and 26 atoms in its cell.

For reference, AgNO3, In2O3 and InN5O14 are relaxed in the same way and put through the same calculation. They made up the lowest mixture of competing phases at 0 K in the learned potential of the structure search. DFT may favour another mixture, so a sample that split could hold other phases, with other spectra.

The cross-sections are calculated for free atoms in their ground configurations, in the Hartree–Fock–Slater model, without relativity. For each electron of a shell l they are σ = (4π²αω/3)[l R(l − 1)² + (l + 1) R(l + 1)²]/(2l + 1), with R the radial dipole integral to the continuum. Each orbital is given the cross-section of the element's outermost shell of that kind. Where the filled s or p shell beneath is in the valence too, states within 6 eV of that deep band's peak are given the deep shell's cross-section instead. A d or f part with no such shell in the valence is mostly the neighbours' tails, and gets no weight.

| Shell | Level in the free atom (eV) | Barns per electron at 1.5 keV | Barns per electron at 6 keV | Radius set for the sphere (Å) | Share inside it |
| --- | --- | --- | --- | --- | --- |
| N 2s | -23.1 | 576 | 10.3 | 0.85 | 0.757 |
| N 2p | -11.5 | 28.1 | 0.124 | 0.85 | 0.681 |
| O 2s | -29.2 | 934 | 18.3 | 0.85 | 0.85 |
| O 2p | -14.2 | 63.5 | 0.31 | 0.85 | 0.778 |
| Ag 5s | -6.4 | 271 | 18.3 | 1.45 | 0.375 |
| Ag 5p | -3.3 | 85 | 3.48 | 1.45 | 0.101 |
| Ag 4d | -12.7 | 2100 | 24.3 | 1.45 | 0.969 |
| In 5s | -10.2 | 504 | 34.4 | 1.42 | 0.597 |
| In 5p | -4.7 | 265 | 11.4 | 1.42 | 0.294 |
| In 4d | -26.2 | 3090 | 38.9 | 1.42 | 0.992 |

### In3Ag3N4O16, polymorph S10

In r²SCAN, on a 8×3×3 mesh, the highest filled level is at 2.9596 eV. The settings and the last cycles are below, and then, as a sample of VASP's projections, those of the highest filled band at the first k-point. The atoms are 4 N, 16 O, 3 Ag, 3 In, in that order.

```
ENCUT = 500
ISMEAR = 0
SIGMA = 0.03
METAGGA = R2SCAN
LORBIT = 1
RWIGS = 0.85 0.85 1.45 1.42

       N       E                     dE             d eps       ncg     rms          rms(c)
DAV:   7    -0.275974473779E+03   -0.25010E-04   -0.47986E-04 16248   0.269E-01    0.679E-02
DAV:   8    -0.275974455863E+03    0.17916E-04   -0.52749E-05  8504   0.149E-01
   1 F= -.27597446E+03 E0= -.27597446E+03  d E =-.458929E-65

band   106 # energy    2.84796294 # occ.  2.00000000
ion      s     py     pz     px    dxy    dyz    dz2    dxz  x2-y2  fy3x2   fxyz   fyz2    fz3   fxz2   fzx2    fx3    tot
    1  0.000  0.000  0.000  0.000  0.000  0.000  0.001  0.000  0.000  0.000  0.000  0.000  0.000  0.000  0.000  0.000  0.002
    2  0.000  0.000  0.000  0.000  0.000  0.000  0.000  0.000  0.000  0.000  0.001  0.001  0.000  0.000  0.000  0.000  0.004
    3  0.000  0.000  0.000  0.000  0.000  0.000  0.000  0.000  0.000  0.000  0.000  0.000  0.000  0.000  0.000  0.000  0.001
    4  0.000  0.000  0.000  0.000  0.000  0.000  0.000  0.000  0.000  0.000  0.000  0.000  0.000  0.000  0.000  0.000  0.001
    5  0.000  0.074  0.001  0.007  0.000  0.000  0.000  0.000  0.000  0.000  0.000  0.000  0.000  0.000  0.000  0.000  0.083
    6  0.000  0.000  0.008  0.000  0.000  0.000  0.000  0.000  0.000  0.000  0.000  0.000  0.000  0.000  0.000  0.000  0.009
    7  0.001  0.015  0.000  0.001  0.000  0.000  0.000  0.000  0.000  0.000  0.000  0.000  0.000  0.000  0.000  0.000  0.017
    8  0.000  0.002  0.000  0.000  0.000  0.000  0.000  0.000  0.000  0.000  0.000  0.000  0.000  0.000  0.000  0.000  0.002
    9  0.000  0.000  0.003  0.011  0.000  0.000  0.000  0.000  0.000  0.000  0.000  0.000  0.000  0.000  0.000  0.000  0.014
   10  0.000  0.000  0.006  0.001  0.000  0.000  0.000  0.000  0.000  0.000  0.000  0.000  0.000  0.000  0.000  0.000  0.007
   11  0.001  0.005  0.049  0.045  0.000  0.000  0.000  0.000  0.000  0.000  0.000  0.000  0.000  0.000  0.000  0.000  0.099
   12  0.000  0.015  0.018  0.006  0.000  0.000  0.000  0.000  0.000  0.000  0.000  0.000  0.000  0.000  0.000  0.000  0.038
   13  0.000  0.000  0.000  0.000  0.000  0.000  0.000  0.000  0.000  0.000  0.000  0.000  0.000  0.000  0.000  0.000  0.000
   14  0.000  0.007  0.001  0.000  0.000  0.000  0.000  0.000  0.000  0.000  0.000  0.000  0.000  0.000  0.000  0.000  0.008
   15  0.000  0.000  0.019  0.001  0.000  0.000  0.000  0.000  0.000  0.000  0.000  0.000  0.000  0.000  0.000  0.000  0.020
   16  0.000  0.026  0.006  0.000  0.000  0.000  0.000  0.000  0.000  0.000  0.000  0.000  0.000  0.000  0.000  0.000  0.033
   17  0.000  0.000  0.000  0.001  0.000  0.000  0.000  0.000  0.000  0.000  0.000  0.000  0.000  0.000  0.000  0.000  0.001
   18  0.001  0.002  0.034  0.001  0.000  0.000  0.000  0.000  0.000  0.000  0.000  0.000  0.000  0.000  0.000  0.000  0.038
   19  0.000  0.000  0.000  0.001  0.000  0.000  0.000  0.000  0.000  0.000  0.000  0.000  0.000  0.000  0.000  0.000  0.002
   20  0.001  0.000  0.000  0.008  0.000  0.000  0.000  0.000  0.000  0.000  0.000  0.000  0.000  0.000  0.000  0.000  0.009
   21  0.002  0.000  0.000  0.000  0.008  0.023  0.189  0.057  0.061  0.000  0.000  0.000  0.000  0.000  0.000  0.000  0.342
   22  0.003  0.001  0.000  0.000  0.000  0.003  0.024  0.043  0.033  0.000  0.000  0.000  0.000  0.000  0.000  0.000  0.109
   23  0.002  0.001  0.000  0.000  0.006  0.006  0.004  0.022  0.002  0.000  0.000  0.000  0.000  0.000  0.000  0.000  0.044
   24  0.001  0.000  0.000  0.000  0.000  0.000  0.000  0.000  0.002  0.000  0.000  0.000  0.000  0.000  0.000  0.000  0.004
   25  0.000  0.000  0.000  0.000  0.000  0.000  0.000  0.000  0.001  0.000  0.000  0.000  0.000  0.000  0.000  0.000  0.002
   26  0.000  0.000  0.000  0.000  0.000  0.000  0.000  0.000  0.000  0.000  0.000  0.000  0.000  0.000  0.000  0.000  0.000
tot    0.011  0.148  0.146  0.085  0.015  0.034  0.220  0.123  0.098  0.001  0.001  0.002  0.000  0.000  0.001  0.000  0.887
```

In LAK, on a 8×3×3 mesh, the highest filled level is at 3.0444 eV. The settings and the last cycles are below, and then, as a sample of VASP's projections, those of the highest filled band at the first k-point. The atoms are 4 N, 16 O, 3 Ag, 3 In, in that order.

```
ENCUT = 500
ISMEAR = 0
SIGMA = 0.03
METAGGA = LAK
LORBIT = 1
RWIGS = 0.85 0.85 1.45 1.42

       N       E                     dE             d eps       ncg     rms          rms(c)
DAV:   8     0.445768112509E+02   -0.10161E-03   -0.19138E-04 11552   0.186E-01    0.307E-02
DAV:   9     0.445768058594E+02   -0.53915E-05   -0.30752E-05  7952   0.116E-01
   1 F= 0.44576806E+02 E0= 0.44576806E+02  d E =-.469844E-79

band   106 # energy    2.93757311 # occ.  2.00000000
ion      s     py     pz     px    dxy    dyz    dz2    dxz  x2-y2  fy3x2   fxyz   fyz2    fz3   fxz2   fzx2    fx3    tot
    1  0.000  0.000  0.000  0.000  0.000  0.000  0.001  0.000  0.000  0.000  0.000  0.000  0.000  0.000  0.000  0.000  0.002
    2  0.000  0.000  0.000  0.000  0.000  0.000  0.000  0.000  0.000  0.000  0.001  0.001  0.000  0.000  0.000  0.000  0.003
    3  0.000  0.000  0.000  0.000  0.000  0.000  0.000  0.000  0.000  0.000  0.000  0.000  0.000  0.000  0.000  0.000  0.001
    4  0.000  0.000  0.000  0.000  0.000  0.000  0.000  0.000  0.000  0.000  0.000  0.000  0.000  0.000  0.000  0.000  0.001
    5  0.000  0.071  0.001  0.007  0.000  0.000  0.000  0.000  0.000  0.000  0.000  0.000  0.000  0.000  0.000  0.000  0.080
    6  0.000  0.000  0.010  0.000  0.000  0.000  0.000  0.000  0.000  0.000  0.000  0.000  0.000  0.000  0.000  0.000  0.010
    7  0.000  0.014  0.000  0.001  0.000  0.000  0.000  0.000  0.000  0.000  0.000  0.000  0.000  0.000  0.000  0.000  0.017
    8  0.000  0.002  0.000  0.000  0.000  0.000  0.000  0.000  0.000  0.000  0.000  0.000  0.000  0.000  0.000  0.000  0.002
    9  0.000  0.000  0.002  0.009  0.000  0.000  0.000  0.000  0.000  0.000  0.000  0.000  0.000  0.000  0.000  0.000  0.011
   10  0.000  0.000  0.006  0.001  0.000  0.000  0.000  0.000  0.000  0.000  0.000  0.000  0.000  0.000  0.000  0.000  0.007
   11  0.001  0.004  0.044  0.043  0.000  0.000  0.000  0.000  0.000  0.000  0.000  0.000  0.000  0.000  0.000  0.000  0.093
   12  0.000  0.014  0.016  0.006  0.000  0.000  0.000  0.000  0.000  0.000  0.000  0.000  0.000  0.000  0.000  0.000  0.035
   13  0.000  0.000  0.000  0.000  0.000  0.000  0.000  0.000  0.000  0.000  0.000  0.000  0.000  0.000  0.000  0.000  0.001
   14  0.000  0.007  0.001  0.000  0.000  0.000  0.000  0.000  0.000  0.000  0.000  0.000  0.000  0.000  0.000  0.000  0.008
   15  0.000  0.000  0.024  0.001  0.000  0.000  0.000  0.000  0.000  0.000  0.000  0.000  0.000  0.000  0.000  0.000  0.025
   16  0.000  0.023  0.005  0.000  0.000  0.000  0.000  0.000  0.000  0.000  0.000  0.000  0.000  0.000  0.000  0.000  0.029
   17  0.000  0.000  0.000  0.001  0.000  0.000  0.000  0.000  0.000  0.000  0.000  0.000  0.000  0.000  0.000  0.000  0.001
   18  0.001  0.002  0.042  0.002  0.000  0.000  0.000  0.000  0.000  0.000  0.000  0.000  0.000  0.000  0.000  0.000  0.046
   19  0.000  0.000  0.000  0.001  0.000  0.000  0.000  0.000  0.000  0.000  0.000  0.000  0.000  0.000  0.000  0.000  0.002
   20  0.001  0.001  0.000  0.006  0.000  0.000  0.000  0.000  0.000  0.000  0.000  0.000  0.000  0.000  0.000  0.000  0.008
   21  0.002  0.000  0.000  0.000  0.008  0.024  0.200  0.052  0.058  0.000  0.000  0.000  0.000  0.000  0.000  0.000  0.344
   22  0.004  0.001  0.000  0.000  0.000  0.002  0.030  0.045  0.032  0.000  0.000  0.000  0.000  0.000  0.000  0.000  0.114
   23  0.002  0.001  0.000  0.000  0.005  0.006  0.004  0.020  0.001  0.000  0.000  0.000  0.000  0.000  0.000  0.000  0.040
   24  0.001  0.000  0.000  0.000  0.000  0.000  0.000  0.000  0.002  0.000  0.000  0.000  0.000  0.000  0.000  0.000  0.005
   25  0.000  0.000  0.000  0.000  0.000  0.000  0.000  0.000  0.001  0.000  0.000  0.000  0.000  0.000  0.000  0.000  0.002
   26  0.000  0.000  0.000  0.000  0.000  0.000  0.000  0.000  0.000  0.000  0.000  0.000  0.000  0.000  0.000  0.000  0.000
tot    0.011  0.140  0.153  0.079  0.014  0.032  0.236  0.118  0.095  0.002  0.001  0.002  0.001  0.000  0.001  0.000  0.885
```

The filled states of r²SCAN, per eV and atom, summed from VASP's projections with a Gaussian of standard deviation 0.15 eV, and the two spectra in barns per eV and atom, are below. Rows with next to no filled states are left out.

| Binding energy (eV) | N s | N p | N d | O s | O p | O d | Ag s | Ag p | Ag d | In s | In p | In d | At 1.5 keV | At 6 keV |
| --- | --- | --- | --- | --- | --- | --- | --- | --- | --- | --- | --- | --- | --- | --- |
| -0.4 | 0.000 | 0.000 | 0.000 | 0.000 | 0.001 | 0.000 | 0.000 | 0.000 | 0.001 | 0.000 | 0.000 | 0.000 | 34.5 | 0.405 |
| -0.2 | 0.000 | 0.000 | 0.000 | 0.000 | 0.016 | 0.000 | 0.000 | 0.000 | 0.024 | 0.000 | 0.000 | 0.000 | 128 | 1.51 |
| 0.0 | 0.000 | 0.001 | 0.001 | 0.001 | 0.085 | 0.000 | 0.001 | 0.001 | 0.130 | 0.000 | 0.001 | 0.001 | 300 | 3.53 |
| 0.2 | 0.000 | 0.002 | 0.001 | 0.002 | 0.167 | 0.000 | 0.002 | 0.002 | 0.240 | 0.000 | 0.001 | 0.002 | 486 | 5.71 |
| 0.4 | 0.000 | 0.002 | 0.001 | 0.002 | 0.200 | 0.000 | 0.002 | 0.002 | 0.277 | 0.000 | 0.001 | 0.002 | 630 | 7.39 |
| 0.6 | 0.000 | 0.002 | 0.002 | 0.002 | 0.180 | 0.000 | 0.001 | 0.002 | 0.312 | 0.000 | 0.001 | 0.004 | 779 | 9.12 |
| 0.8 | 0.000 | 0.002 | 0.003 | 0.003 | 0.236 | 0.000 | 0.002 | 0.002 | 0.426 | 0.001 | 0.002 | 0.008 | 993 | 11.6 |
| 1.0 | 0.000 | 0.003 | 0.003 | 0.004 | 0.321 | 0.000 | 0.002 | 0.002 | 0.544 | 0.001 | 0.004 | 0.012 | 1240 | 14.5 |
| 1.2 | 0.000 | 0.003 | 0.003 | 0.004 | 0.314 | 0.000 | 0.002 | 0.001 | 0.688 | 0.001 | 0.007 | 0.012 | 1410 | 16.5 |
| 1.4 | 0.000 | 0.003 | 0.002 | 0.004 | 0.259 | 0.000 | 0.002 | 0.001 | 0.669 | 0.002 | 0.007 | 0.009 | 1360 | 16 |
| 1.6 | 0.000 | 0.003 | 0.002 | 0.003 | 0.264 | 0.000 | 0.001 | 0.001 | 0.465 | 0.002 | 0.009 | 0.009 | 1130 | 13.4 |
| 1.8 | 0.000 | 0.003 | 0.003 | 0.003 | 0.347 | 0.000 | 0.002 | 0.001 | 0.353 | 0.003 | 0.013 | 0.011 | 872 | 10.5 |
| 2.0 | 0.000 | 0.003 | 0.003 | 0.003 | 0.355 | 0.000 | 0.002 | 0.002 | 0.267 | 0.003 | 0.012 | 0.011 | 656 | 8.06 |
| 2.2 | 0.000 | 0.002 | 0.004 | 0.003 | 0.329 | 0.000 | 0.001 | 0.002 | 0.162 | 0.003 | 0.014 | 0.011 | 472 | 5.97 |
| 2.4 | 0.000 | 0.002 | 0.005 | 0.002 | 0.351 | 0.000 | 0.001 | 0.002 | 0.098 | 0.003 | 0.016 | 0.010 | 345 | 4.56 |
| 2.6 | 0.000 | 0.003 | 0.008 | 0.002 | 0.414 | 0.000 | 0.001 | 0.003 | 0.081 | 0.005 | 0.017 | 0.010 | 289 | 3.98 |
| 2.8 | 0.000 | 0.004 | 0.011 | 0.003 | 0.474 | 0.000 | 0.002 | 0.003 | 0.084 | 0.006 | 0.017 | 0.009 | 282 | 3.92 |
| 3.0 | 0.000 | 0.005 | 0.013 | 0.003 | 0.508 | 0.000 | 0.002 | 0.004 | 0.094 | 0.005 | 0.015 | 0.008 | 287 | 3.97 |
| 3.2 | 0.000 | 0.005 | 0.015 | 0.004 | 0.509 | 0.000 | 0.003 | 0.004 | 0.097 | 0.005 | 0.014 | 0.006 | 282 | 3.9 |
| 3.4 | 0.000 | 0.004 | 0.014 | 0.003 | 0.454 | 0.000 | 0.004 | 0.004 | 0.084 | 0.004 | 0.013 | 0.005 | 262 | 3.69 |
| 3.6 | 0.000 | 0.005 | 0.014 | 0.003 | 0.421 | 0.000 | 0.005 | 0.005 | 0.077 | 0.004 | 0.014 | 0.005 | 233 | 3.43 |
| 3.8 | 0.000 | 0.005 | 0.012 | 0.003 | 0.353 | 0.000 | 0.006 | 0.005 | 0.058 | 0.005 | 0.015 | 0.004 | 195 | 3.09 |
| 4.0 | 0.000 | 0.004 | 0.010 | 0.003 | 0.279 | 0.000 | 0.006 | 0.003 | 0.038 | 0.005 | 0.016 | 0.004 | 158 | 2.76 |
| 4.2 | 0.000 | 0.004 | 0.010 | 0.004 | 0.270 | 0.000 | 0.008 | 0.003 | 0.029 | 0.006 | 0.016 | 0.004 | 130 | 2.56 |
| 4.4 | 0.000 | 0.003 | 0.009 | 0.005 | 0.235 | 0.000 | 0.008 | 0.002 | 0.020 | 0.011 | 0.015 | 0.004 | 104 | 2.39 |
| 4.6 | 0.000 | 0.002 | 0.004 | 0.005 | 0.123 | 0.000 | 0.004 | 0.001 | 0.008 | 0.019 | 0.007 | 0.003 | 77 | 2.15 |
| 4.8 | 0.000 | 0.001 | 0.001 | 0.004 | 0.066 | 0.000 | 0.001 | 0.000 | 0.003 | 0.022 | 0.003 | 0.003 | 59.3 | 2.05 |
| 5.0 | 0.000 | 0.001 | 0.001 | 0.004 | 0.065 | 0.000 | 0.000 | 0.000 | 0.002 | 0.029 | 0.003 | 0.003 | 56.9 | 2.26 |
| 5.2 | 0.000 | 0.002 | 0.001 | 0.005 | 0.082 | 0.000 | 0.000 | 0.000 | 0.002 | 0.041 | 0.004 | 0.004 | 60 | 2.54 |
| 5.4 | 0.000 | 0.002 | 0.001 | 0.004 | 0.078 | 0.000 | 0.000 | 0.000 | 0.002 | 0.041 | 0.003 | 0.003 | 54.7 | 2.41 |
| 5.6 | 0.000 | 0.001 | 0.001 | 0.002 | 0.051 | 0.000 | 0.000 | 0.000 | 0.001 | 0.028 | 0.002 | 0.002 | 38.1 | 1.72 |
| 5.8 | 0.000 | 0.000 | 0.000 | 0.001 | 0.015 | 0.000 | 0.000 | 0.000 | 0.000 | 0.009 | 0.001 | 0.001 | 18.9 | 0.867 |
| 6.0 | 0.000 | 0.000 | 0.000 | 0.000 | 0.001 | 0.000 | 0.000 | 0.000 | 0.000 | 0.001 | 0.000 | 0.000 | 6.1 | 0.283 |
| 7.6 | 0.000 | 0.001 | 0.000 | 0.000 | 0.001 | 0.000 | 0.000 | 0.000 | 0.000 | 0.000 | 0.000 | 0.000 | 8.72 | 0.141 |
| 7.8 | 0.000 | 0.017 | 0.000 | 0.008 | 0.028 | 0.001 | 0.000 | 0.000 | 0.001 | 0.000 | 0.000 | 0.000 | 32.1 | 0.523 |
| 8.0 | 0.000 | 0.091 | 0.000 | 0.045 | 0.156 | 0.005 | 0.001 | 0.001 | 0.003 | 0.000 | 0.000 | 0.000 | 71.3 | 1.17 |
| 8.2 | 0.001 | 0.148 | 0.000 | 0.075 | 0.260 | 0.008 | 0.002 | 0.002 | 0.006 | 0.001 | 0.000 | 0.001 | 102 | 1.68 |
| 8.4 | 0.001 | 0.133 | 0.000 | 0.060 | 0.224 | 0.007 | 0.002 | 0.002 | 0.005 | 0.001 | 0.001 | 0.002 | 107 | 1.77 |
| 8.6 | 0.001 | 0.130 | 0.000 | 0.048 | 0.199 | 0.006 | 0.001 | 0.001 | 0.004 | 0.001 | 0.001 | 0.002 | 104 | 1.7 |
| 8.8 | 0.000 | 0.150 | 0.000 | 0.049 | 0.218 | 0.007 | 0.001 | 0.001 | 0.004 | 0.002 | 0.001 | 0.003 | 110 | 1.8 |
| 9.0 | 0.001 | 0.192 | 0.000 | 0.064 | 0.287 | 0.009 | 0.001 | 0.001 | 0.004 | 0.004 | 0.002 | 0.008 | 117 | 1.94 |
| 9.2 | 0.001 | 0.164 | 0.000 | 0.054 | 0.247 | 0.008 | 0.001 | 0.001 | 0.002 | 0.005 | 0.003 | 0.007 | 98.8 | 1.65 |
| 9.4 | 0.000 | 0.080 | 0.000 | 0.015 | 0.097 | 0.004 | 0.000 | 0.000 | 0.001 | 0.002 | 0.001 | 0.003 | 58 | 0.959 |
| 9.6 | 0.000 | 0.055 | 0.000 | 0.002 | 0.050 | 0.002 | 0.000 | 0.000 | 0.000 | 0.000 | 0.000 | 0.001 | 24.6 | 0.385 |
| 9.8 | 0.000 | 0.025 | 0.000 | 0.001 | 0.021 | 0.001 | 0.000 | 0.000 | 0.000 | 0.000 | 0.000 | 0.000 | 8.8 | 0.124 |
| 10.0 | 0.000 | 0.003 | 0.000 | 0.000 | 0.003 | 0.000 | 0.000 | 0.000 | 0.000 | 0.000 | 0.000 | 0.000 | 3.77 | 0.0545 |
| 10.4 | 0.003 | 0.000 | 0.000 | 0.006 | 0.004 | 0.000 | 0.000 | 0.000 | 0.000 | 0.000 | 0.000 | 0.000 | 37.1 | 0.679 |
| 10.6 | 0.025 | 0.001 | 0.000 | 0.051 | 0.039 | 0.002 | 0.000 | 0.001 | 0.001 | 0.000 | 0.000 | 0.002 | 93.1 | 1.7 |
| 10.8 | 0.054 | 0.002 | 0.000 | 0.110 | 0.085 | 0.003 | 0.001 | 0.001 | 0.002 | 0.000 | 0.000 | 0.005 | 148 | 2.69 |
| 11.0 | 0.044 | 0.001 | 0.000 | 0.088 | 0.068 | 0.003 | 0.001 | 0.001 | 0.002 | 0.000 | 0.000 | 0.008 | 174 | 3.11 |
| 11.2 | 0.041 | 0.001 | 0.000 | 0.084 | 0.065 | 0.002 | 0.001 | 0.001 | 0.001 | 0.001 | 0.001 | 0.019 | 183 | 3.2 |
| 11.4 | 0.049 | 0.001 | 0.000 | 0.099 | 0.076 | 0.003 | 0.001 | 0.001 | 0.001 | 0.001 | 0.001 | 0.018 | 167 | 2.89 |
| 11.6 | 0.026 | 0.000 | 0.000 | 0.052 | 0.040 | 0.002 | 0.001 | 0.000 | 0.000 | 0.000 | 0.001 | 0.006 | 120 | 2.04 |
| 11.8 | 0.004 | 0.000 | 0.000 | 0.009 | 0.006 | 0.000 | 0.000 | 0.000 | 0.000 | 0.000 | 0.000 | 0.007 | 93.9 | 1.43 |
| 12.0 | 0.000 | 0.000 | 0.000 | 0.006 | 0.001 | 0.000 | 0.000 | 0.000 | 0.000 | 0.000 | 0.000 | 0.037 | 123 | 1.66 |
| 12.2 | 0.000 | 0.000 | 0.000 | 0.008 | 0.001 | 0.000 | 0.000 | 0.000 | 0.000 | 0.000 | 0.000 | 0.058 | 181 | 2.37 |
| 12.4 | 0.000 | 0.000 | 0.000 | 0.007 | 0.001 | 0.000 | 0.000 | 0.000 | 0.000 | 0.000 | 0.000 | 0.057 | 286 | 3.71 |
| 12.6 | 0.000 | 0.000 | 0.000 | 0.014 | 0.002 | 0.000 | 0.000 | 0.000 | 0.000 | 0.000 | 0.001 | 0.135 | 514 | 6.64 |
| 12.8 | 0.001 | 0.000 | 0.000 | 0.022 | 0.004 | 0.000 | 0.000 | 0.000 | 0.000 | 0.001 | 0.002 | 0.250 | 932 | 12 |
| 13.0 | 0.002 | 0.001 | 0.000 | 0.019 | 0.006 | 0.000 | 0.000 | 0.000 | 0.000 | 0.002 | 0.001 | 0.418 | 1670 | 21.2 |
| 13.2 | 0.002 | 0.001 | 0.000 | 0.014 | 0.009 | 0.000 | 0.000 | 0.000 | 0.000 | 0.002 | 0.001 | 0.852 | 2740 | 34.7 |
| 13.4 | 0.002 | 0.001 | 0.000 | 0.009 | 0.016 | 0.001 | 0.000 | 0.000 | 0.000 | 0.001 | 0.001 | 1.420 | 3590 | 45.5 |
| 13.6 | 0.002 | 0.002 | 0.000 | 0.006 | 0.023 | 0.001 | 0.000 | 0.000 | 0.000 | 0.001 | 0.001 | 1.368 | 3380 | 42.7 |
| 13.8 | 0.001 | 0.001 | 0.000 | 0.003 | 0.015 | 0.000 | 0.000 | 0.000 | 0.000 | 0.000 | 0.000 | 0.629 | 2140 | 27 |
| 14.0 | 0.000 | 0.000 | 0.000 | 0.000 | 0.002 | 0.000 | 0.000 | 0.000 | 0.000 | 0.000 | 0.000 | 0.090 | 862 | 10.9 |
| 14.2 | 0.000 | 0.000 | 0.000 | 0.000 | 0.000 | 0.000 | 0.000 | 0.000 | 0.000 | 0.000 | 0.000 | 0.003 | 212 | 2.67 |
| 17.6 | 0.000 | 0.000 | 0.000 | 0.001 | 0.000 | 0.000 | 0.000 | 0.000 | 0.000 | 0.000 | 0.000 | 0.000 | 17.4 | 0.325 |
| 17.8 | 0.000 | 0.000 | 0.000 | 0.020 | 0.000 | 0.000 | 0.000 | 0.000 | 0.000 | 0.000 | 0.001 | 0.002 | 60.8 | 1.13 |
| 18.0 | 0.000 | 0.000 | 0.000 | 0.082 | 0.000 | 0.000 | 0.000 | 0.000 | 0.000 | 0.001 | 0.004 | 0.012 | 141 | 2.6 |
| 18.2 | 0.000 | 0.000 | 0.000 | 0.150 | 0.000 | 0.000 | 0.000 | 0.000 | 0.000 | 0.002 | 0.006 | 0.025 | 239 | 4.39 |
| 18.4 | 0.000 | 0.000 | 0.000 | 0.206 | 0.000 | 0.000 | 0.000 | 0.000 | 0.000 | 0.004 | 0.007 | 0.035 | 318 | 5.84 |
| 18.6 | 0.000 | 0.000 | 0.000 | 0.239 | 0.001 | 0.000 | 0.000 | 0.000 | 0.000 | 0.006 | 0.008 | 0.040 | 332 | 6.17 |
| 18.8 | 0.000 | 0.000 | 0.000 | 0.174 | 0.001 | 0.000 | 0.000 | 0.000 | 0.000 | 0.007 | 0.006 | 0.024 | 266 | 5.06 |
| 19.0 | 0.000 | 0.000 | 0.000 | 0.102 | 0.001 | 0.000 | 0.000 | 0.000 | 0.000 | 0.007 | 0.003 | 0.009 | 160 | 3.14 |
| 19.2 | 0.000 | 0.000 | 0.000 | 0.025 | 0.000 | 0.000 | 0.000 | 0.000 | 0.000 | 0.002 | 0.001 | 0.002 | 69 | 1.4 |
| 19.4 | 0.000 | 0.000 | 0.000 | 0.001 | 0.000 | 0.000 | 0.000 | 0.000 | 0.000 | 0.000 | 0.000 | 0.000 | 19.6 | 0.408 |
| 21.2 | 0.000 | 0.003 | 0.000 | 0.008 | 0.001 | 0.000 | 0.000 | 0.000 | 0.000 | 0.000 | 0.000 | 0.000 | 41.8 | 0.806 |
| 21.4 | 0.000 | 0.027 | 0.002 | 0.083 | 0.008 | 0.001 | 0.000 | 0.000 | 0.000 | 0.000 | 0.000 | 0.000 | 116 | 2.23 |
| 21.6 | 0.000 | 0.073 | 0.005 | 0.215 | 0.021 | 0.002 | 0.000 | 0.000 | 0.000 | 0.000 | 0.000 | 0.000 | 207 | 3.98 |
| 21.8 | 0.000 | 0.093 | 0.006 | 0.260 | 0.028 | 0.003 | 0.000 | 0.000 | 0.000 | 0.000 | 0.000 | 0.000 | 266 | 5.12 |
| 22.0 | 0.000 | 0.099 | 0.006 | 0.261 | 0.030 | 0.003 | 0.000 | 0.000 | 0.000 | 0.000 | 0.000 | 0.000 | 287 | 5.52 |
| 22.2 | 0.000 | 0.085 | 0.005 | 0.226 | 0.025 | 0.003 | 0.000 | 0.000 | 0.000 | 0.000 | 0.000 | 0.000 | 309 | 5.95 |
| 22.4 | 0.000 | 0.126 | 0.008 | 0.347 | 0.038 | 0.004 | 0.000 | 0.000 | 0.000 | 0.000 | 0.000 | 0.000 | 343 | 6.59 |
| 22.6 | 0.000 | 0.137 | 0.009 | 0.372 | 0.041 | 0.004 | 0.000 | 0.000 | 0.000 | 0.000 | 0.000 | 0.001 | 308 | 5.93 |
| 22.8 | 0.000 | 0.045 | 0.003 | 0.121 | 0.013 | 0.001 | 0.000 | 0.000 | 0.000 | 0.000 | 0.000 | 0.000 | 182 | 3.5 |
| 23.0 | 0.000 | 0.003 | 0.000 | 0.009 | 0.001 | 0.000 | 0.000 | 0.000 | 0.000 | 0.000 | 0.000 | 0.000 | 63.9 | 1.23 |
| 27.2 | 0.005 | 0.000 | 0.000 | 0.004 | 0.001 | 0.000 | 0.000 | 0.000 | 0.000 | 0.000 | 0.000 | 0.000 | 49.5 | 0.924 |
| 27.4 | 0.065 | 0.000 | 0.001 | 0.059 | 0.017 | 0.002 | 0.000 | 0.000 | 0.000 | 0.000 | 0.000 | 0.000 | 128 | 2.38 |
| 27.6 | 0.165 | 0.000 | 0.003 | 0.152 | 0.043 | 0.005 | 0.000 | 0.000 | 0.000 | 0.000 | 0.000 | 0.000 | 184 | 3.43 |
| 27.8 | 0.082 | 0.000 | 0.001 | 0.075 | 0.021 | 0.003 | 0.000 | 0.000 | 0.000 | 0.000 | 0.000 | 0.000 | 167 | 3.11 |
| 28.0 | 0.036 | 0.000 | 0.001 | 0.033 | 0.009 | 0.001 | 0.000 | 0.000 | 0.000 | 0.000 | 0.000 | 0.000 | 151 | 2.81 |
| 28.2 | 0.134 | 0.000 | 0.002 | 0.123 | 0.035 | 0.004 | 0.000 | 0.000 | 0.000 | 0.000 | 0.000 | 0.000 | 179 | 3.34 |
| 28.4 | 0.133 | 0.000 | 0.002 | 0.121 | 0.034 | 0.004 | 0.000 | 0.000 | 0.000 | 0.000 | 0.000 | 0.000 | 167 | 3.11 |
| 28.6 | 0.027 | 0.000 | 0.000 | 0.025 | 0.007 | 0.001 | 0.000 | 0.000 | 0.000 | 0.000 | 0.000 | 0.000 | 91.1 | 1.7 |
| 28.8 | 0.001 | 0.000 | 0.000 | 0.001 | 0.000 | 0.000 | 0.000 | 0.000 | 0.000 | 0.000 | 0.000 | 0.000 | 27.8 | 0.519 |

The peaks at 1.5 keV are below. A peak's place in LAK is the energy that has the same share of the electrons above it.

| Phase | Binding energy (eV) | In LAK (eV) | Height (b/eV per atom) | Made of |
| --- | --- | --- | --- | --- |
| S10 | 1.3 ± <0.1 | 1.3 | 1410 | Ag d 95% |
| S10 | 9.0 ± 0.1 | 9.1 | 117 | O s 51%, O p 17%, In d 15% |
| S10 | 11.2 ± 0.3 | 11.5 | 183 | O s 53%, In d 24%, N s 18% |
| S10 | 13.5 ± 0.1 | 13.6 | 3650 | In d 100% |
| S10 | 18.5 ± 0.4 | 18.9 | 335 | O s 66%, In d 31% |
| S10 | 22.4 ± 0.4 | 22.8 | 343 | O s 97% |
| S10 | 27.6 ± 0.4 | 28.0 | 184 | O s 56%, N s 42% |

### AgNO3, a competing phase

In r²SCAN, on a 7×6×5 mesh, the highest filled level is at 2.5768 eV. The settings and the last cycles are below, and then, as a sample of VASP's projections, those of the highest filled band at the first k-point. The atoms are 2 N, 6 O, 2 Ag, in that order.

```
ENCUT = 500
ISMEAR = 0
SIGMA = 0.03
METAGGA = R2SCAN
LORBIT = 1
RWIGS = 0.85 0.85 1.45

       N       E                     dE             d eps       ncg     rms          rms(c)
DAV:   6    -0.959089819470E+02   -0.23417E-04   -0.17030E-04 14416   0.993E-02    0.171E-02
DAV:   7    -0.959089871413E+02   -0.51943E-05   -0.10818E-05  8776   0.558E-02
   1 F= -.95908987E+02 E0= -.95908987E+02  d E =-.212704E-19

band    42 # energy    2.33062590 # occ.  2.00000000
ion      s     py     pz     px    dxy    dyz    dz2    dxz  x2-y2  fy3x2   fxyz   fyz2    fz3   fxz2   fzx2    fx3    tot
    1  0.000  0.000  0.000  0.001  0.001  0.001  0.000  0.000  0.002  0.000  0.000  0.000  0.000  0.000  0.000  0.000  0.006
    2  0.000  0.000  0.000  0.001  0.001  0.001  0.000  0.000  0.002  0.000  0.000  0.000  0.000  0.000  0.000  0.000  0.006
    3  0.000  0.004  0.028  0.024  0.000  0.000  0.000  0.000  0.000  0.000  0.000  0.000  0.000  0.000  0.000  0.000  0.056
    4  0.000  0.005  0.029  0.024  0.000  0.000  0.000  0.000  0.000  0.000  0.000  0.000  0.000  0.000  0.000  0.000  0.058
    5  0.000  0.000  0.018  0.028  0.000  0.000  0.000  0.000  0.000  0.000  0.000  0.000  0.000  0.000  0.000  0.000  0.047
    6  0.001  0.000  0.001  0.011  0.000  0.000  0.000  0.000  0.000  0.000  0.000  0.000  0.000  0.000  0.000  0.000  0.013
    7  0.000  0.000  0.016  0.027  0.000  0.000  0.000  0.000  0.000  0.000  0.000  0.000  0.000  0.000  0.000  0.000  0.044
    8  0.001  0.001  0.002  0.010  0.000  0.000  0.000  0.000  0.000  0.000  0.000  0.000  0.000  0.000  0.000  0.000  0.014
    9  0.000  0.000  0.000  0.001  0.024  0.018  0.000  0.135  0.165  0.000  0.000  0.000  0.000  0.000  0.000  0.000  0.343
   10  0.000  0.000  0.000  0.001  0.017  0.024  0.000  0.128  0.173  0.000  0.000  0.000  0.000  0.000  0.000  0.000  0.343
tot    0.002  0.009  0.094  0.129  0.043  0.044  0.000  0.263  0.343  0.000  0.001  0.000  0.000  0.000  0.000  0.000  0.929
```

In LAK, on a 7×6×5 mesh, the highest filled level is at 2.6355 eV. The settings and the last cycles are below, and then, as a sample of VASP's projections, those of the highest filled band at the first k-point. The atoms are 2 N, 6 O, 2 Ag, in that order.

```
ENCUT = 500
ISMEAR = 0
SIGMA = 0.03
METAGGA = LAK
LORBIT = 1
RWIGS = 0.85 0.85 1.45

       N       E                     dE             d eps       ncg     rms          rms(c)
DAV:   7     0.911197607750E+01   -0.24232E-04   -0.31801E-05  9616   0.746E-02    0.674E-03
DAV:   8     0.911197737325E+01    0.12958E-05   -0.65385E-06  7720   0.435E-02
   1 F= 0.91119774E+01 E0= 0.91119774E+01  d E =-.344267E-24

band    42 # energy    2.39461399 # occ.  2.00000000
ion      s     py     pz     px    dxy    dyz    dz2    dxz  x2-y2  fy3x2   fxyz   fyz2    fz3   fxz2   fzx2    fx3    tot
    1  0.000  0.000  0.000  0.000  0.000  0.000  0.000  0.001  0.003  0.000  0.000  0.000  0.000  0.000  0.000  0.000  0.006
    2  0.000  0.001  0.000  0.000  0.003  0.001  0.000  0.000  0.000  0.000  0.000  0.000  0.000  0.000  0.000  0.000  0.006
    3  0.000  0.004  0.003  0.006  0.000  0.000  0.000  0.000  0.000  0.000  0.000  0.000  0.000  0.000  0.000  0.000  0.014
    4  0.000  0.019  0.020  0.009  0.000  0.000  0.000  0.000  0.000  0.000  0.000  0.000  0.000  0.000  0.000  0.000  0.049
    5  0.000  0.009  0.030  0.020  0.000  0.000  0.000  0.000  0.000  0.000  0.000  0.000  0.000  0.000  0.000  0.000  0.060
    6  0.000  0.018  0.015  0.007  0.000  0.000  0.000  0.000  0.000  0.000  0.000  0.000  0.000  0.000  0.000  0.000  0.041
    7  0.000  0.008  0.001  0.002  0.000  0.000  0.000  0.000  0.000  0.000  0.000  0.000  0.000  0.000  0.000  0.000  0.011
    8  0.000  0.026  0.027  0.001  0.000  0.000  0.000  0.000  0.000  0.000  0.000  0.000  0.000  0.000  0.000  0.000  0.054
    9  0.000  0.001  0.000  0.001  0.176  0.045  0.000  0.107  0.015  0.000  0.000  0.000  0.000  0.000  0.000  0.000  0.345
   10  0.000  0.001  0.000  0.000  0.070  0.146  0.000  0.006  0.121  0.000  0.000  0.000  0.000  0.000  0.000  0.000  0.344
tot    0.001  0.089  0.094  0.047  0.250  0.192  0.000  0.115  0.139  0.000  0.000  0.000  0.000  0.000  0.000  0.000  0.929
```

The filled states of r²SCAN, per eV and atom, summed from VASP's projections with a Gaussian of standard deviation 0.15 eV, and the two spectra in barns per eV and atom, are below. Rows with next to no filled states are left out.

| Binding energy (eV) | N s | N p | N d | N f | O s | O p | O d | O f | Ag s | Ag p | Ag d | At 1.5 keV | At 6 keV |
| --- | --- | --- | --- | --- | --- | --- | --- | --- | --- | --- | --- | --- | --- |
| -0.4 | 0.000 | 0.000 | 0.000 | 0.000 | 0.000 | 0.002 | 0.000 | 0.000 | 0.000 | 0.000 | 0.002 | 86.9 | 1 |
| -0.2 | 0.000 | 0.001 | 0.000 | 0.001 | 0.000 | 0.043 | 0.000 | 0.000 | 0.000 | 0.001 | 0.060 | 325 | 3.76 |
| 0.0 | 0.000 | 0.003 | 0.001 | 0.003 | 0.002 | 0.222 | 0.000 | 0.000 | 0.000 | 0.003 | 0.337 | 757 | 8.76 |
| 0.2 | 0.000 | 0.004 | 0.004 | 0.003 | 0.004 | 0.321 | 0.001 | 0.000 | 0.001 | 0.005 | 0.616 | 1190 | 13.8 |
| 0.4 | 0.000 | 0.005 | 0.006 | 0.002 | 0.006 | 0.247 | 0.001 | 0.000 | 0.001 | 0.004 | 0.723 | 1360 | 15.8 |
| 0.6 | 0.000 | 0.005 | 0.005 | 0.001 | 0.006 | 0.155 | 0.001 | 0.000 | 0.001 | 0.003 | 0.575 | 1280 | 14.9 |
| 0.8 | 0.000 | 0.003 | 0.002 | 0.000 | 0.003 | 0.074 | 0.000 | 0.000 | 0.001 | 0.002 | 0.334 | 1440 | 16.7 |
| 1.0 | 0.000 | 0.003 | 0.003 | 0.001 | 0.004 | 0.140 | 0.001 | 0.000 | 0.004 | 0.003 | 0.916 | 2230 | 26 |
| 1.2 | 0.001 | 0.008 | 0.003 | 0.001 | 0.008 | 0.173 | 0.001 | 0.000 | 0.006 | 0.003 | 1.852 | 3010 | 35.1 |
| 1.4 | 0.001 | 0.010 | 0.002 | 0.000 | 0.007 | 0.092 | 0.001 | 0.000 | 0.003 | 0.002 | 1.609 | 2730 | 31.7 |
| 1.6 | 0.000 | 0.004 | 0.000 | 0.000 | 0.002 | 0.036 | 0.000 | 0.000 | 0.001 | 0.001 | 0.473 | 1590 | 18.5 |
| 1.8 | 0.000 | 0.002 | 0.000 | 0.001 | 0.001 | 0.100 | 0.000 | 0.000 | 0.003 | 0.001 | 0.113 | 733 | 8.56 |
| 2.0 | 0.000 | 0.003 | 0.001 | 0.003 | 0.002 | 0.245 | 0.000 | 0.000 | 0.004 | 0.002 | 0.204 | 507 | 5.94 |
| 2.2 | 0.001 | 0.005 | 0.002 | 0.004 | 0.003 | 0.337 | 0.001 | 0.000 | 0.003 | 0.004 | 0.281 | 501 | 5.84 |
| 2.4 | 0.000 | 0.003 | 0.005 | 0.002 | 0.002 | 0.290 | 0.000 | 0.000 | 0.001 | 0.003 | 0.170 | 432 | 4.98 |
| 2.6 | 0.000 | 0.004 | 0.012 | 0.002 | 0.003 | 0.457 | 0.001 | 0.000 | 0.001 | 0.003 | 0.120 | 341 | 3.88 |
| 2.8 | 0.000 | 0.004 | 0.014 | 0.002 | 0.002 | 0.522 | 0.001 | 0.000 | 0.001 | 0.004 | 0.113 | 287 | 3.25 |
| 3.0 | 0.000 | 0.004 | 0.013 | 0.002 | 0.002 | 0.470 | 0.001 | 0.000 | 0.002 | 0.005 | 0.088 | 256 | 2.93 |
| 3.2 | 0.000 | 0.004 | 0.014 | 0.002 | 0.001 | 0.492 | 0.001 | 0.000 | 0.003 | 0.006 | 0.091 | 239 | 2.79 |
| 3.4 | 0.000 | 0.004 | 0.012 | 0.001 | 0.001 | 0.367 | 0.001 | 0.000 | 0.003 | 0.006 | 0.072 | 251 | 3.02 |
| 3.6 | 0.000 | 0.008 | 0.022 | 0.000 | 0.002 | 0.480 | 0.001 | 0.000 | 0.005 | 0.011 | 0.111 | 311 | 3.87 |
| 3.8 | 0.000 | 0.012 | 0.031 | 0.000 | 0.002 | 0.672 | 0.002 | 0.000 | 0.011 | 0.014 | 0.177 | 359 | 4.65 |
| 4.0 | 0.000 | 0.010 | 0.025 | 0.000 | 0.003 | 0.548 | 0.001 | 0.000 | 0.024 | 0.009 | 0.129 | 310 | 4.28 |
| 4.2 | 0.000 | 0.005 | 0.014 | 0.000 | 0.003 | 0.307 | 0.001 | 0.000 | 0.022 | 0.004 | 0.057 | 189 | 2.81 |
| 4.4 | 0.000 | 0.001 | 0.003 | 0.000 | 0.001 | 0.068 | 0.000 | 0.000 | 0.006 | 0.001 | 0.012 | 78.9 | 1.26 |
| 4.6 | 0.000 | 0.000 | 0.000 | 0.000 | 0.000 | 0.004 | 0.000 | 0.000 | 0.000 | 0.000 | 0.001 | 21.6 | 0.36 |
| 7.8 | 0.000 | 0.000 | 0.000 | 0.000 | 0.000 | 0.001 | 0.000 | 0.000 | 0.000 | 0.000 | 0.000 | 13.3 | 0.215 |
| 8.0 | 0.000 | 0.016 | 0.000 | 0.000 | 0.008 | 0.029 | 0.001 | 0.000 | 0.000 | 0.000 | 0.001 | 58.4 | 0.945 |
| 8.2 | 0.000 | 0.158 | 0.000 | 0.000 | 0.079 | 0.279 | 0.008 | 0.002 | 0.002 | 0.002 | 0.008 | 149 | 2.41 |
| 8.4 | 0.000 | 0.381 | 0.000 | 0.001 | 0.179 | 0.656 | 0.020 | 0.005 | 0.005 | 0.006 | 0.019 | 231 | 3.72 |
| 8.6 | 0.001 | 0.359 | 0.000 | 0.001 | 0.146 | 0.582 | 0.018 | 0.005 | 0.006 | 0.006 | 0.018 | 231 | 3.71 |
| 8.8 | 0.001 | 0.251 | 0.000 | 0.001 | 0.071 | 0.349 | 0.012 | 0.003 | 0.004 | 0.003 | 0.011 | 169 | 2.66 |
| 9.0 | 0.001 | 0.239 | 0.000 | 0.001 | 0.040 | 0.283 | 0.010 | 0.003 | 0.002 | 0.003 | 0.009 | 104 | 1.57 |
| 9.2 | 0.001 | 0.128 | 0.000 | 0.001 | 0.015 | 0.142 | 0.005 | 0.002 | 0.001 | 0.002 | 0.004 | 53.4 | 0.774 |
| 9.4 | 0.000 | 0.021 | 0.000 | 0.000 | 0.002 | 0.022 | 0.001 | 0.000 | 0.000 | 0.000 | 0.001 | 20 | 0.28 |
| 10.6 | 0.005 | 0.000 | 0.000 | 0.000 | 0.010 | 0.008 | 0.000 | 0.000 | 0.000 | 0.000 | 0.000 | 76.8 | 1.43 |
| 10.8 | 0.055 | 0.001 | 0.000 | 0.000 | 0.111 | 0.083 | 0.003 | 0.001 | 0.001 | 0.002 | 0.004 | 195 | 3.64 |
| 11.0 | 0.130 | 0.002 | 0.000 | 0.000 | 0.259 | 0.197 | 0.008 | 0.001 | 0.002 | 0.005 | 0.008 | 290 | 5.43 |
| 11.2 | 0.096 | 0.002 | 0.000 | 0.000 | 0.188 | 0.146 | 0.006 | 0.001 | 0.004 | 0.003 | 0.004 | 263 | 4.97 |
| 11.4 | 0.040 | 0.001 | 0.000 | 0.000 | 0.075 | 0.061 | 0.002 | 0.000 | 0.003 | 0.001 | 0.001 | 155 | 2.96 |
| 11.6 | 0.010 | 0.000 | 0.000 | 0.000 | 0.018 | 0.015 | 0.001 | 0.000 | 0.001 | 0.000 | 0.000 | 62.6 | 1.21 |
| 11.8 | 0.001 | 0.000 | 0.000 | 0.000 | 0.002 | 0.001 | 0.000 | 0.000 | 0.000 | 0.000 | 0.000 | 17.5 | 0.342 |
| 21.6 | 0.000 | 0.010 | 0.001 | 0.000 | 0.027 | 0.003 | 0.000 | 0.000 | 0.000 | 0.000 | 0.000 | 213 | 4.1 |
| 21.8 | 0.000 | 0.150 | 0.010 | 0.002 | 0.417 | 0.045 | 0.005 | 0.001 | 0.000 | 0.001 | 0.001 | 577 | 11.1 |
| 22.0 | 0.000 | 0.447 | 0.029 | 0.005 | 1.245 | 0.134 | 0.014 | 0.004 | 0.001 | 0.002 | 0.002 | 858 | 16.5 |
| 22.2 | 0.000 | 0.255 | 0.016 | 0.003 | 0.711 | 0.076 | 0.008 | 0.002 | 0.001 | 0.001 | 0.001 | 700 | 13.5 |
| 22.4 | 0.000 | 0.027 | 0.002 | 0.000 | 0.076 | 0.008 | 0.001 | 0.000 | 0.000 | 0.000 | 0.000 | 313 | 6.03 |
| 22.6 | 0.000 | 0.001 | 0.000 | 0.000 | 0.002 | 0.000 | 0.000 | 0.000 | 0.000 | 0.000 | 0.000 | 76.6 | 1.48 |
| 27.2 | 0.000 | 0.000 | 0.000 | 0.000 | 0.000 | 0.000 | 0.000 | 0.000 | 0.000 | 0.000 | 0.000 | 35.6 | 0.664 |
| 27.4 | 0.019 | 0.000 | 0.000 | 0.000 | 0.017 | 0.005 | 0.001 | 0.000 | 0.000 | 0.000 | 0.000 | 155 | 2.89 |
| 27.6 | 0.216 | 0.000 | 0.004 | 0.003 | 0.199 | 0.055 | 0.007 | 0.001 | 0.000 | 0.000 | 0.000 | 365 | 6.81 |
| 27.8 | 0.436 | 0.000 | 0.008 | 0.005 | 0.402 | 0.112 | 0.014 | 0.003 | 0.000 | 0.000 | 0.000 | 468 | 8.73 |
| 28.0 | 0.156 | 0.000 | 0.003 | 0.002 | 0.144 | 0.040 | 0.005 | 0.001 | 0.000 | 0.000 | 0.000 | 326 | 6.08 |
| 28.2 | 0.010 | 0.000 | 0.000 | 0.000 | 0.009 | 0.003 | 0.000 | 0.000 | 0.000 | 0.000 | 0.000 | 123 | 2.3 |

The peaks at 1.5 keV are below. A peak's place in LAK is the energy that has the same share of the electrons above it.

| Phase | Binding energy (eV) | In LAK (eV) | Height (b/eV per atom) | Made of |
| --- | --- | --- | --- | --- |
| AgNO3 | 1.3 ± <0.1 | 1.3 | 3030 | Ag d 99% |
| AgNO3 | 8.5 ± 0.1 | 8.6 | 242 | O s 60%, O p 17%, Ag d 14% |
| AgNO3 | 11.1 ± 0.3 | 11.4 | 292 | O s 67%, N s 24% |
| AgNO3 | 22.0 ± 0.4 | 22.4 | 858 | O s 97% |
| AgNO3 | 27.8 ± 0.4 | 28.2 | 468 | O s 56%, N s 42% |

### In2O3, a competing phase

In r²SCAN, on a 4×4×4 mesh, the highest filled level is at 3.9154 eV. The settings and the last cycles are below, and then, as a sample of VASP's projections, those of the highest filled band at the first k-point. The atoms are 24 O, 16 In, in that order.

```
ENCUT = 500
ISMEAR = 0
SIGMA = 0.03
METAGGA = R2SCAN
LORBIT = 1
RWIGS = 0.85 1.42

       N       E                     dE             d eps       ncg     rms          rms(c)
DAV:  45    -0.580064895490E+03   -0.46867E-04   -0.70370E-04  3216   0.175E-01    0.413E-01
DAV:  46    -0.580064871608E+03    0.23882E-04   -0.62795E-05  2152   0.101E-01
   1 F= -.58006487E+03 E0= -.58006487E+03  d E =-.617249E-13

band   176 # energy    3.91538185 # occ.  2.00000000
ion      s     py     pz     px    dxy    dyz    dz2    dxz  x2-y2  fy3x2   fxyz   fyz2    fz3   fxz2   fzx2    fx3    tot
    1  0.000  0.014  0.014  0.002  0.000  0.000  0.000  0.000  0.000  0.000  0.000  0.000  0.000  0.000  0.000  0.000  0.030
    2  0.000  0.002  0.014  0.014  0.000  0.000  0.000  0.000  0.000  0.000  0.000  0.000  0.000  0.000  0.000  0.000  0.030
    3  0.000  0.021  0.000  0.002  0.000  0.000  0.000  0.000  0.000  0.000  0.000  0.000  0.000  0.000  0.000  0.000  0.023
    4  0.000  0.006  0.003  0.034  0.000  0.000  0.000  0.000  0.000  0.000  0.000  0.000  0.000  0.000  0.000  0.000  0.042
    5  0.000  0.002  0.014  0.014  0.000  0.000  0.000  0.000  0.000  0.000  0.000  0.000  0.000  0.000  0.000  0.000  0.030
    6  0.000  0.003  0.018  0.000  0.000  0.000  0.000  0.000  0.000  0.000  0.000  0.000  0.000  0.000  0.000  0.000  0.021
    7  0.000  0.014  0.002  0.014  0.000  0.000  0.000  0.000  0.000  0.000  0.000  0.000  0.000  0.000  0.000  0.000  0.030
    8  0.000  0.018  0.000  0.003  0.000  0.000  0.000  0.000  0.000  0.000  0.000  0.000  0.000  0.000  0.000  0.000  0.020
    9  0.000  0.003  0.034  0.006  0.000  0.000  0.000  0.000  0.000  0.000  0.000  0.000  0.000  0.000  0.000  0.000  0.042
   10  0.000  0.000  0.002  0.021  0.000  0.000  0.000  0.000  0.000  0.000  0.000  0.000  0.000  0.000  0.000  0.000  0.023
   11  0.000  0.002  0.021  0.000  0.000  0.000  0.000  0.000  0.000  0.000  0.000  0.000  0.000  0.000  0.000  0.000  0.023
   12  0.000  0.018  0.000  0.003  0.000  0.000  0.000  0.000  0.000  0.000  0.000  0.000  0.000  0.000  0.000  0.000  0.020
   13  0.000  0.000  0.002  0.021  0.000  0.000  0.000  0.000  0.000  0.000  0.000  0.000  0.000  0.000  0.000  0.000  0.023
   14  0.000  0.003  0.018  0.000  0.000  0.000  0.000  0.000  0.000  0.000  0.000  0.000  0.000  0.000  0.000  0.000  0.021
   15  0.000  0.034  0.005  0.003  0.000  0.000  0.000  0.000  0.000  0.000  0.000  0.000  0.000  0.000  0.000  0.000  0.042
   16  0.000  0.000  0.003  0.018  0.000  0.000  0.000  0.000  0.000  0.000  0.000  0.000  0.000  0.000  0.000  0.000  0.020
   17  0.000  0.034  0.005  0.003  0.000  0.000  0.000  0.000  0.000  0.000  0.000  0.000  0.000  0.000  0.000  0.000  0.042
   18  0.000  0.003  0.034  0.006  0.000  0.000  0.000  0.000  0.000  0.000  0.000  0.000  0.000  0.000  0.000  0.000  0.042
   19  0.000  0.006  0.003  0.034  0.000  0.000  0.000  0.000  0.000  0.000  0.000  0.000  0.000  0.000  0.000  0.000  0.042
   20  0.000  0.021  0.000  0.002  0.000  0.000  0.000  0.000  0.000  0.000  0.000  0.000  0.000  0.000  0.000  0.000  0.023
   21  0.000  0.000  0.003  0.018  0.000  0.000  0.000  0.000  0.000  0.000  0.000  0.000  0.000  0.000  0.000  0.000  0.020
   22  0.000  0.002  0.021  0.000  0.000  0.000  0.000  0.000  0.000  0.000  0.000  0.000  0.000  0.000  0.000  0.000  0.023
   23  0.000  0.014  0.002  0.014  0.000  0.000  0.000  0.000  0.000  0.000  0.000  0.000  0.000  0.000  0.000  0.000  0.030
   24  0.000  0.014  0.014  0.002  0.000  0.000  0.000  0.000  0.000  0.000  0.000  0.000  0.000  0.000  0.000  0.000  0.030
   25  0.000  0.000  0.000  0.000  0.003  0.000  0.000  0.004  0.000  0.000  0.000  0.000  0.000  0.000  0.000  0.000  0.007
   26  0.000  0.000  0.000  0.000  0.003  0.000  0.000  0.004  0.000  0.000  0.000  0.000  0.000  0.000  0.000  0.000  0.007
   27  0.000  0.000  0.000  0.000  0.006  0.000  0.001  0.002  0.000  0.000  0.000  0.000  0.000  0.000  0.000  0.000  0.009
   28  0.000  0.000  0.000  0.000  0.000  0.002  0.001  0.006  0.000  0.000  0.000  0.000  0.000  0.000  0.000  0.000  0.009
   29  0.000  0.000  0.000  0.000  0.000  0.003  0.000  0.003  0.000  0.000  0.000  0.000  0.000  0.000  0.000  0.000  0.007
   30  0.000  0.000  0.000  0.000  0.000  0.003  0.000  0.003  0.000  0.000  0.000  0.000  0.000  0.000  0.000  0.000  0.007
   31  0.000  0.000  0.000  0.000  0.002  0.000  0.000  0.000  0.000  0.000  0.000  0.000  0.000  0.000  0.000  0.000  0.003
   32  0.000  0.000  0.000  0.000  0.002  0.000  0.000  0.000  0.000  0.000  0.000  0.000  0.000  0.000  0.000  0.000  0.003
   33  0.000  0.000  0.000  0.000  0.004  0.003  0.000  0.000  0.000  0.000  0.000  0.000  0.000  0.000  0.000  0.000  0.007
   34  0.000  0.000  0.000  0.000  0.000  0.000  0.000  0.002  0.000  0.000  0.000  0.000  0.000  0.000  0.000  0.000  0.003
   35  0.000  0.000  0.000  0.000  0.002  0.006  0.000  0.000  0.001  0.000  0.000  0.000  0.000  0.000  0.000  0.000  0.009
   36  0.000  0.000  0.000  0.000  0.001  0.001  0.000  0.001  0.000  0.000  0.000  0.000  0.000  0.000  0.000  0.000  0.002
   37  0.000  0.000  0.000  0.000  0.000  0.000  0.000  0.002  0.000  0.000  0.000  0.000  0.000  0.000  0.000  0.000  0.003
   38  0.000  0.000  0.000  0.000  0.004  0.003  0.000  0.000  0.000  0.000  0.000  0.000  0.000  0.000  0.000  0.000  0.007
   39  0.000  0.000  0.000  0.000  0.000  0.002  0.000  0.000  0.000  0.000  0.000  0.000  0.000  0.000  0.000  0.000  0.003
   40  0.000  0.000  0.000  0.000  0.000  0.002  0.000  0.000  0.000  0.000  0.000  0.000  0.000  0.000  0.000  0.000  0.003
tot    0.000  0.232  0.232  0.233  0.026  0.026  0.002  0.026  0.002  0.001  0.001  0.001  0.000  0.001  0.001  0.001  0.784
```

In LAK, on a 4×4×4 mesh, the highest filled level is at 4.1294 eV. The settings and the last cycles are below, and then, as a sample of VASP's projections, those of the highest filled band at the first k-point. The atoms are 24 O, 16 In, in that order.

```
ENCUT = 500
ISMEAR = 0
SIGMA = 0.03
METAGGA = LAK
LORBIT = 1
RWIGS = 0.85 1.42

       N       E                     dE             d eps       ncg     rms          rms(c)
DAV:  13     0.268952115129E+03   -0.24800E-03   -0.90718E-04  5072   0.376E-01    0.470E-01
DAV:  14     0.268952141815E+03    0.26686E-04   -0.74940E-05  2776   0.138E-01
   1 F= 0.26895214E+03 E0= 0.26895214E+03  d E =-.463292E-16

band   176 # energy    4.12943350 # occ.  2.00000000
ion      s     py     pz     px    dxy    dyz    dz2    dxz  x2-y2  fy3x2   fxyz   fyz2    fz3   fxz2   fzx2    fx3    tot
    1  0.000  0.013  0.014  0.001  0.000  0.000  0.000  0.000  0.000  0.000  0.000  0.000  0.000  0.000  0.000  0.000  0.028
    2  0.000  0.003  0.015  0.012  0.000  0.000  0.000  0.000  0.000  0.000  0.000  0.000  0.000  0.000  0.000  0.000  0.030
    3  0.000  0.020  0.000  0.001  0.000  0.000  0.000  0.000  0.000  0.000  0.000  0.000  0.000  0.000  0.000  0.000  0.021
    4  0.000  0.005  0.004  0.032  0.000  0.000  0.000  0.000  0.000  0.000  0.000  0.000  0.000  0.000  0.000  0.000  0.040
    5  0.000  0.003  0.015  0.012  0.000  0.000  0.000  0.000  0.000  0.000  0.000  0.000  0.000  0.000  0.000  0.000  0.030
    6  0.000  0.002  0.018  0.000  0.000  0.000  0.000  0.000  0.000  0.000  0.000  0.000  0.000  0.000  0.000  0.000  0.020
    7  0.000  0.016  0.002  0.014  0.000  0.000  0.000  0.000  0.000  0.000  0.000  0.000  0.000  0.000  0.000  0.000  0.032
    8  0.000  0.019  0.000  0.004  0.000  0.000  0.000  0.000  0.000  0.000  0.000  0.000  0.000  0.000  0.000  0.000  0.023
    9  0.000  0.003  0.036  0.006  0.000  0.000  0.000  0.000  0.000  0.000  0.000  0.000  0.000  0.000  0.000  0.000  0.045
   10  0.000  0.000  0.002  0.019  0.000  0.000  0.000  0.000  0.000  0.000  0.000  0.000  0.000  0.000  0.000  0.000  0.022
   11  0.000  0.002  0.024  0.000  0.000  0.000  0.000  0.000  0.000  0.000  0.000  0.000  0.000  0.000  0.000  0.000  0.027
   12  0.000  0.019  0.000  0.004  0.000  0.000  0.000  0.000  0.000  0.000  0.000  0.000  0.000  0.000  0.000  0.000  0.023
   13  0.000  0.000  0.002  0.019  0.000  0.000  0.000  0.000  0.000  0.000  0.000  0.000  0.000  0.000  0.000  0.000  0.022
   14  0.000  0.002  0.018  0.000  0.000  0.000  0.000  0.000  0.000  0.000  0.000  0.000  0.000  0.000  0.000  0.000  0.020
   15  0.000  0.033  0.007  0.002  0.000  0.000  0.000  0.000  0.000  0.000  0.000  0.000  0.000  0.000  0.000  0.000  0.041
   16  0.000  0.000  0.003  0.016  0.000  0.000  0.000  0.000  0.000  0.000  0.000  0.000  0.000  0.000  0.000  0.000  0.019
   17  0.000  0.033  0.007  0.002  0.000  0.000  0.000  0.000  0.000  0.000  0.000  0.000  0.000  0.000  0.000  0.000  0.041
   18  0.000  0.003  0.036  0.006  0.000  0.000  0.000  0.000  0.000  0.000  0.000  0.000  0.000  0.000  0.000  0.000  0.045
   19  0.000  0.005  0.004  0.032  0.000  0.000  0.000  0.000  0.000  0.000  0.000  0.000  0.000  0.000  0.000  0.000  0.040
   20  0.000  0.020  0.000  0.001  0.000  0.000  0.000  0.000  0.000  0.000  0.000  0.000  0.000  0.000  0.000  0.000  0.021
   21  0.000  0.000  0.003  0.016  0.000  0.000  0.000  0.000  0.000  0.000  0.000  0.000  0.000  0.000  0.000  0.000  0.019
   22  0.000  0.002  0.024  0.000  0.000  0.000  0.000  0.000  0.000  0.000  0.000  0.000  0.000  0.000  0.000  0.000  0.027
   23  0.000  0.016  0.002  0.014  0.000  0.000  0.000  0.000  0.000  0.000  0.000  0.000  0.000  0.000  0.000  0.000  0.032
   24  0.000  0.013  0.014  0.001  0.000  0.000  0.000  0.000  0.000  0.000  0.000  0.000  0.000  0.000  0.000  0.000  0.028
   25  0.000  0.000  0.000  0.000  0.003  0.000  0.000  0.003  0.000  0.000  0.000  0.000  0.000  0.000  0.000  0.000  0.007
   26  0.000  0.000  0.000  0.000  0.003  0.000  0.000  0.003  0.000  0.000  0.000  0.000  0.000  0.000  0.000  0.000  0.007
   27  0.000  0.000  0.000  0.000  0.006  0.000  0.001  0.002  0.000  0.000  0.000  0.000  0.000  0.000  0.000  0.000  0.008
   28  0.000  0.000  0.000  0.000  0.000  0.002  0.001  0.005  0.001  0.000  0.000  0.000  0.000  0.000  0.000  0.000  0.009
   29  0.000  0.000  0.000  0.000  0.000  0.004  0.000  0.003  0.000  0.000  0.000  0.000  0.000  0.000  0.000  0.000  0.007
   30  0.000  0.000  0.000  0.000  0.000  0.004  0.000  0.003  0.000  0.000  0.000  0.000  0.000  0.000  0.000  0.000  0.007
   31  0.000  0.000  0.000  0.000  0.002  0.000  0.000  0.001  0.000  0.000  0.000  0.000  0.000  0.000  0.000  0.000  0.004
   32  0.000  0.000  0.000  0.000  0.002  0.000  0.000  0.001  0.000  0.000  0.000  0.000  0.000  0.000  0.000  0.000  0.004
   33  0.000  0.000  0.000  0.000  0.003  0.002  0.000  0.000  0.000  0.000  0.000  0.000  0.000  0.000  0.000  0.000  0.006
   34  0.000  0.000  0.000  0.000  0.000  0.000  0.000  0.002  0.000  0.000  0.000  0.000  0.000  0.000  0.000  0.000  0.004
   35  0.000  0.000  0.000  0.000  0.002  0.006  0.000  0.000  0.001  0.000  0.000  0.000  0.000  0.000  0.000  0.000  0.009
   36  0.000  0.000  0.000  0.000  0.001  0.001  0.000  0.000  0.000  0.000  0.000  0.000  0.000  0.000  0.000  0.000  0.002
   37  0.000  0.000  0.000  0.000  0.000  0.000  0.000  0.002  0.000  0.000  0.000  0.000  0.000  0.000  0.000  0.000  0.004
   38  0.000  0.000  0.000  0.000  0.003  0.002  0.000  0.000  0.000  0.000  0.000  0.000  0.000  0.000  0.000  0.000  0.006
   39  0.000  0.000  0.000  0.000  0.000  0.002  0.000  0.000  0.000  0.000  0.000  0.000  0.000  0.000  0.000  0.000  0.003
   40  0.000  0.000  0.000  0.000  0.000  0.002  0.000  0.000  0.000  0.000  0.000  0.000  0.000  0.000  0.000  0.000  0.003
tot    0.000  0.230  0.251  0.213  0.025  0.025  0.002  0.026  0.002  0.001  0.001  0.001  0.000  0.001  0.001  0.001  0.781
```

The filled states of r²SCAN, per eV and atom, summed from VASP's projections with a Gaussian of standard deviation 0.15 eV, and the two spectra in barns per eV and atom, are below. Rows with next to no filled states are left out.

| Binding energy (eV) | O s | O p | In s | In p | In d | In f | At 1.5 keV | At 6 keV |
| --- | --- | --- | --- | --- | --- | --- | --- | --- |
| -0.4 | 0.000 | 0.002 | 0.000 | 0.000 | 0.000 | 0.000 | 18.5 | 0.212 |
| -0.2 | 0.000 | 0.066 | 0.000 | 0.000 | 0.007 | 0.001 | 71.5 | 0.827 |
| 0.0 | 0.000 | 0.415 | 0.000 | 0.002 | 0.042 | 0.007 | 169 | 1.98 |
| 0.2 | 0.001 | 0.800 | 0.001 | 0.006 | 0.080 | 0.014 | 259 | 3.1 |
| 0.4 | 0.002 | 0.785 | 0.002 | 0.012 | 0.076 | 0.014 | 282 | 3.54 |
| 0.6 | 0.003 | 0.622 | 0.002 | 0.019 | 0.055 | 0.012 | 252 | 3.42 |
| 0.8 | 0.004 | 0.520 | 0.002 | 0.027 | 0.040 | 0.012 | 214 | 3.23 |
| 1.0 | 0.004 | 0.507 | 0.003 | 0.035 | 0.036 | 0.012 | 192 | 3.21 |
| 1.2 | 0.004 | 0.468 | 0.004 | 0.041 | 0.029 | 0.012 | 180 | 3.29 |
| 1.4 | 0.004 | 0.478 | 0.004 | 0.049 | 0.027 | 0.012 | 172 | 3.39 |
| 1.6 | 0.004 | 0.428 | 0.004 | 0.050 | 0.023 | 0.011 | 168 | 3.51 |
| 1.8 | 0.004 | 0.429 | 0.006 | 0.056 | 0.023 | 0.010 | 171 | 3.76 |
| 2.0 | 0.005 | 0.457 | 0.008 | 0.065 | 0.025 | 0.010 | 173 | 3.97 |
| 2.2 | 0.005 | 0.377 | 0.009 | 0.058 | 0.022 | 0.008 | 166 | 3.94 |
| 2.4 | 0.005 | 0.331 | 0.011 | 0.055 | 0.019 | 0.006 | 155 | 3.84 |
| 2.6 | 0.006 | 0.303 | 0.013 | 0.053 | 0.017 | 0.006 | 151 | 3.91 |
| 2.8 | 0.007 | 0.286 | 0.017 | 0.053 | 0.018 | 0.005 | 159 | 4.23 |
| 3.0 | 0.009 | 0.354 | 0.021 | 0.070 | 0.023 | 0.006 | 167 | 4.56 |
| 3.2 | 0.007 | 0.297 | 0.019 | 0.062 | 0.018 | 0.005 | 164 | 4.61 |
| 3.4 | 0.007 | 0.257 | 0.022 | 0.056 | 0.016 | 0.004 | 158 | 4.63 |
| 3.6 | 0.009 | 0.259 | 0.032 | 0.057 | 0.017 | 0.004 | 153 | 4.77 |
| 3.8 | 0.009 | 0.240 | 0.042 | 0.050 | 0.015 | 0.004 | 138 | 4.58 |
| 4.0 | 0.006 | 0.121 | 0.038 | 0.017 | 0.008 | 0.002 | 115 | 4.2 |
| 4.2 | 0.006 | 0.104 | 0.052 | 0.008 | 0.008 | 0.002 | 114 | 4.63 |
| 4.4 | 0.009 | 0.162 | 0.088 | 0.011 | 0.013 | 0.003 | 141 | 6.03 |
| 4.6 | 0.010 | 0.193 | 0.111 | 0.013 | 0.015 | 0.003 | 174 | 7.61 |
| 4.8 | 0.009 | 0.222 | 0.136 | 0.013 | 0.017 | 0.004 | 193 | 8.68 |
| 5.0 | 0.006 | 0.230 | 0.148 | 0.012 | 0.017 | 0.003 | 185 | 8.48 |
| 5.2 | 0.003 | 0.167 | 0.111 | 0.009 | 0.013 | 0.002 | 139 | 6.44 |
| 5.4 | 0.001 | 0.056 | 0.038 | 0.003 | 0.004 | 0.001 | 73.4 | 3.43 |
| 5.6 | 0.000 | 0.006 | 0.004 | 0.000 | 0.000 | 0.000 | 25.3 | 1.19 |
| 10.8 | 0.000 | 0.000 | 0.000 | 0.000 | 0.001 | 0.000 | 84.9 | 1.1 |
| 11.0 | 0.005 | 0.000 | 0.000 | 0.000 | 0.033 | 0.000 | 359 | 4.66 |
| 11.2 | 0.032 | 0.002 | 0.001 | 0.001 | 0.239 | 0.000 | 943 | 12.2 |
| 11.4 | 0.073 | 0.006 | 0.002 | 0.002 | 0.595 | 0.001 | 1630 | 21.2 |
| 11.6 | 0.075 | 0.007 | 0.003 | 0.003 | 0.703 | 0.001 | 2160 | 27.8 |
| 11.8 | 0.045 | 0.006 | 0.002 | 0.003 | 0.609 | 0.000 | 3080 | 39.4 |
| 12.0 | 0.036 | 0.008 | 0.001 | 0.003 | 1.241 | 0.000 | 5710 | 72.4 |
| 12.2 | 0.028 | 0.014 | 0.001 | 0.002 | 3.382 | 0.000 | 9950 | 126 |
| 12.4 | 0.016 | 0.039 | 0.002 | 0.002 | 5.186 | 0.000 | 12900 | 163 |
| 12.6 | 0.008 | 0.068 | 0.003 | 0.002 | 4.620 | 0.000 | 11600 | 146 |
| 12.8 | 0.002 | 0.038 | 0.001 | 0.001 | 1.891 | 0.000 | 6950 | 87.7 |
| 13.0 | 0.000 | 0.005 | 0.000 | 0.000 | 0.227 | 0.000 | 2640 | 33.3 |
| 13.2 | 0.000 | 0.000 | 0.000 | 0.000 | 0.006 | 0.000 | 608 | 7.67 |
| 17.0 | 0.002 | 0.000 | 0.000 | 0.000 | 0.000 | 0.000 | 58.3 | 1.07 |
| 17.2 | 0.049 | 0.000 | 0.000 | 0.002 | 0.005 | 0.001 | 252 | 4.63 |
| 17.4 | 0.356 | 0.000 | 0.001 | 0.012 | 0.044 | 0.005 | 675 | 12.4 |
| 17.6 | 0.921 | 0.000 | 0.004 | 0.033 | 0.121 | 0.010 | 1160 | 21.4 |
| 17.8 | 1.063 | 0.000 | 0.013 | 0.037 | 0.145 | 0.008 | 1350 | 25.2 |
| 18.0 | 0.780 | 0.000 | 0.024 | 0.024 | 0.098 | 0.004 | 1130 | 21.5 |
| 18.2 | 0.457 | 0.000 | 0.027 | 0.012 | 0.039 | 0.002 | 732 | 14.4 |
| 18.4 | 0.229 | 0.000 | 0.020 | 0.005 | 0.010 | 0.001 | 387 | 8.03 |
| 18.6 | 0.093 | 0.000 | 0.011 | 0.001 | 0.002 | 0.000 | 171 | 3.73 |
| 18.8 | 0.020 | 0.000 | 0.003 | 0.000 | 0.000 | 0.000 | 60.5 | 1.37 |
| 19.0 | 0.001 | 0.000 | 0.000 | 0.000 | 0.000 | 0.000 | 15.5 | 0.36 |

The peaks at 1.5 keV are below. A peak's place in LAK is the energy that has the same share of the electrons above it.

| Phase | Binding energy (eV) | In LAK (eV) | Height (b/eV per atom) | Made of |
| --- | --- | --- | --- | --- |
| In2O3 | 0.4 ± <0.1 | 0.4 | 282 | In d 74%, O p 20% |
| In2O3 | 4.9 ± 0.1 | 4.8 | 194 | In s 57%, In d 25% |
| In2O3 | 12.4 ± 0.2 | 12.6 | 12900 | In d 100% |
| In2O3 | 17.8 ± 0.5 | 18.3 | 1350 | O s 71%, In d 26% |

### InN5O14, a competing phase

In r²SCAN, on a 6×4×4 mesh, the highest filled level is at 0.3582 eV. The settings and the last cycles are below, and then, as a sample of VASP's projections, those of the highest filled band at the first k-point. The atoms are 5 N, 14 O, 1 In, in that order.

```
ENCUT = 500
ISMEAR = 0
SIGMA = 0.03
METAGGA = R2SCAN
LORBIT = 1
RWIGS = 0.85 0.85 1.42

       N       E                     dE             d eps       ncg     rms          rms(c)
DAV:   7    -0.160768584504E+03    0.33577E-04   -0.50187E-05  6683   0.899E-02    0.152E-02
DAV:   8    -0.160768579600E+03    0.49039E-05   -0.15271E-05  5208   0.674E-02
   1 F= -.16076858E+03 E0= -.16076858E+03  d E =-.235532E-19

band    61 # energy    0.27829105 # occ.  2.00000000
ion      s     py     pz     px    dxy    dyz    dz2    dxz  x2-y2  fy3x2   fxyz   fyz2    fz3   fxz2   fzx2    fx3    tot
    1  0.000  0.000  0.000  0.000  0.000  0.000  0.000  0.000  0.001  0.000  0.000  0.000  0.000  0.000  0.001  0.001  0.003
    2  0.000  0.000  0.000  0.000  0.000  0.000  0.000  0.000  0.001  0.001  0.000  0.000  0.000  0.000  0.001  0.000  0.003
    3  0.000  0.000  0.000  0.000  0.000  0.000  0.000  0.000  0.001  0.000  0.000  0.000  0.000  0.000  0.001  0.001  0.003
    4  0.000  0.000  0.000  0.000  0.000  0.000  0.000  0.000  0.001  0.001  0.000  0.000  0.000  0.000  0.001  0.000  0.003
    5  0.000  0.000  0.000  0.000  0.000  0.000  0.000  0.000  0.000  0.000  0.000  0.000  0.000  0.000  0.000  0.000  0.000
    6  0.000  0.026  0.018  0.001  0.000  0.000  0.000  0.000  0.000  0.000  0.000  0.000  0.000  0.000  0.000  0.000  0.045
    7  0.000  0.034  0.002  0.050  0.000  0.000  0.000  0.000  0.000  0.000  0.000  0.000  0.000  0.000  0.000  0.000  0.086
    8  0.000  0.050  0.002  0.034  0.000  0.000  0.000  0.000  0.000  0.000  0.000  0.000  0.000  0.000  0.000  0.000  0.086
    9  0.000  0.039  0.015  0.003  0.000  0.000  0.000  0.000  0.000  0.000  0.000  0.000  0.000  0.000  0.000  0.000  0.057
   10  0.000  0.001  0.018  0.026  0.000  0.000  0.000  0.000  0.000  0.000  0.000  0.000  0.000  0.000  0.000  0.000  0.045
   11  0.000  0.034  0.002  0.050  0.000  0.000  0.000  0.000  0.000  0.000  0.000  0.000  0.000  0.000  0.000  0.000  0.086
   12  0.000  0.003  0.015  0.039  0.000  0.000  0.000  0.000  0.000  0.000  0.000  0.000  0.000  0.000  0.000  0.000  0.057
   13  0.000  0.039  0.015  0.003  0.000  0.000  0.000  0.000  0.000  0.000  0.000  0.000  0.000  0.000  0.000  0.000  0.057
   14  0.000  0.050  0.002  0.034  0.000  0.000  0.000  0.000  0.000  0.000  0.000  0.000  0.000  0.000  0.000  0.000  0.086
   15  0.000  0.000  0.000  0.000  0.000  0.000  0.000  0.000  0.000  0.000  0.000  0.000  0.000  0.000  0.000  0.000  0.000
   16  0.000  0.003  0.015  0.039  0.000  0.000  0.000  0.000  0.000  0.000  0.000  0.000  0.000  0.000  0.000  0.000  0.057
   17  0.000  0.001  0.018  0.026  0.000  0.000  0.000  0.000  0.000  0.000  0.000  0.000  0.000  0.000  0.000  0.000  0.045
   18  0.000  0.026  0.018  0.001  0.000  0.000  0.000  0.000  0.000  0.000  0.000  0.000  0.000  0.000  0.000  0.000  0.045
   19  0.000  0.000  0.000  0.000  0.000  0.000  0.000  0.000  0.000  0.000  0.000  0.000  0.000  0.000  0.000  0.000  0.000
   20  0.000  0.000  0.002  0.000  0.000  0.000  0.000  0.000  0.017  0.000  0.000  0.000  0.000  0.000  0.000  0.000  0.019
tot    0.001  0.307  0.142  0.307  0.000  0.001  0.000  0.001  0.019  0.002  0.000  0.001  0.001  0.001  0.004  0.002  0.788
```

In LAK, on a 6×4×4 mesh, the highest filled level is at 0.3501 eV. The settings and the last cycles are below, and then, as a sample of VASP's projections, those of the highest filled band at the first k-point. The atoms are 5 N, 14 O, 1 In, in that order.

```
ENCUT = 500
ISMEAR = 0
SIGMA = 0.03
METAGGA = LAK
LORBIT = 1
RWIGS = 0.85 0.85 1.42

       N       E                     dE             d eps       ncg     rms          rms(c)
DAV:   8    -0.883365527614E+02    0.59040E-04   -0.17832E-05  5125   0.890E-02    0.920E-03
DAV:   9    -0.883365334401E+02    0.19321E-04   -0.10147E-05  4878   0.774E-02
   1 F= -.88336533E+02 E0= -.88336533E+02  d E =-.581669E-12

band    61 # energy    0.26503396 # occ.  2.00000000
ion      s     py     pz     px    dxy    dyz    dz2    dxz  x2-y2  fy3x2   fxyz   fyz2    fz3   fxz2   fzx2    fx3    tot
    1  0.000  0.000  0.000  0.000  0.000  0.000  0.000  0.000  0.001  0.000  0.000  0.000  0.000  0.000  0.001  0.001  0.003
    2  0.000  0.000  0.000  0.000  0.000  0.000  0.000  0.000  0.001  0.001  0.000  0.000  0.000  0.000  0.001  0.000  0.004
    3  0.000  0.000  0.000  0.000  0.000  0.000  0.000  0.000  0.001  0.000  0.000  0.000  0.000  0.000  0.001  0.001  0.003
    4  0.000  0.000  0.000  0.000  0.000  0.000  0.000  0.000  0.001  0.001  0.000  0.000  0.000  0.000  0.001  0.000  0.004
    5  0.000  0.000  0.000  0.000  0.000  0.000  0.000  0.000  0.000  0.000  0.000  0.000  0.000  0.000  0.000  0.000  0.000
    6  0.000  0.026  0.018  0.001  0.000  0.000  0.000  0.000  0.000  0.000  0.000  0.000  0.000  0.000  0.000  0.000  0.045
    7  0.000  0.035  0.002  0.050  0.000  0.000  0.000  0.000  0.000  0.000  0.000  0.000  0.000  0.000  0.000  0.000  0.088
    8  0.000  0.050  0.002  0.035  0.000  0.000  0.000  0.000  0.000  0.000  0.000  0.000  0.000  0.000  0.000  0.000  0.087
    9  0.000  0.038  0.015  0.003  0.000  0.000  0.000  0.000  0.000  0.000  0.000  0.000  0.000  0.000  0.000  0.000  0.056
   10  0.000  0.001  0.018  0.026  0.000  0.000  0.000  0.000  0.000  0.000  0.000  0.000  0.000  0.000  0.000  0.000  0.045
   11  0.000  0.035  0.002  0.050  0.000  0.000  0.000  0.000  0.000  0.000  0.000  0.000  0.000  0.000  0.000  0.000  0.087
   12  0.000  0.003  0.015  0.038  0.000  0.000  0.000  0.000  0.000  0.000  0.000  0.000  0.000  0.000  0.000  0.000  0.056
   13  0.000  0.038  0.015  0.003  0.000  0.000  0.000  0.000  0.000  0.000  0.000  0.000  0.000  0.000  0.000  0.000  0.056
   14  0.000  0.050  0.002  0.035  0.000  0.000  0.000  0.000  0.000  0.000  0.000  0.000  0.000  0.000  0.000  0.000  0.087
   15  0.000  0.000  0.000  0.000  0.000  0.000  0.000  0.000  0.000  0.000  0.000  0.000  0.000  0.000  0.000  0.000  0.000
   16  0.000  0.003  0.015  0.038  0.000  0.000  0.000  0.000  0.000  0.000  0.000  0.000  0.000  0.000  0.000  0.000  0.056
   17  0.000  0.001  0.018  0.026  0.000  0.000  0.000  0.000  0.000  0.000  0.000  0.000  0.000  0.000  0.000  0.000  0.045
   18  0.000  0.026  0.018  0.001  0.000  0.000  0.000  0.000  0.000  0.000  0.000  0.000  0.000  0.000  0.000  0.000  0.045
   19  0.000  0.000  0.000  0.000  0.000  0.000  0.000  0.000  0.000  0.000  0.000  0.000  0.000  0.000  0.000  0.000  0.000
   20  0.000  0.000  0.002  0.000  0.000  0.000  0.000  0.000  0.016  0.000  0.000  0.000  0.000  0.000  0.000  0.000  0.018
tot    0.001  0.305  0.143  0.306  0.000  0.001  0.000  0.001  0.019  0.002  0.000  0.001  0.001  0.001  0.004  0.002  0.786
```

The filled states of r²SCAN, per eV and atom, summed from VASP's projections with a Gaussian of standard deviation 0.15 eV, and the two spectra in barns per eV and atom, are below. Rows with next to no filled states are left out.

| Binding energy (eV) | N s | N p | N d | N f | O s | O p | O d | In s | In p | In d | At 1.5 keV | At 6 keV |
| --- | --- | --- | --- | --- | --- | --- | --- | --- | --- | --- | --- | --- |
| -0.4 | 0.000 | 0.000 | 0.000 | 0.000 | 0.000 | 0.005 | 0.000 | 0.000 | 0.000 | 0.000 | 6.8 | 0.0558 |
| -0.2 | 0.000 | 0.000 | 0.000 | 0.001 | 0.000 | 0.099 | 0.000 | 0.000 | 0.000 | 0.001 | 23.4 | 0.2 |
| 0.0 | 0.000 | 0.000 | 0.002 | 0.006 | 0.001 | 0.438 | 0.000 | 0.000 | 0.001 | 0.006 | 47.9 | 0.429 |
| 0.2 | 0.000 | 0.001 | 0.003 | 0.008 | 0.001 | 0.624 | 0.000 | 0.000 | 0.004 | 0.010 | 59 | 0.552 |
| 0.4 | 0.000 | 0.001 | 0.002 | 0.004 | 0.001 | 0.300 | 0.000 | 0.000 | 0.003 | 0.005 | 44.1 | 0.425 |
| 0.6 | 0.000 | 0.000 | 0.000 | 0.000 | 0.000 | 0.041 | 0.000 | 0.000 | 0.000 | 0.001 | 24.7 | 0.22 |
| 0.8 | 0.000 | 0.000 | 0.003 | 0.001 | 0.000 | 0.129 | 0.000 | 0.000 | 0.000 | 0.000 | 26.1 | 0.177 |
| 1.0 | 0.000 | 0.002 | 0.015 | 0.002 | 0.000 | 0.543 | 0.001 | 0.000 | 0.000 | 0.001 | 46.6 | 0.291 |
| 1.2 | 0.000 | 0.005 | 0.025 | 0.003 | 0.001 | 0.820 | 0.001 | 0.000 | 0.001 | 0.003 | 66.6 | 0.423 |
| 1.4 | 0.000 | 0.006 | 0.028 | 0.002 | 0.001 | 0.805 | 0.001 | 0.000 | 0.001 | 0.003 | 74 | 0.479 |
| 1.6 | 0.000 | 0.007 | 0.027 | 0.002 | 0.002 | 0.761 | 0.001 | 0.000 | 0.001 | 0.003 | 69.9 | 0.46 |
| 1.8 | 0.000 | 0.006 | 0.025 | 0.001 | 0.002 | 0.640 | 0.001 | 0.000 | 0.001 | 0.002 | 57.1 | 0.388 |
| 2.0 | 0.000 | 0.004 | 0.016 | 0.000 | 0.001 | 0.359 | 0.000 | 0.000 | 0.000 | 0.001 | 40.8 | 0.33 |
| 2.2 | 0.000 | 0.002 | 0.006 | 0.000 | 0.001 | 0.128 | 0.000 | 0.000 | 0.002 | 0.001 | 35 | 0.449 |
| 2.4 | 0.000 | 0.006 | 0.010 | 0.000 | 0.002 | 0.219 | 0.001 | 0.000 | 0.014 | 0.005 | 44.3 | 0.753 |
| 2.6 | 0.000 | 0.008 | 0.014 | 0.000 | 0.003 | 0.314 | 0.001 | 0.000 | 0.021 | 0.007 | 48.6 | 0.894 |
| 2.8 | 0.000 | 0.003 | 0.005 | 0.000 | 0.001 | 0.111 | 0.000 | 0.000 | 0.008 | 0.002 | 38.1 | 0.754 |
| 3.0 | 0.000 | 0.004 | 0.006 | 0.000 | 0.002 | 0.128 | 0.001 | 0.000 | 0.014 | 0.001 | 27.7 | 0.617 |
| 3.2 | 0.000 | 0.004 | 0.006 | 0.000 | 0.002 | 0.129 | 0.001 | 0.000 | 0.014 | 0.000 | 20 | 0.479 |
| 3.4 | 0.000 | 0.001 | 0.001 | 0.000 | 0.000 | 0.027 | 0.000 | 0.000 | 0.003 | 0.000 | 10.4 | 0.253 |
| 3.6 | 0.000 | 0.000 | 0.000 | 0.000 | 0.000 | 0.001 | 0.000 | 0.000 | 0.000 | 0.000 | 3.17 | 0.0778 |
| 4.2 | 0.000 | 0.000 | 0.000 | 0.000 | 0.000 | 0.001 | 0.000 | 0.001 | 0.000 | 0.000 | 7.86 | 0.378 |
| 4.4 | 0.000 | 0.001 | 0.001 | 0.000 | 0.003 | 0.029 | 0.000 | 0.012 | 0.000 | 0.000 | 23.2 | 1.11 |
| 4.6 | 0.001 | 0.005 | 0.005 | 0.000 | 0.011 | 0.108 | 0.001 | 0.044 | 0.000 | 0.000 | 37.5 | 1.8 |
| 4.8 | 0.001 | 0.004 | 0.004 | 0.000 | 0.008 | 0.077 | 0.001 | 0.032 | 0.000 | 0.000 | 33.6 | 1.6 |
| 5.0 | 0.000 | 0.001 | 0.001 | 0.000 | 0.001 | 0.011 | 0.000 | 0.004 | 0.000 | 0.000 | 18.3 | 0.791 |
| 5.2 | 0.000 | 0.000 | 0.002 | 0.000 | 0.000 | 0.029 | 0.000 | 0.000 | 0.000 | 0.000 | 12.6 | 0.258 |
| 5.4 | 0.000 | 0.002 | 0.015 | 0.000 | 0.001 | 0.249 | 0.001 | 0.000 | 0.000 | 0.000 | 18 | 0.136 |
| 5.6 | 0.000 | 0.003 | 0.022 | 0.000 | 0.002 | 0.362 | 0.001 | 0.000 | 0.000 | 0.000 | 19.9 | 0.122 |
| 5.8 | 0.000 | 0.001 | 0.005 | 0.000 | 0.000 | 0.089 | 0.000 | 0.000 | 0.000 | 0.000 | 12.5 | 0.0781 |
| 6.0 | 0.000 | 0.000 | 0.000 | 0.000 | 0.000 | 0.004 | 0.000 | 0.000 | 0.000 | 0.000 | 7 | 0.0723 |
| 6.2 | 0.000 | 0.002 | 0.000 | 0.000 | 0.001 | 0.003 | 0.000 | 0.000 | 0.000 | 0.000 | 18 | 0.286 |
| 6.4 | 0.000 | 0.036 | 0.000 | 0.000 | 0.020 | 0.063 | 0.002 | 0.000 | 0.000 | 0.000 | 58 | 0.943 |
| 6.6 | 0.001 | 0.166 | 0.000 | 0.001 | 0.095 | 0.296 | 0.009 | 0.001 | 0.001 | 0.002 | 114 | 1.86 |
| 6.8 | 0.002 | 0.202 | 0.000 | 0.001 | 0.118 | 0.368 | 0.011 | 0.001 | 0.001 | 0.003 | 145 | 2.35 |
| 7.0 | 0.001 | 0.125 | 0.000 | 0.000 | 0.074 | 0.233 | 0.007 | 0.001 | 0.001 | 0.003 | 147 | 2.36 |
| 7.2 | 0.001 | 0.172 | 0.000 | 0.000 | 0.086 | 0.299 | 0.009 | 0.001 | 0.002 | 0.011 | 150 | 2.35 |
| 7.4 | 0.001 | 0.216 | 0.000 | 0.001 | 0.083 | 0.329 | 0.011 | 0.000 | 0.003 | 0.012 | 144 | 2.2 |
| 7.6 | 0.002 | 0.187 | 0.000 | 0.001 | 0.051 | 0.243 | 0.009 | 0.000 | 0.002 | 0.006 | 118 | 1.77 |
| 7.8 | 0.002 | 0.200 | 0.000 | 0.001 | 0.041 | 0.238 | 0.009 | 0.000 | 0.003 | 0.004 | 88.9 | 1.3 |
| 8.0 | 0.002 | 0.178 | 0.000 | 0.001 | 0.028 | 0.201 | 0.008 | 0.000 | 0.002 | 0.003 | 61 | 0.871 |
| 8.2 | 0.001 | 0.067 | 0.000 | 0.000 | 0.008 | 0.072 | 0.003 | 0.000 | 0.000 | 0.001 | 31.9 | 0.444 |
| 8.4 | 0.000 | 0.007 | 0.000 | 0.000 | 0.001 | 0.007 | 0.000 | 0.000 | 0.000 | 0.000 | 11 | 0.149 |
| 9.0 | 0.000 | 0.000 | 0.000 | 0.000 | 0.000 | 0.000 | 0.000 | 0.000 | 0.000 | 0.000 | 19.2 | 0.355 |
| 9.2 | 0.007 | 0.001 | 0.000 | 0.000 | 0.015 | 0.011 | 0.000 | 0.000 | 0.000 | 0.000 | 76.7 | 1.42 |
| 9.4 | 0.057 | 0.007 | 0.000 | 0.000 | 0.118 | 0.092 | 0.004 | 0.000 | 0.002 | 0.003 | 174 | 3.23 |
| 9.6 | 0.100 | 0.014 | 0.000 | 0.000 | 0.207 | 0.164 | 0.007 | 0.000 | 0.004 | 0.005 | 235 | 4.38 |
| 9.8 | 0.062 | 0.009 | 0.000 | 0.000 | 0.125 | 0.101 | 0.004 | 0.001 | 0.002 | 0.002 | 210 | 3.98 |
| 10.0 | 0.040 | 0.007 | 0.000 | 0.000 | 0.076 | 0.068 | 0.003 | 0.005 | 0.001 | 0.001 | 158 | 3.09 |
| 10.2 | 0.038 | 0.018 | 0.000 | 0.000 | 0.082 | 0.102 | 0.004 | 0.008 | 0.000 | 0.000 | 125 | 2.47 |
| 10.4 | 0.015 | 0.041 | 0.000 | 0.001 | 0.072 | 0.151 | 0.004 | 0.003 | 0.000 | 0.000 | 93.7 | 1.8 |
| 10.6 | 0.002 | 0.024 | 0.000 | 0.000 | 0.032 | 0.081 | 0.002 | 0.000 | 0.000 | 0.000 | 53.4 | 0.978 |
| 10.8 | 0.000 | 0.004 | 0.000 | 0.000 | 0.003 | 0.010 | 0.000 | 0.000 | 0.000 | 0.000 | 22.9 | 0.379 |
| 11.0 | 0.001 | 0.033 | 0.000 | 0.001 | 0.001 | 0.033 | 0.002 | 0.000 | 0.000 | 0.000 | 15.5 | 0.18 |
| 11.2 | 0.004 | 0.168 | 0.000 | 0.004 | 0.006 | 0.163 | 0.009 | 0.000 | 0.000 | 0.000 | 20.1 | 0.192 |
| 11.4 | 0.003 | 0.144 | 0.000 | 0.003 | 0.005 | 0.140 | 0.008 | 0.000 | 0.000 | 0.000 | 18.7 | 0.176 |
| 11.6 | 0.000 | 0.021 | 0.000 | 0.000 | 0.001 | 0.020 | 0.001 | 0.000 | 0.000 | 0.000 | 10.8 | 0.112 |
| 11.8 | 0.000 | 0.001 | 0.000 | 0.000 | 0.000 | 0.001 | 0.000 | 0.000 | 0.000 | 0.000 | 11.5 | 0.189 |
| 12.0 | 0.003 | 0.000 | 0.000 | 0.000 | 0.008 | 0.007 | 0.000 | 0.000 | 0.000 | 0.000 | 34.4 | 0.63 |
| 12.2 | 0.027 | 0.000 | 0.000 | 0.000 | 0.060 | 0.054 | 0.002 | 0.000 | 0.000 | 0.000 | 71.5 | 1.31 |
| 12.4 | 0.037 | 0.000 | 0.000 | 0.000 | 0.083 | 0.075 | 0.003 | 0.000 | 0.000 | 0.000 | 98.1 | 1.7 |
| 12.6 | 0.009 | 0.000 | 0.000 | 0.000 | 0.020 | 0.018 | 0.001 | 0.000 | 0.000 | 0.001 | 206 | 2.87 |
| 12.8 | 0.000 | 0.000 | 0.000 | 0.000 | 0.001 | 0.001 | 0.000 | 0.000 | 0.000 | 0.046 | 719 | 9.16 |
| 13.0 | 0.001 | 0.003 | 0.000 | 0.000 | 0.002 | 0.007 | 0.000 | 0.000 | 0.000 | 0.550 | 1720 | 21.7 |
| 13.2 | 0.003 | 0.008 | 0.000 | 0.000 | 0.005 | 0.018 | 0.001 | 0.000 | 0.000 | 1.222 | 2280 | 28.8 |
| 13.4 | 0.001 | 0.004 | 0.000 | 0.000 | 0.002 | 0.009 | 0.000 | 0.000 | 0.000 | 0.498 | 1660 | 20.9 |
| 13.6 | 0.000 | 0.000 | 0.000 | 0.000 | 0.000 | 0.001 | 0.000 | 0.000 | 0.000 | 0.037 | 655 | 8.26 |
| 20.0 | 0.000 | 0.001 | 0.000 | 0.000 | 0.003 | 0.000 | 0.000 | 0.000 | 0.000 | 0.000 | 62 | 1.19 |
| 20.2 | 0.000 | 0.028 | 0.002 | 0.000 | 0.088 | 0.008 | 0.001 | 0.000 | 0.000 | 0.000 | 212 | 4.07 |
| 20.4 | 0.000 | 0.153 | 0.011 | 0.002 | 0.488 | 0.044 | 0.005 | 0.000 | 0.000 | 0.003 | 403 | 7.71 |
| 20.6 | 0.000 | 0.173 | 0.012 | 0.002 | 0.555 | 0.050 | 0.005 | 0.000 | 0.001 | 0.004 | 422 | 8.09 |
| 20.8 | 0.000 | 0.038 | 0.003 | 0.000 | 0.121 | 0.011 | 0.001 | 0.000 | 0.000 | 0.001 | 256 | 4.91 |
| 21.0 | 0.000 | 0.004 | 0.000 | 0.000 | 0.011 | 0.001 | 0.000 | 0.000 | 0.000 | 0.000 | 157 | 3.02 |
| 21.2 | 0.000 | 0.057 | 0.003 | 0.001 | 0.136 | 0.018 | 0.002 | 0.000 | 0.001 | 0.001 | 260 | 4.98 |
| 21.4 | 0.000 | 0.234 | 0.013 | 0.002 | 0.555 | 0.075 | 0.008 | 0.001 | 0.002 | 0.003 | 411 | 7.9 |
| 21.6 | 0.000 | 0.180 | 0.010 | 0.002 | 0.429 | 0.058 | 0.006 | 0.002 | 0.001 | 0.002 | 374 | 7.2 |
| 21.8 | 0.000 | 0.028 | 0.001 | 0.000 | 0.066 | 0.009 | 0.001 | 0.000 | 0.000 | 0.000 | 187 | 3.61 |
| 22.0 | 0.000 | 0.001 | 0.000 | 0.000 | 0.002 | 0.000 | 0.000 | 0.000 | 0.000 | 0.000 | 51.7 | 0.998 |
| 26.4 | 0.013 | 0.000 | 0.000 | 0.000 | 0.012 | 0.004 | 0.000 | 0.000 | 0.000 | 0.000 | 134 | 2.5 |
| 26.6 | 0.176 | 0.001 | 0.004 | 0.002 | 0.161 | 0.047 | 0.006 | 0.000 | 0.000 | 0.000 | 339 | 6.33 |
| 26.8 | 0.433 | 0.002 | 0.009 | 0.005 | 0.398 | 0.114 | 0.014 | 0.001 | 0.001 | 0.001 | 469 | 8.76 |
| 27.0 | 0.200 | 0.001 | 0.004 | 0.002 | 0.184 | 0.053 | 0.006 | 0.000 | 0.000 | 0.000 | 355 | 6.64 |
| 27.2 | 0.018 | 0.000 | 0.000 | 0.000 | 0.016 | 0.005 | 0.001 | 0.000 | 0.000 | 0.000 | 148 | 2.76 |
| 27.4 | 0.000 | 0.000 | 0.000 | 0.000 | 0.000 | 0.000 | 0.000 | 0.000 | 0.000 | 0.000 | 34.6 | 0.646 |
| 27.8 | 0.000 | 0.005 | 0.000 | 0.000 | 0.007 | 0.002 | 0.000 | 0.000 | 0.000 | 0.000 | 35.8 | 0.678 |
| 28.0 | 0.000 | 0.054 | 0.000 | 0.002 | 0.079 | 0.019 | 0.002 | 0.000 | 0.000 | 0.000 | 82.8 | 1.57 |
| 28.2 | 0.000 | 0.104 | 0.000 | 0.004 | 0.153 | 0.036 | 0.004 | 0.000 | 0.000 | 0.000 | 104 | 1.97 |
| 28.4 | 0.000 | 0.034 | 0.000 | 0.001 | 0.050 | 0.012 | 0.001 | 0.000 | 0.000 | 0.000 | 70.7 | 1.34 |
| 28.6 | 0.000 | 0.002 | 0.000 | 0.000 | 0.003 | 0.001 | 0.000 | 0.000 | 0.000 | 0.000 | 26 | 0.491 |
| 30.6 | 0.001 | 0.000 | 0.000 | 0.000 | 0.001 | 0.000 | 0.000 | 0.000 | 0.000 | 0.000 | 20.6 | 0.384 |
| 30.8 | 0.019 | 0.000 | 0.002 | 0.000 | 0.018 | 0.006 | 0.001 | 0.000 | 0.000 | 0.000 | 68.5 | 1.28 |
| 31.0 | 0.102 | 0.000 | 0.009 | 0.000 | 0.096 | 0.031 | 0.004 | 0.000 | 0.000 | 0.000 | 123 | 2.29 |
| 31.2 | 0.093 | 0.000 | 0.008 | 0.000 | 0.088 | 0.028 | 0.003 | 0.000 | 0.000 | 0.000 | 119 | 2.21 |
| 31.4 | 0.014 | 0.000 | 0.001 | 0.000 | 0.013 | 0.004 | 0.001 | 0.000 | 0.000 | 0.000 | 62.1 | 1.16 |
| 31.6 | 0.000 | 0.000 | 0.000 | 0.000 | 0.000 | 0.000 | 0.000 | 0.000 | 0.000 | 0.000 | 17.5 | 0.327 |

The peaks at 1.5 keV are below. A peak's place in LAK is the energy that has the same share of the electrons above it.

| Phase | Binding energy (eV) | In LAK (eV) | Height (b/eV per atom) | Made of |
| --- | --- | --- | --- | --- |
| InN5O14 | 0.2 ± <0.1 | 0.2 | 59 | O p 59%, In d 35% |
| InN5O14 | 1.4 ± <0.1 | 1.4 | 74 | O p 85%, In d 12% |
| InN5O14 | 2.6 ± <0.1 | 2.6 | 48.6 | O p 37%, In d 30%, In p 27% |
| InN5O14 | 4.7 ± 0.1 | 4.6 | 38.2 | In s 63%, O s 20%, O p 15% |
| InN5O14 | 5.5 ± <0.1 | 5.5 | 20.2 | O p 91% |
| InN5O14 | 7.2 ± 0.1 | 7.3 | 150 | O s 60%, In d 18%, O p 16% |
| InN5O14 | 9.6 ± 0.3 | 9.9 | 235 | O s 67%, N s 23% |
| InN5O14 | 11.3 ± <0.1 | 11.3 | 20.7 | O p 44%, N p 23%, O s 21% |
| InN5O14 | 13.2 ± 0.2 | 13.4 | 2280 | In d 100% |
| InN5O14 | 20.5 ± 0.4 | 20.9 | 444 | O s 96% |
| InN5O14 | 21.5 ± 0.4 | 21.9 | 422 | O s 96% |
| InN5O14 | 26.8 ± 0.4 | 27.2 | 469 | O s 56%, N s 42% |
| InN5O14 | 28.2 ± 0.4 | 28.6 | 104 | O s 96% |
| InN5O14 | 31.1 ± 0.5 | 31.6 | 130 | O s 57%, N s 42% |

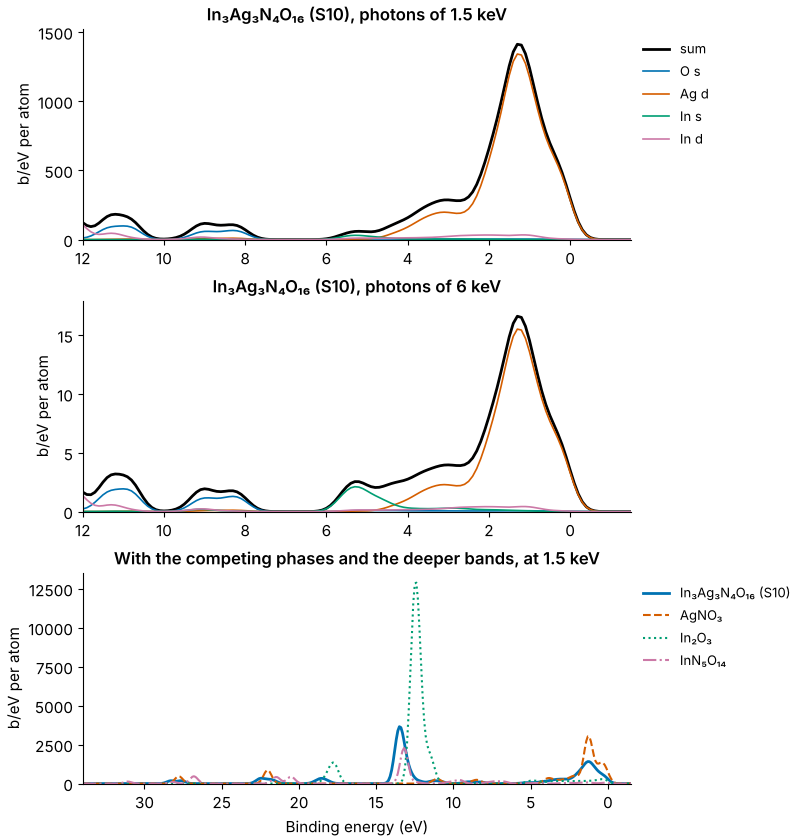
The valence photoemission of In3Ag3N4O16 (S10) in r²SCAN without spin–orbit coupling, by orbital at two photon energies, and beside its competing phases. Each crystal's energies are counted from its own valence top, or Fermi level if it has no gap, and lines are drawn 0.6 eV wide. The first two panels are scaled to the upper band, so a deeper peak may run off them.


Each is the whole time from the start to the converged result. Like runs can differ several times over from one machine to another.

```
```

## X-ray absorption at the K edges of In3Ag3N4O16, polymorph S10

At a K edge an X-ray lifts a 1s electron into the empty states that have p character at the same atom. The edge's place follows the atom's charge, and its shape the neighbours' arrangement, so it is a fingerprint of the site that needs no long-range order. An electron-loss spectrum at small angles has the same shape.

The hole pulls those states down, so it is put in. For each absorbing site a supercell is converged in r²SCAN at a cutoff of 450 eV, with the atoms held and one electron taken from that atom's 1s shell. With that density held, many more bands are found on a mesh at least as fine, and VASP sums the dipole transitions into the imaginary permittivity ε₂. It prints that multiplied by the factor CH_AMPLIFICATION, and the cross-section is σ = ωε₂V/c, with V the supercell's volume.

A transition's energy is the cost of making the hole, plus the empty level's own energy, which in a metal is counted from the Fermi level. That holds a constant of the absorber's PAW file, so only differences between crystals have meaning. The absorbing atom can have a fuller PAW file than the others, with its hole or without, so one supercell's energy and count of electrons can differ from one absorbing element to the next. The holes are made on sites that are picked to differ in the ground state's core levels and in neighbours, and each stands for the sites that are most like it in both. Quadrupole transitions, spin–orbit coupling, vibrations, multiplets and the hole's lifetime are left out.

Polymorph S10 has the space group P1 and 26 atoms in its cell.

For reference, AgNO3, In2O3 and InN5O14 are relaxed in the same way and put through the same calculation. They made up the lowest mixture of competing phases at 0 K in the learned potential of the structure search. DFT may favour another mixture, so a sample that split could hold other phases, with other spectra.

### In3Ag3N4O16, polymorph S10

Within 0.02 Å its space group is P1, and its cell of 26 atoms has these vectors in Å, which fix x, y and z: a₁ = (3.3842, 0.0026, -0.0132); a₂ = (-1.5561, 9.2765, -0.0064); a₃ = (-1.6316, -0.8597, 10.2273). Each atom's number in VASP's tables for this cell (a supercell has its own), its site and its fractional coordinates are:

(This output is printed above, under “Core-level photoemission of In3Ag3N4O16, polymorph S10”.)

(This table is printed above, under “NMR shieldings of In3Ag3N4O16, polymorph S10”.)

Its holes are made in a supercell of 78 atoms, in which a hole's images lie at least 10.2 Å away. The electron leaves the cell, whose charge a uniform background cancels.

With this electronic permittivity, from r²SCAN for independent particles, the images' energy is 0.546 eV.

```
  frequency dependent      REAL DIELECTRIC FUNCTION (independent particle, no local field effects) density-density
     E(ev)        X           Y           Z
  ------------------------------------------------
    0.000000    3.358802    4.384880    3.788318
```

Only the diagonal is shown and used.

A hole in N2's 1s shell, on a 3×2×3 mesh. The hole pulls an empty level down to the valence top or below it, and the gap, which is negative if an empty level of one spin lies under a filled one of the other, goes from 1.84 to 0.06 eV. Electrons flow into that level, and the charge may spread. The settings with the hole are below, and then the last cycles without it and with it.

(This output is printed above, under “Core-level photoemission of In3Ag3N4O16, polymorph S10”.)

The transitions use 784 bands on a 3×3×3 mesh, and are amplified 6000 times. These are VASP's rows round the strongest, with the energy in eV on its own scale and ε₂ along xx, yy and zz, cut of the off-diagonal columns, which aren't used:

```
    386.964062808919      0.648273185948      0.023506143364      0.218601427073
    386.985903567641      1.135317946044      0.045652518388      0.387111212229
    387.007744326362      2.501770701848      0.116849939680      0.878431119222
    387.029585085084      6.761426362050      0.339806460503      2.418980272819
    387.051425843805     15.731888316257      0.805694974779      5.660749624748
    387.073266602527     26.713268618643      1.374821819897      9.629142601815
    387.095107361248     31.833966559178      1.641772598929     11.485050834501
    387.116948119969     26.404173929490      1.363738911919      9.532678284804
    387.138788878691     15.208649654057      0.786503353949      5.494343898757
    387.160629637412      6.076714750036      0.314616231367      2.196712145046
    387.182470396134      1.682857705602      0.087221314424      0.608737812691
    387.204311154855      0.322784616305      0.016746196773      0.116835442035
    387.226151913577      0.042853205024      0.002225273399      0.015521166282
```

In the strongest row the mean of xx, yy and zz is 15, so before any further broadening σ = 387.1 eV × (15/6000) × 963 Å³/(ħc = 1973.3 eV Å) = 47.2 Mb, as 1 Å² is 100 Mb. The table's scale differs from the bands' by a constant, and on theirs that row is at 2.37 eV.

With the PAW file's arbitrary constant, the hole changes the energy by (-921.043) − (-842.638) = -78.405 eV, and the lowest empty level is at 2.353 eV. So on the scale with that constant, which isn't the photon's energy, the transitions begin at -76.052 eV. This site stands for N1, N2.

A hole in N3's 1s shell, on a 3×2×3 mesh. The hole pulls an empty level down to the valence top or below it, and the gap, which is negative if an empty level of one spin lies under a filled one of the other, goes from 1.84 to 0.05 eV. Electrons flow into that level, and the charge may spread. The settings with the hole are below, and then the last cycles without it and with it.

(This output is printed above, under “Core-level photoemission of In3Ag3N4O16, polymorph S10”.)

The transitions use 784 bands on a 3×3×3 mesh, and are amplified 6000 times. These are VASP's rows round the strongest, with the energy in eV on its own scale and ε₂ along xx, yy and zz, cut of the off-diagonal columns, which aren't used:

```
    386.900905478616      0.493529675191      0.008601200879      0.132833869804
    386.922735777717      1.357844573347      0.022203118033      0.359919436238
    386.944566076818      3.591467280113      0.053019119829      0.927566592678
    386.966396375919      8.866570799940      0.120285716564      2.241083998496
    386.988226675020     18.222340183003      0.237088182802      4.555670907736
    387.010056974122     28.393921884734      0.364333337917      7.070648046178
    387.031887273223     32.014725711287      0.410035159752      7.965187929523
    387.053717572324     25.603819790984      0.328803573614      6.371205528539
    387.075547871425     14.393751278081      0.185648795864      3.583128596497
    387.097378170526      5.660239982270      0.073369338480      1.409488545302
    387.119208469628      1.551970067688      0.020221971195      0.386519309200
    387.141038768729      0.295982199576      0.003876894696      0.073710561315
    387.162869067830      0.039187326943      0.000515958903      0.009756809669
```

In the strongest row the mean of xx, yy and zz is 13.5, so before any further broadening σ = 387.0 eV × (13.5/6000) × 963 Å³/(ħc = 1973.3 eV Å) = 42.4 Mb, as 1 Å² is 100 Mb. The table's scale differs from the bands' by a constant, and on theirs that row is at 2.31 eV.

With the PAW file's arbitrary constant, the hole changes the energy by (-920.682) − (-842.638) = -78.044 eV, and the lowest empty level is at 2.287 eV. So on the scale with that constant, which isn't the photon's energy, the transitions begin at -75.757 eV. This site stands for N3.

A hole in N4's 1s shell, on a 3×2×3 mesh. The hole pulls an empty level down to the valence top or below it, and the gap, which is negative if an empty level of one spin lies under a filled one of the other, goes from 1.84 to 0.05 eV. Electrons flow into that level, and the charge may spread. The settings with the hole are below, and then the last cycles without it and with it.

(This output is printed above, under “Core-level photoemission of In3Ag3N4O16, polymorph S10”.)

The transitions use 784 bands on a 3×3×3 mesh, and are amplified 6000 times. These are VASP's rows round the strongest, with the energy in eV on its own scale and ε₂ along xx, yy and zz, cut of the off-diagonal columns, which aren't used:

```
    386.899008742963      0.468376853076      0.011211271585      0.141074946506
    386.920826306135      0.995162986946      0.024074258600      0.297333329572
    386.942643869308      2.167179280437      0.053297432744      0.644413711128
    386.964461432481      5.457130334927      0.136075135317      1.623357232454
    386.986278995653     12.964870171815      0.325330966321      3.861680939744
    387.008096558826     23.684801376966      0.596087621189      7.057083090296
    387.029914121999     30.813562295447      0.777213313857      9.178699521607
    387.051731685172     27.972432211552      0.707105256950      8.328020186338
    387.073549248344     17.636667610863      0.446879046031      5.247547391949
    387.095366811517      7.717450685463      0.196034307824      2.294700169945
    387.117184374690      2.343873130964      0.059693276958      0.696459936970
    387.139001937863      0.494124701219      0.012617887977      0.146728706083
    387.160819501035      0.072298942827      0.001851152068      0.021455572596
```

In the strongest row the mean of xx, yy and zz is 13.6, so before any further broadening σ = 387.0 eV × (13.6/6000) × 963 Å³/(ħc = 1973.3 eV Å) = 42.8 Mb, as 1 Å² is 100 Mb. The table's scale differs from the bands' by a constant, and on theirs that row is at 2.30 eV.

With the PAW file's arbitrary constant, the hole changes the energy by (-920.691) − (-842.638) = -78.053 eV, and the lowest empty level is at 2.301 eV. So on the scale with that constant, which isn't the photon's energy, the transitions begin at -75.752 eV. This site stands for N4.

A hole in O1's 1s shell, on a 3×2×3 mesh. The settings with the hole are below, and then the last cycles without it and with it.

(This output is printed above, under “Core-level photoemission of In3Ag3N4O16, polymorph S10”.)

The transitions use 784 bands on a 3×3×3 mesh, and are amplified 10000 times. These are VASP's rows round the strongest, with the energy in eV on its own scale and ε₂ along xx, yy and zz, cut of the off-diagonal columns, which aren't used:

```
    517.589397066356      0.013931831109      0.000609396594      0.005059072468
    517.611610319865      0.112259282996      0.004912399539      0.040761523710
    517.633823573375      0.610789289217      0.026739562054      0.221760442594
    517.656036826885      2.244119101143      0.098290590901      0.814708590065
    517.678250080394      5.568201157735      0.244003221947      2.021316801122
    517.700463333904      9.330959160241      0.409102916639      3.386946559345
    517.722676587413     10.561028768710      0.463285468948      3.833103520867
    517.744889840923      8.073819431806      0.354378636165      2.930120531705
    517.767103094433      4.169335554754      0.183109346773      1.512988012279
    517.789316347942      1.454418556987      0.063914069622      0.527740567963
    517.811529601452      0.342739220493      0.015070980806      0.124353428522
    517.833742854961      0.054563763295      0.002400815787      0.019795287425
    517.855956108471      0.005868434125      0.000258379801      0.002128845358
```

In the strongest row the mean of xx, yy and zz is 4.95, so before any further broadening σ = 517.7 eV × (4.95/10000) × 963 Å³/(ħc = 1973.3 eV Å) = 12.5 Mb, as 1 Å² is 100 Mb. The table's scale differs from the bands' by a constant, and on theirs that row is at 3.02 eV.

With the PAW file's arbitrary constant, the hole changes the energy by (-970.732) − (-842.694) = -128.038 eV, and the lowest empty level is at 3.011 eV. So on the scale with that constant, which isn't the photon's energy, the transitions begin at -125.027 eV. This site stands for O1.

A hole in O2's 1s shell, on a 3×2×3 mesh. The settings with the hole are below, and then the last cycles without it and with it.

(This output is printed above, under “Core-level photoemission of In3Ag3N4O16, polymorph S10”.)

The transitions use 784 bands on a 3×3×3 mesh, and are amplified 10000 times. These are VASP's rows round the strongest, with the energy in eV on its own scale and ε₂ along xx, yy and zz, cut of the off-diagonal columns, which aren't used:

```
    521.315973682256      0.906675373416      0.120747761437      0.032945856633
    521.337565655473      1.358082891453      0.127330166986      0.047614822389
    521.359157628690      1.642106312526      0.151255591829      0.051032082091
    521.380749601907      1.802066503945      0.192968037499      0.043747945269
    521.402341575125      1.970096510322      0.300782840883      0.037274802939
    521.423933548342      2.097486441584      0.509431194760      0.038380871727
    521.445525521559      2.018087513118      0.761924553816      0.042569011870
    521.467117494776      1.650345477882      0.940134210101      0.041362866509
    521.488709467993      1.117594633667      1.012725828428      0.031809113966
    521.510301441210      0.685922780328      1.031715004448      0.018981501124
    521.531893414427      0.523343625386      0.993675656699      0.009726945651
    521.553485387644      0.573382565948      0.879484363863      0.006441821788
    521.575077360861      0.666711950867      0.736302645052      0.007239705995
```

In the strongest row the mean of xx, yy and zz is 0.941, so before any further broadening σ = 521.4 eV × (0.941/10000) × 963 Å³/(ħc = 1973.3 eV Å) = 2.39 Mb, as 1 Å² is 100 Mb. The table's scale differs from the bands' by a constant, and on theirs that row is at 6.74 eV.

With the PAW file's arbitrary constant, the hole changes the energy by (-973.153) − (-842.605) = -130.548 eV, and the lowest empty level is at 3.854 eV. So on the scale with that constant, which isn't the photon's energy, the transitions begin at -126.693 eV. This site stands for O2, O4.

A hole in O5's 1s shell, on a 3×2×3 mesh. The settings with the hole are below, and then the last cycles without it and with it.

(This output is printed above, under “Core-level photoemission of In3Ag3N4O16, polymorph S10”.)

The transitions use 784 bands on a 3×3×3 mesh, and are amplified 10000 times. These are VASP's rows round the strongest, with the energy in eV on its own scale and ε₂ along xx, yy and zz, cut of the off-diagonal columns, which aren't used:

```
    517.734635514934      0.004080623290      0.000257230108      0.002097236101
    517.756781418951      0.038467207689      0.002424478002      0.019764272780
    517.778927322968      0.246006738069      0.015502735979      0.126359107674
    517.801073226986      1.067367677684      0.067252898970      0.548080208042
    517.823219131003      3.141937058500      0.197939397234      1.612873736058
    517.845365035020      6.274658165390      0.395243832229      3.220098638346
    517.867510939037      8.501038461883      0.535414300647      4.361458406585
    517.889656843055      7.812885263990      0.492011473463      4.007349534846
    517.911802747072      4.870412872449      0.306674943254      2.497490085867
    517.933948651089      2.059124614546      0.129642332422      1.055649413687
    517.956094555106      0.590338968557      0.037163813907      0.302583344068
    517.978240459124      0.114750625796      0.007223228457      0.058804815190
    518.000386363141      0.015120677537      0.000951716771      0.007747317264
```

In the strongest row the mean of xx, yy and zz is 4.47, so before any further broadening σ = 517.9 eV × (4.47/10000) × 963 Å³/(ħc = 1973.3 eV Å) = 11.3 Mb, as 1 Å² is 100 Mb. The table's scale differs from the bands' by a constant, and on theirs that row is at 3.16 eV.

With the PAW file's arbitrary constant, the hole changes the energy by (-970.696) − (-842.684) = -128.012 eV, and the lowest empty level is at 3.164 eV. So on the scale with that constant, which isn't the photon's energy, the transitions begin at -124.848 eV. This site stands for O5, O8, O12, O16.

A hole in O7's 1s shell, on a 3×2×3 mesh. The settings with the hole are below, and then the last cycles without it and with it.

(This output is printed above, under “Core-level photoemission of In3Ag3N4O16, polymorph S10”.)

The transitions use 784 bands on a 3×3×3 mesh, and are amplified 10000 times. These are VASP's rows round the strongest, with the energy in eV on its own scale and ε₂ along xx, yy and zz, cut of the off-diagonal columns, which aren't used:

```
    517.721733714641      0.005943816152      0.000211282509      0.002161370316
    517.743847419180      0.052829974244      0.001878264010      0.019207911130
    517.765961123720      0.318013858568      0.011308440654      0.115605648065
    517.788074828260      1.296545617600      0.046113393247      0.471250103792
    517.810188532800      3.580394310695      0.127366335901      1.301135749467
    517.832302237340      6.697302551489      0.238292221511      2.433421197731
    517.854415941880      8.486311904565      0.302006580472      3.082901149948
    517.876529646420      7.284691649290      0.259296724379      2.645896020952
    517.898643350959      4.236414568486      0.150825004481      1.538434231717
    517.920757055499      1.669173490636      0.059438193817      0.606036666714
    517.942870760039      0.445594027279      0.015870568583      0.161752859244
    517.964984464579      0.080598965745      0.002871249420      0.029252009382
    517.987098169119      0.009878414521      0.000351978303      0.003584476830
```

In the strongest row the mean of xx, yy and zz is 3.96, so before any further broadening σ = 517.9 eV × (3.96/10000) × 963 Å³/(ħc = 1973.3 eV Å) = 10 Mb, as 1 Å² is 100 Mb. The table's scale differs from the bands' by a constant, and on theirs that row is at 3.15 eV.

With the PAW file's arbitrary constant, the hole changes the energy by (-970.697) − (-842.663) = -128.034 eV, and the lowest empty level is at 3.150 eV. So on the scale with that constant, which isn't the photon's energy, the transitions begin at -124.884 eV. This site stands for O7.

A hole in O9's 1s shell, on a 3×2×3 mesh. The settings with the hole are below, and then the last cycles without it and with it.

(This output is printed above, under “Core-level photoemission of In3Ag3N4O16, polymorph S10”.)

The transitions use 784 bands on a 3×3×3 mesh, and are amplified 10000 times. These are VASP's rows round the strongest, with the energy in eV on its own scale and ε₂ along xx, yy and zz, cut of the off-diagonal columns, which aren't used:

```
    517.252547119251      0.016206849578      0.000216696294      0.003432755093
    517.274795464140      0.112468139989      0.001043768179      0.023803784768
    517.297043809029      0.595952735363      0.005473766837      0.126256956749
    517.319292153918      2.157716506813      0.019902932062      0.457531988161
    517.341540498807      5.325174521858      0.049381387809      1.130235745695
    517.363788843697      8.963202128901      0.083610136344      1.904294649451
    517.386037188586     10.293388214298      0.096635208242      2.189221554957
    517.408285533475      8.066534023732      0.076244238205      1.717507099079
    517.430533878364      4.313215266223      0.041054738097      0.919404371987
    517.452782223253      1.573044467303      0.015079181506      0.335696646792
    517.475030568142      0.391063814908      0.003775087332      0.083551410597
    517.497278913031      0.066219029694      0.000643598875      0.014163870012
    517.519527257921      0.007630493466      0.000074645170      0.001633923012
```

In the strongest row the mean of xx, yy and zz is 4.19, so before any further broadening σ = 517.4 eV × (4.19/10000) × 963 Å³/(ħc = 1973.3 eV Å) = 10.6 Mb, as 1 Å² is 100 Mb. The table's scale differs from the bands' by a constant, and on theirs that row is at 2.68 eV.

With the PAW file's arbitrary constant, the hole changes the energy by (-970.009) − (-842.683) = -127.326 eV, and the lowest empty level is at 2.669 eV. So on the scale with that constant, which isn't the photon's energy, the transitions begin at -124.657 eV. This site stands for O6, O9.

A hole in O10's 1s shell, on a 3×2×3 mesh. The settings with the hole are below, and then the last cycles without it and with it.

(This output is printed above, under “Core-level photoemission of In3Ag3N4O16, polymorph S10”.)

The transitions use 784 bands on a 3×3×3 mesh, and are amplified 10000 times. These are VASP's rows round the strongest, with the energy in eV on its own scale and ε₂ along xx, yy and zz, cut of the off-diagonal columns, which aren't used:

```
    517.151557849099      0.059311464508      0.004977236725      0.015999212532
    517.173819612980      0.208673129477      0.004988647861      0.052379486443
    517.196081376861      0.914822095675      0.009709934890      0.226528162988
    517.218343140743      2.958274207214      0.026943471203      0.731883076376
    517.240604904624      6.584951570905      0.059071489519      1.629790691847
    517.262866668505     10.052213414551      0.090360605843      2.489375588677
    517.285128432387     10.545342360258      0.095232711975      2.613180946753
    517.307390196268      7.618391721409      0.069171982888      1.889194001080
    517.329651960150      3.795341623270      0.034657795685      0.941862177752
    517.351913724031      1.304221595042      0.011977993074      0.323908424167
    517.374175487912      0.308895411070      0.002852298162      0.076774889034
    517.396437251794      0.050333298618      0.000467038743      0.012519712776
    517.418699015675      0.005628711192      0.000052446645      0.001401093229
```

In the strongest row the mean of xx, yy and zz is 4.42, so before any further broadening σ = 517.3 eV × (4.42/10000) × 963 Å³/(ħc = 1973.3 eV Å) = 11.1 Mb, as 1 Å² is 100 Mb. The table's scale differs from the bands' by a constant, and on theirs that row is at 2.58 eV.

With the PAW file's arbitrary constant, the hole changes the energy by (-970.020) − (-842.681) = -127.339 eV, and the lowest empty level is at 2.564 eV. So on the scale with that constant, which isn't the photon's energy, the transitions begin at -124.775 eV. This site stands for O3, O10.

A hole in O11's 1s shell, on a 3×2×3 mesh. The settings with the hole are below, and then the last cycles without it and with it.

(This output is printed above, under “Core-level photoemission of In3Ag3N4O16, polymorph S10”.)

The transitions use 784 bands on a 3×3×3 mesh, and are amplified 10000 times. These are VASP's rows round the strongest, with the energy in eV on its own scale and ε₂ along xx, yy and zz, cut of the off-diagonal columns, which aren't used:

```
    524.486338732353      0.309074304515      0.185446507594      0.314073049716
    524.507921809521      0.406725695540      0.227021967709      0.391022641797
    524.529504886690      0.529869309471      0.244577640085      0.417471763948
    524.551087963858      0.807654916933      0.259251889850      0.394513087486
    524.572671041026      1.397623533051      0.279372841490      0.339215706840
    524.594254118195      2.190730345671      0.291805368952      0.278443317954
    524.615837195363      2.656804138803      0.278514021043      0.231792072286
    524.637420272532      2.368588085167      0.239695563144      0.213036529761
    524.659003349700      1.567170558189      0.201938444049      0.238547738000
    524.680586426868      0.830365546427      0.193086195637      0.307345162759
    524.702169504037      0.432351837015      0.217365718769      0.380917162792
    524.723752581205      0.296525210624      0.265704363600      0.406160638782
    524.745335658374      0.288527868064      0.327069193774      0.365438811418
```

In the strongest row the mean of xx, yy and zz is 1.06, so before any further broadening σ = 524.6 eV × (1.06/10000) × 963 Å³/(ħc = 1973.3 eV Å) = 2.7 Mb, as 1 Å² is 100 Mb. The table's scale differs from the bands' by a constant, and on theirs that row is at 9.91 eV.

With the PAW file's arbitrary constant, the hole changes the energy by (-972.962) − (-842.607) = -130.355 eV, and the lowest empty level is at 3.905 eV. So on the scale with that constant, which isn't the photon's energy, the transitions begin at -126.450 eV. This site stands for O11, O14.

A hole in O13's 1s shell, on a 3×2×3 mesh. The settings with the hole are below, and then the last cycles without it and with it.

(This output is printed above, under “Core-level photoemission of In3Ag3N4O16, polymorph S10”.)

The transitions use 784 bands on a 3×3×3 mesh, and are amplified 10000 times. These are VASP's rows round the strongest, with the energy in eV on its own scale and ε₂ along xx, yy and zz, cut of the off-diagonal columns, which aren't used:

```
    521.143358538757      0.044485377087      0.716504326925      1.093496871449
    521.165597322478      0.044463258332      0.761894566174      0.998798569083
    521.187836106200      0.070915054115      1.425020275653      1.117933052835
    521.210074889921      0.145391520849      3.079318638646      1.663329481889
    521.232313673642      0.263282797167      5.518596490374      2.598357562141
    521.254552457364      0.382500698239      7.778808234006      3.609641545484
    521.276791241085      0.446395214836      8.698526813097      4.224607772232
    521.299030024806      0.428282948265      7.878344081031      4.117465338471
    521.321268808528      0.372780488742      6.279481690858      3.520635575879
    521.343507592249      0.375287605359      5.553537045280      3.157737673266
    521.365746375971      0.479432493433      6.427586199913      3.479472232530
    521.387985159692      0.607202493726      7.883795993692      4.093254196163
    521.410223943413      0.637130845336      8.107327419466      4.158803436187
```

In the strongest row the mean of xx, yy and zz is 4.46, so before any further broadening σ = 521.3 eV × (4.46/10000) × 963 Å³/(ħc = 1973.3 eV Å) = 11.3 Mb, as 1 Å² is 100 Mb. The table's scale differs from the bands' by a constant, and on theirs that row is at 6.57 eV.

With the PAW file's arbitrary constant, the hole changes the energy by (-970.122) − (-842.667) = -127.455 eV, and the lowest empty level is at 2.715 eV. So on the scale with that constant, which isn't the photon's energy, the transitions begin at -124.740 eV. This site stands for O13, O15.

A hole in Ag1's 1s shell, on a 3×2×3 mesh. The settings with the hole are below, and then the last cycles without it and with it.

```
ENCUT = 450
LREAL = Auto
NBANDS = 253
ISMEAR = 0
SIGMA = 0.03
NELECT = 482.0
METAGGA = R2SCAN
ICORELEVEL = 2
CLNT = 3
CLN = 1
CLL = 0
CLZ = 1

       N       E                     dE             d eps       ncg     rms          rms(c)
DAV:   7    -0.840515439374E+03    0.32002E-04   -0.11717E-03  5608   0.106E-01    0.583E-02
DAV:   8    -0.840515390842E+03    0.48532E-04   -0.18255E-04  3392   0.543E-02
   1 F= -.84051539E+03 E0= -.84051539E+03  d E =-.174622E-11
the core state eigenenergies are
  61-  1s -25426.6569  2s  -3760.0405  2p  -3377.7081  3s   -692.8510  3p   -566.0184
       3d   -365.9473

       N       E                     dE             d eps       ncg     rms          rms(c)
DAV:  14    -0.830243468532E+03   -0.78972E-05   -0.84486E-04  6288   0.823E-02    0.405E-02
DAV:  15    -0.830243453395E+03    0.15138E-04   -0.85913E-05  2960   0.327E-02
   1 F= -.83024345E+03 E0= -.83024345E+03  d E =-.682852E-27
```

The transitions use 784 bands on a 3×3×3 mesh, and are amplified 2e+07 times. These are VASP's rows round the strongest, with the energy in eV on its own scale and ε₂ along xx, yy and zz, cut of the off-diagonal columns, which aren't used:

```
  25332.842004513561      0.129962907293      0.676580752272      0.649693091508
  25332.867560115919      0.112290734295      0.708488253422      0.645717162804
  25332.893115718278      0.098915063011      0.825875041813      0.645566323645
  25332.918671320640      0.096627476576      0.995479207252      0.710794222207
  25332.944226922998      0.106485175152      1.135445779591      0.880762158650
  25332.969782525357      0.117171376894      1.220183962317      1.059697192720
  25332.995338127716      0.120631475090      1.251520168934      1.157841823128
  25333.020893730074      0.118949955925      1.210277688128      1.129549494954
  25333.046449332433      0.113501010430      1.099006969017      0.931555071083
  25333.072004934795      0.105148780627      0.953054151573      0.675772112851
  25333.097560537153      0.101124780678      0.796503928781      0.541893469171
  25333.123116139512      0.108794228570      0.619922705647      0.517626329161
  25333.148671741870      0.123903843350      0.462699247966      0.502110062456
```

In the strongest row the mean of xx, yy and zz is 0.843, so before any further broadening σ = 25333.0 eV × (0.843/2e+07) × 963 Å³/(ħc = 1973.3 eV Å) = 0.0521 Mb, as 1 Å² is 100 Mb. The table's scale differs from the bands' by a constant, and on theirs that row is at 11.27 eV.

With the PAW file's arbitrary constant, the hole changes the energy by (-830.243) − (-840.515) = 10.272 eV, and the lowest empty level is at 4.075 eV. So on the scale with that constant, which isn't the photon's energy, the transitions begin at 14.347 eV. This site stands for Ag1, Ag2.

A hole in Ag3's 1s shell, on a 3×2×3 mesh. The settings with the hole are below, and then the last cycles without it and with it.

```
ENCUT = 450
LREAL = Auto
NBANDS = 253
ISMEAR = 0
SIGMA = 0.03
NELECT = 482.0
METAGGA = R2SCAN
ICORELEVEL = 2
CLNT = 3
CLN = 1
CLL = 0
CLZ = 1

       N       E                     dE             d eps       ncg     rms          rms(c)
DAV:   7    -0.840515374192E+03   -0.21484E-04   -0.11651E-03  6448   0.109E-01    0.521E-02
DAV:   8    -0.840515368759E+03    0.54326E-05   -0.10068E-04  2960   0.604E-02
   1 F= -.84051537E+03 E0= -.84051537E+03  d E =-.303941E-18
the core state eigenenergies are
  61-  1s -25426.8891  2s  -3760.2781  2p  -3377.9451  3s   -693.0925  3p   -566.2599
       3d   -366.1886

       N       E                     dE             d eps       ncg     rms          rms(c)
DAV:  13    -0.830039445054E+03    0.13108E-03   -0.31409E-04  4194   0.808E-02    0.652E-02
DAV:  14    -0.830039412136E+03    0.32917E-04   -0.67460E-04  5520   0.715E-02
   1 F= -.83003941E+03 E0= -.83003941E+03  d E =-.486312E-28
```

The transitions use 784 bands on a 3×3×3 mesh, and are amplified 2e+07 times. These are VASP's rows round the strongest, with the energy in eV on its own scale and ε₂ along xx, yy and zz, cut of the off-diagonal columns, which aren't used:

```
  25330.641700334869      0.230690710033      0.024990838696      0.234892584433
  25330.667258739290      0.176834484432      0.036137528360      0.442889556019
  25330.692817143707      0.251065062722      0.080081595854      0.598407079654
  25330.718375548127      0.556978789661      0.177891720539      0.627888246077
  25330.743933952548      1.055408249888      0.321284430162      0.623322260185
  25330.769492356965      1.487089615819      0.430885897722      0.678922061527
  25330.795050761386      1.540564983756      0.414319101027      0.771380318057
  25330.820609165807      1.225476310651      0.298398558056      0.882310038757
  25330.846167570224      0.804868210006      0.188459254520      1.080657721585
  25330.871725974645      0.457689737508      0.142889593694      1.363184415287
  25330.897284379065      0.237911138970      0.157700341938      1.500294657122
  25330.922842783482      0.130462424426      0.183582034530      1.318400567821
  25330.948401187903      0.081981731607      0.169550904733      0.980272710026
```

In the strongest row the mean of xx, yy and zz is 0.909, so before any further broadening σ = 25330.8 eV × (0.909/2e+07) × 963 Å³/(ħc = 1973.3 eV Å) = 0.0561 Mb, as 1 Å² is 100 Mb. The table's scale differs from the bands' by a constant, and on theirs that row is at 9.07 eV.

With the PAW file's arbitrary constant, the hole changes the energy by (-830.039) − (-840.515) = 10.476 eV, and the lowest empty level is at 4.149 eV. So on the scale with that constant, which isn't the photon's energy, the transitions begin at 14.625 eV. This site stands for Ag3.

A hole in In1's 1s shell, on a 3×2×3 mesh. The settings with the hole are below, and then the last cycles without it and with it.

```
ENCUT = 450
LREAL = Auto
NBANDS = 254
ISMEAR = 0
SIGMA = 0.03
NELECT = 484.0
METAGGA = R2SCAN
ICORELEVEL = 2
CLNT = 4
CLN = 1
CLL = 0
CLZ = 1

       N       E                     dE             d eps       ncg     rms          rms(c)
DAV:   7    -0.842725074817E+03    0.27093E-04   -0.41224E-03  9102   0.189E-01    0.803E-02
DAV:   8    -0.842725020397E+03    0.54420E-04   -0.28286E-04  4232   0.666E-02
   1 F= -.84272502E+03 E0= -.84272502E+03  d E =-.235123E-22
the core state eigenenergies are
  70-  1s -27855.0971  2s  -4188.3787  2p  -3764.5371  3s   -798.9840  3p   -658.9581
       3d   -441.5888  4s   -118.8460  4p    -76.6616

       N       E                     dE             d eps       ncg     rms          rms(c)
DAV:  18    -0.567268345879E+03    0.18271E-03   -0.41283E-04  4416   0.150E-01    0.682E-02
DAV:  19    -0.567268315936E+03    0.29943E-04   -0.23179E-04  3858   0.651E-02
   1 F= -.56726832E+03 E0= -.56726832E+03  d E =-.118482E-16
```

The transitions use 784 bands on a 3×3×3 mesh, and are amplified 3e+07 times. These are VASP's rows round the strongest, with the energy in eV on its own scale and ε₂ along xx, yy and zz, cut of the off-diagonal columns, which aren't used:

```
  27756.122446081783      0.732213289477      0.110368806234      5.505867274040
  27756.147172997236      0.539482615241      0.074965990010      5.417220638452
  27756.171899912686      0.403756377607      0.054742982856      5.351211732839
  27756.196626828136      0.358526274342      0.047895608763      5.688207669782
  27756.221353743589      0.347863895276      0.044938373988      6.599942038514
  27756.246080659039      0.323020116871      0.046663173011      7.713781201647
  27756.270807574489      0.286781067737      0.062383295584      7.944892220289
  27756.295534489942      0.257771228302      0.095137141765      6.851832339621
  27756.320261405392      0.231987293865      0.127762639765      5.399120628996
  27756.344988320841      0.185329826222      0.132316346385      4.270849108368
  27756.369715236291      0.120194205219      0.103951451801      3.087290757695
  27756.394442151744      0.082850753564      0.065375078046      1.831324433143
  27756.419169067194      0.111219419161      0.036685684487      1.023485338466
```

In the strongest row the mean of xx, yy and zz is 2.76, so before any further broadening σ = 27756.3 eV × (2.76/3e+07) × 963 Å³/(ħc = 1973.3 eV Å) = 0.125 Mb, as 1 Å² is 100 Mb. The table's scale differs from the bands' by a constant, and on theirs that row is at 8.26 eV.

With the PAW file's arbitrary constant, the hole changes the energy by (-567.268) − (-842.725) = 275.457 eV, and the lowest empty level is at 3.608 eV. So on the scale with that constant, which isn't the photon's energy, the transitions begin at 279.065 eV. This site stands for In1, In2.

A hole in In3's 1s shell, on a 3×2×3 mesh. The settings with the hole are below, and then the last cycles without it and with it.

```
ENCUT = 450
LREAL = Auto
NBANDS = 254
ISMEAR = 0
SIGMA = 0.03
NELECT = 484.0
METAGGA = R2SCAN
ICORELEVEL = 2
CLNT = 4
CLN = 1
CLL = 0
CLZ = 1

       N       E                     dE             d eps       ncg     rms          rms(c)
DAV:   7    -0.842644792769E+03    0.42620E-05   -0.57221E-03  8756   0.207E-01    0.842E-02
DAV:   8    -0.842644719703E+03    0.73066E-04   -0.44116E-04  4868   0.764E-02
   1 F= -.84264472E+03 E0= -.84264472E+03  d E =-.445315E-20
the core state eigenenergies are
  70-  1s -27854.9962  2s  -4188.2493  2p  -3764.4090  3s   -798.8535  3p   -658.8275
       3d   -441.4571  4s   -118.7181  4p    -76.5327

       N       E                     dE             d eps       ncg     rms          rms(c)
DAV:  12    -0.567181978015E+03    0.99838E-04   -0.48362E-04  4952   0.123E-01    0.552E-02
DAV:  13    -0.567181919592E+03    0.58423E-04   -0.29976E-04  4088   0.931E-02
   1 F= -.56718192E+03 E0= -.56718192E+03  d E =-.323233E-14
```

The transitions use 784 bands on a 3×3×3 mesh, and are amplified 3e+07 times. These are VASP's rows round the strongest, with the energy in eV on its own scale and ε₂ along xx, yy and zz, cut of the off-diagonal columns, which aren't used:

```
  27756.762613536990      0.027161542233      1.358993465454      2.072729222266
  27756.787342185529      0.032016550776      1.410001185540      3.057280536879
  27756.812070834065      0.030570154774      1.662192026703      4.765772349540
  27756.836799482600      0.026016005496      2.034207568871      6.951956294345
  27756.861528131136      0.023718814949      2.360898277158      8.936876709793
  27756.886256779671      0.024850491081      2.666392909343     10.241628189580
  27756.910985428207      0.026267387317      2.943200235712     10.592426420330
  27756.935714076742      0.025749243028      2.871008896256      9.550082600051
  27756.960442725278      0.022306875065      2.205485445980      6.970570135881
  27756.985171373814      0.016554165640      1.299194339050      4.010451367962
  27757.009900022349      0.011681733989      0.709066221820      2.194151665666
  27757.034628670885      0.009122438690      0.496270638177      1.562446871718
  27757.059357319420      0.007338737939      0.380200832152      1.186443604152
```

In the strongest row the mean of xx, yy and zz is 4.52, so before any further broadening σ = 27756.9 eV × (4.52/3e+07) × 963 Å³/(ħc = 1973.3 eV Å) = 0.204 Mb, as 1 Å² is 100 Mb. The table's scale differs from the bands' by a constant, and on theirs that row is at 8.90 eV.

With the PAW file's arbitrary constant, the hole changes the energy by (-567.182) − (-842.645) = 275.463 eV, and the lowest empty level is at 3.549 eV. So on the scale with that constant, which isn't the photon's energy, the transitions begin at 279.012 eV. This site stands for In3.

### AgNO3, a competing phase

Within 0.02 Å its space group is R3c, and its cell of 10 atoms has these vectors in Å, which fix x, y and z: a₁ = (-2.5622, 4.4379, 0.0000); a₂ = (2.5622, 4.4379, 0.0000); a₃ = (2.5622, -1.4793, -5.2785). Each atom's number in VASP's tables for this cell (a supercell has its own), its site and its fractional coordinates are:

(This output is printed above, under “NMR shieldings of In3Ag3N4O16, polymorph S10”.)

(This table is printed above, under “NMR shieldings of In3Ag3N4O16, polymorph S10”.)

Its holes are made in a supercell of 60 atoms, in which a hole's images lie at least 9.4 Å away. The electron leaves the cell, whose charge a uniform background cancels.

With this electronic permittivity, from r²SCAN for independent particles, the images' energy is 0.594 eV.

```
  frequency dependent      REAL DIELECTRIC FUNCTION (independent particle, no local field effects) density-density
     E(ev)        X           Y           Z
  ------------------------------------------------
    0.000000    4.567282    4.567282    2.790642
```

Only the diagonal is shown and used.

A hole in N1's 1s shell, on a 2×2×2 mesh. The settings with the hole are below, and then the last cycles without it and with it.

(This output is printed above, under “Core-level photoemission of In3Ag3N4O16, polymorph S10”.)

The transitions use 624 bands on a 3×3×3 mesh, and are amplified 6000 times. These are VASP's rows round the strongest, with the energy in eV on its own scale and ε₂ along xx, yy and zz, cut of the off-diagonal columns, which aren't used:

```
    386.967070264955      0.000194030524      0.000236736588      0.070733608057
    386.989173512356      0.000053164066      0.000065777823      0.251383083611
    387.011276759757      0.000014760393      0.000014866975      1.509279502379
    387.033380007158      0.000024508419      0.000012701431      6.498755380112
    387.055483254559      0.000073465105      0.000033494456     19.204178321469
    387.077586501960      0.000158165693      0.000068361193     38.906604515453
    387.099689749361      0.000233203483      0.000095648405     54.044743491178
    387.121792996762      0.000235056788      0.000091407380     51.471083519364
    387.143896244163      0.000161875202      0.000059664631     33.600948332325
    387.165999491565      0.000076120635      0.000026601454     15.029447470361
    387.188102738966      0.000024426774      0.000008100996      4.603607168162
    387.210205986367      0.000005345494      0.000001684894      0.964996774590
    387.232309233768      0.000000797224      0.000000239291      0.138323715498
```

In the strongest row the mean of xx, yy and zz is 18, so before any further broadening σ = 387.1 eV × (18/6000) × 720 Å³/(ħc = 1973.3 eV Å) = 42.4 Mb, as 1 Å² is 100 Mb. The table's scale differs from the bands' by a constant, and on theirs that row is at 2.37 eV.

With the PAW file's arbitrary constant, the hole changes the energy by (-675.604) − (-597.247) = -78.357 eV, and the lowest empty level is at 2.370 eV. So on the scale with that constant, which isn't the photon's energy, the transitions begin at -75.987 eV. This site stands for N1.

A hole in O1's 1s shell, on a 2×2×2 mesh. The settings with the hole are below, and then the last cycles without it and with it.

(This output is printed above, under “Core-level photoemission of In3Ag3N4O16, polymorph S10”.)

The transitions use 624 bands on a 3×3×3 mesh, and are amplified 10000 times. These are VASP's rows round the strongest, with the energy in eV on its own scale and ε₂ along xx, yy and zz, cut of the off-diagonal columns, which aren't used:

```
    517.600681129480      0.000006995765      0.000009036335      0.009054405175
    517.623091317196      0.000064545786      0.000083446331      0.084016793637
    517.645501504913      0.000403194451      0.000521196943      0.527637374643
    517.667911692630      0.001706442095      0.002202962884      2.243917498908
    517.690321880347      0.004896136919      0.006303836673      6.464870848697
    517.712732068064      0.009527428446      0.012215677191     12.621301447284
    517.735142255781      0.012575941080      0.016032488759     16.698300040320
    517.757552443497      0.011259815294      0.014250879951     14.969853226699
    517.779962631214      0.006836491516      0.008577449718      9.091121910166
    517.802372818931      0.002813470761      0.003494670451      3.738367409203
    517.824783006648      0.000784295810      0.000963358368      1.040316067528
    517.847193194365      0.000147982715      0.000179581926      0.195785347478
    517.869603382082      0.000018882735      0.000022623492      0.024900752433
```

In the strongest row the mean of xx, yy and zz is 5.58, so before any further broadening σ = 517.7 eV × (5.58/10000) × 720 Å³/(ħc = 1973.3 eV Å) = 10.5 Mb, as 1 Å² is 100 Mb. The table's scale differs from the bands' by a constant, and on theirs that row is at 3.03 eV.

With the PAW file's arbitrary constant, the hole changes the energy by (-724.981) − (-597.288) = -127.694 eV, and the lowest empty level is at 3.025 eV. So on the scale with that constant, which isn't the photon's energy, the transitions begin at -124.669 eV. This site stands for O1.

A hole in Ag1's 1s shell, on a 2×2×2 mesh. The settings with the hole are below, and then the last cycles without it and with it.

```
ENCUT = 450
LREAL = Auto
NBANDS = 217
ISMEAR = 0
SIGMA = 0.03
NELECT = 416.0
METAGGA = R2SCAN
ICORELEVEL = 2
CLNT = 3
CLN = 1
CLL = 0
CLZ = 1

       N       E                     dE             d eps       ncg     rms          rms(c)
DAV:   6    -0.595126757360E+03    0.25126E-03   -0.16818E-03  5208   0.164E-01    0.542E-02
DAV:   7    -0.595126740027E+03    0.17333E-04   -0.31608E-04  2661   0.809E-02
   1 F= -.59512674E+03 E0= -.59512674E+03  d E =-.292563E-22
the core state eigenenergies are
  49-  1s -25426.8434  2s  -3760.2292  2p  -3377.8962  3s   -693.0488  3p   -566.2162
       3d   -366.1442

       N       E                     dE             d eps       ncg     rms          rms(c)
DAV:  13    -0.584732459238E+03    0.66150E-04   -0.16096E-04  2376   0.666E-02    0.493E-02
DAV:  14    -0.584732441103E+03    0.18134E-04   -0.34129E-04  3320   0.669E-02
   1 F= -.58473244E+03 E0= -.58473244E+03  d E =-.646733E-16
```

The transitions use 624 bands on a 3×3×3 mesh, and are amplified 2e+07 times. These are VASP's rows round the strongest, with the energy in eV on its own scale and ε₂ along xx, yy and zz, cut of the off-diagonal columns, which aren't used:

```
  25330.690185609630      0.096896240126      0.117064883149      1.342048317780
  25330.715756847145      0.088287673115      0.108492669094      1.896685759089
  25330.741328084656      0.061738460460      0.090790154872      2.483819541327
  25330.766899322171      0.043974757330      0.070297294631      2.842906053419
  25330.792470559685      0.037124511641      0.048854595226      3.039692053242
  25330.818041797196      0.039268346397      0.038261002717      3.615503125775
  25330.843613034711      0.044561213961      0.036722347898      4.199353776858
  25330.869184272222      0.039043815324      0.030666804254      3.686709401937
  25330.894755509737      0.023889323852      0.017995775571      2.375567310331
  25330.920326747251      0.013786093406      0.007697498083      1.505398186487
  25330.945897984762      0.018752563372      0.006655318787      1.215267431659
  25330.971469222277      0.058036496975      0.022328883566      0.949848087961
  25330.997040459792      0.173248070972      0.073351885481      0.701298032609
```

In the strongest row the mean of xx, yy and zz is 1.43, so before any further broadening σ = 25330.8 eV × (1.43/2e+07) × 720 Å³/(ħc = 1973.3 eV Å) = 0.066 Mb, as 1 Å² is 100 Mb. The table's scale differs from the bands' by a constant, and on theirs that row is at 9.12 eV.

With the PAW file's arbitrary constant, the hole changes the energy by (-584.732) − (-595.127) = 10.394 eV, and the lowest empty level is at 4.050 eV. So on the scale with that constant, which isn't the photon's energy, the transitions begin at 14.445 eV. This site stands for Ag1.

### In2O3, a competing phase

Within 0.02 Å its space group is Ia-3, and its cell of 40 atoms has these vectors in Å, which fix x, y and z: a₁ = (-5.0680, 5.0680, 5.0680); a₂ = (5.0680, -5.0680, 5.0680); a₃ = (5.0680, 5.0680, -5.0680). Each atom's number in VASP's tables for this cell (a supercell has its own), its site and its fractional coordinates are:

(This output is printed above, under “NMR shieldings of In3Ag3N4O16, polymorph S10”.)

(This table is printed above, under “NMR shieldings of In3Ag3N4O16, polymorph S10”.)

Its holes are made in a supercell of 40 atoms, in which a hole's images lie at least 8.8 Å away. The electron leaves the cell, whose charge a uniform background cancels.

With this electronic permittivity, from r²SCAN for independent particles, the images' energy is 0.646 eV.

(This output is printed above, under “Core-level photoemission of In3Ag3N4O16, polymorph S10”.)

A hole in O1's 1s shell, on a 3×3×3 mesh. The settings with the hole are below, and then the last cycles without it and with it.

(This output is printed above, under “Core-level photoemission of In3Ag3N4O16, polymorph S10”.)

The transitions use 400 bands on a 4×4×4 mesh, and are amplified 10000 times. These are VASP's rows round the strongest, with the energy in eV on its own scale and ε₂ along xx, yy and zz, cut of the off-diagonal columns, which aren't used:

```
    522.993054850403      0.402716378317      0.324606059270      0.338710749281
    523.013457543856      0.304651653080      0.237574773374      0.309129869655
    523.033860237308      0.336352399437      0.254361024312      0.387212109171
    523.054262930761      0.612265365655      0.475015717704      0.635186612568
    523.074665624213      1.113977464772      0.922611849150      1.093160746857
    523.095068317665      1.622491555156      1.443010790439      1.628023148524
    523.115471011118      1.842267591686      1.748669967616      1.955072089475
    523.135873704570      1.659359927964      1.656731700088      1.925747966379
    523.156276398022      1.237989240402      1.275458303080      1.684185372189
    523.176679091475      0.853427038508      0.899437657702      1.452477956539
    523.197081784927      0.690668032081      0.749947121829      1.310028171709
    523.217484478379      0.787149504316      0.863704779695      1.250001186573
    523.237887171832      1.061320209307      1.162947539530      1.276672253438
```

In the strongest row the mean of xx, yy and zz is 1.85, so before any further broadening σ = 523.1 eV × (1.85/10000) × 521 Å³/(ħc = 1973.3 eV Å) = 2.55 Mb, as 1 Å² is 100 Mb. The table's scale differs from the bands' by a constant, and on theirs that row is at 8.41 eV.

With the PAW file's arbitrary constant, the hole changes the energy by (-712.020) − (-579.878) = -132.142 eV, and the lowest empty level is at 4.765 eV. So on the scale with that constant, which isn't the photon's energy, the transitions begin at -127.377 eV. This site stands for O1.

A hole in In2's 1s shell, on a 3×3×3 mesh. The settings with the hole are below, and then the last cycles without it and with it.

```
ENCUT = 450
LREAL = Auto
NBANDS = 109
ISMEAR = 0
SIGMA = 0.03
NELECT = 202.0
METAGGA = R2SCAN
ICORELEVEL = 2
CLNT = 2
CLN = 1
CLL = 0
CLZ = 1

       N       E                     dE             d eps       ncg     rms          rms(c)
DAV:   6    -0.579899360689E+03    0.28764E-04   -0.57459E-04  1949   0.245E-01    0.420E-02
DAV:   7    -0.579899373245E+03   -0.12556E-04   -0.34035E-05   872   0.767E-02
   1 F= -.57989937E+03 E0= -.57989937E+03  d E =-.519491E-12
the core state eigenenergies are
  25-  1s -27853.0938  2s  -4186.3603  2p  -3762.5184  3s   -796.9823  3p   -656.9562
       3d   -439.5845  4s   -116.8811  4p    -74.7008

       N       E                     dE             d eps       ncg     rms          rms(c)
DAV:  20    -0.306509924377E+03    0.32087E-03   -0.13911E-03  1886   0.190E-01    0.116E-01
DAV:  21    -0.306509944452E+03   -0.20074E-04   -0.24514E-04  1360   0.699E-02
   1 F= -.30650994E+03 E0= -.30650994E+03  d E =-.338574E-11
```

The transitions use 400 bands on a 4×4×4 mesh, and are amplified 3e+07 times. These are VASP's rows round the strongest, with the energy in eV on its own scale and ε₂ along xx, yy and zz, cut of the off-diagonal columns, which aren't used:

```
  27761.300175276672      3.498836463764      3.498836463764      3.498836463764
  27761.324839282010      3.443956338083      3.443956338083      3.443956338083
  27761.349503287351      3.065774477651      3.065774477651      3.065774477651
  27761.374167292688      2.760665557448      2.760665557448      2.760665557448
  27761.398831298025      3.029199189135      3.029199189135      3.029199189135
  27761.423495303367      3.649805570974      3.649805570974      3.649805570974
  27761.448159308704      3.922847911953      3.922847911953      3.922847911953
  27761.472823314045      3.455243350083      3.455243350083      3.455243350083
  27761.497487319382      2.685635969649      2.685635969649      2.685635969649
  27761.522151324720      2.427260067897      2.427260067897      2.427260067897
  27761.546815330061      2.776013732952      2.776013732952      2.776013732952
  27761.571479335398      3.087539087023      3.087539087023      3.087539087023
  27761.596143340739      3.154363478633      3.154363478633      3.154363478633
```

In the strongest row the mean of xx, yy and zz is 3.92, so before any further broadening σ = 27761.4 eV × (3.92/3e+07) × 521 Å³/(ħc = 1973.3 eV Å) = 0.0958 Mb, as 1 Å² is 100 Mb. The table's scale differs from the bands' by a constant, and on theirs that row is at 13.44 eV.

With the PAW file's arbitrary constant, the hole changes the energy by (-306.510) − (-579.899) = 273.389 eV, and the lowest empty level is at 4.685 eV. So on the scale with that constant, which isn't the photon's energy, the transitions begin at 278.074 eV. This site stands for In1, In2.

### InN5O14, a competing phase

Within 0.02 Å its space group is I-4, and its cell of 20 atoms has these vectors in Å, which fix x, y and z: a₁ = (0.0000, 0.0000, -5.8688); a₂ = (4.5526, -4.5526, -2.9344); a₃ = (-4.5526, -4.5526, 2.9344). Each atom's number in VASP's tables for this cell (a supercell has its own), its site and its fractional coordinates are:

(This output is printed above, under “NMR shieldings of In3Ag3N4O16, polymorph S10”.)

(This table is printed above, under “NMR shieldings of In3Ag3N4O16, polymorph S10”.)

Its holes are made in a supercell of 60 atoms, in which a hole's images lie at least 9.1 Å away. The electron leaves the cell, whose charge a uniform background cancels.

With this electronic permittivity, from r²SCAN for independent particles, the images' energy is 0.755 eV.

```
  frequency dependent      REAL DIELECTRIC FUNCTION (independent particle, no local field effects) density-density
     E(ev)        X           Y           Z
  ------------------------------------------------
    0.000000    3.009593    3.009593    3.118325
```

Only the diagonal is shown and used.

A hole in N1's 1s shell, on a 2×2×2 mesh. The hole pulls an empty level down to the valence top or below it, and the gap, which is negative if an empty level of one spin lies under a filled one of the other, goes from 2.39 to 0.06 eV. Electrons flow into that level, and the charge may spread. The settings with the hole are below, and then the last cycles without it and with it.

(This output is printed above, under “Core-level photoemission of In3Ag3N4O16, polymorph S10”.)

The transitions use 592 bands on a 3×3×3 mesh, and are amplified 6000 times. These are VASP's rows round the strongest, with the energy in eV on its own scale and ε₂ along xx, yy and zz, cut of the off-diagonal columns, which aren't used:

```
    391.334515625444      0.044616093693      0.074691963122      0.003657972443
    391.356922000729      0.357409154588      0.598282374537      0.029321110309
    391.379328376014      1.963145606228      3.285661181592      0.161160068044
    391.401734751299      7.391542364250     12.368380451930      0.607214449060
    391.424141126583     19.066122367608     31.895837892498      1.567362378561
    391.446547501868     33.667232173556     56.307886075769      2.769478915484
    391.468953877153     40.664659042341     67.994784437656      3.347043720239
    391.491360252438     33.569629439644     56.120003809110      2.764409445624
    391.513766627723     18.926685197991     31.636071896167      1.559157981373
    391.536173003008      7.282891360503     12.172480529244      0.600095312879
    391.558579378293      1.911391066785      3.194673479082      0.157508463916
    391.580985753578      0.341918712509      0.571527952213      0.028174195360
    391.603392128863      0.041659520429      0.069646908795      0.003432069499
```

In the strongest row the mean of xx, yy and zz is 37.3, so before any further broadening σ = 391.5 eV × (37.3/6000) × 730 Å³/(ħc = 1973.3 eV Å) = 90.1 Mb, as 1 Å² is 100 Mb. The table's scale differs from the bands' by a constant, and on theirs that row is at 6.74 eV.

With the PAW file's arbitrary constant, the hole changes the energy by (-553.315) − (-477.624) = -75.691 eV, and the lowest empty level is at -0.452 eV. So on the scale with that constant, which isn't the photon's energy, the transitions begin at -76.143 eV. This site stands for N1.

A hole in N2's 1s shell, on a 2×2×2 mesh. The hole pulls an empty level down to the valence top or below it, and the gap, which is negative if an empty level of one spin lies under a filled one of the other, goes from 2.38 to 0.03 eV. Electrons flow into that level, and the charge may spread. The settings with the hole are below, and then the last cycles without it and with it.

(This output is printed above, under “Core-level photoemission of In3Ag3N4O16, polymorph S10”.)

The transitions use 592 bands on a 3×3×3 mesh, and are amplified 6000 times. These are VASP's rows round the strongest, with the energy in eV on its own scale and ε₂ along xx, yy and zz, cut of the off-diagonal columns, which aren't used:

```
    383.903780479335      0.071945861399      0.071945861399      0.000004639401
    383.926599201715      0.409231286445      0.409231286445      0.000018955260
    383.949417924095      2.095878946372      2.095878946372      0.000052695419
    383.972236646475      8.727683574544      8.727683574544      0.000099340052
    383.995055368855     26.578647547843     26.578647547843      0.000127503849
    384.017874091235     56.004859912572     56.004859912572      0.000113560751
    384.040692813616     79.864465547901     79.864465547901      0.000073649346
    384.063511535996     76.427820924655     76.427820924655      0.000037772940
    384.086330258376     48.904653712656     48.904653712656      0.000016384661
    384.109148980756     20.881781417655     20.881781417655      0.000005863852
    384.131967703136      5.940746258042      5.940746258042      0.000001585251
    384.154786425516      1.124573461432      1.124573461432      0.000000301124
    384.177605147896      0.141472771858      0.141472771858      0.000000038727
```

In the strongest row the mean of xx, yy and zz is 53.2, so before any further broadening σ = 384.0 eV × (53.2/6000) × 730 Å³/(ħc = 1973.3 eV Å) = 126 Mb, as 1 Å² is 100 Mb. The table's scale differs from the bands' by a constant, and on theirs that row is at -0.68 eV.

With the PAW file's arbitrary constant, the hole changes the energy by (-551.670) − (-477.647) = -74.023 eV, and the lowest empty level is at -0.686 eV. So on the scale with that constant, which isn't the photon's energy, the transitions begin at -74.708 eV. This site stands for N2.

A hole in O1's 1s shell, on a 2×2×2 mesh. The settings with the hole are below, and then the last cycles without it and with it.

(This output is printed above, under “Core-level photoemission of In3Ag3N4O16, polymorph S10”.)

The transitions use 592 bands on a 3×3×3 mesh, and are amplified 10000 times. These are VASP's rows round the strongest, with the energy in eV on its own scale and ε₂ along xx, yy and zz, cut of the off-diagonal columns, which aren't used:

```
    519.080239683046      2.190309127651      0.063143559004      0.139583042993
    519.102831379629      3.624176019431      0.125319571803      0.192439538623
    519.125423076213      8.348544057744      0.331541627921      0.390711736504
    519.148014772797     18.492925080246      0.770978647584      0.824170851655
    519.170606469380     32.473586436609      1.392055080201      1.405691778049
    519.193198165964     44.084603177508      1.943678578599      1.853236656783
    519.215789862547     46.461463954481      2.107749924635      1.895911312692
    519.238381559131     37.587785604602      1.747887606509      1.494442150841
    519.260973255714     22.683391223728      1.074494458653      0.884443959090
    519.283564952298      9.876903194900      0.473757867097      0.380110409483
    519.306156648882      3.018124810345      0.145950323970      0.115204498992
    519.328748345465      0.636734164872      0.031023119198      0.024147764798
    519.351340042049      0.111163807554      0.006125127818      0.003838660124
```

In the strongest row the mean of xx, yy and zz is 16.8, so before any further broadening σ = 519.2 eV × (16.8/10000) × 730 Å³/(ħc = 1973.3 eV Å) = 32.3 Mb, as 1 Å² is 100 Mb. The table's scale differs from the bands' by a constant, and on theirs that row is at 4.51 eV.

With the PAW file's arbitrary constant, the hole changes the energy by (-603.432) − (-477.659) = -125.773 eV, and the lowest empty level is at 0.741 eV. So on the scale with that constant, which isn't the photon's energy, the transitions begin at -125.032 eV. This site stands for O1, O3.

A hole in O2's 1s shell, on a 2×2×2 mesh. The settings with the hole are below, and then the last cycles without it and with it.

(This output is printed above, under “Core-level photoemission of In3Ag3N4O16, polymorph S10”.)

The transitions use 592 bands on a 3×3×3 mesh, and are amplified 10000 times. These are VASP's rows round the strongest, with the energy in eV on its own scale and ε₂ along xx, yy and zz, cut of the off-diagonal columns, which aren't used:

```
    520.058124595181      0.019765734864      0.018853953472      0.024823461057
    520.080881727286      0.164328728890      0.156590646940      0.206261227897
    520.103638859391      0.910961704403      0.867156837017      1.142738001697
    520.126395991496      3.368255117117      3.202827712347      4.222634548550
    520.149153123602      8.308562710663      7.891789308105     10.409458123389
    520.171910255707     13.674859478114     12.974415163512     17.121549230361
    520.194667387812     15.018141940970     14.232967282713     18.791063658722
    520.217424519917     11.004913218134     10.417986543369     13.760575115774
    520.240181652023      5.379936615541      5.087450815772      6.722712493006
    520.262938784128      1.754270909189      1.657133737997      2.190719048598
    520.285695916233      0.381438840441      0.359947105723      0.476041596969
    520.308453048338      0.055296161920      0.052121816748      0.068961553163
    520.331210180443      0.005517977119      0.005068344622      0.006744064663
```

In the strongest row the mean of xx, yy and zz is 16, so before any further broadening σ = 520.2 eV × (16/10000) × 730 Å³/(ħc = 1973.3 eV Å) = 30.8 Mb, as 1 Å² is 100 Mb. The table's scale differs from the bands' by a constant, and on theirs that row is at 5.49 eV.

With the PAW file's arbitrary constant, the hole changes the energy by (-603.315) − (-477.700) = -125.615 eV, and the lowest empty level is at 0.276 eV. So on the scale with that constant, which isn't the photon's energy, the transitions begin at -125.339 eV. This site stands for O2.

A hole in O4's 1s shell, on a 2×2×2 mesh. The settings with the hole are below, and then the last cycles without it and with it.

(This output is printed above, under “Core-level photoemission of In3Ag3N4O16, polymorph S10”.)

The transitions use 592 bands on a 3×3×3 mesh, and are amplified 10000 times. These are VASP's rows round the strongest, with the energy in eV on its own scale and ε₂ along xx, yy and zz, cut of the off-diagonal columns, which aren't used:

```
    517.490497311979      0.000000007149      0.000000045423      0.138583849550
    517.513753604986      0.000000066906      0.000000444876      0.887307253443
    517.537009897992      0.000000409132      0.000002885810      4.045759424923
    517.560266190998      0.000001638606      0.000012485301     13.340658193129
    517.583522484004      0.000004314047      0.000036304302     31.962017138214
    517.606778777011      0.000007504468      0.000071441304     55.285080136677
    517.630035070017      0.000008682218      0.000095560452     68.137118933474
    517.653291363023      0.000006731149      0.000086926111     58.922045221523
    517.676547656029      0.000003522872      0.000053579781     35.215187567903
    517.699803949036      0.000001251555      0.000022233010     14.346185805370
    517.723060242042      0.000000302435      0.000006163246      3.936084703970
    517.746316535048      0.000000049604      0.000001133069      0.720090552797
    517.769572828054      0.000000005491      0.000000137303      0.087159134597
```

In the strongest row the mean of xx, yy and zz is 22.7, so before any further broadening σ = 517.6 eV × (22.7/10000) × 730 Å³/(ħc = 1973.3 eV Å) = 43.5 Mb, as 1 Å² is 100 Mb. The table's scale differs from the bands' by a constant, and on theirs that row is at 2.93 eV.

With the PAW file's arbitrary constant, the hole changes the energy by (-598.761) − (-477.799) = -120.962 eV, and the lowest empty level is at -0.388 eV. So on the scale with that constant, which isn't the photon's energy, the transitions begin at -121.350 eV. This site stands for O4.

A hole in In1's 1s shell, on a 2×2×2 mesh. The settings with the hole are below, and then the last cycles without it and with it.

```
ENCUT = 450
LREAL = Auto
NBANDS = 182
ISMEAR = 0
SIGMA = 0.03
NELECT = 346.0
METAGGA = R2SCAN
ICORELEVEL = 2
CLNT = 3
CLN = 1
CLL = 0
CLZ = 1

       N       E                     dE             d eps       ncg     rms          rms(c)
DAV:   6    -0.477468237638E+03    0.26788E-04   -0.92828E-04  2016   0.139E-01    0.113E-01
DAV:   7    -0.477468266647E+03   -0.29009E-04   -0.13338E-04  1064   0.630E-02
   1 F= -.47746827E+03 E0= -.47746827E+03  d E =-.532798E-23
the core state eigenenergies are
  58-  1s -27857.8783  2s  -4191.1134  2p  -3767.2744  3s   -801.7090  3p   -661.6830
       3d   -444.3128  4s   -121.5601  4p    -79.3722

       N       E                     dE             d eps       ncg     rms          rms(c)
DAV:  14    -0.199010681827E+03    0.12955E-03   -0.25874E-04  1320   0.133E-01    0.491E-02
DAV:  15    -0.199010644222E+03    0.37605E-04   -0.50022E-04  1752   0.105E-01
   1 F= -.19901064E+03 E0= -.19901064E+03  d E =-.269331E-30
```

The transitions use 592 bands on a 3×3×3 mesh, and are amplified 3e+07 times. These are VASP's rows round the strongest, with the energy in eV on its own scale and ε₂ along xx, yy and zz, cut of the off-diagonal columns, which aren't used:

```
  27754.567760664446      0.043640392421      0.043640392421      0.000008711359
  27754.592539816851      0.387992199491      0.387992199491      0.000086868293
  27754.617318969256      2.189247575426      2.189247575426      0.000556270416
  27754.642098121662      8.008556550215      8.008556550215      0.002394148664
  27754.666877274067     19.728875288018     19.728875288018      0.007369009668
  27754.691656426472     34.485757502876     34.485757502876      0.016948846215
  27754.716435578877     44.567678861445     44.567678861445      0.028763362002
  27754.741214731286     42.458919944034     42.458919944034      0.034151525817
  27754.765993883691     28.606066762375     28.606066762375      0.026976381179
  27754.790773036097     13.022371507293     13.022371507293      0.013744711776
  27754.815552188502      3.883385466025      3.883385466025      0.004444712581
  27754.840331340907      0.745287825346      0.745287825346      0.000904394637
  27754.865110493312      0.091084383487      0.091084383487      0.000115179904
```

In the strongest row the mean of xx, yy and zz is 29.7, so before any further broadening σ = 27754.7 eV × (29.7/3e+07) × 730 Å³/(ħc = 1973.3 eV Å) = 1.02 Mb, as 1 Å² is 100 Mb. The table's scale differs from the bands' by a constant, and on theirs that row is at 6.71 eV.

With the PAW file's arbitrary constant, the hole changes the energy by (-199.011) − (-477.468) = 278.458 eV, and the lowest empty level is at 1.485 eV. So on the scale with that constant, which isn't the photon's energy, the transitions begin at 279.942 eV. This site stands for In1.

### The spectra

Each is the mean over directions and sites, broadened by a Gaussian of 0.7 eV and a Lorentzian of 0.4 eV. Energies are counted from where the reference's curve first reaches half its greatest height. Two crystals' maxima need not be the same features. So the reference's whole curve is moved, in steps of 0.01 eV up to 4 either way, and scaled, until it fits the other best by least squares, leaving out the last 4 eV. The misfit is the root mean square of what is left, as a share of the curve's own, and the shift is given only where that is under 15%. Transitions are kept up to 20 eV above the lowest empty level, or until bands run out, so an edge with weak low states ends soon after its main peak. A charged cell's images would raise a tightly bound final state by their energy and lower a free one by as much, so they aren't corrected for. The error bar is the largest of the difference between two crystals' image energies, the fit's own uncertainty, taken as half the range of shifts whose misfit is within a tenth of the best, and the spectra's step of 0.05 eV. In S10 these sites' edges stand in for their element's other sites: N2, N3 and N4 (of 4 sites); O1, O2, O5, O7, O9, O10, O11 and O13 (of 16 sites); Ag1 and Ag3 (of 3 sites); In1 and In3 (of 3 sites). A hole on N closes or all but closes the gap in In3Ag3N4O16, InN5O14, so its charge may spread there.

#### N

The curves' zero, the half height of AgNO3's, lies at -76.12 eV on the scale with the file's constant. The cross-sections are in Mb per atom.

| Energy (eV) | In3Ag3N4O16 (S10) | AgNO3 | InN5O14 |
| --- | --- | --- | --- |
| -3.05 | 0.0265 | 0.0259 | 0.039 |
| -2.80 | 0.0313 | 0.0307 | 0.046 |
| -2.55 | 0.0374 | 0.0368 | 0.0551 |
| -2.30 | 0.0457 | 0.0451 | 0.0675 |
| -2.05 | 0.057 | 0.0566 | 0.0848 |
| -1.80 | 0.0733 | 0.0731 | 0.11 |
| -1.55 | 0.0982 | 0.0987 | 0.151 |
| -1.30 | 0.14 | 0.141 | 0.223 |
| -1.05 | 0.219 | 0.224 | 0.375 |
| -0.80 | 0.398 | 0.412 | 0.746 |
| -0.55 | 0.827 | 0.882 | 1.59 |
| -0.30 | 1.68 | 1.84 | 2.9 |
| -0.05 | 2.77 | 3 | 3.76 |
| +0.20 | 3.35 | 3.34 | 3.29 |
| +0.45 | 2.9 | 2.48 | 2.1 |
| +0.70 | 1.83 | 1.32 | 1.37 |
| +0.95 | 0.925 | 0.609 | 1.45 |
| +1.20 | 0.446 | 0.308 | 1.97 |
| +1.45 | 0.247 | 0.19 | 2.17 |
| +1.70 | 0.163 | 0.14 | 1.67 |
| +1.95 | 0.125 | 0.122 | 0.946 |
| +2.20 | 0.11 | 0.12 | 0.475 |
| +2.45 | 0.107 | 0.122 | 0.267 |
| +2.70 | 0.112 | 0.121 | 0.182 |
| +2.95 | 0.118 | 0.119 | 0.144 |
| +3.20 | 0.127 | 0.113 | 0.128 |
| +3.45 | 0.137 | 0.11 | 0.127 |
| +3.70 | 0.156 | 0.117 | 0.143 |
| +3.95 | 0.191 | 0.138 | 0.179 |
| +4.20 | 0.247 | 0.176 | 0.224 |
| +4.45 | 0.322 | 0.236 | 0.263 |
| +4.70 | 0.415 | 0.332 | 0.298 |
| +4.95 | 0.531 | 0.488 | 0.373 |
| +5.20 | 0.679 | 0.712 | 0.522 |
| +5.45 | 0.851 | 0.954 | 0.676 |
| +5.70 | 0.994 | 1.1 | 0.719 |
| +5.95 | 1.06 | 1.08 | 0.709 |
| +6.20 | 1.08 | 0.982 | 0.887 |
| +6.45 | 1.14 | 1.02 | 1.58 |
| +6.70 | 1.34 | 1.36 | 3.1 |
| +6.95 | 1.7 | 2.09 | 5.05 |
| +7.20 | 2.14 | 3.04 | 5.78 |
| +7.45 | 2.56 | 3.89 | 4.51 |
| +7.70 | 2.98 | 4.44 | 2.64 |
| +7.95 | 3.49 | 4.75 | 1.6 |
| +8.20 | 4.12 | 5.13 | 1.44 |
| +8.45 | 4.75 | 5.71 | 1.69 |
| +8.70 | 5.26 | 6.12 | 2.03 |
| +8.95 | 5.54 | 5.79 | 2.34 |
| +9.20 | 5.5 | 4.92 | 2.58 |
| +9.45 | 5.12 | 4.11 | 2.75 |
| +9.70 | 4.61 | 3.61 | 2.99 |
| +9.95 | 4.1 | 3.27 | 3.32 |
| +10.20 | 3.56 | 2.92 | 3.53 |
| +10.45 | 3 | 2.53 | 3.29 |
| +10.70 | 2.52 | 2.16 | 2.58 |
| +10.95 | 2.16 | 1.86 | 1.78 |
| +11.20 | 1.89 | 1.62 | 1.17 |
| +11.45 | 1.66 | 1.43 | 0.794 |
| +11.70 | 1.45 | 1.29 | 0.637 |
| +11.95 | 1.28 | 1.14 | 0.639 |
| +12.20 | 1.14 | 0.973 | 0.699 |
| +12.45 | 1.02 | 0.805 | 0.712 |
| +12.70 | 0.917 | 0.673 | 0.638 |
| +12.95 | 0.794 | 0.579 | 0.528 |
| +13.20 | 0.667 | 0.501 | 0.434 |
| +13.45 | 0.568 | 0.434 | 0.38 |
| +13.70 | 0.511 | 0.388 | 0.359 |
| +13.95 | 0.483 | 0.374 | 0.359 |
| +14.20 | 0.468 | 0.373 | 0.37 |
| +14.45 | 0.455 | 0.356 | 0.388 |
| +14.70 | 0.437 | 0.313 | 0.409 |
| +14.95 | 0.414 | 0.266 | 0.428 |
| +15.20 | 0.391 | 0.238 | 0.441 |
| +15.45 | 0.372 | 0.226 | 0.449 |
| +15.70 | 0.36 | 0.22 | 0.452 |
| +15.95 | 0.349 | 0.215 | 0.443 |
| +16.20 | 0.335 | 0.212 | 0.424 |
| +16.45 | 0.317 | 0.217 | 0.407 |
| +16.70 | 0.303 | 0.24 | 0.416 |
| +16.95 | 0.294 | 0.28 | 0.453 |
| +17.20 | 0.288 | 0.318 | 0.496 |
| +17.45 | 0.281 | 0.339 | 0.523 |
| +17.70 | 0.27 | 0.347 | 0.538 |
| +17.95 | 0.258 | 0.346 | 0.555 |
| +18.20 | 0.251 | 0.33 | 0.592 |
| +18.45 | 0.252 | 0.305 | 0.664 |
| +18.70 | 0.26 | 0.287 | 0.746 |
| +18.95 | 0.264 | 0.28 |  |

#### O

The curves' zero, the half height of AgNO3's, lies at -121.02 eV on the scale with the file's constant. The cross-sections are in Mb per atom.

| Energy (eV) | In3Ag3N4O16 (S10) | AgNO3 | In2O3 | InN5O14 |
| --- | --- | --- | --- | --- |
| -9.35 | 0 | 0 | 0 | 0 |
| -9.10 | 0.00239 | 0 | 0 | 0 |
| -8.85 | 0.00279 | 0 | 0.00148 | 0.00294 |
| -8.60 | 0.00328 | 0 | 0.0022 | 0.00329 |
| -8.35 | 0.00383 | 0.00284 | 0.00317 | 0.0037 |
| -8.10 | 0.00446 | 0.00319 | 0.00401 | 0.00419 |
| -7.85 | 0.00522 | 0.00363 | 0.00522 | 0.00479 |
| -7.60 | 0.0061 | 0.00417 | 0.00673 | 0.00553 |
| -7.35 | 0.00712 | 0.00483 | 0.00818 | 0.00655 |
| -7.10 | 0.00836 | 0.00565 | 0.00968 | 0.00805 |
| -6.85 | 0.00994 | 0.00662 | 0.0115 | 0.00999 |
| -6.60 | 0.0121 | 0.00788 | 0.0139 | 0.0126 |
| -6.35 | 0.0152 | 0.00964 | 0.0172 | 0.0161 |
| -6.10 | 0.0201 | 0.0119 | 0.0224 | 0.0244 |
| -5.85 | 0.0284 | 0.0154 | 0.0295 | 0.033 |
| -5.60 | 0.0425 | 0.0201 | 0.038 | 0.0456 |
| -5.35 | 0.0648 | 0.0277 | 0.049 | 0.0692 |
| -5.10 | 0.0974 | 0.04 | 0.066 | 0.124 |
| -4.85 | 0.145 | 0.0611 | 0.0901 | 0.249 |
| -4.60 | 0.222 | 0.106 | 0.121 | 0.472 |
| -4.35 | 0.368 | 0.213 | 0.164 | 0.717 |
| -4.10 | 0.587 | 0.437 | 0.229 | 0.8 |
| -3.85 | 0.763 | 0.726 | 0.326 | 0.645 |
| -3.60 | 0.747 | 0.839 | 0.456 | 0.393 |
| -3.35 | 0.59 | 0.653 | 0.604 | 0.213 |
| -3.10 | 0.454 | 0.372 | 0.768 | 0.131 |
| -2.85 | 0.397 | 0.197 | 0.949 | 0.106 |
| -2.60 | 0.381 | 0.133 | 1.1 | 0.104 |
| -2.35 | 0.374 | 0.128 | 1.19 | 0.12 |
| -2.10 | 0.366 | 0.15 | 1.25 | 0.162 |
| -1.85 | 0.351 | 0.183 | 1.27 | 0.255 |
| -1.60 | 0.333 | 0.217 | 1.18 | 0.42 |
| -1.35 | 0.331 | 0.251 | 1.02 | 0.651 |
| -1.10 | 0.372 | 0.3 | 0.873 | 0.966 |
| -0.85 | 0.469 | 0.395 | 0.78 | 1.48 |
| -0.60 | 0.627 | 0.559 | 0.707 | 2.24 |
| -0.35 | 0.854 | 0.802 | 0.64 | 2.83 |
| -0.10 | 1.15 | 1.15 | 0.574 | 2.67 |
| +0.15 | 1.49 | 1.59 | 0.511 | 1.91 |
| +0.40 | 1.81 | 2.1 | 0.471 | 1.28 |
| +0.65 | 2.03 | 2.48 | 0.476 | 1.08 |
| +0.90 | 2.03 | 2.54 | 0.523 | 1.01 |
| +1.15 | 1.77 | 2.3 | 0.583 | 0.813 |
| +1.40 | 1.36 | 1.89 | 0.639 | 0.532 |
| +1.65 | 0.979 | 1.39 | 0.695 | 0.329 |
| +1.90 | 0.718 | 0.932 | 0.748 | 0.236 |
| +2.15 | 0.579 | 0.596 | 0.781 | 0.235 |
| +2.40 | 0.527 | 0.416 | 0.79 | 0.337 |
| +2.65 | 0.524 | 0.363 | 0.781 | 0.558 |
| +2.90 | 0.539 | 0.385 | 0.774 | 0.808 |
| +3.15 | 0.557 | 0.444 | 0.767 | 0.915 |
| +3.40 | 0.58 | 0.509 | 0.75 | 0.839 |
| +3.65 | 0.61 | 0.562 | 0.738 | 0.688 |
| +3.90 | 0.64 | 0.6 | 0.753 | 0.574 |
| +4.15 | 0.663 | 0.627 | 0.77 | 0.543 |
| +4.40 | 0.681 | 0.637 | 0.744 | 0.597 |
| +4.65 | 0.702 | 0.645 | 0.693 | 0.726 |
| +4.90 | 0.728 | 0.68 | 0.665 | 0.911 |
| +5.15 | 0.751 | 0.768 | 0.668 | 1.08 |
| +5.40 | 0.764 | 0.911 | 0.666 | 1.14 |
| +5.65 | 0.774 | 1.06 | 0.637 | 1.05 |
| +5.90 | 0.784 | 1.13 | 0.588 | 0.906 |
| +6.15 | 0.796 | 1.13 | 0.543 | 0.789 |
| +6.40 | 0.805 | 1.09 | 0.506 | 0.742 |
| +6.65 | 0.808 | 1.06 | 0.464 | 0.745 |
| +6.90 | 0.807 | 1.03 | 0.413 | 0.755 |
| +7.15 | 0.805 | 1.02 | 0.364 | 0.759 |
| +7.40 | 0.794 | 1.02 | 0.33 | 0.756 |
| +7.65 | 0.765 | 0.993 | 0.311 | 0.736 |
| +7.90 | 0.721 | 0.9 | 0.295 | 0.689 |
| +8.15 | 0.67 | 0.767 | 0.273 | 0.627 |
| +8.40 | 0.615 | 0.633 | 0.25 | 0.572 |
| +8.65 | 0.556 | 0.526 | 0.232 | 0.544 |
| +8.90 | 0.501 | 0.449 | 0.223 | 0.542 |
| +9.15 | 0.462 | 0.4 | 0.221 | 0.544 |
| +9.40 | 0.436 | 0.383 | 0.222 | 0.54 |
| +9.65 | 0.414 | 0.388 | 0.227 | 0.532 |
| +9.90 | 0.395 | 0.391 | 0.235 | 0.526 |
| +10.15 | 0.38 | 0.384 | 0.243 | 0.519 |
| +10.40 | 0.371 | 0.386 | 0.249 | 0.503 |
| +10.65 | 0.366 | 0.407 | 0.259 | 0.487 |
| +10.90 | 0.362 | 0.421 | 0.278 | 0.482 |
| +11.15 | 0.358 | 0.403 | 0.307 | 0.49 |
| +11.40 | 0.353 | 0.363 | 0.342 | 0.493 |
| +11.65 | 0.35 | 0.317 | 0.371 | 0.468 |
| +11.90 | 0.349 | 0.275 | 0.387 | 0.417 |
| +12.15 | 0.351 | 0.246 | 0.397 | 0.362 |
| +12.40 | 0.353 | 0.234 | 0.406 | 0.317 |
| +12.65 | 0.355 | 0.234 |  | 0.284 |
| +12.90 | 0.354 | 0.243 |  | 0.262 |
| +13.15 | 0.352 | 0.263 |  | 0.255 |
| +13.40 |  | 0.294 |  | 0.261 |
| +13.65 |  | 0.324 |  | 0.279 |
| +13.90 |  | 0.342 |  | 0.303 |
| +14.15 |  | 0.339 |  | 0.318 |
| +14.40 |  | 0.322 |  | 0.317 |
| +14.65 |  | 0.304 |  |  |
| +14.90 |  | 0.295 |  |  |
| +15.15 |  | 0.298 |  |  |

#### Ag

The curves' zero, the half height of AgNO3's, lies at 19.05 eV on the scale with the file's constant. The cross-sections are in Mb per atom.

| Energy (eV) | In3Ag3N4O16 (S10) | AgNO3 |
| --- | --- | --- |
| -7.70 | 0 | 0 |
| -7.45 | 0 | 0 |
| -7.20 | 0.0000248 | 0 |
| -6.95 | 0.000031 | 0 |
| -6.70 | 0.0000386 | 0.0000252 |
| -6.45 | 0.000048 | 0.0000316 |
| -6.20 | 0.0000578 | 0.0000396 |
| -5.95 | 0.0000699 | 0.0000507 |
| -5.70 | 0.000087 | 0.0000665 |
| -5.45 | 0.00012 | 0.000104 |
| -5.20 | 0.000175 | 0.00016 |
| -4.95 | 0.000277 | 0.000261 |
| -4.70 | 0.00046 | 0.000421 |
| -4.45 | 0.000715 | 0.000655 |
| -4.20 | 0.00098 | 0.000974 |
| -3.95 | 0.00121 | 0.00133 |
| -3.70 | 0.0014 | 0.00157 |
| -3.45 | 0.00157 | 0.0016 |
| -3.20 | 0.00164 | 0.0015 |
| -2.95 | 0.00167 | 0.00138 |
| -2.70 | 0.00178 | 0.00127 |
| -2.45 | 0.00216 | 0.00127 |
| -2.20 | 0.00303 | 0.00144 |
| -1.95 | 0.00441 | 0.00175 |
| -1.70 | 0.00587 | 0.00218 |
| -1.45 | 0.00681 | 0.00279 |
| -1.20 | 0.00706 | 0.00359 |
| -0.95 | 0.00698 | 0.00445 |
| -0.70 | 0.00683 | 0.00532 |
| -0.45 | 0.00677 | 0.00658 |
| -0.20 | 0.00753 | 0.00898 |
| +0.05 | 0.00988 | 0.0132 |
| +0.30 | 0.0134 | 0.0186 |
| +0.55 | 0.0169 | 0.0226 |
| +0.80 | 0.0197 | 0.0238 |
| +1.05 | 0.0216 | 0.0227 |
| +1.30 | 0.0224 | 0.021 |
| +1.55 | 0.0223 | 0.0204 |
| +1.80 | 0.022 | 0.021 |
| +2.05 | 0.0223 | 0.0225 |
| +2.30 | 0.0227 | 0.0231 |
| +2.55 | 0.0222 | 0.0216 |
| +2.80 | 0.0204 | 0.019 |
| +3.05 | 0.0184 | 0.0173 |
| +3.30 | 0.0172 | 0.0167 |
| +3.55 | 0.0168 | 0.0164 |
| +3.80 | 0.0166 | 0.0156 |
| +4.05 | 0.016 | 0.0145 |
| +4.30 | 0.0146 | 0.0137 |
| +4.55 | 0.0127 | 0.0133 |
| +4.80 | 0.011 | 0.0127 |
| +5.05 | 0.0098 | 0.0119 |
| +5.30 | 0.00917 | 0.0112 |
| +5.55 | 0.0089 | 0.0107 |
| +5.80 | 0.00871 | 0.0105 |
| +6.05 | 0.00851 | 0.0105 |
| +6.30 | 0.00849 | 0.0104 |
| +6.55 | 0.00867 | 0.00995 |
| +6.80 | 0.00884 | 0.00899 |
| +7.05 | 0.00891 | 0.00799 |
| +7.30 | 0.00902 | 0.00743 |
| +7.55 | 0.00915 | 0.00735 |
| +7.80 | 0.00907 | 0.00742 |
| +8.05 | 0.00863 | 0.00733 |
| +8.30 | 0.00804 | 0.00724 |
| +8.55 | 0.00767 | 0.00757 |
| +8.80 | 0.00768 | 0.00837 |
| +9.05 | 0.00786 | 0.0091 |
| +9.30 | 0.00797 | 0.00934 |
| +9.55 | 0.00796 | 0.00905 |
| +9.80 | 0.00778 | 0.00846 |
| +10.05 | 0.00744 | 0.00792 |
| +10.30 | 0.0071 | 0.00767 |
| +10.55 | 0.00685 | 0.00767 |
| +10.80 | 0.00672 | 0.00783 |
| +11.05 | 0.00666 | 0.00814 |
| +11.30 | 0.00662 | 0.00836 |
| +11.55 | 0.00654 | 0.00825 |
| +11.80 | 0.00643 | 0.00794 |
| +12.05 | 0.00635 | 0.00774 |
| +12.30 | 0.00639 | 0.00772 |
| +12.55 | 0.00655 | 0.00781 |
| +12.80 | 0.00678 | 0.00799 |
| +13.05 | 0.00696 | 0.00824 |
| +13.30 | 0.00705 | 0.00839 |
| +13.55 | 0.00706 | 0.0082 |
| +13.80 | 0.00705 | 0.00774 |
| +14.05 | 0.00705 | 0.00736 |
| +14.30 |  | 0.00739 |

#### In

The curves' zero, the half height of In2O3's, lies at 283.16 eV on the scale with the file's constant. The cross-sections are in Mb per atom.

| Energy (eV) | In3Ag3N4O16 (S10) | In2O3 | InN5O14 |
| --- | --- | --- | --- |
| -8.10 | 0 | 0 | 0 |
| -7.85 | 0 | 0 | 0 |
| -7.60 | 0 | 0 | 0 |
| -7.35 | 0 | 0 | 0 |
| -7.10 | 0 | 0 | 0 |
| -6.85 | 0 | 0 | 0 |
| -6.60 | 0 | 0 | 0 |
| -6.35 | 0 | 0 | 0 |
| -6.10 | 0.0000515 | 0 | 0 |
| -5.85 | 0.0000693 | 0.000058 | 0 |
| -5.60 | 0.0000978 | 0.0000829 | 0 |
| -5.35 | 0.000145 | 0.000106 | 0 |
| -5.10 | 0.000195 | 0.000131 | 0 |
| -4.85 | 0.000255 | 0.000159 | 0 |
| -4.60 | 0.000362 | 0.000194 | 0 |
| -4.35 | 0.000533 | 0.000236 | 0 |
| -4.10 | 0.000772 | 0.000286 | 0 |
| -3.85 | 0.00102 | 0.000349 | 0.000218 |
| -3.60 | 0.00128 | 0.000433 | 0.000295 |
| -3.35 | 0.00166 | 0.000556 | 0.000361 |
| -3.10 | 0.00211 | 0.000756 | 0.000444 |
| -2.85 | 0.0025 | 0.00107 | 0.000606 |
| -2.60 | 0.00279 | 0.00144 | 0.000734 |
| -2.35 | 0.00309 | 0.00185 | 0.000944 |
| -2.10 | 0.00336 | 0.00233 | 0.0014 |
| -1.85 | 0.00364 | 0.00296 | 0.00224 |
| -1.60 | 0.00424 | 0.00387 | 0.00318 |
| -1.35 | 0.00547 | 0.00534 | 0.00347 |
| -1.10 | 0.0073 | 0.00755 | 0.00297 |
| -0.85 | 0.00953 | 0.0105 | 0.00242 |
| -0.60 | 0.0125 | 0.0141 | 0.00227 |
| -0.35 | 0.0172 | 0.0184 | 0.00242 |
| -0.10 | 0.0239 | 0.0228 | 0.00279 |
| +0.15 | 0.0321 | 0.0252 | 0.00347 |
| +0.40 | 0.0388 | 0.0239 | 0.00471 |
| +0.65 | 0.0409 | 0.02 | 0.00713 |
| +0.90 | 0.0392 | 0.016 | 0.0119 |
| +1.15 | 0.0362 | 0.0137 | 0.0212 |
| +1.40 | 0.0318 | 0.0132 | 0.0396 |
| +1.65 | 0.0257 | 0.0145 | 0.0705 |
| +1.90 | 0.0205 | 0.0175 | 0.0994 |
| +2.15 | 0.0179 | 0.0216 | 0.101 |
| +2.40 | 0.0178 | 0.0253 | 0.0802 |
| +2.65 | 0.0193 | 0.028 | 0.0665 |
| +2.90 | 0.022 | 0.031 | 0.0623 |
| +3.15 | 0.0249 | 0.0365 | 0.0521 |
| +3.40 | 0.0268 | 0.0433 | 0.036 |
| +3.65 | 0.0267 | 0.047 | 0.0229 |
| +3.90 | 0.0252 | 0.0448 | 0.0154 |
| +4.15 | 0.0231 | 0.0395 | 0.0121 |
| +4.40 | 0.0214 | 0.0344 | 0.0109 |
| +4.65 | 0.0202 | 0.0309 | 0.0102 |
| +4.90 | 0.0195 | 0.0295 | 0.00936 |
| +5.15 | 0.0195 | 0.0292 | 0.00859 |
| +5.40 | 0.02 | 0.0276 | 0.008 |
| +5.65 | 0.0204 | 0.0242 | 0.0078 |
| +5.90 | 0.0199 | 0.0214 | 0.00831 |
| +6.15 | 0.0185 | 0.0203 | 0.0101 |
| +6.40 | 0.0165 | 0.0198 | 0.0131 |
| +6.65 | 0.0148 | 0.0181 | 0.0157 |
| +6.90 | 0.0135 | 0.0149 | 0.0155 |
| +7.15 | 0.0128 | 0.0116 | 0.013 |
| +7.40 | 0.0121 | 0.00951 | 0.0108 |
| +7.65 | 0.0113 | 0.00871 | 0.00995 |
| +7.90 | 0.0104 | 0.0084 | 0.0101 |
| +8.15 | 0.00979 | 0.00797 | 0.0104 |
| +8.40 | 0.00947 | 0.00735 | 0.0107 |
| +8.65 | 0.00929 | 0.00678 | 0.0107 |
| +8.90 | 0.00899 | 0.00641 | 0.0102 |
| +9.15 | 0.00857 | 0.00631 | 0.00945 |
| +9.40 | 0.00826 | 0.00641 | 0.00859 |
| +9.65 | 0.0082 | 0.00651 | 0.00795 |
| +9.90 | 0.00832 | 0.00648 | 0.0076 |
| +10.15 | 0.00849 | 0.00667 | 0.00725 |
| +10.40 | 0.00857 | 0.00737 | 0.00687 |
| +10.65 | 0.00848 | 0.00834 | 0.00674 |
| +10.90 | 0.00827 | 0.00914 | 0.00695 |
| +11.15 | 0.00803 | 0.00963 | 0.0073 |
| +11.40 | 0.00777 | 0.00962 | 0.00754 |
| +11.65 | 0.00746 | 0.00919 | 0.00765 |
| +11.90 | 0.0071 | 0.00878 | 0.00767 |
| +12.15 | 0.00683 | 0.00855 | 0.00763 |
| +12.40 | 0.00682 | 0.00832 | 0.00767 |
| +12.65 | 0.00722 | 0.00803 | 0.00809 |
| +12.90 | 0.00789 | 0.00773 | 0.00904 |
| +13.15 | 0.00862 | 0.0075 | 0.0102 |
| +13.40 | 0.0093 | 0.00749 | 0.0111 |
| +13.65 | 0.00985 | 0.00769 | 0.0116 |
| +13.90 | 0.0102 |  | 0.0116 |
| +14.15 | 0.0104 |  | 0.0108 |
| +14.40 | 0.0104 |  | 0.00947 |
| +14.65 | 0.0105 |  | 0.00814 |
| +14.90 |  |  | 0.00706 |
| +15.15 |  |  | 0.00609 |
| +15.40 |  |  | 0.00518 |
| +15.65 |  |  | 0.00458 |

| Element | Phase | Fitted shift (eV) | The fit's uncertainty (eV) | Difference of image energies (eV) |
| --- | --- | --- | --- | --- |
| N | In3Ag3N4O16 (S10) | +0.22 | 0.09 | 0.05 |
| Ag | In3Ag3N4O16 (S10) | +0.18 | 0.17 | 0.05 |

| Element | Phase | Reference | Up to five most prominent maxima, in eV (height in Mb) | Misfit to the reference (%) | Shift that aligns them (eV) |
| --- | --- | --- | --- | --- | --- |
| N | In3Ag3N4O16 (S10) | AgNO3 | +0.2 (3.35), +9.0 (5.57) | 13.9 | +0.22 ± 0.09 |
| N | AgNO3 | AgNO3 | +0.2 (3.38), +8.7 (6.12) | the reference |  |
| N | InN5O14 | AgNO3 | +0.0 (3.78), +1.4 (2.19), +7.1 (5.81), +10.2 (3.53) | 55.6 | shapes differ |
| O | In3Ag3N4O16 (S10) | AgNO3 | -3.7 (0.782), +0.8 (2.06), +6.6 (0.808) | 15.9 | shapes differ |
| O | AgNO3 | AgNO3 | -3.6 (0.842), +0.8 (2.56), +6.0 (1.13) | the reference |  |
| O | In2O3 | AgNO3 | -1.9 (1.27), +2.3 (0.79) | 33.2 | shapes differ |
| O | InN5O14 | AgNO3 | -4.1 (0.803), -0.2 (2.87), +3.1 (0.915), +5.3 (1.14) | 24.2 | shapes differ |
| Ag | In3Ag3N4O16 (S10) | AgNO3 | +2.3 (0.0227), +7.6 (0.00916) | 13.7 | +0.18 ± 0.17 |
| Ag | AgNO3 | AgNO3 | +0.8 (0.0238), +2.2 (0.0232), +9.3 (0.00934), +13.3 (0.00839) | the reference |  |
| In | In3Ag3N4O16 (S10) | In2O3 | +0.6 (0.0409), +3.5 (0.027) | 43.2 | shapes differ |
| In | In2O3 | In2O3 | +0.2 (0.0252), +3.7 (0.047), +11.2 (0.00969) | the reference |  |
| In | InN5O14 | In2O3 | +2.1 (0.104), +6.8 (0.016), +13.7 (0.0117) | 52.9 | shapes differ |

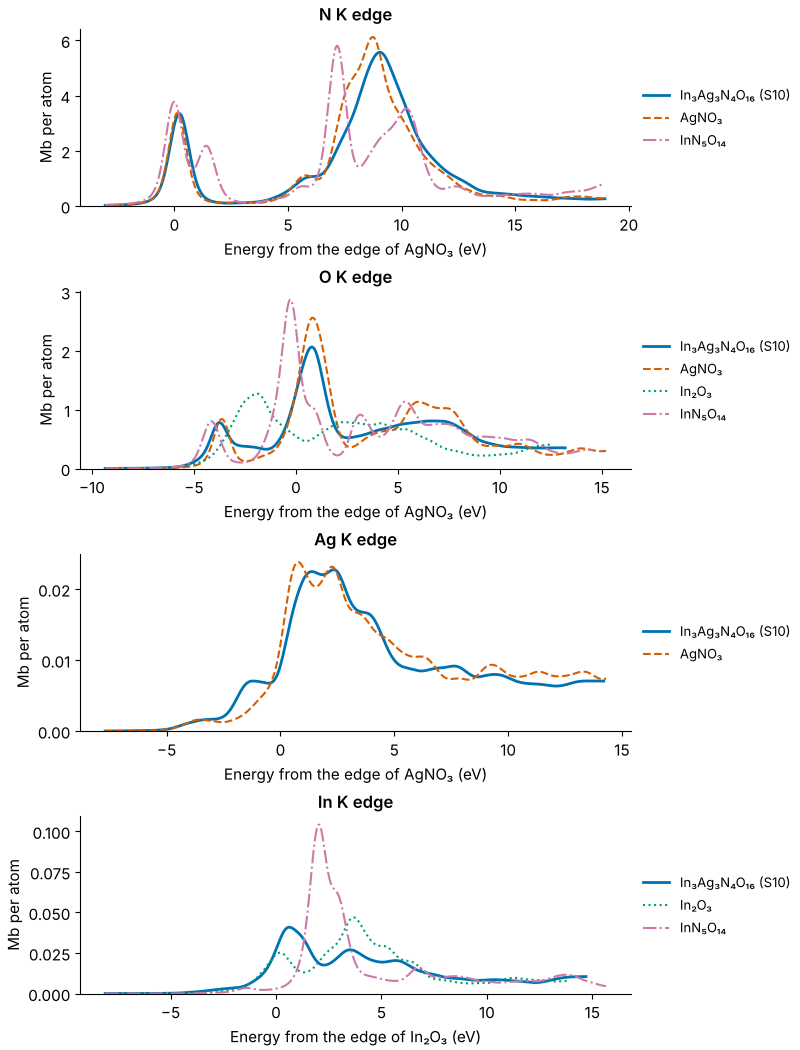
The K edges of a powder of In3Ag3N4O16 (S10) and of its competing phases, with a whole core hole, in r²SCAN. Lines are broadened by a Gaussian of 0.7 eV and a Lorentzian of 0.4 eV. The hole's lifetime isn't included, and would blur a heavy element's edge much more.

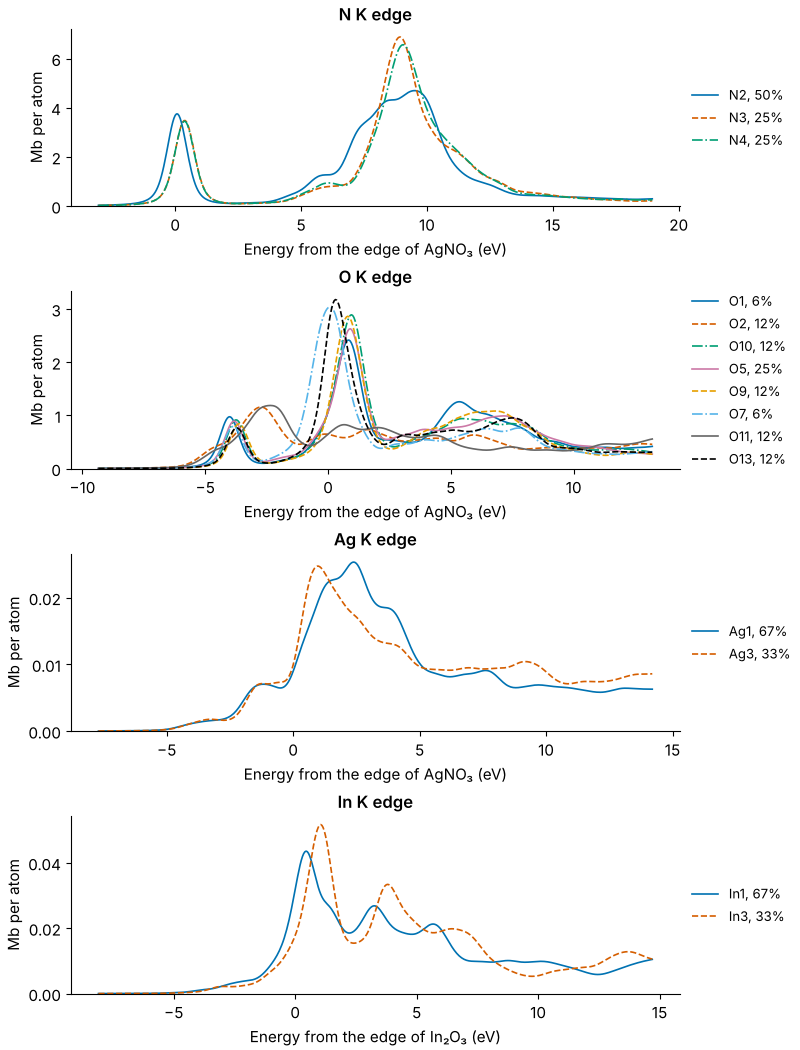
The K edges of single sites of In3Ag3N4O16 (S10), each with the share of the element's atoms that it stands for.


Each is the whole time from the start to the converged result. Like runs can differ several times over from one machine to another.

```
```
